# Simulated properties of In2Ni3Si3, polymorph S8

The nominal charges in In2Ni3Si3 are In +3, Ni +2 and Si -4. A structure search gave the polymorphs and their orderings their names. “The learned potential” is the interatomic potential of that search. PET-MAD and PET-OMat are open learned potentials, and are named wherever they're used. Our DFT code, like VASP, is a plane-wave DFT code. These logs supplement a report on the compound, whose other calculations supply the inputs that aren't derived here.

S8, an ordered state, as partly relaxed in r²SCAN+rVV10 with no U, in fractional coordinates:
P1; a 3.733, b 4.739, c 27.460, α 92.6, β 92.6, γ 90.2
In 0.133 0.776 0.484
In 0.641 0.325 0.512
In 0.110 0.068 0.013
In 0.620 0.539 0.989
In 0.758 0.312 0.877
In 0.511 0.768 0.095
In 0.011 0.308 0.124
In 0.255 0.849 0.906
Si 0.192 0.811 0.669
Si 0.582 0.784 0.333
Si 0.098 0.338 0.380
Si 0.676 0.329 0.619
Si 0.162 0.021 0.578
Si 0.612 0.067 0.422
Si 0.562 0.301 0.277
Si 0.210 0.324 0.723
Si 0.726 0.868 0.771
Si 0.045 0.753 0.229
Si 0.531 0.021 0.187
Si 0.240 0.596 0.813
Ni 0.675 0.829 0.615
Ni 0.101 0.849 0.387
Ni 0.701 0.082 0.696
Ni 0.699 0.581 0.696
Ni 0.611 0.548 0.419
Ni 0.162 0.511 0.577
Ni 0.042 0.239 0.223
Ni 0.729 0.376 0.777
Ni 0.072 0.544 0.305
Ni 0.073 0.044 0.305
Ni 0.239 0.077 0.807
Ni 0.532 0.541 0.194
In has 0 to 4 Si at 2.70–3.50 Å (uncounted ones from 3.45); Ni has 4 to 6 Si at 2.28–2.65 Å; Si–Si contacts of 2.56–2.57 Å.
By those neighbours, the In polyhedra share corners and edges with one another and form isolated groups and chains; the Ni polyhedra share corners, edges and faces with one another and form sheets. All the bonds between cations and anions together form isolated groups and sheets.

A calculation below may use another cell or other axes, or relax the structure again.

## Magnetism of In2Ni3Si3, polymorph S8

These runs look for the magnetic ground state. They fix a Hubbard U, try several fillings of the open shells, and go on to compare spin orders where there are any to compare.

Starting structure, polymorph S8, from a relaxation in r²SCAN+rVV10 that didn't meet its tolerances
atoms  volume (Å³ an atom)
32     15.151

Our DFT code, linear response in r²SCAN+U, polymorph S8, in a first state, with U in = Ni 4.0 eV, cell repeated 2×1×1
Crystal: 64 atoms, lattice volume = 969.632 Å³
Ni (atom 12 and its equivalents): n₀ = 9.0168, χ₀ = -0.3194 eV⁻¹, χ = -0.0736 eV⁻¹, U = 10.467 eV
Ni (atom 13 and its equivalents): n₀ = 9.0123, χ₀ = -0.3181 eV⁻¹, χ = -0.0718 eV⁻¹, U = 10.787 eV
Ni (atom 14 and its equivalents): n₀ = 9.0152, χ₀ = -0.3089 eV⁻¹, χ = -0.0733 eV⁻¹, U = 10.400 eV
Ni (atom 15 and its equivalents): n₀ = 9.0167, χ₀ = -0.3097 eV⁻¹, χ = -0.0729 eV⁻¹, U = 10.493 eV
Ni (atom 16 and its equivalents): n₀ = 9.0514, χ₀ = -0.3181 eV⁻¹, χ = -0.0736 eV⁻¹, U = 10.443 eV
Ni (atom 17 and its equivalents): n₀ = 9.0450, χ₀ = -0.3547 eV⁻¹, χ = -0.0760 eV⁻¹, U = 10.347 eV
Ni (atom 18 and its equivalents): n₀ = 9.0102, χ₀ = -0.3161 eV⁻¹, χ = -0.0722 eV⁻¹, U = 10.684 eV
Ni (atom 19 and its equivalents): n₀ = 9.0108, χ₀ = -0.3241 eV⁻¹, χ = -0.0725 eV⁻¹, U = 10.701 eV
(the other sites' lines are left out, though they count in each element's mean)

Our DFT code, linear response in r²SCAN+U, polymorph S8, in the lowest state of the search below, with U in = Ni 10.49 eV, cell repeated 2×1×1
Crystal: 64 atoms, lattice volume = 969.632 Å³
Ni (atom 12 and its equivalents): n₀ = 8.7292, χ₀ = -0.0802 eV⁻¹, χ = -0.0421 eV⁻¹, U = 11.301 eV
Ni (atom 13 and its equivalents): n₀ = 8.7977, χ₀ = -0.1123 eV⁻¹, χ = -0.0540 eV⁻¹, U = 9.624 eV
Ni (atom 14 and its equivalents): n₀ = 8.8170, χ₀ = -0.1149 eV⁻¹, χ = -0.0571 eV⁻¹, U = 8.817 eV
Ni (atom 15 and its equivalents): n₀ = 8.8114, χ₀ = -0.1166 eV⁻¹, χ = -0.0578 eV⁻¹, U = 8.736 eV
Ni (atom 16 and its equivalents): n₀ = 8.7488, χ₀ = -0.0668 eV⁻¹, χ = -0.0356 eV⁻¹, U = 13.093 eV
Ni (atom 17 and its equivalents): n₀ = 8.7448, χ₀ = -0.0697 eV⁻¹, χ = -0.0374 eV⁻¹, U = 12.393 eV
Ni (atom 18 and its equivalents): n₀ = 8.7810, χ₀ = -0.1099 eV⁻¹, χ = -0.0534 eV⁻¹, U = 9.644 eV
Ni (atom 19 and its equivalents): n₀ = 8.8328, χ₀ = -0.1330 eV⁻¹, χ = -0.0621 eV⁻¹, U = 8.595 eV
(the other sites' lines are left out, though they count in each element's mean)



Occupation-matrix control in r²SCAN+U, polymorph S8, Ni with 9 electrons on eleven of the cell's twelve Ni ions, over which the whole cell's energy is shared, while the others start as they last ended: 5 of 5 starts converged (the shell has 5 high-spin fillings), and the lowest 5 are listed. Heights are counted from the state that the search began with, which lies below them all
start                                  above lowest (eV an ion)  gap (eV)  moments (μB)
↑ z2 xz yz x2-y2 xy, ↓ z2 yz x2-y2 xy  0.0004                    0.00      Si |m| 0.01 to 0.10 Ni |m| 0.02 to 0.95
↑ z2 xz yz x2-y2 xy, ↓ z2 xz x2-y2 xy  0.0008                    0.00      Si |m| 0.02 to 0.11 Ni |m| 0.02 to 0.95
↑ z2 xz yz x2-y2 xy, ↓ z2 xz yz x2-y2  0.0009                    0.00      Si |m| 0.00 to 0.11 Ni |m| 0.06 to 0.96
↑ z2 xz yz x2-y2 xy, ↓ xz yz x2-y2 xy  0.0012                    0.00      Ni |m| 0.06 to 0.96
↑ z2 xz yz x2-y2 xy, ↓ z2 xz yz xy     0.0036                    0.00      Si |m| 0.01 to 0.13 Ni |m| 0.05 to 0.95

Occupation-matrix control in r²SCAN+U, polymorph S8, Ni with 8 electrons on one of the cell's twelve Ni ions, over which the whole cell's energy is shared, while the others start as they last ended: 12 of 12 starts converged (the shell has 10 high-spin fillings), and the lowest 10 are listed
start                               above lowest (eV an ion)  gap (eV)  moments (μB)
↑ z2 xz yz x2-y2 xy, ↓ z2 xz yz     0.0000                    0.00      Si |m| 0.01 to 0.11 Ni |m| 0.03 to 0.96
↑ z2 xz yz x2-y2 xy, ↓ z2 yz x2-y2  0.0001                    0.00      Si |m| 0.01 to 0.11 Ni |m| 0.03 to 0.96
↑ z2 xz yz x2-y2 xy, ↓ xz yz x2-y2  0.0001                    0.00      Si |m| 0.01 to 0.11 Ni |m| 0.03 to 0.96
↑ z2 xz yz x2-y2 xy, ↓ xz x2-y2 xy  0.0001                    0.00      Si |m| 0.01 to 0.11 Ni |m| 0.03 to 0.96
↑ z2 xz yz x2-y2, ↓ z2 xz yz x2-y2  0.0002                    0.00      Si |m| 0.01 to 0.11 Ni |m| 0.03 to 0.96
↑ z2 xz yz x2-y2 xy, ↓ z2 xz xy     0.0003                    0.00      Si |m| 0.01 to 0.11 Ni |m| 0.03 to 0.96
↑ z2 yz x2-y2 xy, ↓ z2 yz x2-y2 xy  0.0003                    0.00      Si |m| 0.01 to 0.11 Ni |m| 0.03 to 0.96
↑ z2 xz yz x2-y2 xy, ↓ z2 x2-y2 xy  0.0005                    0.00      Si |m| 0.01 to 0.11 Ni |m| 0.03 to 0.96
↑ z2 xz yz x2-y2 xy, ↓ z2 xz x2-y2  0.1314                    0.00      Si |m| 0.02 to 0.13 Ni |m| 0.73 to 0.95
↑ z2 xz yz x2-y2 xy, ↓ yz x2-y2 xy  0.1410                    0.00      Si |m| 0.00 to 0.13 Ni |m| 0.74 to 0.95

Our DFT code, U-ramping in r²SCAN+U, polymorph S8 (some columns)
ramp step   1: up U = 0.0000 eV  F+E_penalty+E_count = -122716.07310092 eV  (n_scf = 32, accepted)
ramp step   2: up U = 0.2500 eV  F+E_penalty+E_count = -122714.63908487 eV  (n_scf = 17, accepted)
ramp step   3: up U = 0.5000 eV  F+E_penalty+E_count = -122713.21369150 eV  (n_scf = 17, accepted)
ramp step   4: up U = 1.0000 eV  F+E_penalty+E_count = -122710.38870854 eV  (n_scf = 18, accepted)
ramp step   5: up U = 1.5000 eV  F+E_penalty+E_count = -122707.59801847 eV  (n_scf = 18, accepted)
ramp step   6: up U = 2.2500 eV  F+E_penalty+E_count = -122703.47597140 eV  (n_scf = 21, accepted)
ramp step   7: up U = 3.0000 eV  F+E_penalty+E_count = -122699.43025683 eV  (n_scf = 20, accepted)
ramp step   8: up U = 3.7500 eV  F+E_penalty+E_count = -122695.46033449 eV  (n_scf = 20, accepted)
ramp step   9: up U = 4.5000 eV  F+E_penalty+E_count = -122691.56563287 eV  (n_scf = 20, accepted)
ramp step  10: up U = 5.2500 eV  F+E_penalty+E_count = -122687.74555033 eV  (n_scf = 20, accepted)
ramp step  11: up U = 6.0000 eV  F+E_penalty+E_count = -122683.99945576 eV  (n_scf = 19, accepted)
ramp step  12: up U = 6.7500 eV  F+E_penalty+E_count = -122680.32668927 eV  (n_scf = 19, accepted)
ramp step  13: up U = 7.5000 eV  F+E_penalty+E_count = -122676.72656337 eV  (n_scf = 19, accepted)
ramp step  14: up U = 8.2500 eV  F+E_penalty+E_count = -122673.19836433 eV  (n_scf = 19, accepted)
(the later steps, up to the full U, are left out; the next table has where the ramp ended)

The routes to the ground state at that U, polymorph S8. Each is named for its start, which the run is free to leave. The fillings tried have the nominal charge's count of electrons, or one within an electron of it. Where none of them beat the state that the search began with, an element's lowest filling is that state's
route                          E (eV)         gap (eV)  moments (μB)
lowest of all                  -122663.98049  0.0       Si |m| 0.01 to 0.11 Ni |m| 0.03 to 0.96
each element's lowest filling  -122663.98039  0.0       Si |m| 0.01 to 0.11 Ni |m| 0.03 to 0.96
Our code's search              -122663.07508  0.0       Ni |m| 0.00 to 0.00
U-ramping                      -122663.07508  0.0       Ni |m| 0.00 to 0.00

Unlike fillings after relaxation of the cell and atoms in r²SCAN+U+D4, polymorph S8. The spin orders are calculated on filling 3
state                      atoms  volume (Å³ an atom)  space group  E (eV)         gap (eV)  moments (μB)
filling 1                  32     17.917               P1           -122676.34759  0.0       Ni |m| 0.01 to 0.98
filling 2 (stopped short)  32     18.024               P1           -122676.44793  0.0       Ni |m| 0.01 to 0.98
filling 3                  32     18.224               P1           -122676.97201  0.0       Ni |m| 0.96 to 0.99

The same in HSE06+D4, polymorph S8
state      E (eV)         gap (eV)  moments (μB)
filling 3  -122512.58063  0.0       Ni |m| 0.12 to 0.97
filling 1  -122514.56455  0.0       Ni |m| 0.00 to 0.95

The primitive cell to which the supercells and wavevectors below refer, and its spins, polymorph S8
a =   3.9733  -0.0126  -0.2200  (Å; length 3.979)
b =  -0.0306   4.7396   0.1303  (Å; length 4.742)
c =  -2.8475  -0.5710  31.1086  (Å; length 31.244)
element  fractional position   moment (μB)
Ni       0.5888 0.5756 0.6290  +0.97
Ni       0.0102 0.7823 0.3795  +0.98
Ni       0.8259 0.2035 0.6902  +0.98
Ni       0.8703 0.7153 0.7192  +0.98
Ni       0.5436 0.5482 0.4182  +0.97
Ni       0.0420 0.4506 0.5755  +0.96
Ni       0.0950 0.2602 0.2178  +0.98
Ni       0.7562 0.3939 0.7805  +0.99
Ni       0.0432 0.5671 0.2863  +0.97
Ni       0.0651 0.0660 0.3088  +0.96
Ni       0.2970 0.1717 0.8242  +0.98
Ni       0.5667 0.4971 0.1759  +0.98

The order that is called the lowest from here on, polymorph S8
ududduududdu in 100/010/001
By total energy a primitive cell, a run in another supercell lies below it, because the two supercells' parallel starts differ by more than its lead over that run. That can come from their k-meshes, or from a parallel start trapped in a higher state, which would flatter its supercell's orders, so this order may not be the lowest.

Heisenberg fit, E = −Σ J s·s′ over pairs of unit spins within 11.75 Å, polymorph S8: 58 orders, rms energy 11.229 meV, rms miss of an order that is left out 6.461 meV
pair   distance (Å)  pairs a cell  J (meV)         error (meV)
Ni–Ni  2.47–2.67     14            0.459           0.225
Ni–Ni  2.67–2.70     2             0.708           0.574
Ni–Ni  2.96–3.12     4             -1.879          0.404
Ni–Ni  3.60–3.70     2             -0.045          0.577
Ni–Ni  3.83–3.98     15            0.006           0.131
Ni–Ni  4.06–4.18     4             -0.309          0.446
Ni–Ni  4.28–4.45     16            0.598           0.190
Ni–Ni  4.54–4.74     22            -0.148          0.113
Ni–Ni  4.75–4.93     15            -0.190          0.193
Ni–Ni  4.95–5.11     5             not determined
Ni–Ni  5.18–5.33     9             not determined
Ni–Ni  5.38–5.58     6             not determined
Ni–Ni  5.59–5.78     6             not determined
Ni–Ni  5.81–5.98     7             not determined
Ni–Ni  6.05–6.23     39            0.038           0.057
Ni–Ni  6.25–6.41     17            not determined
Ni–Ni  6.46–6.66     18            not determined
Ni–Ni  6.67–6.83     11            not determined
Ni–Ni  6.91–7.11     17            not determined
Ni–Ni  7.15–7.34     19            not determined
Ni–Ni  7.37–7.56     10            not determined
Ni–Ni  7.57–7.76     15            not determined
Ni–Ni  7.77–7.96     28            not determined
Ni–Ni  7.98–8.18     27            not determined
Ni–Ni  8.20–8.40     34            not determined
Ni–Ni  8.42–8.59     15            not determined
Ni–Ni  8.62–8.82     30            not determined
Ni–Ni  8.83–9.02     17            not determined
Ni–Ni  9.03–9.23     35            not determined
Ni–Ni  9.24–9.43     35            not determined
Ni–Ni  9.45–9.64     32            not determined
Ni–Ni  9.68–9.88     17            not determined
Ni–Ni  9.89–10.09    37            not determined
Ni–Ni  10.09–10.28   41            not determined
Ni–Ni  10.31–10.50   33            not determined
Ni–Ni  10.51–10.70   33            not determined
Ni–Ni  10.71–10.91   48            not determined
Ni–Ni  10.92–11.12   15            not determined
Ni–Ni  11.12–11.32   37            not determined
Ni–Ni  11.32–11.52   28            not determined
Ni–Ni  11.52–11.71   48            not determined
Ni–Ni  11.73–11.75   6             not determined

No Monte Carlo for polymorph S8, as the fit doesn't determine the couplings: it misses an order that is left out by over two fifths of the rms energy
range of the orders' energies, a spin, over k_B (K): 48.8

The lowest order after its own relaxation in r²SCAN+U+D4, polymorph S8
state         atoms  volume (Å³ an atom)  space group  E (eV)         gap (eV)  moments (μB)
lowest order  32     18.241               P1           -122676.99989  0.0       Ni |m| 0.97 to 0.99



Our DFT code, the lowest of the runs with spin–orbit coupling, polymorph S8. Fully relativistic potentials give this energy a zero of its own.
r²SCAN+U gives a shell that isn't half full too little orbital moment, in an f shell by several times, so its orbital and total moments here are unreliable
Magnetization: |M| = 0.1105 μB,  M = (+0.0703, -0.0428, +0.0737) μB
E sigma→0 (E₀):  -122560.262907 eV
--- Hubbard shell moments (per corrected site; Tr N in electrons; μ in μ_B) ---
  shell 0 (Ni): Tr N=8.8011  μ_S=(+0.6973, -0.3710, +0.6295)  μ_L=(+0.0672, -0.0198, +0.0282)  μ=(+0.7645, -0.3908, +0.6577)
  shell 1 (Ni): Tr N=9.2014  μ_S=(+0.0006, -0.0005, +0.0009)  μ_L=(+0.0003, +0.0002, +0.0013)  μ=(+0.0009, -0.0003, +0.0022)
  shell 2 (Ni): Tr N=9.2577  μ_S=(+0.0161, -0.0087, +0.0144)  μ_L=(+0.0009, -0.0023, +0.0025)  μ=(+0.0170, -0.0110, +0.0169)
  shell 3 (Ni): Tr N=9.2385  μ_S=(+0.0029, -0.0016, +0.0030)  μ_L=(+0.0017, -0.0014, -0.0001)  μ=(+0.0046, -0.0030, +0.0029)
  shell 4 (Ni): Tr N=9.2515  μ_S=(+0.0037, -0.0023, +0.0037)  μ_L=(+0.0020, -0.0008, +0.0009)  μ=(+0.0057, -0.0031, +0.0046)
  (the other shells' lines are left out)

On the structure relaxed in HSE06+D4, polymorph S8 (32 atoms, Pm, 14.514 Å³ an atom). The gaps are between the points of a coarse k-mesh, and so are upper limits
method and order        E (eV)         gap (eV)  net moment (μB)  moments (μB)
HSE06+D4, lowest order  -122525.50477  0.0       0.0              Ni |m| 0.00 to 0.00
runs in which some moments turned over or changed size, to under a third, and which so ended in another state than they started in: that relaxation

Our DFT code, HSE06+D4, polymorph S8: the lowest order once more, with slower mixing, since none of the final hybrid runs ended in it. It is on the structure that r²SCAN+U+D4 relaxed, at 500 eV and on a 3×3×1 k-mesh
Crystal: 32 atoms, lattice volume = 583.696 Å³
Magnetization: 1.3333 μB (184.6666 up, 183.3334 down)
Absolute magnetization: 9.2952 μB (∫|ρ↑−ρ↓|, with the PAW one-centre terms)
E sigma→0 (E₀):  -122512.777499 eV
gap on that mesh (eV): 0.000
element  moment in r²SCAN+U (μB)  in HSE06 (μB)
Ni       +0.97                    +0.98
Ni       -0.98                    -0.82
Ni       +0.98                    +0.89
Ni       -0.98                    -0.66
Ni       -0.97                    -0.04
Ni       +0.97                    +0.35
Ni       +0.98                    +0.84
Ni       -0.99                    -0.76
Ni       +0.97                    +0.77
Ni       -0.97                    +0.21
Ni       -0.97                    -0.83
Ni       +0.97                    +0.17
runs in which some moments turned over or changed size, to under a third, and which so ended in another state than they started in: this one

### Limits

An order is the lowest only among the collinear ones that were tried, and on the one state of the open shells that they started from. Any temperature is for classical spins with fitted couplings. For an open f shell that isn't half filled, those leave out the shell's large anisotropy, and the temperature is no prediction.

## Charges and bonding of In2Ni3Si3 in polymorph S8

It is one ordered structure, in space group P1.

Bader's analysis divides space at the surfaces across which the electron density has no gradient, so that each nucleus has a basin. The basins were found in the density of all electrons, rebuilt from the projector-augmented waves, with the weights of Yu and Trinkle in critic2. The smooth valence density was then added up in them, since a grid can't resolve the cusps at the nuclei.

The cell has 32 atoms, and these vectors in Å, which fix the axes x, y and z and all fractional coordinates: a₁ = (3.7328, -0.0003, -0.0043); a₂ = (-0.0138, 4.7394, 0.0065); a₃ = (-1.1955, -1.2816, 27.4039). The density is that of r²SCAN+rVV10 in VASP at 600 eV, on a 9×7×2 mesh of k-points, and is tabulated on a grid of 64×80×480 points.

```
       N       E                     dE             d eps       ncg     rms          rms(c)
DAV:   1    -0.632724966013E+03   -0.63272E+03   -0.16694E+02 54376   0.533E+02    0.918E+01
DAV:   2    -0.392243520747E+04   -0.32897E+04   -0.19856E+04 51048   0.322E+03    0.684E+02
DAV:   3    -0.275011674647E+04    0.11723E+04   -0.16843E+04 52824   0.134E+03    0.288E+02
DAV:   4     0.196198603878E+03    0.29463E+04   -0.56296E+03 47152   0.106E+03    0.231E+02
DAV:   5    -0.335965950647E+03   -0.53216E+03   -0.49900E+03 52552   0.585E+02    0.172E+02
DAV:   6    -0.479271974465E+03   -0.14331E+03   -0.18272E+03 44280   0.962E+02    0.112E+02
DAV:   7    -0.530355296253E+03   -0.51083E+02   -0.75604E+02 49600   0.590E+02    0.105E+02
DAV:   8    -0.506292610016E+03    0.24063E+02   -0.44423E+02 53776   0.468E+02    0.809E+01
DAV:   9    -0.481677674379E+03    0.24615E+02   -0.25617E+02 53496   0.277E+02    0.461E+01
DAV:  10    -0.468529764354E+03    0.13148E+02   -0.11219E+02 51568   0.221E+02    0.397E+01
DAV:  11    -0.465469079113E+03    0.30607E+01   -0.46510E+01 52824   0.143E+02    0.340E+01
DAV:  12    -0.460106556849E+03    0.53625E+01   -0.17194E+01 46992   0.903E+01    0.296E+01
DAV:  13    -0.451066556424E+03    0.90400E+01   -0.13861E+01 47200   0.124E+02    0.241E+01
DAV:  14    -0.442750668820E+03    0.83159E+01   -0.13107E+01 50888   0.125E+02    0.146E+01
DAV:  15    -0.441075010975E+03    0.16757E+01   -0.64367E+00 52816   0.584E+01    0.940E+00
DAV:  16    -0.440598476705E+03    0.47653E+00   -0.14900E+00 53144   0.298E+01    0.738E+00
DAV:  17    -0.440614528904E+03   -0.16052E-01   -0.76420E-01 42512   0.339E+01    0.739E+00
DAV:  18    -0.440424772204E+03    0.18976E+00   -0.73764E-01 48648   0.266E+01    0.670E+00
DAV:  19    -0.440104982000E+03    0.31979E+00   -0.55026E-01 52120   0.263E+01    0.477E+00
DAV:  20    -0.440112017589E+03   -0.70356E-02   -0.34015E-01 50496   0.115E+01    0.434E+00
DAV:  21    -0.440132152143E+03   -0.20135E-01   -0.73329E-02 39760   0.100E+01    0.431E+00
DAV:  22    -0.440137801617E+03   -0.56495E-02   -0.57586E-02 49680   0.791E+00    0.381E+00
DAV:  23    -0.440127820299E+03    0.99813E-02   -0.63932E-02 52672   0.855E+00    0.311E+00
DAV:  24    -0.440135941695E+03   -0.81214E-02   -0.18511E-02 53448   0.404E+00    0.301E+00
DAV:  25    -0.440137896433E+03   -0.19547E-02   -0.72363E-03 49720   0.268E+00    0.294E+00
DAV:  26    -0.440117358084E+03    0.20538E-01   -0.17080E-02 45144   0.613E+00    0.269E+00
DAV:  27    -0.440100765361E+03    0.16593E-01   -0.13952E-02 52216   0.265E+00    0.254E+00
DAV:  28    -0.440086391108E+03    0.14374E-01   -0.42450E-03 50256   0.239E+00    0.235E+00
DAV:  29    -0.440071792545E+03    0.14599E-01   -0.33103E-03 48416   0.109E+00    0.219E+00
DAV:  30    -0.440069580512E+03    0.22120E-02   -0.11559E-03 49904   0.654E-01    0.215E+00
DAV:  31    -0.440070822142E+03   -0.12416E-02   -0.28182E-04 37680   0.331E-01    0.216E+00
DAV:  32    -0.440067872385E+03    0.29498E-02   -0.13210E-04 30976   0.351E-01    0.213E+00
DAV:  33    -0.440031534653E+03    0.36338E-01   -0.18723E-02 48304   0.287E+00    0.177E+00
DAV:  34    -0.440020937650E+03    0.10597E-01   -0.68664E-03 50456   0.170E+00    0.155E+00
DAV:  35    -0.440017621652E+03    0.33160E-02   -0.17209E-03 50240   0.732E-01    0.146E+00
DAV:  36    -0.440012086820E+03    0.55348E-02   -0.12378E-03 44312   0.891E-01    0.134E+00
DAV:  37    -0.439994527540E+03    0.17559E-01   -0.12831E-02 48416   0.305E+00    0.909E-01
DAV:  38    -0.439987713374E+03    0.68142E-02   -0.10590E-02 49488   0.245E+00    0.555E-01
DAV:  39    -0.439986331336E+03    0.13820E-02   -0.35866E-03 48520   0.115E+00    0.416E-01
DAV:  40    -0.439985748565E+03    0.58277E-03   -0.10547E-03 50312   0.488E-01    0.354E-01
DAV:  41    -0.439985763130E+03   -0.14566E-04   -0.26143E-04 35416   0.302E-01    0.348E-01
DAV:  42    -0.439984132441E+03    0.16307E-02   -0.30049E-03 45632   0.151E+00    0.164E-01
DAV:  43    -0.439984120349E+03    0.12092E-04   -0.93697E-04 49192   0.547E-01    0.106E-01
DAV:  44    -0.439984139547E+03   -0.19197E-04   -0.10600E-04 35448   0.198E-01    0.100E-01
DAV:  45    -0.439984127117E+03    0.12430E-04   -0.18138E-05 21272   0.126E-01    0.920E-02
DAV:  46    -0.439984121780E+03    0.53372E-05   -0.55038E-05 20464   0.225E-01
   1 F= -.43998412E+03 E0= -.43996149E+03  d E =-.452700E-01
```

This is critic2's table, with the atoms in order of atomic number. Volumes are in bohr³, each of 0.14818 Å³. The last column has the valence electrons in each basin, and the columns cp, ncp and mult, which label the sites, aren't used. Nor are Pop and Lap, the sums of the whole density and its Laplacian, which the cusps spoil.

```
* Integrated atomic properties
# Integrable properties 1 to 4
# Id   cp   ncp   Name  Z   mult     Volume            Pop             Lap          electrons
  1    1    1      Si   14  --   8.16406377E+01  1.35764260E+01  2.93063410E-03  3.47482066E+00
  2    2    2      Si   14  --   8.15525694E+01  1.34521399E+01 -1.99588608E-01  3.49726121E+00
  3    3    3      Si   14  --   8.31778828E+01  1.35697518E+01 -9.87928834E-02  3.47868393E+00
  4    4    4      Si   14  --   8.48749490E+01  1.34640939E+01  6.72178606E-02  3.56625867E+00
  5    5    5      Si   14  --   9.93943232E+01  1.37297661E+01  4.38894310E-01  3.90024947E+00
  6    6    6      Si   14  --   9.44781299E+01  1.37048232E+01  1.96637939E+00  3.85129021E+00
  7    7    7      Si   14  --   8.09870385E+01  1.41856043E+01  1.01932411E-01  3.49195085E+00
  8    8    8      Si   14  --   8.08439814E+01  1.35281759E+01 -1.52061944E-02  3.49134503E+00
  9    9    9      Si   14  --   8.26334257E+01  1.32581595E+01  1.13072454E-01  3.46010880E+00
  10   10   10     Si   14  --   8.25532342E+01  1.37558671E+01 -3.69151468E-02  3.45518878E+00
  11   11   11     Si   14  --   9.70221869E+01  1.39841687E+01  7.73257823E-01  3.87722055E+00
  12   12   12     Si   14  --   9.71738462E+01  1.37473398E+01  1.42005990E-01  3.88916977E+00
  13   13   13     Ni   28  --   8.17196045E+01  2.76813109E+01 -8.62432593E-02  1.84682471E+01
  14   14   14     Ni   28  --   7.76262876E+01  2.84101336E+01  4.69010049E-01  1.85505905E+01
  15   15   15     Ni   28  --   7.68323843E+01  2.80275225E+01  8.94841583E-02  1.84778968E+01
  16   16   16     Ni   28  --   7.71352254E+01  2.77955788E+01 -1.41488643E-01  1.84833618E+01
  17   17   17     Ni   28  --   8.80555410E+01  3.16374766E+01 -1.92701009E+00  1.85039619E+01
  18   18   18     Ni   28  --   8.90136580E+01  2.85970664E+01 -3.86259650E-01  1.84432317E+01
  19   19   19     Ni   28  --   7.79408986E+01  2.92274330E+01  1.11692542E-01  1.85503204E+01
  20   20   20     Ni   28  --   7.77614232E+01  2.88586223E+01 -1.93550400E-01  1.85424572E+01
  21   21   21     Ni   28  --   7.78704625E+01  2.74851334E+01  5.84950240E-02  1.86274665E+01
  22   22   22     Ni   28  --   7.69074561E+01  2.71093196E+01 -3.38359060E-01  1.83409875E+01
  23   23   23     Ni   28  --   8.95974791E+01  2.77441756E+01 -3.10655067E-01  1.84966022E+01
  24   24   24     Ni   28  --   8.94852229E+01  2.96240196E+01 -7.99423434E-01  1.85107923E+01
  25   25   25     In   49  --   1.31034167E+02  4.72560955E+01 -4.86757779E-01  1.26437035E+01
  26   26   26     In   49  --   1.32125551E+02  4.78166232E+01  1.24871233E-01  1.26558765E+01
  27   27   27     In   49  --   1.73945749E+02  4.76915170E+01  4.72701707E-02  1.29330118E+01
  28   28   28     In   49  --   1.74138207E+02  4.73715140E+01 -1.79592494E-02  1.29299679E+01
  29   29   29     In   49  --   1.52388634E+02  4.73762951E+01  1.44752258E-01  1.27870341E+01
  30   30   30     In   49  --   1.64644348E+02  4.72207574E+01  8.46227498E-02  1.29215833E+01
  31   31   31     In   49  --   1.51911786E+02  4.71038957E+01  1.96097586E-01  1.27832324E+01
  32   32   32     In   49  --   1.65237519E+02  4.84924433E+01  1.06222825E-01  1.29161329E+01
------------------------------------------------------------------------------------------------
  Sum                            3.27170381E+03  8.86483250E+02 -8.37201142E-12  3.68000006E+02
```

critic2 took 6.6 s, reading the grids included, with 16 threads (Intel(R) Xeon(R) Processor).

The basins hold 368.000 of the cell's 368 valence electrons, and fill 484.82 of its 484.82 Å³. An atom's charge is the valence count that the calculation gives it, less the electrons N in its basin. Its radius is that of a sphere of the basin's volume.

| Site | Atoms | Fractional position | Valence | N | Charge (e) | Volume (Å³) | Radius (Å) |
| --- | --- | --- | --- | --- | --- | --- | --- |
| In1 | 1 | 0.133 0.776 0.484 | 13 | 12.644 | +0.356 | 19.42 | 1.67 |
| In2 | 1 | 0.641 0.325 0.512 | 13 | 12.656 | +0.344 | 19.58 | 1.67 |
| In3 | 1 | 0.110 0.068 0.013 | 13 | 12.933 | +0.067 | 25.78 | 1.83 |
| In4 | 1 | 0.620 0.539 0.989 | 13 | 12.930 | +0.070 | 25.80 | 1.83 |
| In5 | 1 | 0.758 0.312 0.877 | 13 | 12.787 | +0.213 | 22.58 | 1.75 |
| In6 | 1 | 0.511 0.768 0.095 | 13 | 12.922 | +0.078 | 24.40 | 1.80 |
| In7 | 1 | 0.011 0.308 0.124 | 13 | 12.783 | +0.217 | 22.51 | 1.75 |
| In8 | 1 | 0.255 0.849 0.906 | 13 | 12.916 | +0.084 | 24.49 | 1.80 |
| Si1 | 1 | 0.192 0.811 0.669 | 4 | 3.475 | +0.525 | 12.10 | 1.42 |
| Si2 | 1 | 0.582 0.784 0.333 | 4 | 3.497 | +0.503 | 12.08 | 1.42 |
| Si3 | 1 | 0.098 0.338 0.380 | 4 | 3.479 | +0.521 | 12.33 | 1.43 |
| Si4 | 1 | 0.676 0.329 0.619 | 4 | 3.566 | +0.434 | 12.58 | 1.44 |
| Si5 | 1 | 0.162 0.021 0.578 | 4 | 3.900 | +0.100 | 14.73 | 1.52 |
| Si6 | 1 | 0.612 0.067 0.422 | 4 | 3.851 | +0.149 | 14.00 | 1.50 |
| Si7 | 1 | 0.562 0.301 0.277 | 4 | 3.492 | +0.508 | 12.00 | 1.42 |
| Si8 | 1 | 0.210 0.324 0.723 | 4 | 3.491 | +0.509 | 11.98 | 1.42 |
| Si9 | 1 | 0.726 0.868 0.771 | 4 | 3.460 | +0.540 | 12.24 | 1.43 |
| Si10 | 1 | 0.045 0.753 0.229 | 4 | 3.455 | +0.545 | 12.23 | 1.43 |
| Si11 | 1 | 0.531 0.021 0.187 | 4 | 3.877 | +0.123 | 14.38 | 1.51 |
| Si12 | 1 | 0.240 0.596 0.813 | 4 | 3.889 | +0.111 | 14.40 | 1.51 |
| Ni1 | 1 | 0.675 0.829 0.615 | 18 | 18.468 | -0.468 | 12.11 | 1.42 |
| Ni2 | 1 | 0.101 0.849 0.387 | 18 | 18.551 | -0.551 | 11.50 | 1.40 |
| Ni3 | 1 | 0.701 0.082 0.696 | 18 | 18.478 | -0.478 | 11.39 | 1.40 |
| Ni4 | 1 | 0.699 0.581 0.696 | 18 | 18.483 | -0.483 | 11.43 | 1.40 |
| Ni5 | 1 | 0.611 0.547 0.419 | 18 | 18.504 | -0.504 | 13.05 | 1.46 |
| Ni6 | 1 | 0.162 0.511 0.577 | 18 | 18.443 | -0.443 | 13.19 | 1.47 |
| Ni7 | 1 | 0.042 0.239 0.223 | 18 | 18.550 | -0.550 | 11.55 | 1.40 |
| Ni8 | 1 | 0.729 0.376 0.777 | 18 | 18.543 | -0.543 | 11.52 | 1.40 |
| Ni9 | 1 | 0.072 0.544 0.305 | 18 | 18.628 | -0.628 | 11.54 | 1.40 |
| Ni10 | 1 | 0.073 0.044 0.305 | 18 | 18.341 | -0.341 | 11.40 | 1.40 |
| Ni11 | 1 | 0.239 0.077 0.807 | 18 | 18.497 | -0.497 | 13.28 | 1.47 |
| Ni12 | 1 | 0.532 0.541 0.194 | 18 | 18.511 | -0.511 | 13.26 | 1.47 |

For an error bar the charges were found again in r²SCAN with lighter settings: 500 eV, a 6×5×1 mesh, a grid of 54×72×384 points and no rVV10.

```
* Integrated atomic properties
# Integrable properties 1 to 4
# Id   cp   ncp   Name  Z   mult     Volume            Pop             Lap          electrons
  1    1    1      Si   14  --   8.20936257E+01  1.33791085E+01 -7.28158616E-02  3.50621560E+00
  2    2    2      Si   14  --   8.19563456E+01  1.32686780E+01  1.69173998E-04  3.52449194E+00
  3    3    3      Si   14  --   8.41829645E+01  1.34087608E+01  5.44809868E-01  3.52108191E+00
  4    4    4      Si   14  --   8.56293400E+01  1.34063537E+01  4.03539048E-01  3.60598516E+00
  5    5    5      Si   14  --   1.00212314E+02  1.38229198E+01  1.71203967E-01  3.93497721E+00
  6    6    6      Si   14  --   9.54827012E+01  1.48278756E+01 -5.44908151E-01  3.89186916E+00
  7    7    7      Si   14  --   8.14757957E+01  1.32493449E+01 -1.15974796E-01  3.52241602E+00
  8    8    8      Si   14  --   8.12382826E+01  1.32443439E+01  4.45458751E-02  3.51768291E+00
  9    9    9      Si   14  --   8.38705965E+01  1.34034376E+01  4.92098876E-01  3.51215417E+00
  10   10   10     Si   14  --   8.37335499E+01  1.34754249E+01 -1.28677750E-01  3.50385489E+00
  11   11   11     Si   14  --   9.78171153E+01  1.37185989E+01  2.77895845E-01  3.91113869E+00
  12   12   12     Si   14  --   9.80043896E+01  1.46007923E+01 -9.36576835E-02  3.92495473E+00
  13   13   13     Ni   28  --   8.11221395E+01  2.70616014E+01 -3.08088406E-01  1.84293587E+01
  14   14   14     Ni   28  --   7.68795634E+01  2.76289012E+01  4.49980481E-01  1.85128372E+01
  15   15   15     Ni   28  --   7.62890452E+01  2.88695393E+01 -2.62046867E-02  1.84474212E+01
  16   16   16     Ni   28  --   7.65685594E+01  2.97494486E+01 -4.59665359E-01  1.84529562E+01
  17   17   17     Ni   28  --   8.78704840E+01  2.77601163E+01  8.01708704E-01  1.84871349E+01
  18   18   18     Ni   28  --   8.88187420E+01  2.72004485E+01  7.43787399E-02  1.84236972E+01
  19   19   19     Ni   28  --   7.71526894E+01  2.73049359E+01  8.06394360E-02  1.85093728E+01
  20   20   20     Ni   28  --   7.69676810E+01  2.73470832E+01 -9.91028540E-02  1.85008109E+01
  21   21   21     Ni   28  --   7.70773092E+01  3.66494085E+01 -6.20073316E-01  1.85888296E+01
  22   22   22     Ni   28  --   7.63642731E+01  3.34919230E+01 -8.81516546E-01  1.83110902E+01
  23   23   23     Ni   28  --   8.92273325E+01  2.82157062E+01  1.37138007E+00  1.84709289E+01
  24   24   24     Ni   28  --   8.91842424E+01  2.75043453E+01 -2.13405518E-01  1.84882385E+01
  25   25   25     In   49  --   1.30132889E+02  4.79389954E+01 -1.16759399E-01  1.26191470E+01
  26   26   26     In   49  --   1.31490558E+02  4.64299860E+01  9.99922452E-02  1.26429574E+01
  27   27   27     In   49  --   1.74077440E+02  6.46124727E+01  6.95314879E-03  1.29379837E+01
  28   28   28     In   49  --   1.74342272E+02  4.68987587E+01  3.01648953E-01  1.29368711E+01
  29   29   29     In   49  --   1.51862221E+02  4.70712091E+01 -3.08377874E-01  1.27703984E+01
  30   30   30     In   49  --   1.64271896E+02  4.69608401E+01 -1.40083859E-02  1.29156176E+01
  31   31   31     In   49  --   1.51440274E+02  4.68160105E+01  2.04212845E-01  1.27678603E+01
  32   32   32     In   49  --   1.64867178E+02  5.01137082E+01 -1.32192069E+00  1.29096668E+01
------------------------------------------------------------------------------------------------
  Sum                            3.27170381E+03  9.09431077E+02 -4.41002790E-12  3.68000001E+02
```

critic2 took 6.3 s, reading the grids included, with 16 threads (Intel(R) Xeon(R) Processor @ 2.80GHz).

The error bar is the size of the change in each element's mean. It covers the settings, but neither the functional nor the choice of how to divide space.

| Element | First run (e) | Lighter settings (e) | ± |
| --- | --- | --- | --- |
| In | +0.179 | +0.187 | 0.009 |
| Si | +0.381 | +0.344 | 0.037 |
| Ni | -0.500 | -0.469 | 0.031 |

Hirshfeld's rule divides space otherwise. It shares the density at each point among the atoms in proportion to their free, neutral densities, and usually gives smaller charges. Here it was applied to the smooth valence density of the first run.

```
* Integrated atomic properties
# Integrable properties 1 to 4
# Id   cp   ncp   Name  Z   mult     Volume            Pop             Lap          electrons
  1    1    1      Si   14  --   8.63470520E+01  1.39350900E+01  2.00040509E+00  3.90179492E+00
  2    2    2      Si   14  --   8.56749503E+01  1.37899205E+01  1.99181552E+00  3.90304800E+00
  3    3    3      Si   14  --   8.90221152E+01  1.39542355E+01  1.90955526E+00  3.92603698E+00
  4    4    4      Si   14  --   8.92267671E+01  1.37676859E+01  1.83927530E+00  3.92921331E+00
  5    5    5      Si   14  --   9.73657088E+01  1.37850416E+01  1.47809920E+00  4.00005428E+00
  6    6    6      Si   14  --   9.37543837E+01  1.38130758E+01  1.60328311E+00  4.00563350E+00
  7    7    7      Si   14  --   8.52624113E+01  1.45317464E+01  2.03440326E+00  3.90738272E+00
  8    8    8      Si   14  --   8.51443654E+01  1.38775242E+01  2.03675238E+00  3.91030466E+00
  9    9    9      Si   14  --   8.90292369E+01  1.36654927E+01  1.91713077E+00  3.93154163E+00
  10   10   10     Si   14  --   8.90590809E+01  1.41693462E+01  1.93863623E+00  3.93300774E+00
  11   11   11     Si   14  --   9.58113447E+01  1.40717811E+01  1.53638123E+00  4.00960964E+00
  12   12   12     Si   14  --   9.57389962E+01  1.38234696E+01  1.50827130E+00  4.00998812E+00
  13   13   13     Ni   28  --   7.79132054E+01  2.73728116E+01 -1.85290152E+00  1.80962627E+01
  14   14   14     Ni   28  --   7.34954045E+01  2.80273865E+01 -1.86877465E+00  1.80995305E+01
  15   15   15     Ni   28  --   7.29717173E+01  2.77014270E+01 -1.90814325E+00  1.80864522E+01
  16   16   16     Ni   28  --   7.30706863E+01  2.74675156E+01 -1.89909312E+00  1.80902204E+01
  17   17   17     Ni   28  --   8.30410358E+01  3.13363581E+01 -1.69707481E+00  1.81416440E+01
  18   18   18     Ni   28  --   8.60273591E+01  2.83527981E+01 -1.50560665E+00  1.81410301E+01
  19   19   19     Ni   28  --   7.37372500E+01  2.88423640E+01 -1.89469561E+00  1.80983185E+01
  20   20   20     Ni   28  --   7.36753282E+01  2.84811465E+01 -1.88394979E+00  1.80983251E+01
  21   21   21     Ni   28  --   7.18012683E+01  2.70183919E+01 -2.06487713E+00  1.80885646E+01
  22   22   22     Ni   28  --   7.47668582E+01  2.69137232E+01 -1.72110923E+00  1.80872627E+01
  23   23   23     Ni   28  --   8.46618635E+01  2.74393739E+01 -1.62664002E+00  1.81318768E+01
  24   24   24     Ni   28  --   8.43222952E+01  2.93054053E+01 -1.69351048E+00  1.81316035E+01
  25   25   25     In   49  --   1.34834981E+02  4.74268845E+01 -1.45170733E-02  1.28320033E+01
  26   26   26     In   49  --   1.35825122E+02  4.79820799E+01 -8.06943035E-02  1.28362157E+01
  27   27   27     In   49  --   1.76930460E+02  4.77434647E+01  3.19530764E-02  1.29849079E+01
  28   28   28     In   49  --   1.77230819E+02  4.74260267E+01  3.27947468E-02  1.29844311E+01
  29   29   29     In   49  --   1.52993660E+02  4.74757759E+01 -7.73228745E-03  1.28975876E+01
  30   30   30     In   49  --   1.64816798E+02  4.72523725E+01 -6.96754703E-02  1.29557105E+01
  31   31   31     In   49  --   1.52607169E+02  4.72054272E+01 -4.31298803E-03  1.28959982E+01
  32   32   32     In   49  --   1.65544116E+02  4.85281073E+01 -6.54480730E-02  1.29544453E+01
------------------------------------------------------------------------------------------------
  Sum                            3.27170381E+03  8.86483250E+02  1.15623677E-10  3.68000006E+02
```

critic2 took 24.3 s, reading the grids included, with 16 threads (Intel(R) Xeon(R) Processor).

| Element | Valence | Mean N | Hirshfeld charge (e) | Bader charge (e) |
| --- | --- | --- | --- | --- |
| In | 13 | 12.918 | +0.082 | +0.179 |
| Si | 4 | 3.947 | +0.053 | +0.381 |
| Ni | 18 | 18.108 | -0.108 | -0.500 |

The nominal charges are oxidation states that were assumed with the composition, and not calculated, so they need not be this structure's. Against them the mean Bader charges are In +0.18 for +3 (6%), Si +0.38 for -4 (the opposite sign) and Ni -0.50 for +2 (the opposite sign).

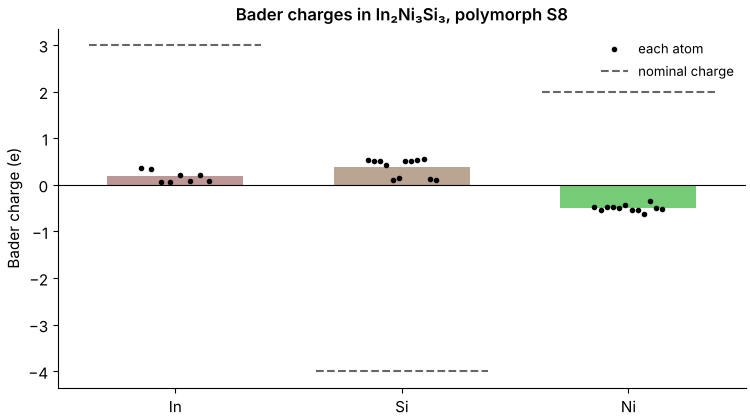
The Bader charge of each atom (dots) and each element's mean (bars), with the assumed nominal charges (dashed).

Neighbours are pairs with no third atom in the sphere that they span, and within 1.2 times either atom's nearest distance, with each distance scaled by the two covalent radii. A contact with under a fifth of the density of the densest one between the same elements is left out, as is one whose line dips twice. Along each pair's straight line the density of all electrons was interpolated, and its least value found. That lies close to the bond critical point of an unbent bond. It is low where closed shells touch, and higher where electrons are shared. Its place divides the distance into two radii.

| Pair | Distance (Å) | In the cell | Least density (e/Å³) | First radius (Å) | Second radius (Å) |
| --- | --- | --- | --- | --- | --- |
| Si6–Ni5 | 2.284 | 1 | 0.503 | 1.07 | 1.21 |
| Si12–Ni11 | 2.292 | 1 | 0.500 | 1.10 | 1.19 |
| Si8–Ni3 | 2.293 | 1 | 0.488 | 1.08 | 1.22 |
| Si11–Ni12 | 2.294 | 1 | 0.499 | 1.10 | 1.19 |
| Si1–Ni4 | 2.295 | 2 | 0.488 | 1.08 | 1.22 |
| Si8–Ni3 | 2.298 | 1 | 0.484 | 1.08 | 1.22 |
| Si2–Ni9 | 2.299 | 1 | 0.484 | 1.08 | 1.22 |
| Si2–Ni9 | 2.303 | 1 | 0.482 | 1.08 | 1.22 |
| Si7–Ni9 | 2.303 | 1 | 0.481 | 1.08 | 1.22 |
| Si7–Ni9 | 2.304 | 1 | 0.480 | 1.08 | 1.22 |
| Si6–Ni2 | 2.310 | 1 | 0.484 | 1.09 | 1.22 |
| Si10–Ni12 | 2.311 | 1 | 0.492 | 1.09 | 1.22 |
| Si9–Ni11 | 2.312 | 2 | 0.492 | 1.09 | 1.23 |
| Si10–Ni12 | 2.312 | 1 | 0.492 | 1.09 | 1.23 |
| Si6–Ni2 | 2.314 | 1 | 0.481 | 1.09 | 1.23 |
| Si3–Ni9 | 2.316 | 1 | 0.469 | 1.09 | 1.23 |
| Si5–Ni6 | 2.321 | 1 | 0.480 | 1.11 | 1.21 |
| Si10–Ni7 | 2.322 | 1 | 0.472 | 1.09 | 1.23 |
| Si11–Ni7 | 2.324 | 1 | 0.474 | 1.09 | 1.23 |
| Si12–Ni8 | 2.327 | 1 | 0.472 | 1.09 | 1.23 |
| Si10–Ni9 | 2.332 | 1 | 0.455 | 1.10 | 1.24 |
| Si11–Ni7 | 2.333 | 1 | 0.467 | 1.10 | 1.24 |
| Si5–Ni1 | 2.336 | 1 | 0.466 | 1.12 | 1.21 |
| Si3–Ni2 | 2.337 | 1 | 0.464 | 1.10 | 1.24 |
| Si12–Ni8 | 2.337 | 1 | 0.464 | 1.10 | 1.24 |
| Si9–Ni3 | 2.341 | 1 | 0.455 | 1.10 | 1.24 |
| Si5–Ni1 | 2.342 | 1 | 0.462 | 1.12 | 1.22 |
| Si3–Ni5 | 2.345 | 1 | 0.469 | 1.10 | 1.24 |
| Si9–Ni8 | 2.345 | 1 | 0.458 | 1.10 | 1.24 |
| Si3–Ni5 | 2.349 | 1 | 0.467 | 1.10 | 1.24 |
| Si4–Ni4 | 2.360 | 1 | 0.444 | 1.13 | 1.23 |
| Si1–Ni3 | 2.362 | 1 | 0.443 | 1.16 | 1.20 |
| Si8–Ni4 | 2.364 | 1 | 0.443 | 1.16 | 1.21 |
| Si1–Ni3 | 2.368 | 1 | 0.439 | 1.16 | 1.21 |
| Si4–Ni1 | 2.370 | 1 | 0.445 | 1.14 | 1.23 |
| Si7–Ni10 | 2.373 | 1 | 0.438 | 1.16 | 1.21 |
| Si4–Ni1 | 2.374 | 1 | 0.416 | 1.16 | 1.21 |
| Si8–Ni4 | 2.376 | 1 | 0.435 | 1.16 | 1.21 |
| Si4–Ni6 | 2.378 | 1 | 0.443 | 1.14 | 1.24 |
| Si2–Ni10 | 2.379 | 1 | 0.433 | 1.17 | 1.21 |
| Si1–Ni1 | 2.380 | 1 | 0.427 | 1.14 | 1.24 |
| Si4–Ni6 | 2.382 | 1 | 0.441 | 1.14 | 1.24 |
| Si2–Ni10 | 2.383 | 1 | 0.431 | 1.17 | 1.22 |
| Si1–Ni1 | 2.385 | 1 | 0.424 | 1.14 | 1.24 |
| Si7–Ni7 | 2.386 | 1 | 0.419 | 1.15 | 1.24 |
| Si7–Ni10 | 2.386 | 1 | 0.430 | 1.17 | 1.22 |
| Si8–Ni8 | 2.386 | 1 | 0.421 | 1.15 | 1.24 |
| Si8–Ni8 | 2.393 | 1 | 0.416 | 1.15 | 1.24 |
| Si7–Ni7 | 2.400 | 1 | 0.411 | 1.15 | 1.25 |
| Si2–Ni2 | 2.402 | 1 | 0.410 | 1.15 | 1.25 |
| Si9–Ni8 | 2.406 | 1 | 0.396 | 1.18 | 1.23 |
| Si2–Ni2 | 2.407 | 1 | 0.407 | 1.16 | 1.25 |
| Si5–Ni6 | 2.419 | 1 | 0.389 | 1.21 | 1.21 |
| Si3–Ni2 | 2.421 | 1 | 0.387 | 1.19 | 1.23 |
| Si3–Ni10 | 2.426 | 1 | 0.414 | 1.21 | 1.21 |
| Si9–Ni4 | 2.430 | 1 | 0.407 | 1.19 | 1.24 |
| Si10–Ni7 | 2.431 | 1 | 0.383 | 1.22 | 1.22 |
| Si10–Ni10 | 2.440 | 1 | 0.406 | 1.22 | 1.22 |
| Si4–Ni3 | 2.455 | 1 | 0.391 | 1.23 | 1.23 |
| Si6–Ni5 | 2.458 | 1 | 0.373 | 1.23 | 1.23 |
| Si12–Ni11 | 2.458 | 1 | 0.373 | 1.23 | 1.23 |
| Si11–Ni12 | 2.461 | 1 | 0.372 | 1.23 | 1.23 |
| Si7–Ni12 | 2.584 | 1 | 0.311 | 1.27 | 1.32 |
| Si8–Ni11 | 2.635 | 1 | 0.287 | 1.29 | 1.34 |
| Si2–Ni5 | 2.649 | 1 | 0.285 | 1.30 | 1.35 |
| Si10–Si11 | 2.564 | 1 | 0.386 | 1.28 | 1.28 |
| Si3–Si6 | 2.566 | 1 | 0.386 | 1.26 | 1.31 |
| Si12–Si9 | 2.567 | 1 | 0.385 | 1.28 | 1.28 |
| Si10–Si11 | 2.569 | 1 | 0.385 | 1.28 | 1.28 |
| Si12–Si9 | 2.569 | 1 | 0.384 | 1.28 | 1.28 |
| Si3–Si6 | 2.575 | 1 | 0.382 | 1.26 | 1.31 |
| Si4–Si5 | 2.598 | 1 | 0.367 | 1.27 | 1.32 |
| Si4–Si5 | 2.606 | 1 | 0.363 | 1.28 | 1.33 |
| Ni3–Ni4 | 2.364 | 1 | 0.409 | 1.18 | 1.18 |
| Ni10–Ni9 | 2.369 | 1 | 0.406 | 1.18 | 1.18 |
| Ni10–Ni9 | 2.370 | 1 | 0.406 | 1.19 | 1.19 |
| Ni3–Ni4 | 2.376 | 1 | 0.403 | 1.19 | 1.19 |
| Ni1–Ni3 | 2.468 | 1 | 0.346 | 1.23 | 1.23 |
| Ni10–Ni7 | 2.478 | 1 | 0.342 | 1.24 | 1.24 |
| Ni4–Ni8 | 2.480 | 1 | 0.341 | 1.24 | 1.24 |
| Ni10–Ni2 | 2.480 | 1 | 0.340 | 1.24 | 1.24 |
| Ni12–Ni7 | 2.497 | 1 | 0.334 | 1.25 | 1.25 |
| Ni11–Ni8 | 2.502 | 1 | 0.332 | 1.25 | 1.25 |
| Ni12–Ni7 | 2.504 | 1 | 0.331 | 1.25 | 1.25 |
| Ni11–Ni8 | 2.511 | 1 | 0.328 | 1.26 | 1.26 |
| Ni2–Ni5 | 2.521 | 1 | 0.323 | 1.26 | 1.26 |
| Ni2–Ni5 | 2.525 | 1 | 0.322 | 1.26 | 1.26 |
| Ni1–Ni4 | 2.540 | 1 | 0.325 | 1.27 | 1.27 |
| Ni3–Ni8 | 2.571 | 1 | 0.312 | 1.29 | 1.29 |
| Ni1–Ni6 | 2.593 | 1 | 0.293 | 1.30 | 1.30 |
| Ni1–Ni6 | 2.596 | 1 | 0.292 | 1.30 | 1.30 |
| Ni7–Ni9 | 2.614 | 1 | 0.295 | 1.31 | 1.31 |
| Ni2–Ni9 | 2.636 | 1 | 0.288 | 1.29 | 1.34 |
| In2–Si6 | 2.702 | 1 | 0.334 | 1.38 | 1.32 |
| In6–Si11 | 2.759 | 1 | 0.303 | 1.38 | 1.38 |
| In8–Si12 | 2.771 | 1 | 0.295 | 1.39 | 1.39 |
| In1–Si5 | 2.783 | 1 | 0.291 | 1.42 | 1.36 |
| In1–Si6 | 2.908 | 1 | 0.239 | 1.45 | 1.45 |
| In1–Si6 | 2.913 | 1 | 0.237 | 1.46 | 1.46 |
| In7–Si11 | 2.920 | 1 | 0.230 | 1.46 | 1.46 |
| In5–Si12 | 2.922 | 1 | 0.230 | 1.46 | 1.46 |
| In7–Si11 | 2.923 | 1 | 0.230 | 1.46 | 1.46 |
| In5–Si12 | 2.929 | 1 | 0.227 | 1.46 | 1.46 |
| In2–Si4 | 2.953 | 1 | 0.209 | 1.51 | 1.45 |
| In2–Si5 | 3.013 | 1 | 0.202 | 1.51 | 1.51 |
| In2–Si5 | 3.015 | 1 | 0.202 | 1.51 | 1.51 |
| In1–Ni2 | 2.676 | 1 | 0.285 | 1.36 | 1.31 |
| In2–Ni6 | 2.700 | 1 | 0.280 | 1.38 | 1.32 |
| In2–Ni6 | 2.709 | 1 | 0.276 | 1.38 | 1.33 |
| In7–Ni7 | 2.745 | 1 | 0.256 | 1.40 | 1.35 |
| In5–Ni8 | 2.762 | 1 | 0.249 | 1.41 | 1.35 |
| In1–Ni5 | 2.767 | 1 | 0.246 | 1.41 | 1.36 |
| In1–Ni5 | 2.769 | 1 | 0.245 | 1.41 | 1.36 |
| In2–Ni5 | 2.805 | 1 | 0.245 | 1.46 | 1.35 |
| In5–Ni11 | 2.847 | 1 | 0.213 | 1.45 | 1.40 |
| In7–Ni12 | 2.858 | 1 | 0.210 | 1.46 | 1.40 |
| In7–Ni12 | 2.869 | 1 | 0.205 | 1.46 | 1.41 |
| In5–Ni11 | 2.871 | 1 | 0.204 | 1.46 | 1.41 |
| In1–Ni6 | 2.901 | 1 | 0.213 | 1.51 | 1.39 |
| In8–Ni11 | 2.960 | 1 | 0.195 | 1.54 | 1.42 |
| In6–Ni12 | 2.981 | 1 | 0.191 | 1.55 | 1.43 |
| In1–In2 | 2.961 | 1 | 0.226 | 1.48 | 1.48 |
| In1–In2 | 2.966 | 1 | 0.224 | 1.48 | 1.48 |
| In3–In4 | 2.967 | 1 | 0.234 | 1.48 | 1.48 |
| In5–In8 | 2.991 | 1 | 0.221 | 1.50 | 1.50 |
| In6–In7 | 2.991 | 1 | 0.221 | 1.50 | 1.50 |
| In6–In7 | 3.026 | 1 | 0.209 | 1.51 | 1.51 |
| In4–In8 | 3.035 | 1 | 0.211 | 1.52 | 1.52 |
| In5–In8 | 3.040 | 1 | 0.205 | 1.52 | 1.52 |
| In3–In4 | 3.045 | 1 | 0.208 | 1.52 | 1.52 |
| In3–In6 | 3.051 | 1 | 0.205 | 1.53 | 1.53 |
| In4–In6 | 3.105 | 1 | 0.189 | 1.52 | 1.58 |
| In3–In4 | 3.128 | 1 | 0.183 | 1.56 | 1.56 |
| In3–In8 | 3.135 | 1 | 0.180 | 1.54 | 1.60 |
| In5–In8 | 3.198 | 1 | 0.168 | 1.60 | 1.60 |
| In6–In7 | 3.216 | 1 | 0.163 | 1.61 | 1.61 |
| In3–In4 | 3.218 | 1 | 0.148 | 1.61 | 1.61 |
| In3–In7 | 3.251 | 1 | 0.152 | 1.59 | 1.66 |
| In1–In2 | 3.261 | 1 | 0.154 | 1.63 | 1.63 |
| In5–In8 | 3.261 | 1 | 0.150 | 1.63 | 1.63 |
| In6–In7 | 3.265 | 1 | 0.149 | 1.63 | 1.63 |
| In4–In5 | 3.270 | 1 | 0.147 | 1.60 | 1.67 |
| In1–In2 | 3.273 | 1 | 0.152 | 1.64 | 1.64 |
| In3–In6 | 3.577 | 1 | 0.095 | 1.79 | 1.79 |

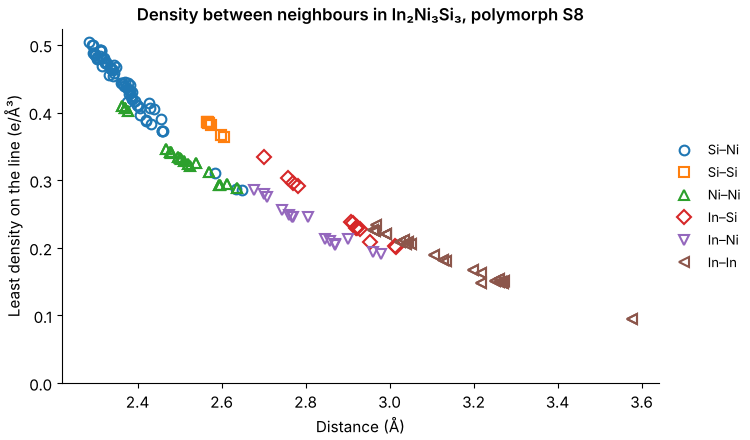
The least electron density on the straight line between each pair of neighbours, against their distance.

This is the density in e/Å³ along the densest contact of each pair of elements, against the share of the way from the first atom to the second.

| Share | Si–Ni, 2.28 Å | Si–Si, 2.56 Å | Ni–Ni, 2.36 Å | In–Si, 2.70 Å | In–Ni, 2.68 Å | In–In, 2.97 Å |
| --- | --- | --- | --- | --- | --- | --- |
| 0.15 | 11.8 | 7.2 | 24.3 | 20.1 | 20.4 | 16.7 |
| 0.20 | 3.15 | 1.72 | 9.94 | 9.46 | 9.79 | 6.58 |
| 0.25 | 1.08 | 0.666 | 3.85 | 3.68 | 3.85 | 2.34 |
| 0.30 | 0.635 | 0.481 | 1.64 | 1.5 | 1.56 | 0.951 |
| 0.35 | 0.547 | 0.436 | 0.848 | 0.733 | 0.732 | 0.486 |
| 0.40 | 0.521 | 0.409 | 0.549 | 0.459 | 0.431 | 0.316 |
| 0.45 | 0.506 | 0.392 | 0.438 | 0.362 | 0.319 | 0.251 |
| 0.50 | 0.507 | 0.386 | 0.409 | 0.335 | 0.286 | 0.234 |
| 0.55 | 0.546 | 0.394 | 0.438 | 0.342 | 0.298 | 0.251 |
| 0.60 | 0.675 | 0.413 | 0.549 | 0.368 | 0.357 | 0.317 |
| 0.65 | 1.02 | 0.442 | 0.848 | 0.406 | 0.519 | 0.487 |
| 0.70 | 1.95 | 0.487 | 1.64 | 0.455 | 0.946 | 0.951 |
| 0.75 | 4.48 | 0.671 | 3.84 | 0.583 | 2.19 | 2.34 |
| 0.80 | 11.2 | 1.72 | 9.94 | 1.33 | 6.06 | 6.57 |
| 0.85 | 26 | 7.2 | 24.3 | 5.65 | 17.5 | 16.7 |

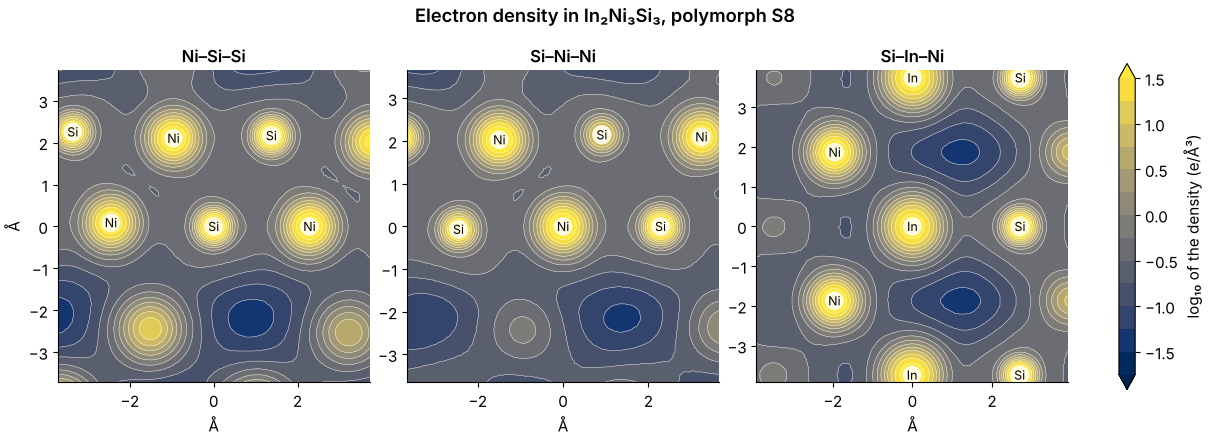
The density of all electrons in planes through Ni–Si–Si, Si–Ni–Ni and Si–In–Ni, with contours a quarter of a decade apart. Atoms within 0.35 Å of a plane are labelled.

The electron localisation function, ELF, is near 1 where electrons pair, 0.5 in a uniform gas, and near 0 between closed shells. It was found from the smooth valence orbitals on a grid of 24×28×168 points, so it is only qualitative near a nucleus, and means nothing inside the cores. These are its values along the same lines.

| Share | Si–Ni | Si–Si | Ni–Ni | In–Si | In–Ni | In–In |
| --- | --- | --- | --- | --- | --- | --- |
| 0.25 | 0.57 | 0.53 | 0.35 | 0.17 | 0.16 | 0.23 |
| 0.30 | 0.69 | 0.64 | 0.25 | 0.25 | 0.24 | 0.28 |
| 0.35 | 0.74 | 0.70 | 0.18 | 0.26 | 0.23 | 0.26 |
| 0.40 | 0.73 | 0.71 | 0.18 | 0.26 | 0.20 | 0.29 |
| 0.45 | 0.66 | 0.70 | 0.23 | 0.36 | 0.22 | 0.38 |
| 0.50 | 0.50 | 0.70 | 0.26 | 0.54 | 0.27 | 0.43 |
| 0.55 | 0.33 | 0.70 | 0.23 | 0.69 | 0.26 | 0.39 |
| 0.60 | 0.22 | 0.71 | 0.18 | 0.76 | 0.21 | 0.29 |
| 0.65 | 0.20 | 0.70 | 0.18 | 0.79 | 0.18 | 0.26 |
| 0.70 | 0.27 | 0.64 | 0.25 | 0.76 | 0.21 | 0.28 |
| 0.75 | 0.37 | 0.53 | 0.36 | 0.67 | 0.30 | 0.23 |

| Pair | Mean ELF where the density is least |
| --- | --- |
| Si–Ni | 0.55 |
| Si–Si | 0.69 |
| Ni–Ni | 0.26 |
| In–Si | 0.43 |
| In–Ni | 0.27 |
| In–In | 0.36 |

Only the outer shell of Si counts in this ELF, which raises it beside that element even where a bond is ionic. A high value there doesn't show covalent bonding.

Its maxima above 0.6 that lie over 0.45 Å from every nucleus mark bonding pairs, lone pairs, or the closed outer shell of an anion or a cation. One this close to a heavy atom can lie inside its core. In a void with almost no density the function is unreliable. Those over 0.5 Å beyond the nearest atom's covalent radius aren't listed. This is the highest beside each site.

| Nearest site | ELF | Fractional position | Distance (Å) | Next nearest | Its distance (Å) |
| --- | --- | --- | --- | --- | --- |
| Si11 | 0.80 | 0.500 0.964 0.155 | 0.92 | In6 | 1.86 |
| Si12 | 0.80 | 0.250 0.643 0.845 | 0.90 | In8 | 1.89 |
| Si10 | 0.79 | 0.042 0.786 0.262 | 0.90 | Ni10 | 1.66 |
| Si3 | 0.79 | 0.083 0.321 0.345 | 0.95 | Ni9 | 1.57 |
| Si9 | 0.79 | 0.708 0.857 0.738 | 0.91 | Ni3 | 1.61 |
| Si6 | 0.79 | 0.625 0.143 0.452 | 0.90 | In2 | 1.81 |
| Si4 | 0.78 | 0.667 0.357 0.649 | 0.82 | Ni4 | 1.63 |
| Si5 | 0.77 | 0.167 0.929 0.548 | 0.92 | In1 | 1.87 |
| Si2 | 0.74 | 0.750 0.893 0.321 | 0.89 | Ni10 | 1.50 |
| Si1 | 0.74 | 0.375 0.714 0.679 | 0.86 | Ni4 | 1.44 |
| Si7 | 0.74 | 0.417 0.179 0.286 | 0.85 | Ni10 | 1.56 |
| Si8 | 0.73 | 0.042 0.214 0.708 | 0.89 | Ni3 | 1.44 |

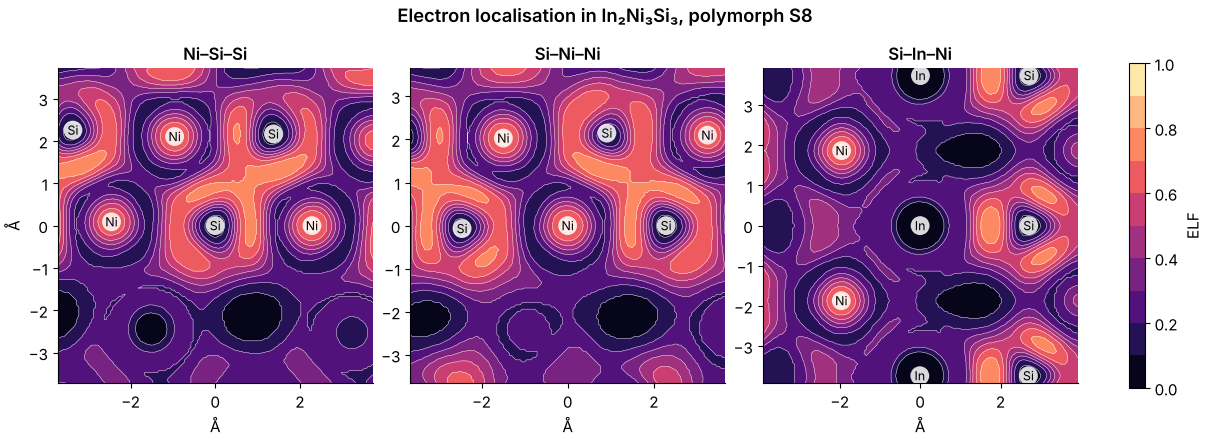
The electron localisation function of the valence electrons in planes through Ni–Si–Si, Si–Ni–Ni and Si–In–Ni. Atoms within 0.35 Å of a plane are labelled, and values inside their cores mean nothing. Any specks or ragged edges where the density is low are numerical noise.

VASP averages an electron's electrostatic energy in the smooth density over a small sphere round each nucleus. Between atoms of one element, a lower energy tends to bind the core electrons more tightly. It isn't a core level, which also feels exchange and correlation, and the true shape of the atom's own shells inside its sphere. So calculated core levels can split by more or less. These are VASP's values in eV, with the atoms in order of atomic number.

```
 average (electrostatic) potential at core
       1 -84.7592       2 -84.8079       3 -84.6983       4 -84.7396       5 -84.7006
       6 -84.8016       7 -84.7515       8 -84.7271       9 -84.5637      10 -84.5621
      11 -84.6068      12 -84.5900      13 -85.6349      14 -85.8763      15 -85.6735
      16 -85.6672      17 -85.5371      18 -85.4766      19 -85.7717      20 -85.7588
      21 -85.8080      22 -85.5604      23 -85.3463      24 -85.3841      25 -76.3037
      26 -76.2725      27 -76.0815      28 -76.0810      29 -76.0002      30 -76.0538
      31 -76.0244      32 -76.0354
```

| Site | Energy at the core (eV) | Below the element's mean (eV) | Madelung potential of the Bader charges (V) | Of the nominal charges (V) |
| --- | --- | --- | --- | --- |
| In1 | -76.304 | +0.20 | -2.89 | -159.52 |
| In2 | -76.272 | +0.17 | -2.29 | -161.80 |
| In3 | -76.082 | -0.03 | +5.36 | +255.79 |
| In4 | -76.081 | -0.03 | +5.38 | +255.76 |
| In5 | -76.000 | -0.11 | +0.66 | +141.20 |
| In6 | -76.054 | -0.05 | +3.19 | +187.78 |
| In7 | -76.024 | -0.08 | +0.22 | +142.23 |
| In8 | -76.035 | -0.07 | +3.44 | +186.56 |
| Si1 | -84.759 | +0.07 | -8.20 | -115.63 |
| Si2 | -84.808 | +0.12 | -8.88 | -112.88 |
| Si3 | -84.698 | +0.01 | -8.21 | -127.39 |
| Si4 | -84.740 | +0.05 | -6.75 | -130.44 |
| Si5 | -84.701 | +0.01 | -2.40 | -125.91 |
| Si6 | -84.802 | +0.11 | -3.16 | -122.38 |
| Si7 | -84.751 | +0.06 | -8.98 | -66.04 |
| Si8 | -84.727 | +0.03 | -8.20 | -69.72 |
| Si9 | -84.564 | -0.13 | -7.60 | -4.30 |
| Si10 | -84.562 | -0.13 | -8.39 | -1.88 |
| Si11 | -84.607 | -0.09 | -2.71 | +73.40 |
| Si12 | -84.590 | -0.10 | -2.06 | +70.18 |
| Ni1 | -85.635 | +0.01 | +1.72 | -189.40 |
| Ni2 | -85.876 | +0.25 | +2.06 | -184.41 |
| Ni3 | -85.674 | +0.05 | +1.70 | -156.68 |
| Ni4 | -85.667 | +0.04 | +1.75 | -157.14 |
| Ni5 | -85.537 | -0.09 | +2.79 | -175.76 |
| Ni6 | -85.477 | -0.15 | +2.73 | -177.14 |
| Ni7 | -85.772 | +0.15 | +2.03 | -48.08 |
| Ni8 | -85.759 | +0.13 | +2.59 | -51.49 |
| Ni9 | -85.808 | +0.18 | +2.38 | -154.65 |
| Ni10 | -85.560 | -0.06 | -0.35 | -153.29 |
| Ni11 | -85.346 | -0.28 | +3.40 | +5.76 |
| Ni12 | -85.384 | -0.24 | +2.87 | +6.35 |

The Madelung potentials are Ewald sums over point charges at the other nuclei. A higher one binds electrons more tightly, but it leaves out the atom's own charge and the shapes of its neighbours, so it need not follow small shifts. Their energy, E = ½ Σ qV, is -0.75 eV per atom with the Bader charges and 40.69 with the nominal ones.

## Vibrations at the zone centre, in DFT: polymorph S8 of In2Ni3Si3

### The relaxed cell

Frequencies are curvatures of the energy at its minimum, and a low one moves a lot with a small error in the structure. So the cell and the atoms were relaxed again with the settings that give the forces: r²SCAN+rVV10 in our DFT code, with projector-augmented waves up to 500 eV and a mesh of 10×8×2 k-points through Γ. All the runs here are without spin polarisation or spin–orbit coupling, so what follows holds for the unpolarised crystal only. Our DFT code's steps follow, between which the energy can also shift slightly as the basis follows the cell. The aim was forces under 0.004 eV/Å and stresses under 0.01 GPa.

| Step | Energy above the lowest (meV/atom) | Largest force component (eV/Å) | Pressure (GPa) |
| --- | --- | --- | --- |
| 1 | 0.597 | 0.1234 | -0.203 |
| 2 | 0.131 | 0.0538 | 0.028 |
| 3 | 0.047 | 0.0248 | 0.007 |
| 4 | 0.011 | 0.0114 | -0.014 |
| 5 | 0.002 | 0.0040 | -0.001 |
| 6 | 0.000 | 0.0024 | 0.002 |
| 7 | 0.000 | 0.0008 | 0.000 |

The volume went from 15.151 to 15.120 Å³ per atom. The total energy at rest is -3833.8712 eV per atom, which compares only with runs of the same build and settings. The space group is P1 and the point group 1. The primitive cell that it returned, averaged over that symmetry, has these vectors, as rows in Å. They fix the Cartesian axes x, y and z of every tensor below:

```
 3.7427  -0.0036  -0.0035
-0.0188   4.7157  -0.0005
-1.2548  -1.2401  27.4160
```

| Atom | Fractional coordinates in the primitive cell |
| --- | --- |
| Si1 | 0.19177 0.80953 0.66974 |
| Si2 | 0.57870 0.78936 0.33185 |
| Si3 | 0.09530 0.33706 0.37973 |
| Si4 | 0.67490 0.32619 0.61961 |
| Si5 | 0.16106 0.01562 0.57780 |
| Si6 | 0.61089 0.06144 0.42170 |
| Si7 | 0.55890 0.29907 0.27655 |
| Si8 | 0.21075 0.32102 0.72393 |
| Si9 | 0.72790 0.87043 0.77158 |
| Si10 | 0.04191 0.75296 0.22882 |
| Si11 | 0.52746 0.02393 0.18660 |
| Si12 | 0.24243 0.59643 0.81360 |
| Ni1 | 0.67400 0.82471 0.61561 |
| Ni2 | 0.09876 0.84508 0.38702 |
| Ni3 | 0.70081 0.08122 0.69598 |
| Ni4 | 0.70005 0.57962 0.69628 |
| Ni5 | 0.60881 0.54358 0.41909 |
| Ni6 | 0.16011 0.50595 0.57705 |
| Ni7 | 0.03881 0.24113 0.22243 |
| Ni8 | 0.73120 0.37852 0.77798 |
| Ni9 | 0.06874 0.54484 0.30436 |
| Ni10 | 0.06929 0.04498 0.30491 |
| Ni11 | 0.24087 0.07834 0.80763 |
| Ni12 | 0.52908 0.54196 0.19335 |
| In1 | 0.13142 0.77314 0.48355 |
| In2 | 0.63801 0.32321 0.51184 |
| In3 | 0.12309 0.07382 0.01372 |
| In4 | 0.63676 0.54637 0.98689 |
| In5 | 0.75853 0.31345 0.87683 |
| In6 | 0.51721 0.77152 0.09416 |
| In7 | 0.01034 0.31078 0.12381 |
| In8 | 0.25037 0.85173 0.90626 |

On the 10×8×2 k-mesh, r²SCAN+rVV10 gives this structure no gap. The levels are filled as a metal's, with a Gaussian smearing of 0.1 eV, and the frequencies can depend on both that width and the mesh. The response to an electric field wasn't calculated, as that is done here only for gaps above 0.3 eV.

### Displaced cells and force constants

Each atom that symmetry doesn't relate to an earlier one was moved by 0.015 Å, in as many directions as its site's symmetry needs, and in both senses unless symmetry turns one into the other. That takes 192 cells, where there would be 192 without symmetry. Our DFT code returned these energies in eV (at zero smearing) and forces along x, y and z in eV/Å, with the shifts in Å:

```
at rest; energy -122683.878258
Si1 0.00001 0.00011 0.00030
Si2 0.00000 0.00023 0.00025
Si3 -0.00005 0.00006 -0.00063
Si4 -0.00003 0.00008 0.00027
Si5 0.00006 0.00009 0.00003
Si6 0.00011 -0.00014 0.00013
Si7 0.00012 -0.00036 -0.00010
Si8 -0.00013 -0.00033 -0.00002
Si9 0.00004 0.00013 -0.00020
Si10 -0.00009 -0.00008 -0.00048
Si11 -0.00007 -0.00007 -0.00005
Si12 -0.00013 0.00013 -0.00021
Ni1 -0.00023 -0.00036 -0.00043
Ni2 0.00020 -0.00053 0.00005
Ni3 -0.00014 -0.00004 -0.00043
Ni4 0.00004 0.00004 -0.00016
Ni5 -0.00006 0.00030 -0.00023
Ni6 -0.00006 0.00033 0.00073
Ni7 -0.00026 0.00052 0.00059
Ni8 -0.00003 -0.00022 0.00036
Ni9 0.00002 -0.00007 0.00040
Ni10 0.00014 0.00027 0.00041
Ni11 -0.00011 0.00017 0.00066
Ni12 0.00008 -0.00001 -0.00085
In1 0.00005 0.00004 -0.00027
In2 0.00004 -0.00004 -0.00011
In3 0.00017 -0.00073 -0.00068
In4 -0.00012 0.00017 -0.00028
In5 -0.00004 0.00025 0.00002
In6 0.00005 0.00043 0.00020
In7 0.00017 -0.00072 0.00059
In8 0.00025 0.00035 0.00014

Si1 moved by 0.01500 -0.00001 -0.00001; energy -122683.876596
Si1 -0.22138 -0.00165 -0.00086
Si2 0.00004 0.00023 0.00026
Si3 -0.00011 0.00005 -0.00064
Si4 0.00637 0.00014 0.00013
Si5 0.00379 0.00015 -0.00011
Si6 0.00014 -0.00010 0.00018
Si7 0.00017 -0.00037 -0.00007
Si8 0.01969 -0.00018 0.00004
Si9 0.00053 0.00015 -0.00024
Si10 -0.00011 -0.00007 -0.00049
Si11 -0.00009 -0.00009 -0.00005
Si12 0.00099 0.00010 -0.00024
Ni1 0.04247 -0.00046 -0.00148
Ni2 0.00051 -0.00055 0.00007
Ni3 0.05773 0.00283 0.00121
Ni4 0.08452 -0.00127 0.00068
Ni5 0.00011 0.00031 -0.00023
Ni6 0.00088 0.00034 0.00074
Ni7 -0.00034 0.00055 0.00052
Ni8 0.00209 -0.00019 0.00030
Ni9 -0.00003 -0.00009 0.00038
Ni10 0.00017 0.00027 0.00041
Ni11 0.00048 0.00016 0.00060
Ni12 0.00008 -0.00001 -0.00081
In1 0.00063 0.00005 -0.00027
In2 -0.00020 -0.00008 -0.00012
In3 0.00018 -0.00078 -0.00062
In4 -0.00015 0.00019 -0.00028
In5 0.00034 0.00023 0.00005
In6 0.00007 0.00045 0.00019
In7 0.00018 -0.00071 0.00056
In8 0.00027 0.00039 0.00017

Si1 moved by -0.01500 0.00001 0.00001; energy -122683.876601
Si1 0.22141 0.00252 0.00033
Si2 -0.00005 0.00023 0.00024
Si3 0.00002 0.00006 -0.00063
Si4 -0.00644 -0.00002 0.00026
Si5 -0.00367 0.00014 0.00018
Si6 0.00008 -0.00017 0.00008
Si7 0.00006 -0.00035 -0.00011
Si8 -0.01995 -0.00056 0.00013
Si9 -0.00045 0.00013 -0.00011
Si10 -0.00008 -0.00009 -0.00047
Si11 -0.00004 -0.00005 -0.00004
Si12 -0.00124 0.00016 -0.00021
Ni1 -0.04294 -0.00011 -0.00254
Ni2 -0.00012 -0.00050 0.00003
Ni3 -0.05797 0.00019 -0.00034
Ni4 -0.08444 -0.00248 0.00163
Ni5 -0.00022 0.00029 -0.00024
Ni6 -0.00101 0.00026 0.00059
Ni7 -0.00018 0.00049 0.00065
Ni8 -0.00216 -0.00023 0.00044
Ni9 0.00008 -0.00004 0.00042
Ni10 0.00012 0.00026 0.00041
Ni11 -0.00070 0.00016 0.00065
Ni12 0.00007 0.00000 -0.00089
In1 -0.00053 0.00003 -0.00029
In2 0.00027 -0.00001 -0.00008
In3 0.00015 -0.00067 -0.00074
In4 -0.00009 0.00014 -0.00028
In5 -0.00043 0.00027 0.00000
In6 0.00002 0.00040 0.00021
In7 0.00017 -0.00074 0.00062
In8 0.00023 0.00031 0.00011

Si1 moved by -0.00006 0.01500 0.00000; energy -122683.877597
Si1 -0.00127 -0.09118 0.02226
Si2 -0.00004 0.00035 0.00034
Si3 -0.00003 0.00016 -0.00042
Si4 -0.00007 0.01028 -0.00043
Si5 0.00000 0.00208 -0.00649
Si6 0.00015 -0.00011 0.00051
Si7 0.00008 -0.00046 -0.00023
Si8 -0.00003 0.02134 0.00031
Si9 0.00008 -0.00195 -0.00042
Si10 -0.00007 -0.00002 -0.00066
Si11 -0.00019 -0.00002 -0.00017
Si12 -0.00013 -0.00006 -0.00005
Ni1 -0.00028 0.00335 -0.00053
Ni2 0.00018 -0.00044 0.00030
Ni3 0.00083 0.02601 0.00927
Ni4 0.00046 0.03186 -0.01706
Ni5 -0.00003 0.00034 -0.00147
Ni6 -0.00002 -0.00281 -0.00777
Ni7 -0.00023 0.00043 0.00100
Ni8 -0.00014 0.00021 0.00068
Ni9 0.00001 0.00000 0.00039
Ni10 0.00015 0.00030 0.00051
Ni11 -0.00003 0.00064 0.00071
Ni12 0.00003 -0.00001 -0.00067
In1 0.00005 -0.00072 -0.00009
In2 0.00008 0.00070 -0.00013
In3 0.00021 -0.00061 -0.00069
In4 -0.00016 0.00007 -0.00006
In5 -0.00005 -0.00017 0.00011
In6 0.00002 0.00044 0.00025
In7 0.00019 -0.00077 0.00039
In8 0.00026 0.00079 0.00032

Si1 moved by 0.00006 -0.01500 0.00000; energy -122683.877553
Si1 0.00125 0.09120 -0.02409
Si2 0.00003 0.00011 0.00014
Si3 -0.00006 -0.00004 -0.00085
Si4 0.00000 -0.01011 0.00074
Si5 0.00011 -0.00200 0.00648
Si6 0.00008 -0.00017 -0.00026
Si7 0.00015 -0.00027 0.00005
Si8 -0.00022 -0.02192 0.00061
Si9 0.00001 0.00216 0.00001
Si10 -0.00011 -0.00014 -0.00030
Si11 0.00005 -0.00012 0.00008
Si12 -0.00013 0.00035 -0.00032
Ni1 -0.00017 -0.00396 -0.00021
Ni2 0.00021 -0.00061 -0.00017
Ni3 -0.00111 -0.02544 -0.00944
Ni4 -0.00036 -0.03226 0.01757
Ni5 -0.00008 0.00026 0.00099
Ni6 -0.00010 0.00343 0.00931
Ni7 -0.00030 0.00061 0.00017
Ni8 0.00008 -0.00069 0.00009
Ni9 0.00004 -0.00015 0.00041
Ni10 0.00013 0.00024 0.00032
Ni11 -0.00020 -0.00025 0.00055
Ni12 0.00013 0.00000 -0.00102
In1 0.00006 0.00077 -0.00048
In2 0.00000 -0.00076 -0.00007
In3 0.00013 -0.00084 -0.00068
In4 -0.00009 0.00026 -0.00050
In5 -0.00003 0.00067 -0.00007
In6 0.00007 0.00042 0.00015
In7 0.00016 -0.00068 0.00080
In8 0.00023 -0.00008 -0.00004

Si1 moved by -0.00069 -0.00068 0.01497; energy -122683.877580
Si1 0.00963 0.02724 -0.08908
Si2 0.00002 0.00015 0.00100
Si3 -0.00007 0.00000 0.00006
Si4 -0.00024 -0.00094 -0.00573
Si5 -0.00011 -0.00982 0.02302
Si6 0.00016 0.00009 0.00033
Si7 0.00008 -0.00047 -0.00009
Si8 -0.00127 0.00012 0.00682
Si9 0.00013 0.00079 0.01161
Si10 -0.00006 -0.00001 -0.00043
Si11 -0.00007 0.00001 -0.00002
Si12 -0.00014 -0.00071 0.00101
Ni1 -0.00178 -0.00362 0.02587
Ni2 0.00015 -0.00034 -0.00162
Ni3 -0.00225 0.00691 0.01118
Ni4 -0.00433 -0.01718 0.01704
Ni5 -0.00007 -0.00009 -0.00154
Ni6 -0.00007 -0.00171 -0.00595
Ni7 -0.00028 0.00054 0.00047
Ni8 0.00003 -0.00177 0.00448
Ni9 0.00002 -0.00029 -0.00013
Ni10 0.00017 0.00025 0.00013
Ni11 -0.00026 -0.00002 0.00128
Ni12 0.00006 0.00008 -0.00060
In1 0.00003 0.00102 -0.00099
In2 0.00001 -0.00026 0.00280
In3 0.00020 -0.00069 -0.00072
In4 -0.00018 0.00015 -0.00067
In5 -0.00012 0.00039 -0.00009
In6 0.00014 0.00054 0.00024
In7 0.00013 -0.00080 0.00047
In8 0.00032 0.00043 -0.00015

Si1 moved by 0.00069 0.00068 -0.01497; energy -122683.877562
Si1 -0.00947 -0.02743 0.09197
Si2 -0.00003 0.00029 -0.00052
Si3 -0.00001 0.00012 -0.00133
Si4 0.00018 0.00122 0.00652
Si5 0.00022 0.01050 -0.02397
Si6 0.00006 -0.00038 -0.00007
Si7 0.00015 -0.00025 -0.00007
Si8 0.00101 -0.00082 -0.00659
Si9 -0.00005 -0.00053 -0.01190
Si10 -0.00013 -0.00015 -0.00053
Si11 -0.00006 -0.00016 -0.00008
Si12 -0.00012 0.00093 -0.00139
Ni1 0.00161 0.00311 -0.02800
Ni2 0.00024 -0.00072 0.00178
Ni3 0.00181 -0.00687 -0.01220
Ni4 0.00414 0.01696 -0.01761
Ni5 -0.00004 0.00070 0.00106
Ni6 -0.00004 0.00225 0.00716
Ni7 -0.00025 0.00050 0.00069
Ni8 -0.00010 0.00130 -0.00377
Ni9 0.00003 0.00014 0.00094
Ni10 0.00012 0.00030 0.00069
Ni11 0.00004 0.00040 0.00003
Ni12 0.00009 -0.00009 -0.00109
In1 0.00007 -0.00097 0.00044
In2 0.00007 0.00017 -0.00306
In3 0.00013 -0.00076 -0.00063
In4 -0.00005 0.00018 0.00011
In5 0.00004 0.00011 0.00016
In6 -0.00005 0.00032 0.00016
In7 0.00021 -0.00065 0.00071
In8 0.00018 0.00027 0.00041

Si2 moved by 0.01500 -0.00001 -0.00001; energy -122683.876667
Si1 0.00005 0.00007 0.00032
Si2 -0.21338 -0.00204 0.00209
Si3 0.00519 0.00012 -0.00060
Si4 -0.00012 0.00011 0.00029
Si5 0.00038 0.00012 0.00011
Si6 0.00346 -0.00007 0.00024
Si7 0.02016 -0.00014 -0.00035
Si8 -0.00012 -0.00028 0.00002
Si9 0.00002 0.00014 -0.00019
Si10 0.00076 -0.00009 -0.00060
Si11 0.00095 -0.00002 -0.00009
Si12 -0.00013 0.00008 -0.00022
Ni1 0.00004 -0.00038 -0.00046
Ni2 0.03911 -0.00062 0.00090
Ni3 -0.00011 -0.00008 -0.00048
Ni4 0.00004 0.00007 -0.00017
Ni5 0.00171 0.00035 -0.00034
Ni6 -0.00018 0.00034 0.00070
Ni7 0.00106 0.00048 0.00055
Ni8 -0.00007 -0.00020 0.00033
Ni9 0.08299 -0.00106 -0.00026
Ni10 0.05588 0.00315 -0.00130
Ni11 -0.00011 0.00017 0.00069
Ni12 0.00088 0.00003 -0.00080
In1 0.00028 0.00006 -0.00032
In2 0.00037 -0.00005 -0.00011
In3 0.00016 -0.00073 -0.00066
In4 -0.00011 0.00013 -0.00025
In5 -0.00005 0.00029 -0.00001
In6 0.00008 0.00047 0.00020
In7 0.00058 -0.00075 0.00063
In8 0.00024 0.00035 0.00015

Si2 moved by -0.01500 0.00001 0.00001; energy -122683.876648
Si1 -0.00003 0.00015 0.00027
Si2 0.21339 0.00300 -0.00022
Si3 -0.00528 -0.00003 -0.00054
Si4 0.00005 0.00006 0.00025
Si5 -0.00026 0.00008 -0.00004
Si6 -0.00323 -0.00014 0.00000
Si7 -0.01993 -0.00053 -0.00003
Si8 -0.00013 -0.00038 -0.00005
Si9 0.00007 0.00012 -0.00021
Si10 -0.00094 -0.00006 -0.00042
Si11 -0.00109 -0.00013 0.00003
Si12 -0.00013 0.00018 -0.00021
Ni1 -0.00049 -0.00034 -0.00040
Ni2 -0.03874 -0.00019 0.00208
Ni3 -0.00017 -0.00001 -0.00039
Ni4 0.00004 0.00002 -0.00015
Ni5 -0.00182 0.00022 0.00004
Ni6 0.00005 0.00032 0.00077
Ni7 -0.00158 0.00052 0.00062
Ni8 0.00000 -0.00024 0.00040
Ni9 -0.08298 -0.00286 -0.00155
Ni10 -0.05556 0.00036 0.00036
Ni11 -0.00011 0.00019 0.00064
Ni12 -0.00073 -0.00001 -0.00085
In1 -0.00018 0.00001 -0.00018
In2 -0.00029 -0.00003 -0.00014
In3 0.00017 -0.00073 -0.00071
In4 -0.00012 0.00020 -0.00032
In5 -0.00003 0.00021 0.00005
In6 0.00002 0.00040 0.00020
In7 -0.00023 -0.00069 0.00056
In8 0.00026 0.00035 0.00013

Si2 moved by -0.00006 0.01500 0.00000; energy -122683.877569
Si1 0.00001 0.00023 0.00024
Si2 -0.00180 -0.08837 -0.02844
Si3 -0.00012 0.01039 0.00070
Si4 -0.00004 0.00003 -0.00005
Si5 0.00006 -0.00001 -0.00065
Si6 0.00018 0.00347 0.00716
Si7 0.00031 0.02015 0.00629
Si8 -0.00017 -0.00049 0.00018
Si9 0.00010 0.00015 -0.00023
Si10 -0.00009 -0.00199 -0.00083
Si11 -0.00006 -0.00022 0.00097
Si12 -0.00023 0.00010 -0.00019
Ni1 -0.00014 -0.00037 -0.00051
Ni2 0.00027 0.00145 -0.00139
Ni3 -0.00014 0.00020 -0.00020
Ni4 -0.00001 -0.00004 -0.00058
Ni5 -0.00002 -0.00197 0.00752
Ni6 -0.00002 0.00011 0.00240
Ni7 -0.00033 0.00056 0.00116
Ni8 -0.00006 -0.00025 0.00021
Ni9 0.00069 0.02965 0.01748
Ni10 0.00110 0.02672 -0.01014
Ni11 -0.00010 0.00027 0.00072
Ni12 0.00004 0.00068 -0.00117
In1 0.00004 -0.00077 -0.00052
In2 0.00002 0.00057 0.00017
In3 0.00006 -0.00081 -0.00052
In4 0.00004 0.00018 -0.00041
In5 -0.00006 0.00031 -0.00002
In6 0.00000 0.00066 0.00021
In7 0.00023 -0.00089 0.00039
In8 0.00024 0.00027 0.00002

Si2 moved by 0.00006 -0.01500 0.00000; energy -122683.877615
Si1 0.00001 0.00000 0.00038
Si2 0.00176 0.08932 0.03105
Si3 0.00003 -0.01030 -0.00189
Si4 -0.00004 0.00013 0.00059
Si5 0.00007 0.00019 0.00071
Si6 0.00005 -0.00384 -0.00689
Si7 -0.00007 -0.02140 -0.00727
Si8 -0.00009 -0.00019 -0.00023
Si9 -0.00002 0.00011 -0.00019
Si10 -0.00009 0.00180 -0.00002
Si11 -0.00008 0.00008 -0.00102
Si12 -0.00003 0.00015 -0.00021
Ni1 -0.00031 -0.00035 -0.00035
Ni2 0.00012 -0.00250 0.00143
Ni3 -0.00014 -0.00030 -0.00067
Ni4 0.00010 0.00013 0.00025
Ni5 -0.00009 0.00247 -0.00788
Ni6 -0.00010 0.00054 -0.00093
Ni7 -0.00019 0.00048 -0.00006
Ni8 0.00000 -0.00020 0.00052
Ni9 -0.00063 -0.03024 -0.01747
Ni10 -0.00078 -0.02547 0.01023
Ni11 -0.00013 0.00008 0.00061
Ni12 0.00012 -0.00070 -0.00054
In1 0.00006 0.00084 -0.00006
In2 0.00005 -0.00062 -0.00040
In3 0.00027 -0.00064 -0.00083
In4 -0.00027 0.00015 -0.00014
In5 -0.00003 0.00018 0.00005
In6 0.00010 0.00018 0.00017
In7 0.00012 -0.00054 0.00082
In8 0.00026 0.00043 0.00025

Si2 moved by -0.00069 -0.00068 0.01497; energy -122683.877562
Si1 0.00002 0.00020 0.00108
Si2 0.01084 -0.02551 -0.09350
Si3 -0.00043 0.00159 -0.00949
Si4 -0.00009 0.00001 0.00029
Si5 0.00004 -0.00003 -0.00038
Si6 0.00010 0.01024 0.02293
Si7 -0.00106 0.00630 0.00806
Si8 -0.00013 -0.00049 -0.00018
Si9 0.00007 0.00020 -0.00021
Si10 -0.00006 0.00034 0.01146
Si11 -0.00009 -0.00044 0.00158
Si12 -0.00022 0.00026 -0.00024
Ni1 -0.00022 -0.00014 -0.00110
Ni2 -0.00215 0.00423 0.02630
Ni3 -0.00013 0.00025 -0.00047
Ni4 0.00005 -0.00008 -0.00035
Ni5 -0.00033 0.00073 -0.00321
Ni6 -0.00008 -0.00005 -0.00018
Ni7 -0.00017 -0.00016 0.00357
Ni8 -0.00003 -0.00032 0.00027
Ni9 -0.00320 0.01288 0.01376
Ni10 -0.00301 -0.00999 0.01493
Ni11 -0.00015 0.00010 0.00077
Ni12 -0.00002 -0.00064 -0.00056
In1 0.00004 0.00008 0.00289
In2 0.00001 0.00050 0.00183
In3 0.00011 -0.00061 -0.00104
In4 -0.00016 0.00011 -0.00019
In5 -0.00003 -0.00001 -0.00004
In6 0.00006 0.00034 -0.00009
In7 0.00015 -0.00047 0.00128
In8 0.00026 0.00057 0.00025

Si2 moved by 0.00069 0.00068 -0.01497; energy -122683.877575
Si1 0.00000 0.00001 -0.00046
Si2 -0.01096 0.02562 0.09153
Si3 0.00034 -0.00132 0.00793
Si4 0.00001 0.00015 0.00025
Si5 0.00008 0.00020 0.00042
Si6 0.00013 -0.01014 -0.02193
Si7 0.00131 -0.00734 -0.00845
Si8 -0.00013 -0.00018 0.00010
Si9 0.00002 0.00007 -0.00020
Si10 -0.00012 -0.00047 -0.01247
Si11 -0.00004 0.00037 -0.00169
Si12 -0.00004 0.00001 -0.00016
Ni1 -0.00024 -0.00058 0.00022
Ni2 0.00223 -0.00497 -0.02500
Ni3 -0.00015 -0.00034 -0.00039
Ni4 0.00004 0.00017 0.00001
Ni5 0.00020 -0.00046 0.00350
Ni6 -0.00005 0.00069 0.00167
Ni7 -0.00034 0.00122 -0.00243
Ni8 -0.00003 -0.00014 0.00048
Ni9 0.00347 -0.01321 -0.01268
Ni10 0.00350 0.01080 -0.01412
Ni11 -0.00006 0.00025 0.00054
Ni12 0.00018 0.00060 -0.00114
In1 0.00007 0.00000 -0.00334
In2 0.00006 -0.00055 -0.00199
In3 0.00022 -0.00084 -0.00031
In4 -0.00008 0.00022 -0.00037
In5 -0.00005 0.00050 0.00008
In6 0.00003 0.00052 0.00050
In7 0.00020 -0.00099 -0.00012
In8 0.00024 0.00013 0.00002

Si3 moved by 0.01500 -0.00001 -0.00001; energy -122683.877413
Si1 -0.00005 0.00012 0.00027
Si2 0.00523 0.00020 0.00017
Si3 -0.11111 -0.00187 -0.00276
Si4 0.00002 0.00006 0.00024
Si5 -0.00045 0.00010 0.00006
Si6 0.03794 0.00027 -0.00010
Si7 0.00135 -0.00035 -0.00006
Si8 -0.00013 -0.00034 0.00000
Si9 0.00011 0.00012 -0.00021
Si10 -0.00030 -0.00009 -0.00045
Si11 0.00004 -0.00013 -0.00004
Si12 -0.00017 0.00016 -0.00023
Ni1 -0.00015 -0.00035 -0.00040
Ni2 -0.00577 -0.00064 -0.00003
Ni3 -0.00012 -0.00003 -0.00042
Ni4 -0.00006 0.00003 -0.00017
Ni5 0.05898 0.00199 0.00179
Ni6 0.00064 0.00033 0.00070
Ni7 0.00150 0.00052 0.00065
Ni8 -0.00008 -0.00022 0.00032
Ni9 0.00217 -0.00013 0.00062
Ni10 0.00735 0.00026 0.00050
Ni11 -0.00011 0.00016 0.00070
Ni12 -0.00004 -0.00002 -0.00083
In1 0.00233 0.00013 -0.00022
In2 0.00063 -0.00008 -0.00007
In3 0.00013 -0.00071 -0.00072
In4 -0.00011 0.00019 -0.00028
In5 -0.00004 0.00022 0.00000
In6 -0.00005 0.00046 0.00024
In7 0.00006 -0.00077 0.00057
In8 0.00027 0.00039 0.00015

Si3 moved by -0.01500 0.00001 0.00001; energy -122683.877437
Si1 0.00007 0.00010 0.00033
Si2 -0.00524 0.00033 0.00046
Si3 0.11102 0.00127 -0.00329
Si4 -0.00009 0.00009 0.00029
Si5 0.00057 0.00010 0.00001
Si6 -0.03775 -0.00232 0.00167
Si7 -0.00112 -0.00037 -0.00018
Si8 -0.00013 -0.00033 -0.00003
Si9 -0.00003 0.00014 -0.00019
Si10 0.00012 -0.00009 -0.00045
Si11 -0.00017 -0.00002 -0.00006
Si12 -0.00008 0.00010 -0.00020
Ni1 -0.00030 -0.00036 -0.00045
Ni2 0.00615 -0.00015 0.00019
Ni3 -0.00016 -0.00006 -0.00044
Ni4 0.00015 0.00006 -0.00017
Ni5 -0.05905 0.00075 0.00043
Ni6 -0.00077 0.00032 0.00075
Ni7 -0.00203 0.00052 0.00061
Ni8 0.00002 -0.00023 0.00040
Ni9 -0.00212 -0.00008 0.00052
Ni10 -0.00706 0.00033 0.00050
Ni11 -0.00011 0.00019 0.00062
Ni12 0.00019 0.00001 -0.00086
In1 -0.00223 0.00003 -0.00037
In2 -0.00056 -0.00002 -0.00012
In3 0.00020 -0.00074 -0.00064
In4 -0.00012 0.00014 -0.00029
In5 -0.00004 0.00028 0.00004
In6 0.00015 0.00040 0.00018
In7 0.00029 -0.00068 0.00061
In8 0.00023 0.00030 0.00012

Si3 moved by -0.00006 0.01500 0.00000; energy -122683.876992
Si1 0.00001 0.00021 0.00024
Si2 0.00007 0.01059 0.00214
Si3 -0.00133 -0.17309 0.00118
Si4 -0.00003 0.00040 0.00034
Si5 0.00005 -0.00017 0.00122
Si6 0.00125 0.02230 -0.01824
Si7 0.00010 -0.00206 0.00034
Si8 -0.00013 -0.00031 0.00000
Si9 0.00002 0.00014 -0.00014
Si10 -0.00012 0.00353 -0.00215
Si11 -0.00007 0.00014 0.00011
Si12 -0.00010 0.00019 -0.00028
Ni1 -0.00026 -0.00011 -0.00035
Ni2 -0.00013 0.08434 0.00142
Ni3 -0.00012 -0.00017 -0.00067
Ni4 0.00005 -0.00002 0.00012
Ni5 0.00041 0.02260 0.02174
Ni6 -0.00005 0.00074 0.00033
Ni7 -0.00021 0.00178 0.00107
Ni8 -0.00003 -0.00028 0.00040
Ni9 -0.00004 0.01169 -0.02100
Ni10 0.00016 0.01198 0.01106
Ni11 -0.00012 0.00014 0.00061
Ni12 0.00007 -0.00027 -0.00078
In1 0.00006 0.00594 0.00070
In2 0.00000 -0.00004 0.00050
In3 0.00011 -0.00065 -0.00078
In4 -0.00011 0.00021 -0.00029
In5 -0.00004 0.00029 0.00003
In6 0.00010 0.00035 0.00011
In7 0.00015 -0.00068 0.00075
In8 0.00026 0.00029 0.00027

Si3 moved by 0.00006 -0.01500 0.00000; energy -122683.876915
Si1 0.00001 0.00001 0.00036
Si2 -0.00007 -0.01010 -0.00172
Si3 0.00125 0.17490 -0.00302
Si4 -0.00004 -0.00023 0.00020
Si5 0.00006 0.00034 -0.00116
Si6 -0.00105 -0.02284 0.01906
Si7 0.00013 0.00133 -0.00044
Si8 -0.00013 -0.00035 -0.00003
Si9 0.00006 0.00012 -0.00026
Si10 -0.00006 -0.00371 0.00116
Si11 -0.00006 -0.00027 -0.00020
Si12 -0.00016 0.00007 -0.00014
Ni1 -0.00019 -0.00061 -0.00053
Ni2 0.00053 -0.08675 -0.00062
Ni3 -0.00016 0.00008 -0.00020
Ni4 0.00004 0.00010 -0.00046
Ni5 -0.00053 -0.02182 -0.02152
Ni6 -0.00008 -0.00008 0.00117
Ni7 -0.00031 -0.00075 0.00016
Ni8 -0.00003 -0.00017 0.00031
Ni9 0.00009 -0.01181 0.02103
Ni10 0.00013 -0.01170 -0.01096
Ni11 -0.00010 0.00021 0.00071
Ni12 0.00008 0.00025 -0.00091
In1 0.00004 -0.00589 -0.00117
In2 0.00007 -0.00003 -0.00074
In3 0.00022 -0.00081 -0.00058
In4 -0.00013 0.00012 -0.00027
In5 -0.00004 0.00021 0.00000
In6 -0.00001 0.00051 0.00029
In7 0.00020 -0.00076 0.00044
In8 0.00023 0.00040 0.00001

Si3 moved by -0.00069 -0.00068 0.01497; energy -122683.877103
Si1 0.00001 0.00033 0.00101
Si2 -0.00029 0.00110 -0.00846
Si3 0.00547 0.00967 -0.14420
Si4 -0.00008 0.00027 0.00069
Si5 0.00005 0.00056 0.00239
Si6 -0.00268 -0.01653 0.01514
Si7 -0.00004 -0.00067 0.01241
Si8 -0.00012 -0.00044 0.00021
Si9 0.00007 0.00020 0.00008
Si10 0.00002 -0.00158 0.01055
Si11 -0.00009 0.00048 0.00142
Si12 -0.00019 0.00008 -0.00018
Ni1 -0.00016 -0.00015 -0.00198
Ni2 0.00058 -0.00338 0.00637
Ni3 -0.00016 -0.00046 -0.00094
Ni4 0.00006 0.00036 -0.00054
Ni5 -0.00240 0.01814 0.02710
Ni6 -0.00006 -0.00018 -0.00015
Ni7 -0.00029 0.00046 0.00238
Ni8 -0.00006 0.00009 -0.00022
Ni9 0.00019 -0.01822 0.04342
Ni10 -0.00032 0.00924 0.02065
Ni11 -0.00009 0.00027 0.00080
Ni12 0.00011 0.00016 -0.00155
In1 -0.00001 0.00159 0.00772
In2 0.00002 -0.00091 0.00579
In3 0.00002 -0.00050 -0.00070
In4 -0.00005 0.00002 -0.00022
In5 -0.00004 0.00016 -0.00002
In6 0.00015 0.00032 0.00028
In7 0.00017 -0.00092 0.00075
In8 0.00025 0.00044 0.00001

Si3 moved by 0.00069 0.00068 -0.01497; energy -122683.877212
Si1 0.00001 -0.00009 -0.00041
Si2 0.00028 -0.00055 0.00902
Si3 -0.00509 -0.01036 0.14795
Si4 0.00001 -0.00010 -0.00011
Si5 0.00007 -0.00039 -0.00228
Si6 0.00274 0.01559 -0.01488
Si7 0.00028 -0.00010 -0.01268
Si8 -0.00014 -0.00024 -0.00024
Si9 0.00001 0.00007 -0.00048
Si10 -0.00019 0.00145 -0.01175
Si11 -0.00004 -0.00059 -0.00149
Si12 -0.00006 0.00018 -0.00024
Ni1 -0.00029 -0.00055 0.00111
Ni2 -0.00019 0.00236 -0.00663
Ni3 -0.00012 0.00036 0.00005
Ni4 0.00003 -0.00028 0.00022
Ni5 0.00204 -0.01692 -0.02720
Ni6 -0.00007 0.00085 0.00160
Ni7 -0.00023 0.00058 -0.00119
Ni8 0.00000 -0.00053 0.00094
Ni9 -0.00019 0.02000 -0.04598
Ni10 0.00060 -0.00995 -0.02164
Ni11 -0.00013 0.00008 0.00052
Ni12 0.00004 -0.00021 -0.00013
In1 0.00011 -0.00142 -0.00816
In2 0.00006 0.00079 -0.00585
In3 0.00032 -0.00096 -0.00067
In4 -0.00018 0.00032 -0.00034
In5 -0.00004 0.00034 0.00006
In6 -0.00005 0.00053 0.00013
In7 0.00018 -0.00052 0.00047
In8 0.00024 0.00025 0.00027

Si4 moved by 0.01500 -0.00001 -0.00001; energy -122683.877575
Si1 0.00642 0.00012 0.00033
Si2 -0.00009 0.00023 0.00020
Si3 0.00001 0.00007 -0.00068
Si4 -0.09312 -0.00139 0.00271
Si5 0.03489 0.00029 0.00000
Si6 0.00000 -0.00015 0.00012
Si7 0.00006 -0.00037 -0.00010
Si8 0.00128 -0.00034 0.00002
Si9 -0.00037 0.00012 -0.00026
Si10 -0.00003 -0.00009 -0.00046
Si11 -0.00011 -0.00009 -0.00004
Si12 -0.00005 0.00013 -0.00016
Ni1 -0.00364 -0.00044 -0.00045
Ni2 0.00003 -0.00054 0.00008
Ni3 0.00573 -0.00010 -0.00061
Ni4 0.00401 0.00001 -0.00038
Ni5 0.00060 0.00030 -0.00019
Ni6 0.04608 0.00177 -0.00120
Ni7 -0.00028 0.00053 0.00054
Ni8 0.00139 -0.00022 0.00028
Ni9 -0.00007 -0.00005 0.00042
Ni10 0.00027 0.00026 0.00042
Ni11 -0.00009 0.00017 0.00067
Ni12 0.00006 -0.00001 -0.00084
In1 -0.00050 0.00004 -0.00036
In2 -0.00283 -0.00006 -0.00005
In3 0.00017 -0.00068 -0.00068
In4 -0.00013 0.00015 -0.00033
In5 -0.00004 0.00025 0.00002
In6 0.00006 0.00045 0.00029
In7 0.00017 -0.00072 0.00058
In8 0.00010 0.00035 0.00011

Si4 moved by -0.01500 0.00001 0.00001; energy -122683.877543
Si1 -0.00640 0.00016 0.00015
Si2 0.00008 0.00023 0.00030
Si3 -0.00010 0.00005 -0.00059
Si4 0.09305 0.00109 0.00188
Si5 -0.03480 -0.00162 -0.00100
Si6 0.00023 -0.00012 0.00013
Si7 0.00017 -0.00035 -0.00009
Si8 -0.00154 -0.00034 0.00000
Si9 0.00045 0.00014 -0.00019
Si10 -0.00015 -0.00007 -0.00050
Si11 -0.00002 -0.00005 -0.00005
Si12 -0.00021 0.00014 -0.00025
Ni1 0.00318 -0.00016 -0.00051
Ni2 0.00036 -0.00051 0.00001
Ni3 -0.00601 0.00007 -0.00043
Ni4 -0.00392 0.00000 -0.00022
Ni5 -0.00071 0.00029 -0.00026
Ni6 -0.04617 0.00076 0.00030
Ni7 -0.00024 0.00051 0.00063
Ni8 -0.00145 -0.00022 0.00035
Ni9 0.00011 -0.00009 0.00039
Ni10 0.00002 0.00028 0.00040
Ni11 -0.00013 0.00017 0.00064
Ni12 0.00009 -0.00001 -0.00085
In1 0.00060 0.00006 -0.00023
In2 0.00290 -0.00011 0.00000
In3 0.00016 -0.00078 -0.00068
In4 -0.00010 0.00019 -0.00023
In5 -0.00004 0.00026 0.00001
In6 0.00003 0.00041 0.00011
In7 0.00018 -0.00073 0.00061
In8 0.00039 0.00035 0.00016

Si4 moved by -0.00006 0.01500 0.00000; energy -122683.877054
Si1 0.00007 0.01032 -0.00026
Si2 0.00002 0.00018 0.00018
Si3 -0.00006 0.00038 -0.00044
Si4 -0.00104 -0.15909 0.00455
Si5 0.00092 0.02320 0.01501
Si6 0.00013 -0.00065 -0.00084
Si7 0.00013 -0.00022 -0.00005
Si8 -0.00011 -0.00182 -0.00053
Si9 -0.00002 0.00365 -0.00066
Si10 -0.00010 -0.00015 -0.00047
Si11 -0.00002 -0.00010 -0.00014
Si12 -0.00012 0.00007 0.00038
Ni1 -0.00060 0.08506 -0.00173
Ni2 0.00019 -0.00055 -0.00023
Ni3 -0.00012 0.01035 -0.01099
Ni4 0.00002 0.01056 0.01477
Ni5 -0.00008 0.00044 0.00029
Ni6 0.00035 0.02118 -0.01684
Ni7 -0.00027 0.00056 0.00052
Ni8 -0.00002 0.00084 -0.00070
Ni9 0.00002 -0.00020 0.00031
Ni10 0.00014 0.00024 0.00058
Ni11 -0.00014 0.00029 0.00062
Ni12 0.00010 -0.00002 -0.00084
In1 0.00002 0.00088 -0.00119
In2 0.00008 -0.00520 -0.00120
In3 0.00012 -0.00072 -0.00072
In4 -0.00010 0.00021 -0.00027
In5 -0.00003 0.00037 -0.00004
In6 0.00007 0.00039 0.00017
In7 0.00019 -0.00067 0.00066
In8 0.00025 0.00023 0.00011

Si4 moved by 0.00006 -0.01500 0.00000; energy -122683.877071
Si1 -0.00005 -0.01007 0.00097
Si2 -0.00003 0.00028 0.00032
Si3 -0.00003 -0.00025 -0.00083
Si4 0.00099 0.15983 -0.00386
Si5 -0.00082 -0.02331 -0.01562
Si6 0.00009 0.00036 0.00108
Si7 0.00010 -0.00050 -0.00014
Si8 -0.00015 0.00114 0.00047
Si9 0.00010 -0.00339 0.00032
Si10 -0.00008 -0.00001 -0.00050
Si11 -0.00011 -0.00005 0.00005
Si12 -0.00013 0.00019 -0.00080
Ni1 0.00015 -0.08604 0.00048
Ni2 0.00020 -0.00051 0.00034
Ni3 -0.00017 -0.01059 0.01066
Ni4 0.00007 -0.01041 -0.01449
Ni5 -0.00003 0.00016 -0.00074
Ni6 -0.00049 -0.02040 0.01781
Ni7 -0.00025 0.00048 0.00067
Ni8 -0.00004 -0.00129 0.00136
Ni9 0.00003 0.00006 0.00050
Ni10 0.00014 0.00030 0.00025
Ni11 -0.00008 0.00006 0.00069
Ni12 0.00005 0.00000 -0.00085
In1 0.00008 -0.00081 0.00064
In2 0.00000 0.00507 0.00115
In3 0.00021 -0.00074 -0.00064
In4 -0.00014 0.00012 -0.00029
In5 -0.00005 0.00013 0.00009
In6 0.00002 0.00048 0.00023
In7 0.00015 -0.00077 0.00052
In8 0.00024 0.00046 0.00016

Si4 moved by -0.00069 -0.00068 0.01497; energy -122683.877357
Si1 -0.00036 -0.00093 -0.00591
Si2 0.00002 -0.00009 0.00026
Si3 -0.00007 0.00011 -0.00024
Si4 0.00438 0.01121 -0.13163
Si5 -0.00107 0.01518 0.00962
Si6 0.00018 -0.00063 0.00162
Si7 0.00012 -0.00046 0.00003
Si8 -0.00029 -0.00088 0.01141
Si9 0.00008 0.00030 0.00993
Si10 -0.00010 -0.00001 -0.00031
Si11 -0.00001 -0.00002 -0.00038
Si12 -0.00004 0.00066 0.00091
Ni1 -0.00022 -0.00794 -0.00050
Ni2 0.00020 -0.00060 -0.00149
Ni3 -0.00016 -0.01098 0.01716
Ni4 -0.00041 0.01300 0.03402
Ni5 -0.00008 0.00061 -0.00290
Ni6 -0.00275 -0.01783 0.02536
Ni7 -0.00025 0.00032 0.00040
Ni8 -0.00005 0.00033 0.00314
Ni9 0.00002 -0.00026 -0.00001
Ni10 0.00014 0.00051 0.00000
Ni11 -0.00011 0.00067 0.00105
Ni12 0.00008 0.00004 -0.00051
In1 0.00012 -0.00210 0.00047
In2 0.00016 0.00014 0.02892
In3 0.00022 -0.00066 -0.00070
In4 -0.00031 0.00020 -0.00023
In5 -0.00009 0.00009 -0.00009
In6 0.00005 0.00047 -0.00003
In7 0.00018 -0.00080 0.00045
In8 0.00042 0.00033 0.00016

Si4 moved by 0.00069 0.00068 -0.01497; energy -122683.877196
Si1 0.00038 0.00117 0.00635
Si2 -0.00002 0.00055 0.00024
Si3 -0.00002 0.00001 -0.00102
Si4 -0.00484 -0.01168 0.12881
Si5 0.00128 -0.01543 -0.00950
Si6 0.00005 0.00035 -0.00135
Si7 0.00011 -0.00025 -0.00022
Si8 0.00004 0.00021 -0.01138
Si9 0.00001 -0.00005 -0.01011
Si10 -0.00008 -0.00016 -0.00065
Si11 -0.00012 -0.00013 0.00027
Si12 -0.00021 -0.00039 -0.00135
Ni1 -0.00023 0.00718 0.00004
Ni2 0.00019 -0.00045 0.00154
Ni3 -0.00011 0.00960 -0.01609
Ni4 0.00049 -0.01143 -0.03177
Ni5 -0.00003 -0.00003 0.00250
Ni6 0.00291 0.01936 -0.02449
Ni7 -0.00027 0.00072 0.00078
Ni8 -0.00001 -0.00080 -0.00244
Ni9 0.00002 0.00011 0.00080
Ni10 0.00015 0.00004 0.00083
Ni11 -0.00011 -0.00030 0.00025
Ni12 0.00007 -0.00006 -0.00119
In1 -0.00002 0.00225 -0.00108
In2 -0.00010 -0.00023 -0.03024
In3 0.00011 -0.00081 -0.00066
In4 0.00007 0.00014 -0.00033
In5 0.00001 0.00041 0.00014
In6 0.00004 0.00040 0.00044
In7 0.00016 -0.00064 0.00073
In8 0.00008 0.00037 0.00012

Si5 moved by 0.01500 -0.00001 -0.00001; energy -122683.877426
Si1 0.00374 0.00008 0.00030
Si2 0.00031 0.00022 0.00026
Si3 -0.00056 0.00006 -0.00067
Si4 0.03482 0.00176 0.00122
Si5 -0.11032 -0.00089 -0.00143
Si6 0.00355 -0.00006 0.00013
Si7 0.00025 -0.00035 -0.00011
Si8 0.00096 -0.00031 -0.00005
Si9 -0.00014 0.00010 -0.00017
Si10 -0.00020 -0.00007 -0.00048
Si11 -0.00002 -0.00006 -0.00004
Si12 0.00028 0.00006 -0.00025
Ni1 0.05903 -0.00094 0.00025
Ni2 0.00079 -0.00049 0.00018
Ni3 0.00195 0.00004 -0.00034
Ni4 -0.00080 -0.00001 -0.00020
Ni5 -0.00157 0.00028 -0.00024
Ni6 0.00066 0.00004 0.00087
Ni7 -0.00020 0.00047 0.00054
Ni8 0.00020 -0.00022 0.00035
Ni9 0.00006 -0.00008 0.00040
Ni10 0.00040 0.00027 0.00043
Ni11 -0.00044 0.00017 0.00064
Ni12 0.00013 0.00002 -0.00084
In1 -0.00261 -0.00024 -0.00037
In2 0.00929 0.00037 -0.00043
In3 0.00018 -0.00068 -0.00066
In4 -0.00016 0.00014 -0.00024
In5 -0.00010 0.00026 0.00002
In6 0.00005 0.00039 0.00017
In7 0.00018 -0.00071 0.00056
In8 0.00029 0.00036 0.00019

Si5 moved by -0.01500 0.00001 0.00001; energy -122683.877435
Si1 -0.00372 0.00015 0.00032
Si2 -0.00032 0.00022 0.00027
Si3 0.00047 0.00008 -0.00060
Si4 -0.03487 -0.00018 0.00035
Si5 0.11044 0.00216 -0.00238
Si6 -0.00333 -0.00020 0.00010
Si7 -0.00002 -0.00037 -0.00007
Si8 -0.00122 -0.00036 -0.00001
Si9 0.00023 0.00016 -0.00021
Si10 0.00002 -0.00008 -0.00049
Si11 -0.00011 -0.00009 -0.00005
Si12 -0.00053 0.00021 -0.00020
Ni1 -0.05952 -0.00230 0.00174
Ni2 -0.00040 -0.00059 -0.00014
Ni3 -0.00224 -0.00017 -0.00056
Ni4 0.00089 0.00006 -0.00013
Ni5 0.00146 0.00030 -0.00024
Ni6 -0.00077 0.00059 0.00088
Ni7 -0.00032 0.00056 0.00063
Ni8 -0.00026 -0.00024 0.00041
Ni9 -0.00001 -0.00006 0.00039
Ni10 -0.00011 0.00028 0.00039
Ni11 0.00022 0.00018 0.00067
Ni12 0.00001 -0.00003 -0.00086
In1 0.00271 0.00030 0.00001
In2 -0.00921 -0.00028 -0.00012
In3 0.00015 -0.00078 -0.00070
In4 -0.00008 0.00019 -0.00033
In5 0.00002 0.00023 0.00001
In6 0.00005 0.00047 0.00023
In7 0.00017 -0.00074 0.00062
In8 0.00020 0.00034 0.00008

Si5 moved by -0.00006 0.01500 0.00000; energy -122683.877061
Si1 -0.00001 0.00219 -0.00968
Si2 0.00001 0.00012 0.00012
Si3 -0.00004 -0.00019 -0.00016
Si4 0.00082 0.02347 0.01706
Si5 -0.00118 -0.16232 0.00589
Si6 0.00006 0.00136 0.00132
Si7 0.00012 -0.00056 0.00011
Si8 -0.00009 -0.00066 -0.00055
Si9 0.00003 -0.00002 -0.00067
Si10 -0.00009 -0.00001 -0.00013
Si11 -0.00011 0.00001 0.00010
Si12 -0.00017 0.00021 0.00021
Ni1 0.00031 0.02624 -0.01445
Ni2 0.00021 -0.00013 -0.00093
Ni3 -0.00013 0.00205 0.00188
Ni4 0.00006 0.00186 -0.00154
Ni5 -0.00004 -0.00026 -0.00162
Ni6 -0.00036 0.09304 0.00047
Ni7 -0.00026 0.00052 -0.00009
Ni8 -0.00007 -0.00037 0.00082
Ni9 0.00001 0.00013 0.00044
Ni10 0.00014 0.00040 0.00016
Ni11 -0.00008 0.00013 0.00034
Ni12 0.00009 -0.00005 -0.00077
In1 0.00003 0.00236 0.01292
In2 0.00020 0.01092 -0.01099
In3 0.00021 -0.00083 -0.00065
In4 -0.00011 0.00019 -0.00025
In5 -0.00003 0.00020 -0.00003
In6 0.00004 0.00037 -0.00016
In7 0.00019 -0.00077 0.00067
In8 0.00022 0.00039 0.00013

Si5 moved by 0.00006 -0.01500 0.00000; energy -122683.877034
Si1 0.00003 -0.00188 0.01049
Si2 -0.00002 0.00033 0.00037
Si3 -0.00005 0.00033 -0.00109
Si4 -0.00088 -0.02305 -0.01581
Si5 0.00129 0.16028 -0.00650
Si6 0.00016 -0.00165 -0.00111
Si7 0.00011 -0.00015 -0.00030
Si8 -0.00016 0.00002 0.00052
Si9 0.00005 0.00028 0.00028
Si10 -0.00009 -0.00016 -0.00083
Si11 -0.00002 -0.00015 -0.00020
Si12 -0.00009 0.00005 -0.00065
Ni1 -0.00075 -0.02706 0.01416
Ni2 0.00018 -0.00092 0.00101
Ni3 -0.00015 -0.00211 -0.00280
Ni4 0.00003 -0.00176 0.00126
Ni5 -0.00007 0.00086 0.00119
Ni6 0.00021 -0.09056 0.00073
Ni7 -0.00026 0.00052 0.00125
Ni8 0.00000 -0.00008 -0.00011
Ni9 0.00003 -0.00028 0.00035
Ni10 0.00015 0.00014 0.00068
Ni11 -0.00014 0.00022 0.00099
Ni12 0.00006 0.00003 -0.00092
In1 0.00008 -0.00211 -0.01372
In2 -0.00012 -0.01105 0.01050
In3 0.00012 -0.00063 -0.00071
In4 -0.00013 0.00014 -0.00032
In5 -0.00006 0.00030 0.00006
In6 0.00005 0.00049 0.00056
In7 0.00015 -0.00067 0.00052
In8 0.00027 0.00031 0.00014

Si5 moved by -0.00069 -0.00068 0.01497; energy -122683.877615
Si1 -0.00029 -0.00672 0.02444
Si2 0.00005 -0.00045 -0.00016
Si3 0.00000 0.00126 0.00175
Si4 -0.00120 0.01456 0.00973
Si5 0.00575 0.01428 -0.09213
Si6 -0.00004 -0.00014 0.00417
Si7 0.00016 -0.00012 -0.00024
Si8 -0.00021 -0.00052 0.00119
Si9 0.00003 -0.00046 -0.00013
Si10 -0.00014 -0.00010 -0.00035
Si11 0.00000 0.00010 -0.00032
Si12 -0.00009 0.00019 0.00062
Ni1 -0.00368 -0.01647 0.02217
Ni2 0.00019 -0.00020 -0.00249
Ni3 -0.00026 -0.00010 0.00702
Ni4 0.00015 -0.00166 -0.00347
Ni5 0.00003 -0.00048 -0.00803
Ni6 -0.00019 -0.00915 -0.00092
Ni7 -0.00028 0.00017 0.00074
Ni8 0.00004 0.00145 0.00282
Ni9 0.00000 0.00027 -0.00029
Ni10 0.00016 -0.00022 0.00112
Ni11 -0.00013 -0.00017 0.00019
Ni12 0.00006 -0.00009 -0.00077
In1 0.00014 0.01198 0.02838
In2 -0.00073 -0.00728 0.00515
In3 0.00026 -0.00063 -0.00073
In4 -0.00029 0.00020 -0.00022
In5 -0.00007 0.00049 -0.00028
In6 0.00012 0.00057 0.00029
In7 0.00014 -0.00078 0.00063
In8 0.00031 0.00020 0.00011

Si5 moved by 0.00069 0.00068 -0.01497; energy -122683.877501
Si1 0.00031 0.00641 -0.02287
Si2 -0.00006 0.00090 0.00069
Si3 -0.00009 -0.00114 -0.00299
Si4 0.00103 -0.01381 -0.00929
Si5 -0.00528 -0.01277 0.09292
Si6 0.00027 -0.00012 -0.00411
Si7 0.00007 -0.00060 0.00006
Si8 -0.00005 -0.00011 -0.00111
Si9 0.00006 0.00073 -0.00027
Si10 -0.00004 -0.00006 -0.00062
Si11 -0.00013 -0.00024 0.00022
Si12 -0.00016 0.00006 -0.00108
Ni1 0.00292 0.01506 -0.02274
Ni2 0.00020 -0.00085 0.00259
Ni3 -0.00002 -0.00006 -0.00796
Ni4 -0.00007 0.00177 0.00322
Ni5 -0.00014 0.00108 0.00756
Ni6 0.00007 0.00961 0.00238
Ni7 -0.00024 0.00087 0.00042
Ni8 -0.00010 -0.00188 -0.00210
Ni9 0.00004 -0.00042 0.00107
Ni10 0.00012 0.00074 -0.00029
Ni11 -0.00009 0.00053 0.00118
Ni12 0.00009 0.00007 -0.00091
In1 -0.00005 -0.01271 -0.03067
In2 0.00085 0.00747 -0.00547
In3 0.00007 -0.00082 -0.00063
In4 0.00005 0.00014 -0.00035
In5 -0.00001 0.00003 0.00032
In6 -0.00002 0.00030 0.00013
In7 0.00021 -0.00066 0.00054
In8 0.00018 0.00048 0.00016

Si6 moved by 0.01500 -0.00001 -0.00001; energy -122683.877231
Si1 0.00004 0.00014 0.00035
Si2 0.00334 0.00030 0.00035
Si3 0.03781 0.00215 -0.00223
Si4 -0.00015 0.00011 0.00033
Si5 0.00350 0.00004 0.00004
Si6 -0.13774 -0.00071 0.00271
Si7 0.00117 -0.00036 -0.00016
Si8 -0.00012 -0.00036 -0.00002
Si9 -0.00003 0.00017 -0.00016
Si10 -0.00012 -0.00008 -0.00052
Si11 -0.00050 -0.00006 0.00003
Si12 -0.00006 0.00010 -0.00022
Ni1 -0.00086 -0.00039 -0.00047
Ni2 0.08065 -0.00124 -0.00071
Ni3 0.00021 -0.00007 -0.00051
Ni4 0.00025 0.00005 -0.00014
Ni5 -0.00155 -0.00026 -0.00030
Ni6 -0.00161 0.00044 0.00090
Ni7 -0.00023 0.00047 0.00057
Ni8 0.00005 -0.00020 0.00035
Ni9 -0.00184 -0.00014 0.00037
Ni10 0.00183 0.00026 0.00041
Ni11 -0.00006 0.00016 0.00067
Ni12 0.00057 0.00003 -0.00089
In1 0.01709 0.00001 -0.00024
In2 -0.00221 -0.00032 -0.00055
In3 0.00017 -0.00073 -0.00067
In4 -0.00010 0.00016 -0.00027
In5 -0.00003 0.00027 -0.00003
In6 -0.00002 0.00044 0.00024
In7 0.00031 -0.00071 0.00064
In8 0.00021 0.00033 0.00011

Si6 moved by -0.01500 0.00001 0.00001; energy -122683.877219
Si1 -0.00002 0.00007 0.00024
Si2 -0.00335 0.00017 0.00013
Si3 -0.03787 -0.00044 -0.00038
Si4 0.00008 0.00007 0.00022
Si5 -0.00338 0.00011 0.00005
Si6 0.13795 0.00289 0.00132
Si7 -0.00094 -0.00036 -0.00001
Si8 -0.00014 -0.00031 -0.00001
Si9 0.00011 0.00009 -0.00023
Si10 -0.00007 -0.00007 -0.00045
Si11 0.00037 -0.00009 -0.00011
Si12 -0.00020 0.00017 -0.00019
Ni1 0.00041 -0.00035 -0.00037
Ni2 -0.08031 -0.00283 -0.00216
Ni3 -0.00049 -0.00003 -0.00036
Ni4 -0.00016 0.00005 -0.00018
Ni5 0.00145 0.00048 -0.00021
Ni6 0.00149 0.00024 0.00063
Ni7 -0.00029 0.00057 0.00058
Ni8 -0.00011 -0.00024 0.00036
Ni9 0.00189 -0.00004 0.00042
Ni10 -0.00154 0.00024 0.00045
Ni11 -0.00016 0.00019 0.00064
Ni12 -0.00042 -0.00004 -0.00081
In1 -0.01699 -0.00048 0.00043
In2 0.00229 0.00022 0.00005
In3 0.00016 -0.00072 -0.00068
In4 -0.00013 0.00017 -0.00029
In5 -0.00005 0.00022 0.00007
In6 0.00012 0.00042 0.00016
In7 0.00003 -0.00074 0.00054
In8 0.00029 0.00036 0.00016

Si6 moved by -0.00006 0.01500 0.00000; energy -122683.876946
Si1 0.00004 0.00014 0.00053
Si2 0.00003 0.00393 0.01054
Si3 0.00112 0.02272 -0.01599
Si4 -0.00005 -0.00042 -0.00022
Si5 0.00012 0.00158 0.00012
Si6 -0.00133 -0.17761 -0.02110
Si7 0.00013 -0.00087 -0.00027
Si8 -0.00007 -0.00032 -0.00030
Si9 0.00003 0.00004 -0.00052
Si10 -0.00011 0.00028 0.00033
Si11 -0.00006 -0.00035 0.00001
Si12 -0.00016 0.00000 -0.00034
Ni1 -0.00024 -0.00053 0.00069
Ni2 0.00064 0.02995 0.02428
Ni3 -0.00014 -0.00008 -0.00010
Ni4 0.00002 0.00005 -0.00023
Ni5 -0.00035 0.09874 -0.00532
Ni6 -0.00010 0.00007 -0.00023
Ni7 -0.00026 0.00017 -0.00041
Ni8 -0.00007 -0.00034 0.00109
Ni9 0.00005 0.00188 0.00189
Ni10 0.00012 0.00221 -0.00051
Ni11 -0.00008 0.00023 0.00058
Ni12 0.00011 0.00014 -0.00119
In1 0.00017 0.01295 -0.01372
In2 -0.00005 0.00573 0.02055
In3 0.00024 -0.00082 -0.00073
In4 -0.00014 0.00021 -0.00036
In5 -0.00004 0.00024 0.00009
In6 0.00003 0.00058 0.00011
In7 0.00019 -0.00093 0.00048
In8 0.00022 0.00041 0.00026

Si6 moved by 0.00006 -0.01500 0.00000; energy -122683.876934
Si1 -0.00002 0.00008 0.00006
Si2 -0.00004 -0.00338 -0.01020
Si3 -0.00119 -0.02242 0.01403
Si4 -0.00002 0.00059 0.00081
Si5 0.00000 -0.00143 0.00000
Si6 0.00154 0.17429 0.02224
Si7 0.00010 0.00019 0.00013
Si8 -0.00019 -0.00034 0.00027
Si9 0.00005 0.00022 0.00012
Si10 -0.00007 -0.00043 -0.00130
Si11 -0.00006 0.00020 -0.00011
Si12 -0.00009 0.00026 -0.00009
Ni1 -0.00021 -0.00019 -0.00157
Ni2 -0.00023 -0.03118 -0.02488
Ni3 -0.00014 -0.00002 -0.00079
Ni4 0.00006 0.00003 -0.00009
Ni5 0.00021 -0.09513 0.00473
Ni6 -0.00003 0.00061 0.00163
Ni7 -0.00026 0.00087 0.00163
Ni8 0.00000 -0.00010 -0.00036
Ni9 0.00000 -0.00204 -0.00118
Ni10 0.00017 -0.00168 0.00136
Ni11 -0.00014 0.00013 0.00074
Ni12 0.00004 -0.00016 -0.00051
In1 -0.00006 -0.01281 0.01355
In2 0.00012 -0.00598 -0.02037
In3 0.00009 -0.00063 -0.00063
In4 -0.00010 0.00012 -0.00021
In5 -0.00005 0.00026 -0.00005
In6 0.00006 0.00028 0.00030
In7 0.00016 -0.00052 0.00071
In8 0.00028 0.00029 0.00002

Si6 moved by -0.00069 -0.00068 0.01497; energy -122683.877532
Si1 0.00005 0.00049 0.00049
Si2 -0.00002 0.00679 0.02213
Si3 -0.00263 -0.01924 0.01424
Si4 -0.00003 -0.00085 0.00170
Si5 -0.00009 0.00122 0.00430
Si6 0.00691 -0.01383 -0.10880
Si7 0.00012 0.00019 0.00155
Si8 -0.00006 -0.00034 -0.00030
Si9 -0.00001 -0.00002 -0.00028
Si10 -0.00008 0.00021 0.00032
Si11 -0.00004 0.00003 -0.00084
Si12 -0.00013 0.00020 0.00029
Ni1 -0.00018 0.00001 0.00010
Ni2 -0.00293 0.01614 0.01901
Ni3 -0.00014 0.00048 0.00036
Ni4 0.00005 -0.00038 -0.00031
Ni5 0.00004 0.00362 -0.00113
Ni6 0.00000 -0.00082 -0.00831
Ni7 -0.00021 -0.00083 0.00243
Ni8 -0.00006 0.00005 0.00053
Ni9 0.00007 0.00103 -0.00233
Ni10 0.00010 0.00049 0.00788
Ni11 -0.00016 0.00014 0.00025
Ni12 0.00009 -0.00010 -0.00136
In1 -0.00105 -0.01398 0.01064
In2 -0.00006 0.01965 0.03717
In3 0.00014 -0.00047 -0.00054
In4 -0.00012 -0.00007 -0.00016
In5 -0.00004 0.00022 0.00011
In6 0.00008 0.00048 0.00017
In7 0.00014 -0.00101 0.00045
In8 0.00023 0.00050 0.00023

Si6 moved by 0.00069 0.00068 -0.01497; energy -122683.877369
Si1 -0.00003 -0.00027 0.00007
Si2 0.00000 -0.00691 -0.02243
Si3 0.00271 0.02015 -0.01546
Si4 -0.00004 0.00102 -0.00123
Si5 0.00020 -0.00108 -0.00408
Si6 -0.00701 0.01341 0.10717
Si7 0.00011 -0.00082 -0.00186
Si8 -0.00020 -0.00032 0.00027
Si9 0.00010 0.00028 -0.00012
Si10 -0.00010 -0.00037 -0.00132
Si11 -0.00009 -0.00017 0.00074
Si12 -0.00013 0.00005 -0.00071
Ni1 -0.00027 -0.00072 -0.00094
Ni2 0.00358 -0.01773 -0.01900
Ni3 -0.00015 -0.00058 -0.00123
Ni4 0.00003 0.00047 -0.00002
Ni5 -0.00015 -0.00338 0.00094
Ni6 -0.00013 0.00153 0.00983
Ni7 -0.00032 0.00187 -0.00122
Ni8 0.00000 -0.00050 0.00019
Ni9 -0.00002 -0.00116 0.00302
Ni10 0.00018 0.00006 -0.00697
Ni11 -0.00005 0.00022 0.00107
Ni12 0.00006 0.00008 -0.00030
In1 0.00107 0.01359 -0.01090
In2 0.00013 -0.01853 -0.03525
In3 0.00018 -0.00098 -0.00081
In4 -0.00011 0.00040 -0.00041
In5 -0.00004 0.00028 -0.00007
In6 0.00001 0.00039 0.00025
In7 0.00020 -0.00044 0.00073
In8 0.00027 0.00019 0.00003

Si7 moved by 0.01500 -0.00001 -0.00001; energy -122683.876650
Si1 0.00006 0.00007 0.00026
Si2 0.02004 0.00046 0.00007
Si3 0.00119 0.00005 -0.00073
Si4 -0.00009 0.00010 0.00028
Si5 0.00019 0.00010 0.00008
Si6 0.00117 -0.00012 0.00015
Si7 -0.21379 -0.00350 0.00089
Si8 -0.00011 -0.00029 0.00006
Si9 0.00003 0.00015 -0.00017
Si10 0.00425 -0.00004 -0.00056
Si11 0.00371 -0.00013 -0.00006
Si12 -0.00019 0.00010 -0.00026
Ni1 -0.00018 -0.00036 -0.00044
Ni2 0.00122 -0.00052 0.00015
Ni3 -0.00010 -0.00006 -0.00048
Ni4 0.00004 0.00005 -0.00015
Ni5 0.00080 0.00028 -0.00022
Ni6 -0.00002 0.00032 0.00074
Ni7 0.04534 0.00014 -0.00218
Ni8 -0.00007 -0.00020 0.00027
Ni9 0.08039 0.00285 0.00251
Ni10 0.05249 0.00052 0.00034
Ni11 -0.00011 0.00014 0.00066
Ni12 0.00193 0.00000 -0.00099
In1 0.00033 0.00005 -0.00028
In2 0.00004 -0.00003 -0.00012
In3 0.00025 -0.00063 -0.00054
In4 -0.00017 0.00014 -0.00016
In5 0.00000 0.00025 0.00001
In6 0.00029 0.00039 0.00014
In7 0.00086 -0.00066 0.00056
In8 0.00024 0.00039 0.00018

Si7 moved by -0.01500 0.00001 0.00001; energy -122683.876657
Si1 -0.00004 0.00015 0.00033
Si2 -0.02005 -0.00003 0.00062
Si3 -0.00128 0.00007 -0.00050
Si4 0.00002 0.00006 0.00027
Si5 -0.00007 0.00009 -0.00002
Si6 -0.00095 -0.00017 0.00005
Si7 0.21400 0.00227 -0.00229
Si8 -0.00014 -0.00038 -0.00010
Si9 0.00005 0.00011 -0.00023
Si10 -0.00443 -0.00009 -0.00049
Si11 -0.00384 -0.00009 -0.00002
Si12 -0.00007 0.00016 -0.00016
Ni1 -0.00027 -0.00036 -0.00042
Ni2 -0.00083 -0.00049 -0.00003
Ni3 -0.00018 -0.00003 -0.00038
Ni4 0.00004 0.00003 -0.00017
Ni5 -0.00091 0.00029 -0.00026
Ni6 -0.00011 0.00034 0.00073
Ni7 -0.04583 0.00061 0.00022
Ni8 0.00000 -0.00024 0.00046
Ni9 -0.08029 0.00068 0.00084
Ni10 -0.05225 -0.00277 0.00226
Ni11 -0.00011 0.00020 0.00066
Ni12 -0.00178 -0.00001 -0.00078
In1 -0.00022 0.00002 -0.00025
In2 0.00003 -0.00004 -0.00010
In3 0.00009 -0.00083 -0.00083
In4 -0.00007 0.00019 -0.00039
In5 -0.00008 0.00025 0.00002
In6 -0.00020 0.00047 0.00027
In7 -0.00051 -0.00077 0.00061
In8 0.00026 0.00031 0.00010

Si7 moved by -0.00006 0.01500 0.00000; energy -122683.877616
Si1 0.00000 0.00001 0.00019
Si2 0.00014 0.02126 0.00845
Si3 -0.00004 -0.00164 -0.00106
Si4 -0.00005 0.00022 0.00016
Si5 0.00008 -0.00012 0.00026
Si6 0.00011 -0.00066 0.00056
Si7 -0.00200 -0.08773 -0.02700
Si8 -0.00012 -0.00023 -0.00018
Si9 0.00000 0.00016 -0.00013
Si10 -0.00028 0.01065 0.00100
Si11 0.00004 0.00363 0.00609
Si12 -0.00004 0.00017 -0.00038
Ni1 -0.00029 -0.00030 -0.00049
Ni2 0.00011 -0.00066 0.00066
Ni3 -0.00015 -0.00018 -0.00061
Ni4 0.00008 0.00006 0.00014
Ni5 -0.00007 0.00089 -0.00058
Ni6 -0.00011 0.00045 0.00053
Ni7 -0.00021 0.00207 -0.00033
Ni8 0.00003 -0.00027 0.00051
Ni9 0.00082 0.02941 0.01857
Ni10 0.00148 0.02461 -0.00924
Ni11 -0.00008 0.00010 0.00062
Ni12 0.00019 -0.00153 0.00223
In1 0.00008 0.00004 -0.00047
In2 0.00004 0.00001 -0.00011
In3 0.00032 -0.00080 -0.00067
In4 -0.00035 0.00012 0.00000
In5 -0.00001 0.00020 0.00015
In6 -0.00009 0.00052 0.00070
In7 0.00011 -0.00091 0.00038
In8 0.00027 0.00043 0.00004

Si7 moved by 0.00006 -0.01500 0.00000; energy -122683.877593
Si1 0.00002 0.00021 0.00042
Si2 -0.00015 -0.02029 -0.00711
Si3 -0.00004 0.00175 -0.00034
Si4 -0.00002 -0.00006 0.00037
Si5 0.00005 0.00029 -0.00021
Si6 0.00011 0.00039 -0.00041
Si7 0.00227 0.08650 0.02480
Si8 -0.00014 -0.00044 0.00013
Si9 0.00009 0.00011 -0.00028
Si10 0.00010 -0.01081 -0.00204
Si11 -0.00018 -0.00367 -0.00624
Si12 -0.00022 0.00008 -0.00003
Ni1 -0.00017 -0.00042 -0.00036
Ni2 0.00028 -0.00041 -0.00049
Ni3 -0.00013 0.00008 -0.00025
Ni4 0.00000 0.00003 -0.00046
Ni5 -0.00005 -0.00028 0.00017
Ni6 -0.00001 0.00020 0.00095
Ni7 -0.00032 -0.00100 0.00158
Ni8 -0.00009 -0.00018 0.00022
Ni9 -0.00076 -0.02918 -0.01699
Ni10 -0.00122 -0.02470 0.01076
Ni11 -0.00015 0.00026 0.00070
Ni12 -0.00004 0.00164 -0.00412
In1 0.00002 0.00003 -0.00009
In2 0.00003 -0.00006 -0.00010
In3 0.00001 -0.00065 -0.00069
In4 0.00012 0.00021 -0.00055
In5 -0.00007 0.00030 -0.00012
In6 0.00019 0.00031 -0.00030
In7 0.00024 -0.00051 0.00085
In8 0.00023 0.00027 0.00023

Si7 moved by -0.00069 -0.00068 0.01497; energy -122683.877474
Si1 0.00002 -0.00002 0.00031
Si2 -0.00109 0.00624 0.00861
Si3 -0.00003 0.00051 0.01198
Si4 -0.00004 0.00012 0.00040
Si5 0.00003 0.00030 -0.00014
Si6 0.00000 -0.00038 0.00174
Si7 0.01153 -0.02211 -0.09970
Si8 -0.00007 -0.00021 -0.00053
Si9 0.00006 0.00016 -0.00033
Si10 -0.00043 0.00112 -0.00752
Si11 0.00017 0.00839 0.02142
Si12 -0.00017 0.00028 -0.00026
Ni1 -0.00017 -0.00032 -0.00029
Ni2 0.00022 -0.00124 0.00241
Ni3 -0.00018 -0.00005 -0.00033
Ni4 0.00004 -0.00006 0.00036
Ni5 -0.00012 -0.00029 -0.00024
Ni6 -0.00005 0.00022 0.00040
Ni7 -0.00277 0.00606 0.02635
Ni8 -0.00016 -0.00011 0.00040
Ni9 -0.00344 0.01357 0.01297
Ni10 -0.00324 -0.01061 0.01421
Ni11 -0.00003 0.00001 0.00060
Ni12 -0.00018 -0.00160 0.00350
In1 0.00001 0.00001 -0.00016
In2 0.00005 0.00008 -0.00041
In3 0.00031 -0.00070 -0.00141
In4 -0.00044 0.00012 0.00022
In5 -0.00005 0.00012 -0.00037
In6 0.00009 0.00058 0.00087
In7 -0.00003 -0.00060 0.00384
In8 0.00012 0.00041 0.00110

Si7 moved by 0.00069 0.00068 -0.01497; energy -122683.877528
Si1 -0.00001 0.00025 0.00032
Si2 0.00106 -0.00540 -0.00781
Si3 -0.00006 -0.00042 -0.01319
Si4 -0.00004 0.00005 0.00014
Si5 0.00009 -0.00013 0.00016
Si6 0.00023 -0.00001 -0.00160
Si7 -0.01122 0.02146 0.10245
Si8 -0.00019 -0.00046 0.00047
Si9 0.00003 0.00011 -0.00007
Si10 0.00025 -0.00135 0.00688
Si11 -0.00030 -0.00896 -0.02230
Si12 -0.00009 -0.00002 -0.00016
Ni1 -0.00029 -0.00040 -0.00056
Ni2 0.00017 0.00014 -0.00228
Ni3 -0.00011 -0.00004 -0.00053
Ni4 0.00005 0.00014 -0.00070
Ni5 0.00000 0.00096 -0.00016
Ni6 -0.00008 0.00044 0.00108
Ni7 0.00260 -0.00532 -0.02636
Ni8 0.00011 -0.00034 0.00033
Ni9 0.00325 -0.01355 -0.01245
Ni10 0.00334 0.01087 -0.01341
Ni11 -0.00020 0.00035 0.00073
Ni12 0.00033 0.00213 -0.00636
In1 0.00009 0.00007 -0.00042
In2 0.00003 -0.00014 0.00019
In3 0.00001 -0.00073 0.00004
In4 0.00021 0.00019 -0.00079
In5 -0.00004 0.00038 0.00041
In6 0.00000 0.00027 -0.00049
In7 0.00038 -0.00084 -0.00273
In8 0.00038 0.00029 -0.00083

Si8 moved by 0.01500 -0.00001 -0.00001; energy -122683.876614
Si1 0.01983 0.00021 -0.00003
Si2 0.00000 0.00019 0.00025
Si3 -0.00004 0.00006 -0.00062
Si4 0.00138 0.00011 0.00015
Si5 0.00115 0.00014 0.00002
Si6 0.00012 -0.00008 0.00020
Si7 0.00013 -0.00035 -0.00003
Si8 -0.21879 -0.00314 0.00274
Si9 0.00414 0.00012 -0.00016
Si10 -0.00007 -0.00003 -0.00042
Si11 -0.00014 -0.00012 -0.00012
Si12 0.00376 0.00004 -0.00012
Ni1 0.00149 -0.00035 -0.00025
Ni2 0.00035 -0.00056 0.00005
Ni3 0.08522 -0.00090 -0.00102
Ni4 0.05166 0.00352 -0.00219
Ni5 -0.00003 0.00030 -0.00024
Ni6 0.00094 0.00034 0.00074
Ni7 -0.00036 0.00056 0.00051
Ni8 0.04559 -0.00033 0.00037
Ni9 0.00005 -0.00008 0.00037
Ni10 0.00015 0.00027 0.00041
Ni11 0.00155 0.00020 0.00055
Ni12 0.00007 -0.00004 -0.00087
In1 0.00025 0.00005 -0.00029
In2 0.00011 -0.00009 -0.00015
In3 0.00010 -0.00078 -0.00052
In4 -0.00007 0.00030 -0.00021
In5 0.00076 0.00034 -0.00004
In6 0.00005 0.00053 0.00025
In7 0.00025 -0.00075 0.00059
In8 0.00043 0.00030 0.00009

Si8 moved by -0.01500 0.00001 0.00001; energy -122683.876622
Si1 -0.01981 -0.00010 0.00045
Si2 -0.00001 0.00026 0.00025
Si3 -0.00005 0.00006 -0.00065
Si4 -0.00145 0.00006 0.00037
Si5 -0.00103 0.00006 0.00007
Si6 0.00010 -0.00020 0.00006
Si7 0.00010 -0.00037 -0.00015
Si8 0.21856 0.00308 -0.00145
Si9 -0.00405 0.00010 -0.00012
Si10 -0.00011 -0.00013 -0.00055
Si11 0.00001 -0.00003 0.00003
Si12 -0.00401 0.00028 -0.00027
Ni1 -0.00194 -0.00034 -0.00063
Ni2 0.00004 -0.00050 0.00007
Ni3 -0.08555 -0.00292 -0.00264
Ni4 -0.05151 -0.00057 0.00016
Ni5 -0.00008 0.00031 -0.00023
Ni6 -0.00106 0.00030 0.00077
Ni7 -0.00016 0.00047 0.00066
Ni8 -0.04569 0.00020 0.00352
Ni9 0.00000 -0.00006 0.00044
Ni10 0.00013 0.00028 0.00041
Ni11 -0.00177 0.00015 0.00080
Ni12 0.00008 0.00003 -0.00082
In1 -0.00015 0.00002 -0.00026
In2 -0.00003 0.00003 -0.00008
In3 0.00023 -0.00068 -0.00085
In4 -0.00017 0.00003 -0.00035
In5 -0.00084 0.00015 0.00009
In6 0.00005 0.00033 0.00014
In7 0.00010 -0.00069 0.00061
In8 0.00007 0.00040 0.00016

Si8 moved by -0.00006 0.01500 0.00000; energy -122683.877564
Si1 0.00014 0.02171 0.00127
Si2 0.00005 0.00008 0.00009
Si3 -0.00005 0.00008 -0.00074
Si4 -0.00004 -0.00142 -0.00035
Si5 0.00008 -0.00025 -0.00020
Si6 0.00009 -0.00013 0.00010
Si7 0.00016 -0.00025 0.00004
Si8 -0.00249 -0.08968 -0.02283
Si9 -0.00018 0.01109 0.00117
Si10 -0.00011 -0.00011 -0.00035
Si11 0.00008 -0.00008 -0.00013
Si12 -0.00001 0.00390 0.00680
Ni1 -0.00021 -0.00009 0.00024
Ni2 0.00019 -0.00051 0.00007
Ni3 0.00058 0.02967 0.01959
Ni4 0.00156 0.02534 -0.00969
Ni5 -0.00006 0.00027 -0.00004
Ni6 -0.00010 0.00068 0.00172
Ni7 -0.00029 0.00054 0.00049
Ni8 0.00009 0.00112 -0.00047
Ni9 0.00004 -0.00001 0.00039
Ni10 0.00014 0.00009 0.00045
Ni11 -0.00014 -0.00183 0.00383
Ni12 0.00015 -0.00002 -0.00101
In1 0.00005 0.00000 -0.00044
In2 0.00001 0.00013 -0.00013
In3 -0.00002 -0.00089 -0.00048
In4 0.00001 0.00017 -0.00044
In5 -0.00007 0.00026 -0.00028
In6 0.00010 0.00046 0.00017
In7 0.00018 -0.00065 0.00075
In8 0.00006 0.00031 0.00041

Si8 moved by 0.00006 -0.01500 0.00000; energy -122683.877613
Si1 -0.00012 -0.02154 -0.00165
Si2 -0.00005 0.00038 0.00041
Si3 -0.00004 0.00004 -0.00053
Si4 -0.00003 0.00154 0.00088
Si5 0.00004 0.00043 0.00023
Si6 0.00014 -0.00015 0.00013
Si7 0.00008 -0.00047 -0.00023
Si8 0.00220 0.08894 0.02503
Si9 0.00025 -0.01084 -0.00141
Si10 -0.00007 -0.00005 -0.00062
Si11 -0.00021 -0.00007 0.00005
Si12 -0.00024 -0.00371 -0.00708
Ni1 -0.00025 -0.00061 -0.00119
Ni2 0.00020 -0.00054 0.00004
Ni3 -0.00087 -0.03017 -0.02125
Ni4 -0.00143 -0.02456 0.00870
Ni5 -0.00005 0.00033 -0.00042
Ni6 -0.00002 -0.00001 -0.00022
Ni7 -0.00024 0.00049 0.00068
Ni8 -0.00015 -0.00159 0.00109
Ni9 0.00001 -0.00014 0.00041
Ni10 0.00014 0.00045 0.00037
Ni11 -0.00008 0.00209 -0.00242
Ni12 0.00000 0.00001 -0.00068
In1 0.00005 0.00007 -0.00009
In2 0.00006 -0.00018 -0.00008
In3 0.00035 -0.00057 -0.00089
In4 -0.00025 0.00017 -0.00012
In5 -0.00002 0.00024 0.00032
In6 0.00000 0.00040 0.00024
In7 0.00017 -0.00080 0.00043
In8 0.00043 0.00042 -0.00014

Si8 moved by -0.00069 -0.00068 0.01497; energy -122683.877481
Si1 -0.00093 -0.00100 0.00682
Si2 0.00003 0.00044 0.00011
Si3 -0.00003 0.00007 -0.00041
Si4 -0.00007 -0.00036 0.01165
Si5 -0.00001 -0.00043 0.00117
Si6 0.00011 -0.00043 -0.00017
Si7 0.00019 -0.00052 -0.00059
Si8 0.01194 -0.02025 -0.10281
Si9 -0.00042 0.00118 -0.00779
Si10 -0.00015 0.00011 -0.00050
Si11 -0.00010 0.00003 -0.00017
Si12 0.00020 0.00971 0.02289
Ni1 -0.00037 0.00099 0.00289
Ni2 0.00017 -0.00067 0.00040
Ni3 -0.00349 0.01589 0.01447
Ni4 -0.00333 -0.00963 0.01244
Ni5 -0.00001 0.00043 -0.00066
Ni6 -0.00015 0.00086 0.00069
Ni7 -0.00033 0.00082 0.00049
Ni8 -0.00321 0.00492 0.02739
Ni9 0.00001 -0.00011 0.00058
Ni10 0.00013 0.00013 0.00106
Ni11 -0.00022 -0.00201 0.00509
Ni12 0.00010 -0.00026 -0.00096
In1 0.00005 0.00041 -0.00012
In2 0.00002 -0.00003 -0.00014
In3 -0.00022 -0.00084 0.00010
In4 0.00000 0.00030 -0.00099
In5 -0.00025 0.00029 0.00443
In6 -0.00013 0.00069 0.00119
In7 0.00020 -0.00104 0.00018
In8 0.00027 0.00032 0.00127

Si8 moved by 0.00069 0.00068 -0.01497; energy -122683.877526
Si1 0.00097 0.00126 -0.00647
Si2 -0.00003 0.00000 0.00036
Si3 -0.00006 0.00005 -0.00086
Si4 0.00001 0.00051 -0.01116
Si5 0.00013 0.00061 -0.00110
Si6 0.00011 0.00014 0.00043
Si7 0.00004 -0.00019 0.00043
Si8 -0.01226 0.01916 0.09982
Si9 0.00050 -0.00087 0.00707
Si10 -0.00004 -0.00027 -0.00047
Si11 -0.00004 -0.00018 0.00009
Si12 -0.00047 -0.00892 -0.02245
Ni1 -0.00008 -0.00173 -0.00376
Ni2 0.00023 -0.00039 -0.00028
Ni3 0.00345 -0.01616 -0.01506
Ni4 0.00359 0.00999 -0.01272
Ni5 -0.00010 0.00018 0.00021
Ni6 0.00003 -0.00018 0.00074
Ni7 -0.00020 0.00022 0.00067
Ni8 0.00278 -0.00510 -0.02550
Ni9 0.00004 -0.00004 0.00023
Ni10 0.00015 0.00042 -0.00024
Ni11 0.00000 0.00184 -0.00269
Ni12 0.00005 0.00024 -0.00074
In1 0.00005 -0.00034 -0.00042
In2 0.00006 -0.00003 -0.00012
In3 0.00054 -0.00060 -0.00144
In4 -0.00023 0.00002 0.00044
In5 0.00017 0.00019 -0.00425
In6 0.00023 0.00016 -0.00077
In7 0.00015 -0.00040 0.00100
In8 0.00024 0.00039 -0.00097

Si9 moved by 0.01500 -0.00001 -0.00001; energy -122683.877302
Si1 0.00050 0.00015 0.00038
Si2 -0.00003 0.00029 0.00028
Si3 0.00002 0.00004 -0.00060
Si4 -0.00044 0.00001 0.00030
Si5 -0.00013 0.00009 0.00000
Si6 0.00004 -0.00016 0.00007
Si7 0.00011 -0.00040 -0.00008
Si8 0.00397 -0.00051 -0.00024
Si9 -0.12662 -0.00143 -0.00278
Si10 -0.00017 -0.00011 -0.00052
Si11 0.00001 0.00003 0.00009
Si12 0.03794 0.00022 0.00018
Ni1 0.00191 -0.00032 -0.00037
Ni2 0.00020 -0.00050 0.00003
Ni3 0.00244 0.00000 -0.00017
Ni4 0.00613 0.00002 0.00000
Ni5 -0.00013 0.00028 -0.00021
Ni6 0.00010 0.00032 0.00079
Ni7 -0.00022 0.00044 0.00060
Ni8 -0.00495 -0.00038 0.00050
Ni9 0.00004 -0.00004 0.00040
Ni10 0.00010 0.00026 0.00039
Ni11 0.07580 0.00200 0.00227
Ni12 0.00008 0.00002 -0.00092
In1 -0.00005 0.00004 -0.00029
In2 0.00021 -0.00003 -0.00011
In3 0.00020 -0.00068 -0.00092
In4 -0.00026 0.00019 -0.00020
In5 0.00262 0.00023 0.00030
In6 0.00011 0.00029 0.00005
In7 0.00013 -0.00069 0.00064
In8 0.00032 0.00034 0.00016

Si9 moved by -0.01500 0.00001 0.00001; energy -122683.877314
Si1 -0.00048 0.00007 0.00017
Si2 0.00002 0.00016 0.00022
Si3 -0.00011 0.00008 -0.00066
Si4 0.00037 0.00014 0.00029
Si5 0.00025 0.00010 0.00005
Si6 0.00018 -0.00013 0.00018
Si7 0.00012 -0.00032 -0.00011
Si8 -0.00422 -0.00009 0.00030
Si9 0.12669 0.00045 -0.00272
Si10 -0.00001 -0.00005 -0.00045
Si11 -0.00014 -0.00017 -0.00018
Si12 -0.03822 -0.00174 0.00075
Ni1 -0.00236 -0.00039 -0.00038
Ni2 0.00019 -0.00055 0.00008
Ni3 -0.00272 -0.00015 -0.00041
Ni4 -0.00604 0.00012 -0.00017
Ni5 0.00002 0.00032 -0.00024
Ni6 -0.00023 0.00034 0.00069
Ni7 -0.00030 0.00060 0.00057
Ni8 0.00486 0.00022 0.00028
Ni9 0.00001 -0.00010 0.00040
Ni10 0.00018 0.00028 0.00043
Ni11 -0.07598 0.00099 0.00210
Ni12 0.00007 -0.00004 -0.00078
In1 0.00015 0.00003 -0.00026
In2 -0.00013 -0.00005 -0.00011
In3 0.00013 -0.00077 -0.00044
In4 0.00002 0.00015 -0.00036
In5 -0.00270 0.00033 -0.00028
In6 -0.00002 0.00058 0.00035
In7 0.00021 -0.00075 0.00055
In8 0.00017 0.00035 0.00014

Si9 moved by -0.00006 0.01500 0.00000; energy -122683.876927
Si1 0.00002 -0.00195 0.00092
Si2 0.00001 0.00025 0.00032
Si3 -0.00005 0.00007 -0.00057
Si4 -0.00004 0.00359 0.00059
Si5 0.00003 -0.00005 -0.00057
Si6 0.00015 -0.00023 -0.00003
Si7 0.00014 -0.00034 -0.00007
Si8 -0.00012 0.01066 0.00143
Si9 -0.00056 -0.17716 -0.00193
Si10 -0.00011 -0.00002 -0.00055
Si11 -0.00003 -0.00022 -0.00011
Si12 0.00060 0.02299 -0.02029
Ni1 -0.00022 0.00014 -0.00017
Ni2 0.00019 -0.00055 0.00004
Ni3 -0.00029 0.01194 -0.02107
Ni4 0.00012 0.01198 0.01025
Ni5 -0.00008 0.00027 -0.00015
Ni6 -0.00007 0.00065 0.00122
Ni7 -0.00027 0.00046 0.00063
Ni8 -0.00023 0.08558 0.00085
Ni9 0.00002 -0.00019 0.00035
Ni10 0.00014 0.00037 0.00039
Ni11 0.00008 0.02700 0.02723
Ni12 0.00003 0.00008 -0.00087
In1 0.00003 0.00016 -0.00013
In2 0.00006 -0.00041 0.00011
In3 0.00027 -0.00082 -0.00076
In4 -0.00017 0.00031 0.00010
In5 0.00001 0.00499 0.00101
In6 -0.00004 0.00049 0.00029
In7 0.00020 -0.00068 0.00063
In8 0.00018 0.00064 0.00092

Si9 moved by 0.00006 -0.01500 0.00000; energy -122683.876916
Si1 0.00000 0.00216 -0.00022
Si2 -0.00002 0.00021 0.00018
Si3 -0.00004 0.00005 -0.00069
Si4 -0.00003 -0.00345 -0.00009
Si5 0.00009 0.00024 0.00064
Si6 0.00007 -0.00005 0.00028
Si7 0.00009 -0.00039 -0.00012
Si8 -0.00013 -0.01128 -0.00162
Si9 0.00065 0.17913 0.00092
Si10 -0.00007 -0.00013 -0.00041
Si11 -0.00010 0.00007 0.00003
Si12 -0.00085 -0.02295 0.02049
Ni1 -0.00023 -0.00086 -0.00062
Ni2 0.00020 -0.00051 0.00006
Ni3 0.00000 -0.01200 0.01943
Ni4 -0.00003 -0.01210 -0.01128
Ni5 -0.00003 0.00033 -0.00031
Ni6 -0.00005 0.00000 0.00025
Ni7 -0.00026 0.00058 0.00054
Ni8 0.00017 -0.08746 0.00052
Ni9 0.00003 0.00006 0.00045
Ni10 0.00014 0.00017 0.00044
Ni11 -0.00031 -0.02650 -0.02517
Ni12 0.00012 -0.00009 -0.00083
In1 0.00007 -0.00009 -0.00043
In2 0.00001 0.00034 -0.00034
In3 0.00005 -0.00064 -0.00058
In4 -0.00006 0.00002 -0.00065
In5 -0.00010 -0.00450 -0.00087
In6 0.00013 0.00036 0.00013
In7 0.00015 -0.00077 0.00056
In8 0.00031 0.00003 -0.00068

Si9 moved by -0.00069 -0.00068 0.01497; energy -122683.877150
Si1 -0.00007 -0.00004 0.01198
Si2 0.00000 0.00020 0.00023
Si3 -0.00006 0.00012 -0.00036
Si4 -0.00004 -0.00055 0.01013
Si5 0.00009 -0.00036 0.00011
Si6 0.00014 -0.00046 0.00004
Si7 0.00014 -0.00028 -0.00022
Si8 -0.00034 0.00051 -0.00740
Si9 0.00595 0.00644 -0.14007
Si10 -0.00009 -0.00009 -0.00038
Si11 -0.00001 -0.00020 -0.00017
Si12 -0.00240 -0.01725 0.01580
Ni1 -0.00032 -0.00060 0.00219
Ni2 0.00019 -0.00047 -0.00010
Ni3 -0.00004 -0.01580 0.04251
Ni4 -0.00020 0.00874 0.01735
Ni5 -0.00003 0.00031 -0.00002
Ni6 -0.00010 0.00096 0.00142
Ni7 -0.00020 0.00054 0.00089
Ni8 0.00047 -0.00368 0.00417
Ni9 0.00004 -0.00023 0.00028
Ni10 0.00011 0.00036 0.00038
Ni11 -0.00347 0.02139 0.02736
Ni12 0.00002 -0.00001 -0.00113
In1 0.00004 0.00018 -0.00039
In2 0.00003 0.00024 -0.00002
In3 -0.00022 -0.00103 -0.00016
In4 -0.00027 0.00059 0.00140
In5 -0.00017 0.00105 0.00862
In6 0.00003 0.00010 -0.00010
In7 0.00028 -0.00072 0.00058
In8 0.00050 0.00000 0.00510

Si9 moved by 0.00069 0.00068 -0.01497; energy -122683.877223
Si1 0.00009 0.00022 -0.01144
Si2 -0.00001 0.00025 0.00026
Si3 -0.00003 0.00000 -0.00091
Si4 -0.00003 0.00073 -0.00983
Si5 0.00003 0.00057 -0.00005
Si6 0.00008 0.00017 0.00021
Si7 0.00009 -0.00044 0.00003
Si8 0.00008 -0.00109 0.00745
Si9 -0.00539 -0.00688 0.14472
Si10 -0.00009 -0.00007 -0.00059
Si11 -0.00012 0.00006 0.00009
Si12 0.00199 0.01687 -0.01620
Ni1 -0.00013 -0.00014 -0.00301
Ni2 0.00020 -0.00058 0.00020
Ni3 -0.00029 0.01751 -0.04663
Ni4 0.00028 -0.00985 -0.01947
Ni5 -0.00008 0.00029 -0.00043
Ni6 -0.00002 -0.00029 0.00005
Ni7 -0.00033 0.00049 0.00030
Ni8 -0.00055 0.00328 -0.00371
Ni9 0.00001 0.00008 0.00053
Ni10 0.00018 0.00018 0.00045
Ni11 0.00298 -0.02046 -0.02593
Ni12 0.00013 0.00000 -0.00058
In1 0.00007 -0.00011 -0.00015
In2 0.00005 -0.00031 -0.00021
In3 0.00054 -0.00042 -0.00119
In4 0.00006 -0.00028 -0.00194
In5 0.00009 -0.00049 -0.00848
In6 0.00006 0.00075 0.00052
In7 0.00007 -0.00073 0.00061
In8 -0.00002 0.00068 -0.00468

Si10 moved by 0.01500 -0.00001 -0.00001; energy -122683.877307
Si1 0.00000 0.00013 0.00034
Si2 0.00085 0.00023 0.00033
Si3 -0.00025 0.00004 -0.00058
Si4 0.00003 0.00007 0.00026
Si5 -0.00005 0.00009 -0.00002
Si6 0.00009 -0.00016 0.00013
Si7 0.00445 -0.00058 -0.00028
Si8 -0.00011 -0.00035 -0.00007
Si9 -0.00004 0.00011 -0.00020
Si10 -0.12803 -0.00027 0.00206
Si11 0.03867 0.00173 -0.00095
Si12 -0.00007 0.00019 -0.00015
Ni1 -0.00018 -0.00035 -0.00043
Ni2 0.00198 -0.00054 -0.00004
Ni3 -0.00020 -0.00002 -0.00041
Ni4 0.00004 0.00005 -0.00017
Ni5 0.00004 0.00033 -0.00030
Ni6 -0.00012 0.00034 0.00075
Ni7 -0.00559 0.00008 0.00068
Ni8 -0.00002 -0.00030 0.00040
Ni9 0.00185 -0.00003 0.00034
Ni10 0.00664 0.00025 0.00040
Ni11 -0.00007 0.00020 0.00059
Ni12 0.07695 -0.00089 -0.00228
In1 0.00008 0.00004 -0.00027
In2 -0.00008 -0.00003 -0.00012
In3 -0.00003 -0.00074 -0.00063
In4 -0.00009 0.00025 -0.00051
In5 -0.00004 0.00026 0.00008
In6 0.00014 0.00043 0.00017
In7 0.00287 -0.00077 0.00083
In8 0.00028 0.00021 0.00007

Si10 moved by -0.01500 0.00001 0.00001; energy -122683.877290
Si1 0.00002 0.00010 0.00027
Si2 -0.00086 0.00022 0.00022
Si3 0.00016 0.00010 -0.00075
Si4 -0.00010 0.00009 0.00028
Si5 0.00017 0.00009 0.00009
Si6 0.00014 -0.00012 0.00013
Si7 -0.00422 -0.00022 0.00001
Si8 -0.00015 -0.00032 0.00004
Si9 0.00012 0.00015 -0.00019
Si10 0.12785 0.00141 0.00207
Si11 -0.03878 -0.00007 -0.00053
Si12 -0.00018 0.00006 -0.00027
Ni1 -0.00027 -0.00037 -0.00043
Ni2 -0.00159 -0.00052 0.00006
Ni3 -0.00009 -0.00007 -0.00046
Ni4 0.00004 0.00004 -0.00016
Ni5 -0.00015 0.00027 -0.00015
Ni6 -0.00001 0.00032 0.00072
Ni7 0.00508 0.00060 0.00044
Ni8 -0.00004 -0.00015 0.00032
Ni9 -0.00180 -0.00003 0.00016
Ni10 -0.00636 0.00026 0.00029
Ni11 -0.00015 0.00015 0.00073
Ni12 -0.07683 -0.00180 -0.00242
In1 0.00003 0.00003 -0.00028
In2 0.00016 -0.00004 -0.00011
In3 0.00036 -0.00072 -0.00074
In4 -0.00015 0.00008 -0.00006
In5 -0.00005 0.00024 -0.00004
In6 -0.00004 0.00045 0.00021
In7 -0.00253 -0.00074 0.00038
In8 0.00022 0.00048 0.00021

Si10 moved by -0.00006 0.01500 0.00000; energy -122683.876892
Si1 0.00002 0.00017 0.00037
Si2 -0.00002 -0.00166 0.00052
Si3 -0.00004 0.00369 -0.00198
Si4 -0.00004 0.00001 0.00034
Si5 0.00007 0.00017 0.00002
Si6 0.00011 0.00021 0.00043
Si7 0.00014 0.01036 0.00169
Si8 -0.00008 -0.00036 0.00018
Si9 0.00001 0.00019 -0.00021
Si10 -0.00059 -0.18125 0.00436
Si11 0.00058 0.02305 -0.02070
Si12 -0.00006 -0.00006 -0.00037
Ni1 -0.00022 -0.00040 -0.00052
Ni2 0.00019 0.00063 0.00031
Ni3 -0.00012 -0.00015 -0.00048
Ni4 0.00002 0.00014 -0.00033
Ni5 -0.00008 -0.00012 -0.00050
Ni6 -0.00006 0.00038 0.00082
Ni7 -0.00045 0.08998 0.00026
Ni8 -0.00006 -0.00024 0.00048
Ni9 -0.00010 0.01184 -0.02097
Ni10 0.00014 0.01082 0.00912
Ni11 -0.00014 0.00026 0.00061
Ni12 0.00016 0.02725 0.02512
In1 0.00004 0.00015 -0.00034
In2 0.00003 -0.00019 -0.00015
In3 0.00013 -0.00072 -0.00031
In4 0.00001 0.00015 -0.00047
In5 -0.00002 0.00027 0.00009
In6 0.00001 0.00085 0.00106
In7 0.00022 0.00412 0.00138
In8 0.00020 0.00045 0.00018

Si10 moved by 0.00006 -0.01500 0.00000; energy -122683.876924
Si1 0.00000 0.00005 0.00023
Si2 0.00002 0.00213 -0.00012
Si3 -0.00005 -0.00355 0.00073
Si4 -0.00003 0.00015 0.00020
Si5 0.00005 0.00002 0.00005
Si6 0.00012 -0.00050 -0.00018
Si7 0.00009 -0.01111 -0.00176
Si8 -0.00018 -0.00031 -0.00021
Si9 0.00007 0.00008 -0.00019
Si10 0.00040 0.17875 -0.00461
Si11 -0.00071 -0.02296 0.01999
Si12 -0.00020 0.00032 -0.00006
Ni1 -0.00024 -0.00032 -0.00034
Ni2 0.00020 -0.00168 -0.00026
Ni3 -0.00017 0.00005 -0.00039
Ni4 0.00007 -0.00005 0.00000
Ni5 -0.00003 0.00072 0.00003
Ni6 -0.00006 0.00028 0.00064
Ni7 -0.00009 -0.08689 0.00027
Ni8 -0.00001 -0.00020 0.00025
Ni9 0.00015 -0.01197 0.02254
Ni10 0.00014 -0.01008 -0.00765
Ni11 -0.00008 0.00009 0.00072
Ni12 0.00000 -0.02745 -0.02757
In1 0.00006 -0.00008 -0.00021
In2 0.00004 0.00012 -0.00008
In3 0.00020 -0.00074 -0.00106
In4 -0.00024 0.00018 -0.00010
In5 -0.00007 0.00023 -0.00005
In6 0.00009 0.00004 -0.00062
In7 0.00013 -0.00557 -0.00026
In8 0.00030 0.00025 0.00008

Si10 moved by -0.00069 -0.00068 0.01497; energy -122683.877196
Si1 0.00000 -0.00007 0.00034
Si2 -0.00012 -0.00006 0.01224
Si3 -0.00003 -0.00177 0.01063
Si4 -0.00002 0.00010 0.00044
Si5 0.00007 0.00044 0.00019
Si6 0.00008 0.00064 0.00095
Si7 -0.00013 0.00062 -0.00734
Si8 -0.00007 -0.00020 -0.00003
Si9 0.00001 0.00006 -0.00010
Si10 0.00543 0.01301 -0.14478
Si11 -0.00231 -0.01754 0.01630
Si12 -0.00004 -0.00006 -0.00050
Ni1 -0.00020 -0.00044 -0.00064
Ni2 0.00017 -0.00044 0.00218
Ni3 -0.00013 -0.00012 -0.00059
Ni4 -0.00001 0.00008 -0.00021
Ni5 -0.00005 0.00025 -0.00053
Ni6 -0.00006 0.00025 0.00073
Ni7 0.00022 -0.00307 0.00406
Ni8 0.00005 -0.00022 0.00056
Ni9 0.00014 -0.02028 0.04687
Ni10 -0.00019 0.00805 0.01931
Ni11 -0.00012 0.00021 0.00047
Ni12 -0.00304 0.02088 0.02530
In1 0.00006 -0.00019 -0.00046
In2 0.00002 -0.00011 -0.00016
In3 0.00003 -0.00060 0.00088
In4 -0.00038 0.00012 0.00016
In5 0.00003 0.00033 0.00008
In6 0.00025 0.00016 0.00504
In7 0.00009 -0.00008 0.00881
In8 0.00025 0.00002 -0.00021

Si10 moved by 0.00069 0.00068 -0.01497; energy -122683.877185
Si1 0.00002 0.00029 0.00026
Si2 0.00011 0.00056 -0.01162
Si3 -0.00006 0.00186 -0.01164
Si4 -0.00005 0.00006 0.00010
Si5 0.00005 -0.00026 -0.00013
Si6 0.00014 -0.00095 -0.00073
Si7 0.00036 -0.00145 0.00707
Si8 -0.00019 -0.00047 0.00000
Si9 0.00007 0.00020 -0.00030
Si10 -0.00608 -0.01225 0.13872
Si11 0.00234 0.01807 -0.01640
Si12 -0.00022 0.00031 0.00006
Ni1 -0.00025 -0.00027 -0.00022
Ni2 0.00022 -0.00062 -0.00210
Ni3 -0.00015 0.00003 -0.00028
Ni4 0.00010 0.00000 -0.00012
Ni5 -0.00006 0.00039 0.00007
Ni6 -0.00007 0.00041 0.00074
Ni7 -0.00073 0.00399 -0.00259
Ni8 -0.00011 -0.00021 0.00015
Ni9 -0.00004 0.01824 -0.04277
Ni10 0.00048 -0.00641 -0.01681
Ni11 -0.00009 0.00014 0.00087
Ni12 0.00346 -0.02147 -0.02706
In1 0.00004 0.00026 -0.00013
In2 0.00006 0.00004 -0.00008
In3 0.00028 -0.00083 -0.00226
In4 0.00015 0.00020 -0.00074
In5 -0.00012 0.00016 -0.00004
In6 -0.00014 0.00071 -0.00478
In7 0.00025 -0.00144 -0.00771
In8 0.00025 0.00068 0.00047

Si11 moved by 0.01500 -0.00001 -0.00001; energy -122683.877273
Si1 -0.00002 -0.00002 0.00028
Si2 0.00102 0.00025 0.00027
Si3 0.00006 0.00005 -0.00065
Si4 -0.00008 0.00013 0.00032
Si5 0.00011 0.00005 0.00009
Si6 -0.00032 -0.00014 0.00012
Si7 0.00389 -0.00024 0.00032
Si8 -0.00021 -0.00018 -0.00005
Si9 0.00012 0.00017 -0.00014
Si10 0.03863 -0.00011 -0.00027
Si11 -0.13320 -0.00239 -0.00318
Si12 -0.00032 0.00004 -0.00040
Ni1 -0.00015 -0.00030 -0.00047
Ni2 0.00014 -0.00051 -0.00002
Ni3 -0.00016 -0.00011 -0.00037
Ni4 0.00003 0.00008 -0.00016
Ni5 0.00044 0.00032 -0.00025
Ni6 0.00000 0.00029 0.00065
Ni7 0.07434 0.00336 0.00332
Ni8 0.00018 -0.00024 0.00049
Ni9 -0.00207 -0.00009 0.00025
Ni10 0.00225 0.00019 0.00026
Ni11 -0.00015 0.00023 0.00040
Ni12 -0.00046 -0.00014 -0.00098
In1 0.00016 0.00000 -0.00019
In2 0.00003 0.00002 -0.00010
In3 0.00051 -0.00041 -0.00013
In4 -0.00013 -0.00006 0.00052
In5 0.00017 0.00005 0.00027
In6 -0.00007 -0.00126 -0.00115
In7 0.01520 0.00050 0.00065
In8 0.00006 0.00047 0.00029

Si11 moved by -0.01500 0.00001 0.00001; energy -122683.877247
Si1 0.00004 0.00022 0.00031
Si2 -0.00103 0.00021 0.00022
Si3 -0.00015 0.00006 -0.00061
Si4 0.00001 0.00004 0.00021
Si5 0.00001 0.00014 -0.00004
Si6 0.00054 -0.00014 0.00011
Si7 -0.00366 -0.00048 -0.00045
Si8 -0.00005 -0.00048 0.00001
Si9 -0.00003 0.00009 -0.00026
Si10 -0.03883 -0.00170 0.00077
Si11 0.13302 0.00013 -0.00071
Si12 0.00006 0.00022 -0.00003
Ni1 -0.00030 -0.00041 -0.00038
Ni2 0.00025 -0.00055 0.00015
Ni3 -0.00012 0.00003 -0.00049
Ni4 0.00005 0.00001 -0.00017
Ni5 -0.00055 0.00028 -0.00019
Ni6 -0.00013 0.00036 0.00083
Ni7 -0.07478 0.00049 0.00070
Ni8 -0.00025 -0.00021 0.00025
Ni9 0.00211 -0.00002 0.00054
Ni10 -0.00196 0.00039 0.00051
Ni11 -0.00007 0.00012 0.00091
Ni12 0.00060 0.00047 -0.00076
In1 -0.00006 0.00008 -0.00036
In2 0.00004 -0.00009 -0.00013
In3 -0.00017 -0.00104 -0.00125
In4 -0.00009 0.00038 -0.00110
In5 -0.00026 0.00045 -0.00022
In6 0.00017 0.00214 0.00177
In7 -0.01486 -0.00141 -0.00014
In8 0.00044 0.00023 -0.00002

Si11 moved by -0.00006 0.01500 0.00000; energy -122683.876974
Si1 -0.00001 0.00016 0.00038
Si2 0.00004 0.00005 -0.00016
Si3 -0.00010 0.00026 -0.00009
Si4 -0.00005 0.00006 0.00032
Si5 0.00008 0.00018 0.00021
Si6 0.00013 -0.00042 0.00021
Si7 0.00009 0.00325 0.00887
Si8 -0.00017 -0.00034 0.00008
Si9 0.00014 -0.00001 -0.00033
Si10 0.00065 0.02285 -0.01688
Si11 -0.00096 -0.16844 -0.01277
Si12 -0.00024 0.00056 -0.00004
Ni1 -0.00023 -0.00027 -0.00072
Ni2 0.00023 -0.00080 -0.00059
Ni3 -0.00016 0.00001 -0.00051
Ni4 0.00006 -0.00011 -0.00015
Ni5 -0.00004 0.00041 -0.00061
Ni6 -0.00005 0.00031 0.00061
Ni7 0.00053 0.02922 0.02411
Ni8 -0.00009 -0.00019 0.00035
Ni9 0.00005 0.00220 0.00206
Ni10 0.00016 0.00153 0.00026
Ni11 -0.00014 0.00003 0.00081
Ni12 0.00011 0.09323 -0.00625
In1 0.00003 -0.00015 -0.00038
In2 0.00004 0.00005 -0.00027
In3 0.00016 -0.00031 -0.00117
In4 0.00016 0.00013 -0.00096
In5 -0.00018 0.00033 -0.00039
In6 -0.00007 0.00518 0.01686
In7 -0.00038 0.01065 -0.01266
In8 0.00019 0.00040 -0.00020

Si11 moved by 0.00006 -0.01500 0.00000; energy -122683.876995
Si1 0.00003 0.00006 0.00021
Si2 -0.00005 0.00036 0.00065
Si3 0.00001 -0.00015 -0.00118
Si4 -0.00002 0.00011 0.00022
Si5 0.00004 0.00001 -0.00014
Si6 0.00009 0.00013 0.00004
Si7 0.00014 -0.00406 -0.00882
Si8 -0.00008 -0.00033 -0.00012
Si9 -0.00006 0.00028 -0.00007
Si10 -0.00085 -0.02317 0.01665
Si11 0.00084 0.17105 0.01115
Si12 -0.00002 -0.00029 -0.00038
Ni1 -0.00023 -0.00044 -0.00014
Ni2 0.00016 -0.00026 0.00066
Ni3 -0.00013 -0.00010 -0.00036
Ni4 0.00002 0.00019 -0.00017
Ni5 -0.00007 0.00020 0.00016
Ni6 -0.00008 0.00035 0.00085
Ni7 -0.00104 -0.02801 -0.02229
Ni8 0.00002 -0.00026 0.00038
Ni9 -0.00001 -0.00233 -0.00117
Ni10 0.00013 -0.00098 0.00054
Ni11 -0.00008 0.00032 0.00052
Ni12 0.00005 -0.09600 0.00517
In1 0.00008 0.00022 -0.00017
In2 0.00003 -0.00012 0.00004
In3 0.00017 -0.00113 -0.00022
In4 -0.00040 0.00019 0.00040
In5 0.00009 0.00016 0.00043
In6 0.00020 -0.00422 -0.01676
In7 0.00070 -0.01208 0.01348
In8 0.00031 0.00029 0.00046

Si11 moved by -0.00069 -0.00068 0.01497; energy -122683.877377
Si1 0.00000 -0.00001 0.00032
Si2 -0.00012 0.00120 0.00200
Si3 -0.00004 0.00021 0.00082
Si4 -0.00003 -0.00002 -0.00007
Si5 0.00006 0.00024 -0.00025
Si6 0.00020 -0.00007 -0.00067
Si7 -0.00005 0.00589 0.02205
Si8 -0.00020 -0.00043 -0.00017
Si9 0.00016 0.00007 -0.00032
Si10 -0.00220 -0.02184 0.01571
Si11 0.00487 -0.00428 -0.10780
Si12 -0.00031 0.00031 0.00098
Ni1 -0.00025 -0.00066 -0.00014
Ni2 0.00029 -0.00206 0.00156
Ni3 -0.00018 0.00034 -0.00017
Ni4 0.00008 0.00003 -0.00042
Ni5 -0.00008 0.00026 -0.00103
Ni6 -0.00006 0.00022 0.00077
Ni7 -0.00208 0.01643 0.01995
Ni8 -0.00002 -0.00019 -0.00053
Ni9 0.00014 0.00090 -0.00213
Ni10 0.00012 0.00122 0.00662
Ni11 0.00000 -0.00008 0.00069
Ni12 -0.00039 0.00160 0.00009
In1 0.00002 -0.00015 -0.00025
In2 0.00005 0.00002 0.00017
In3 -0.00002 -0.00061 -0.00092
In4 -0.00005 0.00065 -0.00011
In5 -0.00003 -0.00021 -0.00037
In6 0.00040 0.01671 0.03126
In7 -0.00084 -0.01548 0.01284
In8 0.00051 -0.00022 -0.00050

Si11 moved by 0.00069 0.00068 -0.01497; energy -122683.877509
Si1 0.00002 0.00023 0.00028
Si2 0.00010 -0.00081 -0.00138
Si3 -0.00005 -0.00008 -0.00205
Si4 -0.00005 0.00017 0.00061
Si5 0.00006 -0.00005 0.00030
Si6 0.00002 -0.00021 0.00090
Si7 0.00028 -0.00610 -0.02139
Si8 -0.00006 -0.00024 0.00011
Si9 -0.00008 0.00020 -0.00008
Si10 0.00185 0.02091 -0.01671
Si11 -0.00473 0.00422 0.10940
Si12 0.00005 -0.00004 -0.00139
Ni1 -0.00021 -0.00006 -0.00071
Ni2 0.00011 0.00100 -0.00148
Ni3 -0.00010 -0.00042 -0.00069
Ni4 0.00001 0.00005 0.00012
Ni5 -0.00004 0.00035 0.00053
Ni6 -0.00007 0.00043 0.00068
Ni7 0.00132 -0.01489 -0.01868
Ni8 -0.00004 -0.00024 0.00124
Ni9 -0.00010 -0.00108 0.00301
Ni10 0.00017 -0.00066 -0.00586
Ni11 -0.00021 0.00041 0.00063
Ni12 0.00056 -0.00132 -0.00223
In1 0.00009 0.00021 -0.00030
In2 0.00002 -0.00008 -0.00041
In3 0.00037 -0.00083 -0.00052
In4 -0.00022 -0.00033 -0.00039
In5 -0.00006 0.00068 0.00037
In6 -0.00024 -0.01692 -0.03285
In7 0.00123 0.01456 -0.01186
In8 -0.00001 0.00092 0.00080

Si12 moved by 0.01500 -0.00001 -0.00001; energy -122683.877257
Si1 0.00113 0.00011 0.00034
Si2 -0.00001 0.00013 0.00016
Si3 -0.00009 0.00009 -0.00070
Si4 0.00004 0.00008 0.00035
Si5 0.00047 0.00006 0.00008
Si6 0.00018 -0.00018 0.00013
Si7 0.00005 -0.00027 -0.00013
Si8 0.00376 -0.00022 0.00045
Si9 0.03813 0.00182 -0.00133
Si10 -0.00004 -0.00001 -0.00039
Si11 -0.00025 -0.00018 -0.00024
Si12 -0.13282 0.00002 0.00026
Ni1 -0.00023 -0.00035 -0.00055
Ni2 0.00026 -0.00054 0.00005
Ni3 -0.00208 -0.00020 -0.00070
Ni4 0.00233 -0.00004 -0.00036
Ni5 -0.00009 0.00035 -0.00021
Ni6 -0.00037 0.00034 0.00072
Ni7 -0.00004 0.00053 0.00071
Ni8 0.07420 -0.00010 0.00024
Ni9 0.00003 -0.00009 0.00045
Ni10 0.00010 0.00028 0.00046
Ni11 -0.00042 -0.00040 0.00055
Ni12 0.00009 0.00003 -0.00113
In1 0.00008 0.00004 -0.00024
In2 -0.00017 -0.00003 -0.00009
In3 0.00012 -0.00080 0.00019
In4 0.00013 0.00040 0.00026
In5 0.01511 0.00089 0.00096
In6 -0.00016 0.00058 0.00036
In7 0.00043 -0.00095 0.00079
In8 0.00012 -0.00141 -0.00146

Si12 moved by -0.01500 0.00001 0.00001; energy -122683.877268
Si1 -0.00110 0.00010 0.00026
Si2 0.00000 0.00033 0.00035
Si3 0.00000 0.00003 -0.00057
Si4 -0.00011 0.00007 0.00018
Si5 -0.00034 0.00014 -0.00001
Si6 0.00004 -0.00010 0.00013
Si7 0.00018 -0.00045 -0.00005
Si8 -0.00401 -0.00046 -0.00053
Si9 -0.03803 0.00007 -0.00050
Si10 -0.00015 -0.00015 -0.00058
Si11 0.00013 0.00004 0.00015
Si12 0.13260 0.00242 0.00306
Ni1 -0.00022 -0.00038 -0.00034
Ni2 0.00013 -0.00051 0.00005
Ni3 0.00179 0.00009 -0.00015
Ni4 -0.00224 0.00009 0.00007
Ni5 -0.00002 0.00025 -0.00024
Ni6 0.00024 0.00031 0.00076
Ni7 -0.00048 0.00050 0.00044
Ni8 -0.07436 -0.00317 -0.00237
Ni9 0.00002 -0.00005 0.00034
Ni10 0.00019 0.00026 0.00036
Ni11 0.00021 0.00040 0.00079
Ni12 0.00005 -0.00005 -0.00056
In1 0.00003 0.00003 -0.00031
In2 0.00024 -0.00004 -0.00013
In3 0.00020 -0.00064 -0.00154
In4 -0.00037 -0.00008 -0.00081
In5 -0.01517 -0.00093 -0.00023
In6 0.00025 0.00027 0.00005
In7 -0.00008 -0.00049 0.00039
In8 0.00038 0.00210 0.00153

Si12 moved by -0.00006 0.01500 0.00000; energy -122683.876944
Si1 -0.00003 -0.00009 -0.00053
Si2 -0.00005 0.00020 0.00038
Si3 -0.00001 0.00012 -0.00067
Si4 -0.00004 0.00002 0.00079
Si5 -0.00002 0.00018 0.00010
Si6 0.00008 -0.00027 0.00020
Si7 0.00008 -0.00032 0.00006
Si8 -0.00025 0.00352 0.00933
Si9 0.00089 0.02317 -0.01659
Si10 -0.00003 -0.00027 -0.00067
Si11 -0.00015 0.00035 0.00014
Si12 -0.00098 -0.17274 -0.01182
Ni1 -0.00019 -0.00038 -0.00053
Ni2 0.00021 -0.00047 -0.00022
Ni3 -0.00017 0.00230 0.00134
Ni4 0.00009 0.00121 -0.00065
Ni5 -0.00004 0.00038 -0.00020
Ni6 0.00001 0.00028 0.00034
Ni7 -0.00027 0.00051 0.00071
Ni8 0.00083 0.02863 0.02254
Ni9 0.00000 -0.00003 0.00038
Ni10 0.00015 0.00032 0.00027
Ni11 -0.00010 0.09736 -0.00487
Ni12 0.00006 -0.00012 -0.00082
In1 0.00005 0.00005 -0.00002
In2 0.00006 0.00005 -0.00017
In3 0.00038 -0.00053 -0.00143
In4 -0.00010 0.00040 -0.00073
In5 -0.00072 0.01148 -0.01331
In6 0.00002 0.00042 -0.00016
In7 0.00005 -0.00064 0.00030
In8 0.00019 0.00489 0.01650

Si12 moved by 0.00006 -0.01500 0.00000; energy -122683.876997
Si1 0.00005 0.00032 0.00113
Si2 0.00004 0.00025 0.00013
Si3 -0.00008 0.00000 -0.00059
Si4 -0.00003 0.00015 -0.00025
Si5 0.00014 0.00001 -0.00003
Si6 0.00015 -0.00001 0.00006
Si7 0.00015 -0.00041 -0.00024
Si8 -0.00001 -0.00408 -0.00965
Si9 -0.00079 -0.02277 0.01544
Si10 -0.00016 0.00011 -0.00029
Si11 0.00002 -0.00050 -0.00023
Si12 0.00071 0.17023 0.01288
Ni1 -0.00027 -0.00037 -0.00032
Ni2 0.00018 -0.00059 0.00032
Ni3 -0.00011 -0.00241 -0.00228
Ni4 0.00000 -0.00111 0.00036
Ni5 -0.00007 0.00022 -0.00027
Ni6 -0.00014 0.00037 0.00112
Ni7 -0.00025 0.00053 0.00046
Ni8 -0.00091 -0.02927 -0.02246
Ni9 0.00004 -0.00011 0.00041
Ni10 0.00014 0.00023 0.00055
Ni11 -0.00012 -0.09418 0.00568
Ni12 0.00009 0.00011 -0.00088
In1 0.00005 0.00003 -0.00053
In2 0.00002 -0.00012 -0.00005
In3 -0.00005 -0.00091 0.00007
In4 -0.00014 -0.00009 0.00019
In5 0.00067 -0.01099 0.01375
In6 0.00008 0.00044 0.00057
In7 0.00030 -0.00080 0.00088
In8 0.00027 -0.00428 -0.01593

Si12 moved by -0.00069 -0.00068 0.01497; energy -122683.877431
Si1 -0.00005 0.00028 0.00148
Si2 -0.00001 0.00024 0.00021
Si3 -0.00006 -0.00001 -0.00060
Si4 0.00001 0.00067 0.00139
Si5 0.00002 0.00051 0.00090
Si6 0.00010 -0.00026 0.00062
Si7 0.00007 -0.00054 -0.00015
Si8 -0.00020 0.00617 0.02209
Si9 -0.00195 -0.02092 0.01561
Si10 -0.00004 -0.00023 -0.00076
Si11 -0.00024 0.00008 0.00114
Si12 0.00435 -0.00440 -0.10753
Ni1 -0.00021 -0.00225 0.00131
Ni2 0.00020 -0.00066 0.00001
Ni3 -0.00006 0.00127 -0.00290
Ni4 0.00004 0.00089 0.00580
Ni5 -0.00005 0.00019 -0.00052
Ni6 -0.00004 -0.00010 -0.00009
Ni7 -0.00022 0.00055 0.00002
Ni8 -0.00156 0.01502 0.01873
Ni9 0.00002 0.00030 0.00068
Ni10 0.00015 0.00036 -0.00004
Ni11 -0.00066 0.00169 0.00153
Ni12 0.00020 -0.00016 -0.00080
In1 0.00008 0.00003 -0.00027
In2 0.00002 0.00029 -0.00030
In3 0.00021 0.00003 -0.00058
In4 -0.00023 0.00004 -0.00021
In5 -0.00090 -0.01465 0.01216
In6 0.00036 -0.00020 -0.00050
In7 0.00019 -0.00118 0.00026
In8 0.00043 0.01696 0.03131

Si12 moved by 0.00069 0.00068 -0.01497; energy -122683.877490
Si1 0.00007 -0.00001 -0.00099
Si2 0.00000 0.00021 0.00029
Si3 -0.00003 0.00013 -0.00066
Si4 -0.00008 -0.00052 -0.00087
Si5 0.00010 -0.00034 -0.00083
Si6 0.00013 -0.00002 -0.00036
Si7 0.00016 -0.00018 -0.00002
Si8 -0.00006 -0.00734 -0.02298
Si9 0.00220 0.02193 -0.01600
Si10 -0.00015 0.00007 -0.00020
Si11 0.00011 -0.00023 -0.00123
Si12 -0.00488 0.00471 0.10559
Ni1 -0.00024 0.00156 -0.00215
Ni2 0.00020 -0.00039 0.00010
Ni3 -0.00022 -0.00137 0.00197
Ni4 0.00004 -0.00079 -0.00607
Ni5 -0.00007 0.00042 0.00005
Ni6 -0.00009 0.00077 0.00155
Ni7 -0.00031 0.00048 0.00115
Ni8 0.00173 -0.01598 -0.01807
Ni9 0.00003 -0.00044 0.00011
Ni10 0.00014 0.00019 0.00084
Ni11 0.00042 -0.00166 0.00021
Ni12 -0.00005 0.00016 -0.00090
In1 0.00002 0.00004 -0.00027
In2 0.00006 -0.00036 0.00007
In3 0.00015 -0.00147 -0.00084
In4 -0.00003 0.00027 -0.00026
In5 0.00078 0.01459 -0.01190
In6 -0.00027 0.00105 0.00088
In7 0.00016 -0.00024 0.00095
In8 -0.00001 -0.01522 -0.02915

Ni1 moved by 0.01500 -0.00001 -0.00001; energy -122683.877395
Si1 0.04273 0.00014 0.00199
Si2 0.00026 0.00031 0.00028
Si3 0.00003 0.00002 -0.00057
Si4 -0.00344 -0.00050 0.00006
Si5 0.05936 0.00218 -0.00182
Si6 -0.00052 -0.00015 0.00015
Si7 0.00016 -0.00041 -0.00003
Si8 0.00158 -0.00031 -0.00012
Si9 0.00218 0.00014 -0.00022
Si10 -0.00004 -0.00007 -0.00045
Si11 0.00001 -0.00007 -0.00006
Si12 -0.00014 0.00017 -0.00022
Ni1 -0.11363 -0.00140 0.00058
Ni2 0.00061 -0.00056 -0.00008
Ni3 -0.01383 -0.00031 -0.00087
Ni4 -0.01151 0.00003 -0.00016
Ni5 0.00046 0.00032 -0.00026
Ni6 0.03344 0.00013 0.00043
Ni7 -0.00025 0.00054 0.00060
Ni8 -0.00022 -0.00031 0.00039
Ni9 0.00002 -0.00007 0.00038
Ni10 0.00000 0.00028 0.00037
Ni11 0.00025 0.00021 0.00070
Ni12 0.00003 -0.00003 -0.00087
In1 0.00206 0.00008 -0.00022
In2 -0.00007 -0.00011 0.00004
In3 0.00016 -0.00075 -0.00066
In4 -0.00008 0.00018 -0.00026
In5 -0.00011 0.00029 0.00000
In6 0.00002 0.00045 0.00015
In7 0.00017 -0.00076 0.00060
In8 0.00033 0.00031 0.00013

Ni1 moved by -0.01500 0.00001 0.00001; energy -122683.877420
Si1 -0.04269 -0.00009 0.00150
Si2 -0.00027 0.00014 0.00023
Si3 -0.00012 0.00009 -0.00070
Si4 0.00338 0.00044 0.00039
Si5 -0.05919 0.00067 -0.00069
Si6 0.00075 -0.00012 0.00012
Si7 0.00007 -0.00030 -0.00015
Si8 -0.00185 -0.00036 0.00002
Si9 -0.00210 0.00012 -0.00023
Si10 -0.00014 -0.00009 -0.00051
Si11 -0.00014 -0.00007 -0.00003
Si12 -0.00012 0.00010 -0.00026
Ni1 0.11309 0.00024 0.00010
Ni2 -0.00022 -0.00050 0.00017
Ni3 0.01356 -0.00002 -0.00046
Ni4 0.01161 0.00013 -0.00032
Ni5 -0.00057 0.00029 -0.00024
Ni6 -0.03357 -0.00107 -0.00021
Ni7 -0.00027 0.00049 0.00058
Ni8 0.00016 -0.00013 0.00043
Ni9 0.00002 -0.00007 0.00042
Ni10 0.00028 0.00027 0.00044
Ni11 -0.00047 0.00012 0.00065
Ni12 0.00012 0.00002 -0.00084
In1 -0.00196 -0.00002 -0.00030
In2 0.00014 -0.00003 -0.00012
In3 0.00017 -0.00071 -0.00070
In4 -0.00016 0.00016 -0.00030
In5 0.00003 0.00021 0.00003
In6 0.00007 0.00040 0.00025
In7 0.00017 -0.00068 0.00058
In8 0.00016 0.00039 0.00014

Ni1 moved by -0.00006 0.01500 0.00000; energy -122683.877100
Si1 -0.00033 0.00370 -0.00309
Si2 -0.00003 0.00022 0.00047
Si3 -0.00004 0.00031 -0.00042
Si4 -0.00008 0.08568 -0.00325
Si5 0.00052 0.02680 -0.01476
Si6 0.00009 -0.00031 0.00048
Si7 0.00011 -0.00030 -0.00006
Si8 -0.00014 -0.00006 0.00143
Si9 0.00007 0.00063 -0.00040
Si10 -0.00008 -0.00012 -0.00057
Si11 -0.00001 0.00001 -0.00034
Si12 -0.00011 0.00014 -0.00211
Ni1 -0.00075 -0.15910 -0.00596
Ni2 0.00019 -0.00048 -0.00013
Ni3 -0.00007 0.00887 0.03142
Ni4 0.00010 0.00939 -0.02114
Ni5 -0.00006 0.00063 -0.00063
Ni6 0.00044 0.02497 0.01621
Ni7 -0.00026 0.00048 0.00079
Ni8 -0.00002 -0.00213 0.00065
Ni9 0.00002 0.00014 0.00018
Ni10 0.00016 -0.00001 0.00051
Ni11 -0.00013 -0.00018 0.00188
Ni12 0.00008 -0.00006 -0.00070
In1 -0.00001 0.00117 0.00005
In2 0.00001 -0.00041 -0.00053
In3 0.00014 -0.00074 -0.00064
In4 -0.00010 0.00020 -0.00023
In5 -0.00003 0.00059 -0.00013
In6 0.00002 0.00050 0.00032
In7 0.00012 -0.00064 0.00045
In8 0.00016 0.00012 0.00023

Ni1 moved by 0.00006 -0.01500 0.00000; energy -122683.877034
Si1 0.00035 -0.00361 0.00335
Si2 0.00002 0.00024 0.00003
Si3 -0.00005 -0.00019 -0.00084
Si4 0.00001 -0.08544 0.00418
Si5 -0.00040 -0.02650 0.01436
Si6 0.00013 0.00004 -0.00023
Si7 0.00012 -0.00042 -0.00014
Si8 -0.00012 -0.00058 -0.00132
Si9 0.00001 -0.00038 0.00001
Si10 -0.00010 -0.00004 -0.00040
Si11 -0.00012 -0.00016 0.00025
Si12 -0.00014 0.00015 0.00170
Ni1 0.00031 0.15860 0.00510
Ni2 0.00020 -0.00058 0.00026
Ni3 -0.00021 -0.00906 -0.03181
Ni4 -0.00002 -0.00945 0.02149
Ni5 -0.00005 -0.00002 0.00014
Ni6 -0.00057 -0.02436 -0.01565
Ni7 -0.00026 0.00056 0.00039
Ni8 -0.00005 0.00167 0.00002
Ni9 0.00003 -0.00027 0.00063
Ni10 0.00012 0.00055 0.00032
Ni11 -0.00009 0.00051 -0.00057
Ni12 0.00007 0.00004 -0.00099
In1 0.00011 -0.00107 -0.00060
In2 0.00006 0.00031 0.00035
In3 0.00019 -0.00071 -0.00072
In4 -0.00014 0.00013 -0.00033
In5 -0.00006 -0.00008 0.00017
In6 0.00007 0.00036 0.00009
In7 0.00023 -0.00080 0.00073
In8 0.00033 0.00057 0.00003

Ni1 moved by -0.00069 -0.00068 0.01497; energy -122683.876991
Si1 -0.00151 -0.00038 0.02802
Si2 -0.00005 0.00015 -0.00042
Si3 -0.00002 0.00013 -0.00219
Si4 0.00015 -0.00489 -0.00003
Si5 -0.00326 -0.01496 0.02233
Si6 0.00009 0.00099 0.00070
Si7 0.00010 -0.00042 0.00002
Si8 -0.00002 0.00040 0.00342
Si9 -0.00005 0.00032 0.00249
Si10 -0.00010 -0.00018 -0.00069
Si11 -0.00012 -0.00037 0.00024
Si12 -0.00023 0.00004 0.00161
Ni1 0.00502 0.00111 -0.14788
Ni2 0.00020 -0.00179 0.00428
Ni3 0.00036 0.02523 0.04801
Ni4 0.00049 -0.01677 0.03397
Ni5 -0.00003 0.00012 0.00184
Ni6 -0.00134 0.01459 0.00912
Ni7 -0.00026 0.00071 0.00049
Ni8 -0.00017 0.00001 -0.01075
Ni9 0.00002 0.00001 0.00122
Ni10 0.00015 0.00046 0.00041
Ni11 -0.00013 -0.00015 0.00076
Ni12 0.00007 0.00001 -0.00106
In1 -0.00008 -0.00163 0.00405
In2 0.00017 -0.00239 -0.00134
In3 -0.00009 -0.00066 -0.00061
In4 0.00035 -0.00011 -0.00004
In5 -0.00003 0.00064 0.00099
In6 -0.00001 0.00036 0.00019
In7 0.00024 -0.00073 0.00065
In8 0.00008 0.00013 0.00020

Ni1 moved by 0.00069 0.00068 -0.01497; energy -122683.877357
Si1 0.00126 0.00027 -0.02616
Si2 0.00004 0.00032 0.00094
Si3 -0.00006 -0.00004 0.00093
Si4 -0.00022 0.00500 0.00025
Si5 0.00369 0.01608 -0.02260
Si6 0.00013 -0.00129 -0.00041
Si7 0.00013 -0.00029 -0.00023
Si8 -0.00024 -0.00100 -0.00320
Si9 0.00013 -0.00008 -0.00274
Si10 -0.00009 0.00001 -0.00027
Si11 -0.00001 0.00022 -0.00033
Si12 -0.00002 0.00024 -0.00200
Ni1 -0.00563 -0.00225 0.14146
Ni2 0.00020 0.00074 -0.00427
Ni3 -0.00062 -0.02380 -0.04646
Ni4 -0.00037 0.01549 -0.03233
Ni5 -0.00008 0.00050 -0.00228
Ni6 0.00131 -0.01405 -0.00738
Ni7 -0.00026 0.00032 0.00074
Ni8 0.00010 -0.00046 0.01127
Ni9 0.00003 -0.00015 -0.00039
Ni10 0.00013 0.00011 0.00039
Ni11 -0.00009 0.00040 0.00046
Ni12 0.00008 -0.00002 -0.00068
In1 0.00018 0.00166 -0.00461
In2 -0.00010 0.00219 0.00125
In3 0.00041 -0.00081 -0.00074
In4 -0.00058 0.00046 -0.00049
In5 -0.00004 -0.00013 -0.00093
In6 0.00010 0.00049 0.00022
In7 0.00010 -0.00070 0.00052
In8 0.00041 0.00057 0.00005

Ni2 moved by 0.01500 -0.00001 -0.00001; energy -122683.877214
Si1 0.00033 0.00010 0.00025
Si2 0.03894 0.00035 -0.00155
Si3 -0.00600 -0.00056 -0.00051
Si4 -0.00019 0.00007 0.00027
Si5 0.00066 0.00011 0.00007
Si6 0.08063 0.00212 0.00199
Si7 0.00114 -0.00046 0.00002
Si8 0.00003 -0.00034 -0.00004
Si9 0.00004 0.00013 -0.00021
Si10 0.00169 -0.00007 -0.00041
Si11 -0.00012 -0.00005 0.00005
Si12 -0.00006 0.00014 -0.00020
Ni1 0.00019 -0.00037 -0.00039
Ni2 -0.13726 -0.00159 -0.00122
Ni3 -0.00016 -0.00003 -0.00039
Ni4 -0.00003 0.00003 -0.00015
Ni5 0.04835 -0.00025 0.00030
Ni6 -0.00054 0.00035 0.00073
Ni7 -0.00086 0.00057 0.00046
Ni8 -0.00002 -0.00024 0.00036
Ni9 -0.01002 -0.00009 0.00043
Ni10 -0.01344 0.00001 0.00086
Ni11 -0.00014 0.00019 0.00064
Ni12 0.00052 0.00005 -0.00087
In1 -0.00443 0.00014 -0.00038
In2 0.00024 -0.00005 -0.00013
In3 0.00020 -0.00074 -0.00066
In4 -0.00011 0.00016 -0.00027
In5 0.00000 0.00024 0.00003
In6 0.00013 0.00039 0.00014
In7 0.00011 -0.00066 0.00062
In8 0.00022 0.00034 0.00014

Ni2 moved by -0.01500 0.00001 0.00001; energy -122683.877242
Si1 -0.00031 0.00013 0.00031
Si2 -0.03892 -0.00011 -0.00069
Si3 0.00592 0.00031 -0.00068
Si4 0.00013 0.00008 0.00027
Si5 -0.00054 0.00008 0.00002
Si6 -0.08035 0.00071 0.00114
Si7 -0.00091 -0.00030 -0.00012
Si8 -0.00028 -0.00033 0.00001
Si9 0.00004 0.00014 -0.00019
Si10 -0.00187 -0.00008 -0.00051
Si11 -0.00001 -0.00012 -0.00013
Si12 -0.00019 0.00012 -0.00021
Ni1 -0.00064 -0.00036 -0.00042
Ni2 0.13753 0.00050 -0.00111
Ni3 -0.00012 -0.00006 -0.00047
Ni4 0.00012 0.00006 -0.00017
Ni5 -0.04846 -0.00157 0.00081
Ni6 0.00041 0.00034 0.00074
Ni7 0.00034 0.00048 0.00066
Ni8 -0.00004 -0.00020 0.00035
Ni9 0.01007 0.00003 0.00056
Ni10 0.01374 0.00029 0.00044
Ni11 -0.00007 0.00015 0.00068
Ni12 -0.00037 -0.00004 -0.00083
In1 0.00453 0.00001 -0.00028
In2 -0.00016 -0.00003 -0.00009
In3 0.00014 -0.00072 -0.00071
In4 -0.00012 0.00017 -0.00030
In5 -0.00008 0.00025 0.00000
In6 -0.00003 0.00047 0.00025
In7 0.00023 -0.00078 0.00055
In8 0.00028 0.00036 0.00014

Ni2 moved by -0.00006 0.01500 0.00000; energy -122683.876978
Si1 -0.00002 0.00019 0.00048
Si2 -0.00036 0.00218 0.00507
Si3 -0.00020 0.08618 0.00002
Si4 -0.00005 0.00006 0.00020
Si5 0.00011 0.00048 0.00038
Si6 0.00063 0.03047 0.01881
Si7 0.00010 -0.00049 -0.00086
Si8 -0.00016 -0.00032 -0.00016
Si9 0.00007 0.00011 -0.00014
Si10 -0.00011 0.00108 -0.00034
Si11 -0.00005 -0.00035 -0.00158
Si12 -0.00015 0.00019 -0.00034
Ni1 -0.00026 -0.00031 -0.00171
Ni2 -0.00043 -0.16839 0.01803
Ni3 -0.00012 -0.00002 -0.00041
Ni4 0.00006 0.00021 -0.00027
Ni5 0.00032 0.03575 -0.01932
Ni6 -0.00008 0.00071 0.00145
Ni7 -0.00018 -0.00086 0.00078
Ni8 -0.00002 -0.00031 0.00065
Ni9 0.00010 0.00610 0.01304
Ni10 0.00019 0.00626 -0.02728
Ni11 -0.00011 0.00012 0.00068
Ni12 0.00013 -0.00002 0.00016
In1 0.00015 0.00110 -0.00661
In2 0.00007 0.00002 -0.00090
In3 0.00018 -0.00057 -0.00069
In4 -0.00019 0.00008 -0.00021
In5 -0.00003 0.00020 -0.00005
In6 0.00000 0.00030 0.00044
In7 0.00019 -0.00063 0.00052
In8 0.00021 0.00046 0.00016

Ni2 moved by 0.00006 -0.01500 0.00000; energy -122683.877024
Si1 0.00004 0.00003 0.00010
Si2 0.00036 -0.00176 -0.00429
Si3 0.00008 -0.08492 -0.00193
Si4 -0.00002 0.00010 0.00035
Si5 0.00001 -0.00031 -0.00031
Si6 -0.00041 -0.03066 -0.01797
Si7 0.00013 -0.00024 0.00054
Si8 -0.00010 -0.00035 0.00013
Si9 0.00002 0.00015 -0.00025
Si10 -0.00008 -0.00123 -0.00062
Si11 -0.00008 0.00019 0.00151
Si12 -0.00011 0.00007 -0.00008
Ni1 -0.00019 -0.00041 0.00083
Ni2 0.00084 0.16650 -0.01817
Ni3 -0.00016 -0.00007 -0.00045
Ni4 0.00003 -0.00012 -0.00006
Ni5 -0.00042 -0.03528 0.01990
Ni6 -0.00005 -0.00006 0.00006
Ni7 -0.00034 0.00193 0.00043
Ni8 -0.00005 -0.00013 0.00005
Ni9 -0.00005 -0.00645 -0.01277
Ni10 0.00010 -0.00585 0.02774
Ni11 -0.00011 0.00023 0.00064
Ni12 0.00003 0.00003 -0.00189
In1 -0.00004 -0.00093 0.00595
In2 0.00000 -0.00011 0.00075
In3 0.00015 -0.00088 -0.00067
In4 -0.00004 0.00025 -0.00035
In5 -0.00005 0.00030 0.00009
In6 0.00010 0.00056 -0.00004
In7 0.00016 -0.00081 0.00066
In8 0.00028 0.00024 0.00011

Ni2 moved by -0.00069 -0.00068 0.01497; energy -122683.877195
Si1 0.00002 0.00034 -0.00140
Si2 -0.00220 -0.00140 0.02510
Si3 0.00013 -0.00281 0.00602
Si4 0.00001 -0.00021 -0.00125
Si5 0.00018 -0.00092 -0.00258
Si6 -0.00297 0.02329 0.01946
Si7 0.00016 0.00020 0.00219
Si8 -0.00015 -0.00032 0.00033
Si9 0.00002 0.00012 -0.00035
Si10 -0.00022 0.00016 0.00159
Si11 -0.00015 -0.00068 0.00152
Si12 -0.00013 -0.00013 -0.00025
Ni1 -0.00036 -0.00056 0.00395
Ni2 0.00645 0.02494 -0.14621
Ni3 -0.00014 -0.00015 -0.00009
Ni4 0.00004 0.00026 0.00008
Ni5 -0.00266 -0.02341 -0.00383
Ni6 -0.00006 0.00068 -0.00057
Ni7 -0.00034 0.00050 -0.00862
Ni8 0.00002 -0.00024 0.00006
Ni9 0.00048 0.00715 0.02000
Ni10 0.00090 -0.02183 0.04919
Ni11 -0.00013 0.00023 0.00099
Ni12 -0.00001 0.00041 0.00024
In1 0.00028 -0.00415 0.03207
In2 0.00011 -0.00105 0.00176
In3 0.00057 -0.00131 -0.00087
In4 -0.00028 0.00056 -0.00033
In5 0.00004 0.00018 -0.00002
In6 0.00005 0.00029 0.00035
In7 0.00012 -0.00041 0.00127
In8 0.00023 0.00025 0.00020

Ni2 moved by 0.00069 0.00068 -0.01497; energy -122683.877086
Si1 0.00000 -0.00012 0.00198
Si2 0.00247 0.00160 -0.02564
Si3 -0.00022 0.00284 -0.00697
Si4 -0.00008 0.00036 0.00179
Si5 -0.00007 0.00105 0.00260
Si6 0.00293 -0.02295 -0.01915
Si7 0.00007 -0.00096 -0.00261
Si8 -0.00011 -0.00034 -0.00036
Si9 0.00007 0.00014 -0.00003
Si10 0.00004 -0.00030 -0.00269
Si11 0.00002 0.00055 -0.00158
Si12 -0.00013 0.00041 -0.00015
Ni1 -0.00008 -0.00017 -0.00469
Ni2 -0.00586 -0.02637 0.14886
Ni3 -0.00014 0.00007 -0.00077
Ni4 0.00004 -0.00019 -0.00042
Ni5 0.00240 0.02381 0.00307
Ni6 -0.00006 0.00003 0.00195
Ni7 -0.00018 0.00058 0.01007
Ni8 -0.00009 -0.00020 0.00058
Ni9 -0.00046 -0.00828 -0.02049
Ni10 -0.00067 0.02393 -0.05117
Ni11 -0.00009 0.00012 0.00034
Ni12 0.00016 -0.00034 -0.00193
In1 -0.00016 0.00383 -0.03013
In2 -0.00004 0.00103 -0.00178
In3 -0.00025 -0.00014 -0.00053
In4 0.00006 -0.00024 -0.00022
In5 -0.00012 0.00030 0.00007
In6 0.00004 0.00056 0.00005
In7 0.00022 -0.00106 -0.00012
In8 0.00027 0.00046 0.00007

Ni3 moved by 0.01500 -0.00001 -0.00001; energy -122683.877533
Si1 0.05785 -0.00015 0.00018
Si2 0.00002 0.00022 0.00026
Si3 -0.00002 0.00009 -0.00065
Si4 0.00584 0.00010 0.00067
Si5 0.00215 0.00012 0.00008
Si6 0.00046 -0.00014 0.00015
Si7 0.00016 -0.00037 -0.00012
Si8 0.08529 0.00257 0.00161
Si9 0.00261 0.00005 -0.00018
Si10 -0.00015 -0.00006 -0.00048
Si11 -0.00008 -0.00009 -0.00009
Si12 -0.00206 0.00006 -0.00018
Ni1 -0.01392 -0.00035 -0.00046
Ni2 0.00017 -0.00051 0.00004
Ni3 -0.09775 -0.00183 -0.00230
Ni4 -0.03158 -0.00090 -0.00017
Ni5 -0.00010 0.00028 -0.00023
Ni6 -0.00123 0.00027 0.00066
Ni7 -0.00026 0.00051 0.00057
Ni8 -0.01098 -0.00008 0.00036
Ni9 0.00006 -0.00004 0.00040
Ni10 0.00017 0.00025 0.00044
Ni11 0.00284 0.00017 0.00072
Ni12 0.00013 -0.00003 -0.00080
In1 0.00026 0.00000 -0.00029
In2 -0.00074 0.00002 -0.00019
In3 0.00015 -0.00068 -0.00067
In4 -0.00017 0.00023 -0.00017
In5 0.00032 0.00031 0.00001
In6 0.00003 0.00042 0.00020
In7 0.00025 -0.00073 0.00057
In8 0.00028 0.00030 0.00005

Ni3 moved by -0.01500 0.00001 0.00001; energy -122683.877520
Si1 -0.05787 -0.00249 -0.00112
Si2 -0.00003 0.00022 0.00023
Si3 -0.00006 0.00004 -0.00062
Si4 -0.00590 0.00000 0.00018
Si5 -0.00203 0.00009 0.00014
Si6 -0.00024 -0.00015 0.00012
Si7 0.00008 -0.00034 -0.00006
Si8 -0.08549 0.00054 0.00072
Si9 -0.00254 0.00030 -0.00061
Si10 -0.00004 -0.00011 -0.00050
Si11 -0.00004 -0.00006 0.00000
Si12 0.00181 0.00014 -0.00016
Ni1 0.01346 -0.00030 -0.00004
Ni2 0.00022 -0.00055 0.00005
Ni3 0.09748 0.00079 0.00050
Ni4 0.03168 0.00098 -0.00015
Ni5 -0.00001 0.00032 -0.00023
Ni6 0.00110 0.00044 0.00073
Ni7 -0.00027 0.00053 0.00062
Ni8 0.01089 -0.00040 0.00006
Ni9 -0.00001 -0.00010 0.00039
Ni10 0.00011 0.00030 0.00039
Ni11 -0.00306 0.00013 0.00058
Ni12 0.00002 0.00001 -0.00090
In1 -0.00016 0.00007 -0.00028
In2 0.00082 -0.00005 -0.00007
In3 0.00018 -0.00077 -0.00069
In4 -0.00006 0.00009 -0.00038
In5 -0.00040 0.00018 0.00003
In6 0.00007 0.00044 0.00020
In7 0.00010 -0.00071 0.00063
In8 0.00022 0.00040 0.00025

Ni3 moved by -0.00006 0.01500 0.00000; energy -122683.876033
Si1 0.00112 0.02547 0.00800
Si2 -0.00004 0.00048 0.00056
Si3 -0.00003 -0.00007 -0.00105
Si4 -0.00014 0.01060 -0.00996
Si5 0.00016 0.00217 0.00015
Si6 0.00009 -0.00017 0.00066
Si7 0.00010 -0.00049 -0.00010
Si8 0.00058 0.02981 0.01800
Si9 0.00010 0.01205 -0.01587
Si10 -0.00006 -0.00018 -0.00056
Si11 -0.00013 -0.00002 0.00033
Si12 -0.00026 0.00249 0.00126
Ni1 -0.00028 0.00859 0.02418
Ni2 0.00021 -0.00050 -0.00006
Ni3 -0.00137 -0.29991 -0.04291
Ni4 -0.00046 0.19918 0.00694
Ni5 -0.00006 0.00060 0.00017
Ni6 -0.00007 0.00205 0.00094
Ni7 -0.00028 0.00049 0.00077
Ni8 0.00003 0.00741 0.01101
Ni9 0.00004 0.00006 0.00063
Ni10 0.00014 0.00044 -0.00010
Ni11 -0.00015 -0.00048 -0.00164
Ni12 0.00010 -0.00007 -0.00103
In1 0.00005 0.00013 0.00036
In2 0.00002 -0.00004 0.00002
In3 0.00027 -0.00066 -0.00080
In4 -0.00014 0.00014 0.00007
In5 0.00003 0.00020 0.00010
In6 0.00014 0.00022 -0.00007
In7 0.00011 -0.00066 0.00056
In8 0.00017 0.00068 -0.00054

Ni3 moved by 0.00006 -0.01500 0.00000; energy -122683.875986
Si1 -0.00112 -0.02598 -0.00826
Si2 0.00003 -0.00002 -0.00006
Si3 -0.00006 0.00019 -0.00022
Si4 0.00007 -0.01034 0.00972
Si5 -0.00004 -0.00198 -0.00002
Si6 0.00014 -0.00011 -0.00040
Si7 0.00013 -0.00023 -0.00009
Si8 -0.00085 -0.03003 -0.01692
Si9 -0.00002 -0.01190 0.01641
Si10 -0.00012 0.00002 -0.00040
Si11 0.00000 -0.00012 -0.00043
Si12 0.00001 -0.00223 -0.00159
Ni1 -0.00017 -0.00934 -0.02573
Ni2 0.00018 -0.00054 0.00016
Ni3 0.00112 0.29958 0.04175
Ni4 0.00052 -0.19883 -0.00723
Ni5 -0.00005 0.00000 -0.00064
Ni6 -0.00006 -0.00140 0.00046
Ni7 -0.00024 0.00055 0.00042
Ni8 -0.00010 -0.00762 -0.00972
Ni9 0.00001 -0.00020 0.00017
Ni10 0.00015 0.00010 0.00094
Ni11 -0.00007 0.00086 0.00284
Ni12 0.00005 0.00006 -0.00067
In1 0.00005 -0.00007 -0.00090
In2 0.00005 0.00000 -0.00023
In3 0.00007 -0.00080 -0.00057
In4 -0.00010 0.00019 -0.00064
In5 -0.00011 0.00027 -0.00007
In6 -0.00005 0.00065 0.00048
In7 0.00024 -0.00079 0.00063
In8 0.00033 0.00004 0.00082

Ni3 moved by -0.00069 -0.00068 0.01497; energy -122683.877208
Si1 -0.00182 0.00813 0.01207
Si2 -0.00005 0.00045 0.00020
Si3 -0.00004 -0.00017 -0.00111
Si4 -0.00038 -0.01052 0.01592
Si5 0.00008 0.00231 0.00773
Si6 0.00002 0.00019 0.00092
Si7 0.00007 -0.00053 -0.00001
Si8 -0.00336 0.01885 0.01482
Si9 0.00007 -0.02164 0.04575
Si10 -0.00007 -0.00012 -0.00063
Si11 0.00000 -0.00015 0.00020
Si12 -0.00032 0.00183 -0.00255
Ni1 0.00026 0.02981 0.04586
Ni2 0.00024 -0.00051 0.00038
Ni3 0.00284 -0.02809 -0.14517
Ni4 0.00141 -0.01572 -0.03053
Ni5 -0.00006 0.00028 0.00031
Ni6 0.00001 0.00011 0.00304
Ni7 -0.00026 0.00055 0.00089
Ni8 0.00047 0.01488 0.02391
Ni9 0.00004 0.00009 0.00073
Ni10 0.00015 0.00046 0.00011
Ni11 -0.00024 -0.00019 0.00916
Ni12 0.00012 0.00002 -0.00097
In1 0.00006 -0.00056 -0.00019
In2 0.00007 0.00129 -0.00044
In3 0.00037 -0.00062 -0.00077
In4 -0.00011 -0.00011 -0.00022
In5 -0.00002 -0.00039 -0.00052
In6 0.00014 0.00025 -0.00024
In7 0.00010 -0.00065 0.00092
In8 0.00020 0.00047 0.00043

Ni3 moved by 0.00069 0.00068 -0.01497; energy -122683.877160
Si1 0.00200 -0.00811 -0.01143
Si2 0.00004 0.00000 0.00029
Si3 -0.00005 0.00030 -0.00014
Si4 0.00032 0.01205 -0.01722
Si5 0.00005 -0.00217 -0.00747
Si6 0.00020 -0.00050 -0.00063
Si7 0.00016 -0.00019 -0.00019
Si8 0.00285 -0.01911 -0.01501
Si9 0.00004 0.01988 -0.04302
Si10 -0.00012 -0.00004 -0.00033
Si11 -0.00012 0.00000 -0.00029
Si12 0.00005 -0.00157 0.00231
Ni1 -0.00074 -0.03253 -0.04921
Ni2 0.00016 -0.00054 -0.00031
Ni3 -0.00307 0.02921 0.14422
Ni4 -0.00132 0.01588 0.03027
Ni5 -0.00005 0.00031 -0.00083
Ni6 -0.00013 0.00055 -0.00180
Ni7 -0.00026 0.00048 0.00031
Ni8 -0.00051 -0.01414 -0.02184
Ni9 0.00000 -0.00022 0.00008
Ni10 0.00014 0.00008 0.00073
Ni11 0.00002 0.00059 -0.00791
Ni12 0.00003 -0.00003 -0.00076
In1 0.00004 0.00060 -0.00040
In2 0.00000 -0.00134 0.00021
In3 -0.00003 -0.00082 -0.00061
In4 -0.00012 0.00042 -0.00034
In5 -0.00006 0.00088 0.00054
In6 -0.00004 0.00061 0.00066
In7 0.00025 -0.00078 0.00028
In8 0.00029 0.00025 -0.00015

Ni4 moved by 0.01500 -0.00001 -0.00001; energy -122683.877572
Si1 0.08450 0.00271 -0.00119
Si2 0.00000 0.00017 0.00026
Si3 -0.00015 0.00007 -0.00063
Si4 0.00393 0.00009 0.00013
Si5 -0.00079 0.00008 0.00006
Si6 0.00032 -0.00016 0.00014
Si7 0.00012 -0.00032 -0.00010
Si8 0.05142 0.00006 -0.00032
Si9 0.00612 0.00019 -0.00032
Si10 -0.00009 -0.00010 -0.00054
Si11 -0.00007 -0.00005 -0.00001
Si12 0.00216 0.00018 -0.00017
Ni1 -0.01179 -0.00038 -0.00037
Ni2 0.00012 -0.00051 0.00004
Ni3 -0.03178 -0.00088 -0.00051
Ni4 -0.09269 -0.00211 0.00166
Ni5 0.00010 0.00031 -0.00026
Ni6 0.00206 0.00035 0.00067
Ni7 -0.00021 0.00050 0.00064
Ni8 -0.01396 -0.00025 0.00046
Ni9 -0.00007 -0.00008 0.00042
Ni10 0.00024 0.00029 0.00040
Ni11 -0.00042 0.00017 0.00064
Ni12 0.00008 0.00001 -0.00088
In1 -0.00014 0.00002 -0.00029
In2 0.00060 -0.00003 -0.00008
In3 0.00021 -0.00071 -0.00063
In4 -0.00011 0.00009 -0.00023
In5 -0.00066 0.00030 0.00005
In6 0.00004 0.00044 0.00015
In7 0.00016 -0.00076 0.00067
In8 0.00075 0.00029 0.00016

Ni4 moved by -0.01500 0.00001 0.00001; energy -122683.877553
Si1 -0.08447 0.00125 -0.00050
Si2 -0.00001 0.00028 0.00025
Si3 0.00006 0.00006 -0.00065
Si4 -0.00399 0.00016 0.00076
Si5 0.00090 0.00006 -0.00008
Si6 -0.00009 -0.00012 0.00010
Si7 0.00012 -0.00040 -0.00009
Si8 -0.05176 -0.00331 0.00174
Si9 -0.00604 0.00004 -0.00036
Si10 -0.00009 -0.00006 -0.00043
Si11 -0.00006 -0.00009 -0.00009
Si12 -0.00241 0.00008 -0.00038
Ni1 0.01133 -0.00043 -0.00014
Ni2 0.00027 -0.00054 0.00005
Ni3 0.03148 0.00074 -0.00036
Ni4 0.09291 0.00098 -0.00106
Ni5 -0.00021 0.00028 -0.00017
Ni6 -0.00219 0.00030 0.00079
Ni7 -0.00031 0.00053 0.00054
Ni8 0.01386 -0.00009 -0.00016
Ni9 0.00012 -0.00006 0.00038
Ni10 0.00004 0.00025 0.00044
Ni11 0.00020 0.00027 0.00076
Ni12 0.00007 -0.00003 -0.00080
In1 0.00024 0.00007 -0.00027
In2 -0.00052 -0.00006 -0.00016
In3 0.00012 -0.00075 -0.00072
In4 -0.00012 0.00023 -0.00033
In5 0.00057 0.00018 0.00003
In6 0.00006 0.00043 0.00026
In7 0.00019 -0.00068 0.00052
In8 -0.00026 0.00041 0.00014

Ni4 moved by -0.00006 0.01500 0.00000; energy -122683.875966
Si1 0.00028 0.03248 -0.01586
Si2 0.00002 0.00014 0.00012
Si3 -0.00006 0.00000 -0.00032
Si4 -0.00002 0.01050 0.01255
Si5 0.00003 0.00190 -0.00166
Si6 0.00011 -0.00013 -0.00030
Si7 0.00013 -0.00034 -0.00020
Si8 0.00171 0.02428 -0.00818
Si9 -0.00001 0.01228 0.01009
Si10 -0.00009 0.00002 -0.00044
Si11 -0.00003 -0.00022 -0.00007
Si12 -0.00020 0.00129 0.00065
Ni1 -0.00024 0.00915 -0.01648
Ni2 0.00018 -0.00035 0.00028
Ni3 -0.00077 0.19880 -0.00736
Ni4 -0.00135 -0.30087 0.04628
Ni5 -0.00005 -0.00004 -0.00013
Ni6 -0.00004 0.00015 0.00267
Ni7 -0.00024 0.00067 0.00026
Ni8 -0.00015 0.00658 -0.02402
Ni9 0.00002 -0.00022 0.00037
Ni10 0.00014 0.00031 0.00075
Ni11 -0.00007 0.00288 0.00206
Ni12 0.00006 0.00012 -0.00076
In1 0.00007 0.00047 -0.00083
In2 0.00004 0.00044 -0.00012
In3 0.00012 -0.00069 -0.00062
In4 -0.00012 0.00012 -0.00080
In5 -0.00012 0.00028 0.00055
In6 0.00005 0.00060 0.00052
In7 0.00021 -0.00090 0.00065
In8 0.00039 0.00032 0.00033

Ni4 moved by 0.00006 -0.01500 0.00000; energy -122683.876037
Si1 -0.00028 -0.03165 0.01541
Si2 -0.00003 0.00031 0.00038
Si3 -0.00003 0.00012 -0.00095
Si4 -0.00005 -0.01048 -0.01287
Si5 0.00009 -0.00172 0.00162
Si6 0.00012 -0.00016 0.00055
Si7 0.00010 -0.00038 0.00000
Si8 -0.00200 -0.02563 0.00905
Si9 0.00009 -0.01181 -0.00962
Si10 -0.00009 -0.00018 -0.00053
Si11 -0.00010 0.00008 -0.00003
Si12 -0.00005 -0.00102 -0.00113
Ni1 -0.00021 -0.00969 0.01498
Ni2 0.00021 -0.00069 -0.00018
Ni3 0.00050 -0.19920 0.00638
Ni4 0.00148 0.30100 -0.04633
Ni5 -0.00006 0.00065 -0.00031
Ni6 -0.00009 0.00055 -0.00110
Ni7 -0.00028 0.00037 0.00092
Ni8 0.00009 -0.00703 0.02533
Ni9 0.00003 0.00007 0.00043
Ni10 0.00014 0.00023 0.00009
Ni11 -0.00014 -0.00250 -0.00071
Ni12 0.00009 -0.00013 -0.00094
In1 0.00004 -0.00040 0.00030
In2 0.00003 -0.00050 -0.00011
In3 0.00021 -0.00077 -0.00074
In4 -0.00012 0.00022 0.00023
In5 0.00004 0.00020 -0.00051
In6 0.00004 0.00027 -0.00010
In7 0.00014 -0.00055 0.00054
In8 0.00010 0.00039 -0.00005

Ni4 moved by -0.00069 -0.00068 0.01497; energy -122683.877134
Si1 -0.00422 -0.01840 0.01758
Si2 -0.00001 -0.00018 0.00006
Si3 -0.00004 0.00036 -0.00103
Si4 -0.00025 0.01341 0.03202
Si5 0.00006 -0.00137 -0.00339
Si6 0.00012 -0.00021 -0.00002
Si7 0.00013 -0.00005 0.00045
Si8 -0.00384 -0.01091 0.01253
Si9 -0.00012 0.01100 0.01911
Si10 -0.00010 -0.00025 -0.00053
Si11 -0.00006 -0.00006 -0.00034
Si12 -0.00044 -0.00045 0.00555
Ni1 0.00038 -0.02130 0.03151
Ni2 0.00021 -0.00063 0.00027
Ni3 0.00131 -0.00194 -0.03024
Ni4 0.00556 0.06012 -0.14998
Ni5 -0.00010 0.00046 0.00071
Ni6 -0.00014 0.00154 0.00757
Ni7 -0.00025 0.00017 0.00065
Ni8 0.00091 -0.02941 0.05353
Ni9 0.00002 -0.00008 0.00021
Ni10 0.00012 0.00024 0.00014
Ni11 -0.00018 -0.00108 0.00460
Ni12 0.00005 0.00005 -0.00074
In1 0.00003 -0.00054 0.00053
In2 0.00007 -0.00142 -0.00039
In3 0.00054 -0.00085 -0.00148
In4 -0.00023 0.00039 0.00020
In5 0.00019 0.00138 -0.00117
In6 0.00004 0.00024 -0.00039
In7 0.00017 -0.00037 0.00099
In8 0.00009 0.00013 0.00148

Ni4 moved by 0.00069 0.00068 -0.01497; energy -122683.877101
Si1 0.00451 0.01911 -0.01691
Si2 0.00001 0.00063 0.00044
Si3 -0.00005 -0.00023 -0.00027
Si4 0.00018 -0.01488 -0.03397
Si5 0.00006 0.00159 0.00329
Si6 0.00010 -0.00007 0.00023
Si7 0.00010 -0.00065 -0.00065
Si8 0.00340 0.00985 -0.01257
Si9 0.00020 -0.00942 -0.01781
Si10 -0.00008 0.00009 -0.00043
Si11 -0.00007 -0.00009 0.00020
Si12 0.00018 0.00066 -0.00617
Ni1 -0.00087 0.02211 -0.03429
Ni2 0.00018 -0.00040 -0.00020
Ni3 -0.00159 0.00184 0.02929
Ni4 -0.00559 -0.05960 0.14941
Ni5 -0.00001 0.00014 -0.00108
Ni6 0.00003 -0.00080 -0.00602
Ni7 -0.00028 0.00087 0.00055
Ni8 -0.00091 0.02710 -0.04989
Ni9 0.00002 -0.00007 0.00056
Ni10 0.00017 0.00029 0.00073
Ni11 -0.00003 0.00142 -0.00312
Ni12 0.00010 -0.00007 -0.00096
In1 0.00007 0.00064 -0.00107
In2 0.00001 0.00134 0.00020
In3 -0.00021 -0.00063 0.00014
In4 0.00000 -0.00005 -0.00076
In5 -0.00026 -0.00090 0.00124
In6 0.00005 0.00062 0.00080
In7 0.00018 -0.00106 0.00020
In8 0.00038 0.00059 -0.00112

Ni5 moved by 0.01500 -0.00001 -0.00001; energy -122683.877278
Si1 0.00017 0.00014 0.00029
Si2 0.00176 0.00035 0.00005
Si3 0.05895 -0.00050 -0.00151
Si4 0.00062 0.00006 0.00028
Si5 -0.00146 0.00009 0.00003
Si6 -0.00140 -0.00038 0.00006
Si7 0.00097 -0.00038 -0.00011
Si8 -0.00010 -0.00034 0.00003
Si9 -0.00003 0.00011 -0.00018
Si10 0.00001 -0.00011 -0.00047
Si11 0.00043 -0.00006 -0.00003
Si12 -0.00016 0.00014 -0.00020
Ni1 0.00029 -0.00036 -0.00037
Ni2 0.04860 0.00121 -0.00094
Ni3 -0.00019 -0.00005 -0.00043
Ni4 0.00020 0.00005 -0.00021
Ni5 -0.13213 -0.00127 0.00100
Ni6 0.00196 0.00031 0.00072
Ni7 -0.00005 0.00052 0.00053
Ni8 0.00002 -0.00021 0.00032
Ni9 0.00248 -0.00002 0.00051
Ni10 -0.00047 0.00030 0.00041
Ni11 -0.00005 0.00018 0.00064
Ni12 -0.00057 0.00003 -0.00083
In1 0.01901 0.00049 0.00059
In2 0.00069 -0.00002 -0.00013
In3 0.00017 -0.00073 -0.00061
In4 -0.00010 0.00017 -0.00029
In5 -0.00003 0.00024 0.00007
In6 0.00014 0.00039 0.00015
In7 0.00005 -0.00068 0.00054
In8 0.00022 0.00034 0.00009

Ni5 moved by -0.01500 0.00001 0.00001; energy -122683.877257
Si1 -0.00015 0.00009 0.00029
Si2 -0.00177 0.00027 0.00041
Si3 -0.05909 -0.00182 -0.00243
Si4 -0.00069 0.00010 0.00026
Si5 0.00158 0.00008 -0.00002
Si6 0.00161 0.00037 0.00004
Si7 -0.00074 -0.00037 -0.00007
Si8 -0.00015 -0.00033 -0.00006
Si9 0.00012 0.00015 -0.00022
Si10 -0.00019 -0.00006 -0.00049
Si11 -0.00056 -0.00009 -0.00004
Si12 -0.00009 0.00012 -0.00022
Ni1 -0.00074 -0.00036 -0.00046
Ni2 -0.04821 0.00011 -0.00039
Ni3 -0.00009 -0.00004 -0.00042
Ni4 -0.00011 0.00004 -0.00013
Ni5 0.13208 0.00088 0.00170
Ni6 -0.00209 0.00033 0.00081
Ni7 -0.00047 0.00055 0.00065
Ni8 -0.00009 -0.00023 0.00039
Ni9 -0.00243 -0.00011 0.00034
Ni10 0.00075 0.00029 0.00037
Ni11 -0.00017 0.00017 0.00068
Ni12 0.00072 -0.00004 -0.00087
In1 -0.01891 0.00021 0.00000
In2 -0.00061 -0.00007 -0.00013
In3 0.00016 -0.00072 -0.00075
In4 -0.00013 0.00016 -0.00028
In5 -0.00006 0.00026 -0.00003
In6 -0.00004 0.00047 0.00026
In7 0.00030 -0.00077 0.00065
In8 0.00028 0.00035 0.00018

Ni5 moved by -0.00006 0.01500 0.00000; energy -122683.877069
Si1 0.00002 0.00016 -0.00011
Si2 0.00005 -0.00189 0.00066
Si3 0.00038 0.02210 0.01758
Si4 -0.00003 0.00022 0.00059
Si5 0.00005 -0.00047 -0.00078
Si6 -0.00014 0.09536 0.00802
Si7 0.00011 0.00021 -0.00067
Si8 -0.00013 -0.00037 0.00011
Si9 0.00002 0.00010 -0.00019
Si10 -0.00007 -0.00049 -0.00056
Si11 -0.00004 0.00003 -0.00008
Si12 -0.00008 0.00021 -0.00032
Ni1 -0.00021 -0.00004 -0.00058
Ni2 0.00067 0.03500 -0.02249
Ni3 -0.00016 0.00025 -0.00043
Ni4 0.00006 -0.00030 -0.00002
Ni5 -0.00077 -0.15762 -0.00615
Ni6 -0.00009 0.00163 0.00110
Ni7 -0.00026 0.00032 0.00080
Ni8 -0.00003 -0.00014 0.00021
Ni9 0.00002 -0.00037 0.00062
Ni10 0.00010 0.00249 -0.00102
Ni11 -0.00012 0.00014 0.00085
Ni12 0.00010 0.00014 -0.00076
In1 0.00011 0.00094 0.01175
In2 0.00002 0.00265 -0.00831
In3 0.00023 -0.00078 -0.00067
In4 -0.00019 0.00019 -0.00030
In5 -0.00005 0.00026 -0.00002
In6 0.00000 0.00043 0.00037
In7 0.00016 -0.00072 0.00071
In8 0.00028 0.00038 0.00010

Ni5 moved by 0.00006 -0.01500 0.00000; energy -122683.877056
Si1 0.00000 0.00007 0.00068
Si2 -0.00006 0.00256 -0.00035
Si3 -0.00047 -0.02232 -0.01962
Si4 -0.00004 -0.00006 -0.00007
Si5 0.00007 0.00065 0.00083
Si6 0.00039 -0.09852 -0.00773
Si7 0.00012 -0.00096 0.00053
Si8 -0.00013 -0.00031 -0.00014
Si9 0.00006 0.00016 -0.00020
Si10 -0.00012 0.00034 -0.00039
Si11 -0.00009 -0.00018 -0.00001
Si12 -0.00018 0.00005 -0.00011
Ni1 -0.00024 -0.00069 -0.00024
Ni2 -0.00029 -0.03604 0.02156
Ni3 -0.00012 -0.00034 -0.00042
Ni4 0.00003 0.00039 -0.00031
Ni5 0.00064 0.16132 0.00719
Ni6 -0.00004 -0.00099 0.00040
Ni7 -0.00026 0.00073 0.00038
Ni8 -0.00004 -0.00030 0.00052
Ni9 0.00002 0.00020 0.00022
Ni10 0.00018 -0.00192 0.00174
Ni11 -0.00010 0.00021 0.00046
Ni12 0.00005 -0.00015 -0.00095
In1 -0.00001 -0.00090 -0.01213
In2 0.00005 -0.00272 0.00836
In3 0.00010 -0.00068 -0.00069
In4 -0.00004 0.00014 -0.00026
In5 -0.00003 0.00024 0.00006
In6 0.00009 0.00044 0.00003
In7 0.00019 -0.00073 0.00048
In8 0.00022 0.00032 0.00018

Ni5 moved by -0.00069 -0.00068 0.01497; energy -122683.877698
Si1 0.00001 -0.00111 -0.00107
Si2 -0.00027 0.00823 -0.00317
Si3 -0.00193 0.02014 0.02655
Si4 -0.00003 0.00057 -0.00249
Si5 0.00012 -0.00126 -0.00785
Si6 0.00014 -0.00933 -0.00163
Si7 0.00010 -0.00080 -0.00015
Si8 -0.00013 -0.00015 -0.00045
Si9 0.00006 0.00021 0.00001
Si10 -0.00017 -0.00033 -0.00077
Si11 -0.00012 -0.00046 -0.00080
Si12 -0.00012 0.00015 -0.00049
Ni1 -0.00026 -0.00077 0.00165
Ni2 -0.00225 -0.02162 -0.00310
Ni3 -0.00014 0.00035 0.00019
Ni4 -0.00001 0.00016 0.00070
Ni5 0.00547 0.00097 -0.07058
Ni6 -0.00014 0.00236 0.00975
Ni7 -0.00027 0.00180 0.00177
Ni8 -0.00005 -0.00095 0.00074
Ni9 -0.00008 -0.00198 0.00819
Ni10 0.00020 0.00069 0.00362
Ni11 -0.00008 0.00020 0.00023
Ni12 0.00015 0.00011 0.00020
In1 -0.00064 0.00557 0.02157
In2 -0.00011 -0.00280 0.01765
In3 0.00018 -0.00080 -0.00058
In4 -0.00004 0.00020 -0.00037
In5 -0.00004 0.00039 0.00002
In6 -0.00008 0.00044 0.00026
In7 0.00027 -0.00047 0.00029
In8 0.00024 0.00029 0.00010

Ni5 moved by 0.00069 0.00068 -0.01497; energy -122683.877767
Si1 0.00002 0.00135 0.00161
Si2 0.00026 -0.00732 0.00290
Si3 0.00207 -0.02097 -0.02804
Si4 -0.00004 -0.00045 0.00289
Si5 0.00000 0.00149 0.00779
Si6 0.00008 0.00941 0.00161
Si7 0.00013 0.00000 -0.00009
Si8 -0.00012 -0.00053 0.00042
Si9 0.00002 0.00005 -0.00041
Si10 -0.00001 0.00016 -0.00014
Si11 -0.00001 0.00032 0.00078
Si12 -0.00014 0.00010 0.00007
Ni1 -0.00019 0.00002 -0.00245
Ni2 0.00278 0.02077 0.00358
Ni3 -0.00015 -0.00043 -0.00099
Ni4 0.00010 -0.00005 -0.00108
Ni5 -0.00587 -0.00020 0.06914
Ni6 0.00000 -0.00176 -0.00790
Ni7 -0.00026 -0.00073 -0.00065
Ni8 -0.00002 0.00050 -0.00002
Ni9 0.00013 0.00189 -0.00734
Ni10 0.00009 -0.00025 -0.00292
Ni11 -0.00014 0.00016 0.00108
Ni12 0.00000 -0.00012 -0.00198
In1 0.00065 -0.00507 -0.02147
In2 0.00019 0.00225 -0.01664
In3 0.00016 -0.00065 -0.00077
In4 -0.00019 0.00012 -0.00020
In5 -0.00005 0.00011 0.00004
In6 0.00017 0.00042 0.00014
In7 0.00008 -0.00098 0.00091
In8 0.00025 0.00040 0.00016

Ni6 moved by 0.01500 -0.00001 -0.00001; energy -122683.877437
Si1 0.00095 0.00025 0.00037
Si2 -0.00012 0.00028 0.00024
Si3 0.00066 0.00007 -0.00059
Si4 0.04607 -0.00032 0.00074
Si5 0.00077 -0.00019 -0.00003
Si6 -0.00144 -0.00018 0.00016
Si7 0.00016 -0.00041 -0.00008
Si8 0.00087 -0.00039 -0.00006
Si9 0.00020 0.00012 -0.00023
Si10 -0.00015 -0.00008 -0.00048
Si11 0.00000 -0.00006 -0.00003
Si12 -0.00043 0.00021 -0.00020
Ni1 0.03328 0.00111 0.00034
Ni2 -0.00028 -0.00054 0.00002
Ni3 -0.00130 -0.00003 -0.00040
Ni4 0.00217 0.00007 -0.00018
Ni5 0.00197 0.00029 -0.00024
Ni6 -0.10817 -0.00051 -0.00016
Ni7 -0.00024 0.00053 0.00064
Ni8 -0.00013 -0.00023 0.00035
Ni9 0.00009 -0.00007 0.00037
Ni10 0.00027 0.00027 0.00042
Ni11 0.00040 0.00022 0.00069
Ni12 0.00006 0.00001 -0.00087
In1 -0.00121 0.00002 -0.00029
In2 0.02496 -0.00012 -0.00050
In3 0.00016 -0.00074 -0.00074
In4 -0.00008 0.00013 -0.00029
In5 0.00001 0.00024 0.00004
In6 0.00006 0.00043 0.00018
In7 0.00014 -0.00073 0.00063
In8 0.00030 0.00035 0.00014

Ni6 moved by -0.01500 0.00001 0.00001; energy -122683.877457
Si1 -0.00093 0.00014 0.00029
Si2 0.00011 0.00020 0.00027
Si3 -0.00075 0.00004 -0.00067
Si4 -0.04618 -0.00152 0.00215
Si5 -0.00066 0.00055 0.00018
Si6 0.00166 -0.00010 0.00015
Si7 0.00007 -0.00031 -0.00011
Si8 -0.00113 -0.00031 0.00004
Si9 -0.00012 0.00014 -0.00016
Si10 -0.00003 -0.00008 -0.00049
Si11 -0.00013 -0.00009 -0.00006
Si12 0.00018 0.00006 -0.00023
Ni1 -0.03373 -0.00008 -0.00008
Ni2 0.00067 -0.00051 0.00006
Ni3 0.00102 0.00000 -0.00043
Ni4 -0.00208 0.00001 -0.00019
Ni5 -0.00208 0.00033 -0.00027
Ni6 0.10811 0.00156 -0.00046
Ni7 -0.00028 0.00051 0.00055
Ni8 0.00006 -0.00019 0.00034
Ni9 -0.00004 -0.00007 0.00044
Ni10 0.00002 0.00028 0.00039
Ni11 -0.00062 0.00013 0.00062
Ni12 0.00009 -0.00002 -0.00083
In1 0.00131 0.00013 -0.00028
In2 -0.02490 -0.00058 -0.00126
In3 0.00017 -0.00071 -0.00062
In4 -0.00015 0.00019 -0.00028
In5 -0.00009 0.00026 0.00000
In6 0.00003 0.00044 0.00023
In7 0.00020 -0.00072 0.00056
In8 0.00020 0.00035 0.00013

Ni6 moved by -0.00006 0.01500 0.00000; energy -122683.877164
Si1 0.00005 -0.00298 -0.00182
Si2 0.00000 0.00002 -0.00012
Si3 -0.00004 0.00047 -0.00112
Si4 0.00029 0.02072 -0.01716
Si5 -0.00013 0.09106 -0.00504
Si6 0.00022 -0.00041 -0.00107
Si7 0.00011 -0.00024 -0.00020
Si8 -0.00011 0.00001 0.00051
Si9 0.00003 0.00046 0.00045
Si10 -0.00008 -0.00003 -0.00056
Si11 -0.00010 -0.00009 -0.00015
Si12 -0.00011 0.00009 -0.00065
Ni1 0.00028 0.02430 0.01557
Ni2 0.00020 -0.00015 0.00037
Ni3 -0.00022 0.00170 -0.00052
Ni4 0.00006 -0.00017 0.00100
Ni5 -0.00007 0.00161 0.00187
Ni6 -0.00082 -0.14368 -0.00359
Ni7 -0.00027 0.00044 0.00100
Ni8 0.00001 -0.00055 -0.00048
Ni9 0.00003 -0.00043 0.00015
Ni10 0.00014 0.00060 0.00082
Ni11 -0.00010 0.00000 0.00070
Ni12 0.00008 0.00001 -0.00086
In1 -0.00004 0.00256 -0.00334
In2 0.00014 0.00496 0.01380
In3 0.00009 -0.00085 -0.00065
In4 -0.00003 0.00029 -0.00029
In5 -0.00002 0.00022 0.00027
In6 0.00000 0.00046 0.00030
In7 0.00018 -0.00077 0.00060
In8 0.00024 0.00037 0.00021

Ni6 moved by 0.00006 -0.01500 0.00000; energy -122683.877179
Si1 -0.00003 0.00326 0.00243
Si2 -0.00001 0.00045 0.00064
Si3 -0.00005 -0.00036 -0.00012
Si4 -0.00036 -0.02086 0.01819
Si5 0.00026 -0.09255 0.00549
Si6 0.00001 0.00014 0.00129
Si7 0.00013 -0.00049 0.00001
Si8 -0.00014 -0.00069 -0.00057
Si9 0.00005 -0.00020 -0.00084
Si10 -0.00010 -0.00013 -0.00041
Si11 -0.00003 -0.00005 0.00006
Si12 -0.00015 0.00018 0.00023
Ni1 -0.00073 -0.02503 -0.01542
Ni2 0.00019 -0.00091 -0.00031
Ni3 -0.00006 -0.00175 -0.00023
Ni4 0.00002 0.00023 -0.00133
Ni5 -0.00004 -0.00101 -0.00237
Ni6 0.00067 0.14624 0.00354
Ni7 -0.00025 0.00060 0.00017
Ni8 -0.00008 0.00010 0.00118
Ni9 0.00002 0.00029 0.00065
Ni10 0.00015 -0.00006 -0.00002
Ni11 -0.00012 0.00034 0.00062
Ni12 0.00007 -0.00002 -0.00083
In1 0.00015 -0.00250 0.00260
In2 -0.00006 -0.00497 -0.01417
In3 0.00024 -0.00061 -0.00071
In4 -0.00020 0.00004 -0.00027
In5 -0.00006 0.00028 -0.00024
In6 0.00009 0.00040 0.00010
In7 0.00016 -0.00068 0.00059
In8 0.00026 0.00032 0.00006

Ni6 moved by -0.00069 -0.00068 0.01497; energy -122683.877730
Si1 0.00003 -0.00819 -0.00645
Si2 -0.00003 0.00193 -0.00056
Si3 -0.00011 -0.00040 -0.00147
Si4 -0.00305 -0.01871 0.02546
Si5 0.00004 -0.00414 -0.00131
Si6 0.00030 -0.00107 -0.00890
Si7 0.00012 -0.00058 -0.00044
Si8 -0.00019 0.00057 0.00002
Si9 0.00008 0.00060 0.00049
Si10 -0.00007 0.00000 -0.00048
Si11 -0.00015 -0.00019 0.00001
Si12 -0.00013 -0.00026 -0.00102
Ni1 -0.00149 0.01452 0.00774
Ni2 0.00021 0.00014 -0.00115
Ni3 -0.00012 0.00009 0.00209
Ni4 -0.00011 0.00196 0.00662
Ni5 -0.00018 0.00061 0.00833
Ni6 0.00514 0.00380 -0.06687
Ni7 -0.00027 0.00124 0.00079
Ni8 -0.00009 -0.00213 0.00070
Ni9 0.00003 -0.00048 0.00095
Ni10 0.00015 0.00014 0.00154
Ni11 -0.00007 0.00022 -0.00014
Ni12 0.00008 0.00005 -0.00083
In1 -0.00003 0.00254 0.00836
In2 -0.00054 0.00812 0.02631
In3 0.00012 -0.00106 -0.00054
In4 0.00005 0.00033 -0.00040
In5 -0.00003 0.00020 0.00017
In6 -0.00012 0.00049 0.00041
In7 0.00023 -0.00071 0.00053
In8 0.00021 0.00039 0.00005

Ni6 moved by 0.00069 0.00068 -0.01497; energy -122683.877761
Si1 -0.00001 0.00858 0.00723
Si2 0.00002 -0.00141 0.00111
Si3 0.00002 0.00048 0.00027
Si4 0.00269 0.01781 -0.02442
Si5 0.00009 0.00437 0.00153
Si6 -0.00008 0.00076 0.00919
Si7 0.00011 -0.00016 0.00025
Si8 -0.00007 -0.00133 0.00003
Si9 0.00000 -0.00034 -0.00087
Si10 -0.00011 -0.00017 -0.00048
Si11 0.00002 0.00005 -0.00007
Si12 -0.00012 0.00053 0.00062
Ni1 0.00095 -0.01498 -0.00880
Ni2 0.00018 -0.00121 0.00133
Ni3 -0.00017 -0.00024 -0.00278
Ni4 0.00019 -0.00182 -0.00702
Ni5 0.00007 0.00002 -0.00915
Ni6 -0.00502 -0.00226 0.06926
Ni7 -0.00025 -0.00020 0.00039
Ni8 0.00002 0.00171 -0.00004
Ni9 0.00002 0.00036 -0.00008
Ni10 0.00013 0.00041 -0.00077
Ni11 -0.00014 0.00013 0.00146
Ni12 0.00007 -0.00007 -0.00089
In1 0.00013 -0.00219 -0.00953
In2 0.00074 -0.00868 -0.02750
In3 0.00021 -0.00039 -0.00082
In4 -0.00028 0.00000 -0.00017
In5 -0.00006 0.00029 -0.00013
In6 0.00021 0.00037 0.00000
In7 0.00012 -0.00074 0.00066
In8 0.00028 0.00032 0.00020

Ni7 moved by 0.01500 -0.00001 -0.00001; energy -122683.877178
Si1 -0.00007 0.00014 0.00028
Si2 0.00131 0.00017 0.00036
Si3 0.00172 0.00011 -0.00061
Si4 -0.00006 0.00007 0.00028
Si5 0.00012 0.00009 0.00002
Si6 0.00014 -0.00013 0.00017
Si7 0.04569 0.00001 0.00080
Si8 -0.00023 -0.00035 -0.00009
Si9 0.00008 0.00013 -0.00014
Si10 -0.00544 -0.00019 -0.00026
Si11 0.07445 -0.00049 0.00029
Si12 0.00009 0.00012 -0.00016
Ni1 -0.00022 -0.00036 -0.00043
Ni2 -0.00041 -0.00045 -0.00002
Ni3 -0.00014 -0.00007 -0.00043
Ni4 0.00009 0.00006 -0.00014
Ni5 0.00016 0.00029 -0.00022
Ni6 -0.00005 0.00032 0.00072
Ni7 -0.14584 -0.00222 0.00043
Ni8 0.00015 -0.00029 0.00024
Ni9 -0.01029 -0.00017 0.00017
Ni10 -0.01308 0.00024 0.00036
Ni11 -0.00018 0.00019 0.00061
Ni12 0.05548 0.00246 -0.00215
In1 -0.00003 0.00005 -0.00025
In2 0.00011 -0.00005 -0.00014
In3 0.00028 -0.00018 -0.00055
In4 -0.00012 0.00014 0.00006
In5 -0.00005 0.00026 -0.00012
In6 -0.00078 0.00006 0.00039
In7 -0.00324 -0.00043 0.00046
In8 0.00033 0.00046 0.00007

Ni7 moved by -0.01500 0.00001 0.00001; energy -122683.877154
Si1 0.00009 0.00008 0.00031
Si2 -0.00132 0.00031 0.00007
Si3 -0.00181 0.00000 -0.00071
Si4 -0.00001 0.00009 0.00026
Si5 0.00000 0.00010 0.00005
Si6 0.00008 -0.00014 0.00006
Si7 -0.04549 -0.00046 0.00204
Si8 -0.00002 -0.00031 0.00005
Si9 0.00000 0.00014 -0.00027
Si10 0.00523 0.00039 -0.00069
Si11 -0.07468 -0.00257 -0.00317
Si12 -0.00035 0.00014 -0.00027
Ni1 -0.00023 -0.00036 -0.00043
Ni2 0.00079 -0.00061 0.00017
Ni3 -0.00015 -0.00002 -0.00043
Ni4 -0.00001 0.00002 -0.00017
Ni5 -0.00026 0.00029 -0.00023
Ni6 -0.00008 0.00033 0.00074
Ni7 0.14550 0.00277 0.00272
Ni8 -0.00022 -0.00015 0.00048
Ni9 0.01033 -0.00006 0.00047
Ni10 0.01334 0.00052 0.00003
Ni11 -0.00004 0.00015 0.00072
Ni12 -0.05533 0.00022 -0.00115
In1 0.00013 0.00003 -0.00029
In2 -0.00004 -0.00002 -0.00008
In3 0.00006 -0.00127 -0.00083
In4 -0.00011 0.00018 -0.00062
In5 -0.00003 0.00024 0.00014
In6 0.00087 0.00079 0.00001
In7 0.00359 -0.00106 0.00079
In8 0.00017 0.00025 0.00021

Ni7 moved by -0.00006 0.01500 0.00000; energy -122683.876940
Si1 0.00004 0.00002 0.00032
Si2 -0.00003 0.00028 -0.00039
Si3 -0.00005 0.00133 -0.00064
Si4 -0.00003 0.00012 0.00007
Si5 0.00001 0.00010 -0.00032
Si6 0.00006 -0.00049 -0.00126
Si7 -0.00030 0.00117 0.00557
Si8 -0.00008 -0.00031 0.00028
Si9 -0.00004 0.00007 -0.00018
Si10 -0.00024 0.08746 0.00027
Si11 0.00111 0.02849 0.01670
Si12 -0.00011 0.00012 -0.00018
Ni1 -0.00020 -0.00040 -0.00024
Ni2 0.00024 -0.00194 -0.00006
Ni3 -0.00015 -0.00008 -0.00040
Ni4 0.00003 0.00019 -0.00050
Ni5 -0.00007 0.00008 0.00104
Ni6 -0.00005 0.00024 0.00145
Ni7 -0.00233 -0.17307 0.01641
Ni8 -0.00015 -0.00024 0.00032
Ni9 0.00010 0.00722 0.01431
Ni10 0.00013 0.00629 -0.02537
Ni11 -0.00012 0.00026 0.00060
Ni12 0.00096 0.04185 -0.02151
In1 0.00004 -0.00001 -0.00042
In2 0.00003 0.00004 0.00016
In3 0.00062 -0.00080 -0.00083
In4 0.00022 0.00036 -0.00111
In5 -0.00009 0.00047 0.00015
In6 -0.00007 0.00002 -0.00045
In7 0.00030 0.00077 -0.00407
In8 0.00021 0.00038 0.00027

Ni7 moved by 0.00006 -0.01500 0.00000; energy -122683.876961
Si1 -0.00002 0.00020 0.00028
Si2 0.00002 0.00020 0.00100
Si3 -0.00004 -0.00120 -0.00063
Si4 -0.00004 0.00004 0.00047
Si5 0.00011 0.00009 0.00039
Si6 0.00016 0.00022 0.00149
Si7 0.00052 -0.00190 -0.00593
Si8 -0.00017 -0.00036 -0.00032
Si9 0.00013 0.00020 -0.00022
Si10 0.00008 -0.08943 -0.00062
Si11 -0.00125 -0.02873 -0.01739
Si12 -0.00014 0.00014 -0.00025
Ni1 -0.00026 -0.00032 -0.00062
Ni2 0.00015 0.00086 0.00013
Ni3 -0.00013 -0.00001 -0.00047
Ni4 0.00006 -0.00011 0.00019
Ni5 -0.00004 0.00050 -0.00147
Ni6 -0.00007 0.00041 0.00001
Ni7 0.00180 0.17555 -0.01497
Ni8 0.00009 -0.00021 0.00041
Ni9 -0.00005 -0.00716 -0.01291
Ni10 0.00015 -0.00563 0.02650
Ni11 -0.00009 0.00008 0.00072
Ni12 -0.00081 -0.04166 0.01872
In1 0.00006 0.00009 -0.00012
In2 0.00004 -0.00011 -0.00038
In3 -0.00029 -0.00063 -0.00055
In4 -0.00046 -0.00004 0.00054
In5 0.00001 0.00003 -0.00012
In6 0.00017 0.00087 0.00078
In7 0.00005 -0.00230 0.00535
In8 0.00028 0.00033 0.00000

Ni7 moved by -0.00069 -0.00068 0.01497; energy -122683.877098
Si1 -0.00006 0.00053 0.00022
Si2 -0.00010 0.00087 0.00341
Si3 -0.00010 0.00045 0.00123
Si4 -0.00008 0.00001 0.00007
Si5 0.00001 -0.00058 0.00019
Si6 0.00011 -0.00117 0.00194
Si7 -0.00330 -0.00125 0.02647
Si8 -0.00020 -0.00043 -0.00011
Si9 0.00006 0.00018 0.00008
Si10 0.00028 -0.00402 0.00270
Si11 -0.00208 0.02146 0.01943
Si12 -0.00001 0.00026 -0.00077
Ni1 -0.00022 -0.00015 -0.00057
Ni2 0.00011 -0.00032 -0.00942
Ni3 -0.00016 0.00013 -0.00016
Ni4 0.00009 -0.00029 -0.00013
Ni5 -0.00013 0.00048 0.00093
Ni6 -0.00002 0.00074 0.00093
Ni7 0.00520 0.02433 -0.14362
Ni8 -0.00021 -0.00003 0.00095
Ni9 0.00069 0.00943 0.02139
Ni10 0.00108 -0.02332 0.05277
Ni11 -0.00015 0.00036 0.00051
Ni12 -0.00328 -0.02333 -0.00103
In1 0.00002 0.00045 0.00012
In2 0.00008 -0.00022 0.00007
In3 0.00031 -0.00072 -0.00309
In4 0.00137 -0.00103 -0.00113
In5 -0.00032 0.00050 0.00080
In6 0.00051 0.00067 0.00354
In7 0.00028 -0.00518 0.02258
In8 0.00019 0.00118 -0.00028

Ni7 moved by 0.00069 0.00068 -0.01497; energy -122683.877263
Si1 0.00008 -0.00031 0.00041
Si2 0.00008 -0.00035 -0.00268
Si3 0.00001 -0.00034 -0.00237
Si4 0.00001 0.00015 0.00044
Si5 0.00011 0.00076 -0.00010
Si6 0.00011 0.00083 -0.00174
Si7 0.00320 0.00082 -0.02559
Si8 -0.00006 -0.00023 0.00010
Si9 0.00002 0.00008 -0.00050
Si10 -0.00047 0.00395 -0.00389
Si11 0.00217 -0.02218 -0.01972
Si12 -0.00026 0.00001 0.00034
Ni1 -0.00023 -0.00055 -0.00032
Ni2 0.00027 -0.00078 0.00924
Ni3 -0.00012 -0.00023 -0.00074
Ni4 -0.00001 0.00038 -0.00023
Ni5 0.00001 0.00004 -0.00139
Ni6 -0.00011 -0.00009 0.00055
Ni7 -0.00582 -0.02292 0.14170
Ni8 0.00014 -0.00043 -0.00020
Ni9 -0.00063 -0.00855 -0.01927
Ni10 -0.00074 0.02233 -0.04906
Ni11 -0.00007 0.00000 0.00085
Ni12 0.00355 0.02341 -0.00038
In1 0.00008 -0.00035 -0.00061
In2 0.00000 0.00015 -0.00028
In3 -0.00001 -0.00066 0.00183
In4 -0.00157 0.00134 0.00049
In5 0.00023 0.00001 -0.00073
In6 -0.00041 0.00009 -0.00326
In7 0.00010 0.00412 -0.02339
In8 0.00032 -0.00051 0.00049

Ni8 moved by 0.01500 -0.00001 -0.00001; energy -122683.877164
Si1 0.00214 0.00000 0.00051
Si2 -0.00004 0.00020 0.00025
Si3 -0.00009 0.00006 -0.00067
Si4 0.00138 0.00009 0.00033
Si5 0.00029 0.00006 0.00012
Si6 0.00019 -0.00018 0.00009
Si7 0.00008 -0.00030 -0.00022
Si8 0.04554 -0.00016 -0.00246
Si9 -0.00485 -0.00032 0.00007
Si10 -0.00008 -0.00011 -0.00040
Si11 0.00016 -0.00013 -0.00002
Si12 0.07421 0.00269 0.00295
Ni1 -0.00041 -0.00034 -0.00059
Ni2 0.00020 -0.00051 0.00011
Ni3 -0.01107 0.00002 -0.00039
Ni4 -0.01386 -0.00023 0.00028
Ni5 0.00000 0.00031 -0.00024
Ni6 -0.00016 0.00037 0.00068
Ni7 -0.00007 0.00040 0.00041
Ni8 -0.14423 -0.00247 -0.00179
Ni9 0.00006 -0.00007 0.00041
Ni10 0.00013 0.00029 0.00043
Ni11 0.05407 -0.00016 0.00103
Ni12 0.00003 0.00003 -0.00089
In1 0.00012 0.00006 -0.00027
In2 0.00004 -0.00001 -0.00004
In3 0.00017 -0.00072 -0.00039
In4 -0.00005 0.00071 -0.00008
In5 -0.00365 0.00054 -0.00022
In6 0.00011 0.00049 0.00016
In7 0.00020 -0.00069 0.00047
In8 -0.00055 0.00007 0.00038

Ni8 moved by -0.01500 0.00001 0.00001; energy -122683.877192
Si1 -0.00212 0.00021 0.00020
Si2 0.00003 0.00026 0.00025
Si3 0.00000 0.00006 -0.00060
Si4 -0.00145 0.00006 0.00024
Si5 -0.00017 0.00013 -0.00004
Si6 0.00003 -0.00011 0.00015
Si7 0.00015 -0.00042 0.00005
Si8 -0.04575 -0.00076 -0.00060
Si9 0.00496 0.00028 -0.00047
Si10 -0.00010 -0.00006 -0.00056
Si11 -0.00028 -0.00002 -0.00006
Si12 -0.07436 0.00045 -0.00059
Ni1 -0.00004 -0.00038 -0.00032
Ni2 0.00019 -0.00054 0.00000
Ni3 0.01080 0.00001 -0.00029
Ni4 0.01397 0.00009 -0.00021
Ni5 -0.00011 0.00029 -0.00022
Ni6 0.00003 0.00028 0.00079
Ni7 -0.00045 0.00064 0.00076
Ni8 0.14395 0.00242 0.00058
Ni9 -0.00001 -0.00008 0.00037
Ni10 0.00016 0.00026 0.00039
Ni11 -0.05429 -0.00213 0.00188
Ni12 0.00012 -0.00004 -0.00080
In1 -0.00002 0.00003 -0.00028
In2 0.00003 -0.00006 -0.00015
In3 0.00016 -0.00072 -0.00098
In4 -0.00020 -0.00040 -0.00046
In5 0.00356 0.00000 0.00014
In6 -0.00001 0.00036 0.00023
In7 0.00015 -0.00076 0.00072
In8 0.00106 0.00064 -0.00011

Ni8 moved by -0.00006 0.01500 0.00000; energy -122683.876996
Si1 0.00002 0.00056 -0.00125
Si2 0.00001 0.00020 0.00016
Si3 -0.00004 0.00000 -0.00032
Si4 -0.00004 0.00114 0.00089
Si5 0.00007 -0.00004 0.00168
Si6 0.00013 -0.00026 0.00040
Si7 0.00014 -0.00041 0.00002
Si8 -0.00056 0.00101 0.00515
Si9 -0.00017 0.08726 -0.00010
Si10 -0.00017 -0.00010 -0.00049
Si11 -0.00008 -0.00004 -0.00002
Si12 0.00116 0.02913 0.01698
Ni1 -0.00032 -0.00227 -0.00027
Ni2 0.00017 -0.00062 0.00003
Ni3 0.00008 0.00737 0.01414
Ni4 0.00000 0.00679 -0.02834
Ni5 -0.00005 0.00038 -0.00096
Ni6 -0.00008 0.00000 -0.00121
Ni7 -0.00033 0.00050 0.00079
Ni8 -0.00205 -0.17304 0.01791
Ni9 0.00003 -0.00007 0.00050
Ni10 0.00013 0.00037 0.00014
Ni11 0.00073 0.04088 -0.01903
Ni12 -0.00002 0.00007 -0.00087
In1 0.00008 -0.00015 -0.00033
In2 0.00003 0.00010 -0.00001
In3 0.00048 -0.00050 -0.00142
In4 0.00033 0.00004 -0.00035
In5 0.00008 0.00167 -0.00434
In6 0.00001 0.00065 0.00028
In7 0.00014 -0.00067 0.00065
In8 0.00009 0.00003 -0.00041

Ni8 moved by 0.00006 -0.01500 0.00000; energy -122683.876934
Si1 0.00000 -0.00034 0.00178
Si2 -0.00002 0.00025 0.00034
Si3 -0.00005 0.00012 -0.00094
Si4 -0.00003 -0.00099 -0.00034
Si5 0.00005 0.00025 -0.00164
Si6 0.00010 -0.00002 -0.00015
Si7 0.00009 -0.00032 -0.00021
Si8 0.00031 -0.00170 -0.00499
Si9 0.00022 -0.08579 -0.00091
Si10 -0.00002 -0.00006 -0.00047
Si11 -0.00005 -0.00011 -0.00007
Si12 -0.00140 -0.02877 -0.01683
Ni1 -0.00014 0.00153 -0.00057
Ni2 0.00022 -0.00044 0.00008
Ni3 -0.00037 -0.00766 -0.01561
Ni4 0.00009 -0.00682 0.02764
Ni5 -0.00006 0.00022 0.00049
Ni6 -0.00004 0.00065 0.00267
Ni7 -0.00019 0.00054 0.00039
Ni8 0.00199 0.17182 -0.01741
Ni9 0.00002 -0.00007 0.00030
Ni10 0.00016 0.00017 0.00068
Ni11 -0.00094 -0.04072 0.02148
Ni12 0.00017 -0.00009 -0.00084
In1 0.00002 0.00022 -0.00022
In2 0.00005 -0.00017 -0.00021
In3 -0.00015 -0.00095 0.00006
In4 -0.00055 0.00027 -0.00019
In5 -0.00016 -0.00111 0.00427
In6 0.00009 0.00020 0.00013
In7 0.00021 -0.00077 0.00055
In8 0.00039 0.00065 0.00074

Ni8 moved by -0.00069 -0.00068 0.01497; energy -122683.877331
Si1 -0.00015 0.00041 0.00440
Si2 -0.00004 0.00008 0.00012
Si3 -0.00008 0.00010 -0.00120
Si4 -0.00013 -0.00099 0.00291
Si5 0.00002 0.00057 0.00240
Si6 0.00010 0.00058 0.00028
Si7 0.00002 -0.00022 -0.00007
Si8 -0.00358 -0.00137 0.02563
Si9 0.00039 -0.00358 0.00381
Si10 -0.00005 0.00004 -0.00025
Si11 0.00005 -0.00009 -0.00092
Si12 -0.00235 0.02152 0.01853
Ni1 -0.00024 0.00002 -0.01132
Ni2 0.00020 -0.00023 -0.00017
Ni3 0.00052 0.00945 0.02152
Ni4 0.00099 -0.02407 0.05024
Ni5 -0.00009 0.00013 0.00017
Ni6 -0.00005 -0.00050 0.00121
Ni7 -0.00038 0.00050 0.00113
Ni8 0.00542 0.02512 -0.14275
Ni9 0.00002 0.00000 0.00008
Ni10 0.00017 -0.00023 0.00112
Ni11 -0.00347 -0.02265 0.00082
Ni12 0.00005 0.00018 -0.00078
In1 0.00008 -0.00054 -0.00063
In2 0.00003 0.00029 0.00004
In3 0.00175 -0.00161 -0.00157
In4 0.00007 -0.00027 -0.00281
In5 0.00004 -0.00426 0.02334
In6 0.00005 0.00122 -0.00027
In7 -0.00010 -0.00039 0.00138
In8 0.00076 0.00081 0.00364

Ni8 moved by 0.00069 0.00068 -0.01497; energy -122683.876996
Si1 0.00018 -0.00014 -0.00399
Si2 0.00003 0.00039 0.00034
Si3 -0.00001 0.00001 -0.00002
Si4 0.00006 0.00115 -0.00252
Si5 0.00010 -0.00038 -0.00239
Si6 0.00012 -0.00088 -0.00010
Si7 0.00021 -0.00050 -0.00015
Si8 0.00366 0.00034 -0.02669
Si9 -0.00031 0.00386 -0.00404
Si10 -0.00013 -0.00020 -0.00067
Si11 -0.00017 -0.00007 0.00084
Si12 0.00189 -0.02068 -0.01874
Ni1 -0.00021 -0.00078 0.01068
Ni2 0.00019 -0.00084 0.00033
Ni3 -0.00083 -0.01058 -0.02384
Ni4 -0.00096 0.02579 -0.05349
Ni5 -0.00002 0.00045 -0.00064
Ni6 -0.00007 0.00113 0.00036
Ni7 -0.00014 0.00056 0.00001
Ni8 -0.00539 -0.02589 0.14678
Ni9 0.00002 -0.00014 0.00073
Ni10 0.00011 0.00077 -0.00023
Ni11 0.00313 0.02287 0.00023
Ni12 0.00010 -0.00020 -0.00096
In1 0.00002 0.00065 0.00004
In2 0.00005 -0.00037 -0.00025
In3 -0.00145 0.00017 0.00031
In4 -0.00028 0.00053 0.00215
In5 -0.00016 0.00439 -0.02131
In6 0.00004 -0.00034 0.00074
In7 0.00045 -0.00106 -0.00024
In8 -0.00026 -0.00002 -0.00325

Ni9 moved by 0.01500 -0.00001 -0.00001; energy -122683.877392
Si1 -0.00005 0.00009 0.00029
Si2 0.08301 0.00307 0.00185
Si3 0.00210 0.00006 -0.00058
Si4 -0.00013 0.00007 0.00027
Si5 0.00010 0.00009 0.00002
Si6 -0.00175 -0.00014 0.00013
Si7 0.08044 -0.00116 -0.00086
Si8 -0.00011 -0.00032 -0.00003
Si9 0.00006 0.00012 -0.00018
Si10 0.00174 -0.00023 -0.00014
Si11 -0.00216 -0.00003 -0.00005
Si12 -0.00013 0.00011 -0.00022
Ni1 -0.00023 -0.00037 -0.00043
Ni2 -0.00985 -0.00053 -0.00011
Ni3 -0.00011 -0.00003 -0.00041
Ni4 -0.00005 0.00003 -0.00016
Ni5 0.00240 0.00030 -0.00022
Ni6 0.00000 0.00034 0.00073
Ni7 -0.01056 0.00055 0.00090
Ni8 0.00000 -0.00021 0.00036
Ni9 -0.11726 -0.00112 -0.00104
Ni10 -0.03127 -0.00072 0.00037
Ni11 -0.00011 0.00016 0.00068
Ni12 0.00267 0.00004 -0.00073
In1 0.00040 0.00004 -0.00024
In2 0.00010 -0.00004 -0.00013
In3 0.00010 -0.00069 -0.00057
In4 -0.00012 0.00022 -0.00034
In5 0.00002 0.00025 -0.00003
In6 0.00011 0.00040 0.00016
In7 0.00037 -0.00067 0.00062
In8 0.00027 0.00030 0.00009

Ni9 moved by -0.01500 0.00001 0.00001; energy -122683.877367
Si1 0.00007 0.00013 0.00030
Si2 -0.08298 0.00118 0.00090
Si3 -0.00219 0.00015 -0.00111
Si4 0.00006 0.00009 0.00028
Si5 0.00002 0.00011 0.00005
Si6 0.00198 -0.00018 0.00020
Si7 -0.08026 -0.00329 -0.00155
Si8 -0.00015 -0.00035 -0.00001
Si9 0.00003 0.00014 -0.00021
Si10 -0.00191 -0.00002 -0.00043
Si11 0.00202 -0.00007 -0.00010
Si12 -0.00013 0.00015 -0.00020
Ni1 -0.00023 -0.00035 -0.00042
Ni2 0.01024 -0.00056 -0.00007
Ni3 -0.00018 -0.00006 -0.00046
Ni4 0.00014 0.00005 -0.00015
Ni5 -0.00251 0.00028 -0.00022
Ni6 -0.00013 0.00033 0.00072
Ni7 0.01005 0.00052 0.00057
Ni8 -0.00007 -0.00023 0.00035
Ni9 0.11732 0.00088 0.00177
Ni10 0.03155 0.00126 0.00044
Ni11 -0.00011 0.00018 0.00064
Ni12 -0.00251 -0.00002 -0.00095
In1 -0.00030 0.00006 -0.00031
In2 -0.00002 -0.00005 -0.00009
In3 0.00023 -0.00077 -0.00079
In4 -0.00012 0.00011 -0.00022
In5 -0.00011 0.00025 0.00005
In6 -0.00002 0.00047 0.00023
In7 -0.00002 -0.00079 0.00058
In8 0.00023 0.00040 0.00019

Ni9 moved by -0.00006 0.01500 0.00000; energy -122683.876090
Si1 -0.00001 0.00018 0.00009
Si2 0.00061 0.03041 0.01521
Si3 -0.00008 0.01181 -0.01879
Si4 -0.00001 -0.00005 0.00009
Si5 0.00005 0.00029 0.00040
Si6 0.00008 0.00183 0.00135
Si7 0.00092 0.02871 0.01440
Si8 -0.00014 -0.00027 -0.00005
Si9 0.00007 0.00001 -0.00036
Si10 -0.00011 0.01181 -0.01968
Si11 -0.00009 0.00219 0.00099
Si12 -0.00015 0.00017 0.00016
Ni1 -0.00023 -0.00016 -0.00034
Ni2 0.00019 0.00588 0.00832
Ni3 -0.00011 0.00008 -0.00028
Ni4 0.00003 -0.00010 -0.00017
Ni5 -0.00002 0.00003 -0.00223
Ni6 -0.00007 -0.00003 0.00028
Ni7 -0.00026 0.00758 0.00962
Ni8 -0.00003 -0.00022 0.00043
Ni9 -0.00080 -0.29858 -0.01427
Ni10 -0.00029 0.19876 0.00779
Ni11 -0.00012 0.00012 0.00058
Ni12 -0.00005 -0.00067 -0.00291
In1 0.00008 0.00049 0.00020
In2 0.00005 -0.00027 -0.00055
In3 0.00022 -0.00074 -0.00018
In4 -0.00012 0.00022 -0.00027
In5 -0.00011 0.00042 -0.00019
In6 -0.00004 0.00048 -0.00040
In7 0.00024 -0.00048 0.00094
In8 0.00030 0.00009 -0.00019

Ni9 moved by 0.00006 -0.01500 0.00000; energy -122683.875949
Si1 0.00003 0.00004 0.00051
Si2 -0.00062 -0.02948 -0.01374
Si3 0.00000 -0.01169 0.01843
Si4 -0.00006 0.00021 0.00046
Si5 0.00007 -0.00011 -0.00031
Si6 0.00015 -0.00209 -0.00101
Si7 -0.00069 -0.02989 -0.01554
Si8 -0.00012 -0.00040 0.00001
Si9 0.00001 0.00025 -0.00005
Si10 -0.00008 -0.01200 0.01782
Si11 -0.00005 -0.00234 -0.00120
Si12 -0.00011 0.00009 -0.00058
Ni1 -0.00023 -0.00056 -0.00052
Ni2 0.00020 -0.00667 -0.00768
Ni3 -0.00017 -0.00017 -0.00060
Ni4 0.00005 0.00019 -0.00015
Ni5 -0.00009 0.00060 0.00167
Ni6 -0.00006 0.00069 0.00116
Ni7 -0.00026 -0.00681 -0.00902
Ni8 -0.00004 -0.00022 0.00029
Ni9 0.00085 0.29844 0.01500
Ni10 0.00059 -0.19822 -0.00688
Ni11 -0.00010 0.00023 0.00075
Ni12 0.00021 0.00065 0.00132
In1 0.00002 -0.00042 -0.00079
In2 0.00003 0.00021 0.00031
In3 0.00012 -0.00072 -0.00117
In4 -0.00012 0.00011 -0.00028
In5 0.00003 0.00008 0.00021
In6 0.00012 0.00037 0.00082
In7 0.00011 -0.00096 0.00029
In8 0.00019 0.00061 0.00045

Ni9 moved by -0.00069 -0.00068 0.01497; energy -122683.877246
Si1 -0.00001 0.00010 -0.00023
Si2 -0.00328 0.01642 0.01353
Si3 -0.00005 -0.02249 0.04559
Si4 -0.00002 0.00000 -0.00012
Si5 0.00006 0.00013 -0.00063
Si6 0.00017 0.00129 -0.00244
Si7 -0.00263 0.01585 0.01285
Si8 -0.00017 -0.00035 0.00015
Si9 0.00004 0.00009 -0.00033
Si10 -0.00008 -0.02131 0.04261
Si11 -0.00011 0.00143 -0.00268
Si12 -0.00007 0.00012 0.00005
Ni1 -0.00025 -0.00058 0.00036
Ni2 0.00064 0.01263 0.02112
Ni3 -0.00014 0.00019 -0.00012
Ni4 0.00007 0.00001 -0.00033
Ni5 -0.00008 0.00055 0.00758
Ni6 -0.00010 0.00011 0.00122
Ni7 0.00008 0.01322 0.02048
Ni8 -0.00001 -0.00012 0.00003
Ni9 0.00389 -0.00111 -0.13547
Ni10 0.00139 -0.01436 -0.03189
Ni11 -0.00008 0.00018 0.00074
Ni12 0.00000 -0.00025 0.00778
In1 0.00006 -0.00028 0.00022
In2 0.00003 -0.00031 0.00010
In3 0.00020 -0.00085 -0.00055
In4 -0.00004 0.00018 -0.00027
In5 -0.00007 0.00027 0.00024
In6 0.00003 0.00033 0.00053
In7 0.00015 -0.00129 0.00017
In8 0.00035 0.00021 -0.00031

Ni9 moved by 0.00069 0.00068 -0.01497; energy -122683.877232
Si1 0.00003 0.00012 0.00082
Si2 0.00304 -0.01567 -0.01320
Si3 -0.00001 0.02054 -0.04359
Si4 -0.00005 0.00018 0.00068
Si5 0.00006 0.00005 0.00075
Si6 0.00005 -0.00159 0.00287
Si7 0.00309 -0.01689 -0.01287
Si8 -0.00009 -0.00031 -0.00019
Si9 0.00004 0.00017 -0.00009
Si10 -0.00013 0.02320 -0.04675
Si11 -0.00001 -0.00159 0.00242
Si12 -0.00018 0.00015 -0.00049
Ni1 -0.00020 -0.00011 -0.00122
Ni2 -0.00022 -0.01257 -0.01980
Ni3 -0.00014 -0.00027 -0.00077
Ni4 0.00002 0.00006 0.00002
Ni5 -0.00004 0.00012 -0.00814
Ni6 -0.00003 0.00057 0.00017
Ni7 -0.00063 -0.01332 -0.02054
Ni8 -0.00005 -0.00032 0.00068
Ni9 -0.00384 0.00102 0.13630
Ni10 -0.00111 0.01487 0.03266
Ni11 -0.00014 0.00017 0.00062
Ni12 0.00015 0.00018 -0.00940
In1 0.00004 0.00038 -0.00078
In2 0.00005 0.00023 -0.00034
In3 0.00013 -0.00060 -0.00081
In4 -0.00021 0.00015 -0.00028
In5 -0.00001 0.00023 -0.00022
In6 0.00007 0.00052 -0.00012
In7 0.00020 -0.00016 0.00105
In8 0.00014 0.00049 0.00058

Ni10 moved by 0.01500 -0.00001 -0.00001; energy -122683.877747
Si1 0.00003 0.00012 0.00032
Si2 0.05570 -0.00004 0.00036
Si3 0.00716 0.00010 -0.00095
Si4 0.00009 0.00009 0.00027
Si5 0.00032 0.00008 0.00005
Si6 0.00180 -0.00019 0.00007
Si7 0.05252 0.00251 -0.00168
Si8 -0.00012 -0.00034 -0.00002
Si9 0.00000 0.00013 -0.00023
Si10 0.00641 -0.00008 -0.00040
Si11 0.00204 -0.00003 0.00009
Si12 -0.00018 0.00014 -0.00021
Ni1 -0.00037 -0.00034 -0.00041
Ni2 -0.01340 -0.00048 0.00000
Ni3 -0.00011 -0.00004 -0.00043
Ni4 0.00014 0.00004 -0.00018
Ni5 -0.00066 0.00032 -0.00016
Ni6 0.00006 0.00032 0.00076
Ni7 -0.01346 0.00044 0.00106
Ni8 -0.00005 -0.00024 0.00038
Ni9 -0.03139 -0.00083 0.00025
Ni10 -0.06671 -0.00145 0.00167
Ni11 -0.00010 0.00019 0.00063
Ni12 -0.00004 -0.00011 -0.00093
In1 -0.00062 0.00002 -0.00026
In2 0.00057 -0.00002 -0.00010
In3 0.00016 -0.00071 -0.00065
In4 -0.00007 0.00012 -0.00019
In5 -0.00002 0.00020 0.00009
In6 0.00052 0.00032 0.00016
In7 -0.00042 -0.00065 0.00053
In8 0.00021 0.00040 0.00012

Ni10 moved by -0.01500 0.00001 0.00001; energy -122683.877766
Si1 -0.00001 0.00010 0.00027
Si2 -0.05575 -0.00234 0.00169
Si3 -0.00725 0.00005 -0.00064
Si4 -0.00016 0.00008 0.00027
Si5 -0.00020 0.00009 -0.00001
Si6 -0.00157 -0.00015 0.00001
Si7 -0.05223 -0.00058 0.00000
Si8 -0.00014 -0.00033 -0.00001
Si9 0.00008 0.00013 -0.00016
Si10 -0.00659 -0.00010 -0.00027
Si11 -0.00217 -0.00007 -0.00004
Si12 -0.00008 0.00012 -0.00021
Ni1 -0.00008 -0.00038 -0.00042
Ni2 0.01378 -0.00051 -0.00028
Ni3 -0.00017 -0.00004 -0.00044
Ni4 -0.00006 0.00004 -0.00014
Ni5 0.00055 0.00040 -0.00020
Ni6 -0.00019 0.00033 0.00073
Ni7 0.01296 0.00053 0.00051
Ni8 -0.00002 -0.00021 0.00032
Ni9 0.03144 0.00069 0.00060
Ni10 0.06696 0.00216 -0.00089
Ni11 -0.00011 0.00015 0.00069
Ni12 0.00020 -0.00001 -0.00085
In1 0.00073 0.00004 -0.00027
In2 -0.00050 -0.00004 -0.00011
In3 0.00017 -0.00074 -0.00071
In4 -0.00016 0.00021 -0.00037
In5 -0.00006 0.00029 -0.00007
In6 -0.00042 0.00053 0.00022
In7 0.00076 -0.00078 0.00065
In8 0.00029 0.00029 0.00016

Ni10 moved by -0.00006 0.01500 0.00000; energy -122683.876021
Si1 0.00002 0.00014 0.00027
Si2 0.00118 0.02593 -0.00846
Si3 -0.00009 0.01203 0.00994
Si4 -0.00005 0.00005 0.00050
Si5 0.00005 0.00022 -0.00046
Si6 0.00012 0.00181 0.00038
Si7 0.00158 0.02467 -0.01012
Si8 -0.00014 -0.00051 -0.00016
Si9 0.00003 0.00023 -0.00010
Si10 -0.00011 0.01026 0.00686
Si11 -0.00018 0.00118 0.00100
Si12 -0.00012 0.00018 -0.00012
Ni1 -0.00022 -0.00064 -0.00026
Ni2 0.00010 0.00554 -0.02230
Ni3 -0.00017 0.00013 -0.00023
Ni4 0.00006 0.00008 -0.00020
Ni5 -0.00004 0.00252 0.00038
Ni6 -0.00007 0.00066 0.00062
Ni7 -0.00036 0.00646 -0.02230
Ni8 -0.00001 -0.00013 -0.00014
Ni9 -0.00066 0.19841 -0.00536
Ni10 -0.00163 -0.29143 0.04856
Ni11 -0.00012 0.00019 0.00074
Ni12 0.00018 0.00248 0.00025
In1 0.00003 -0.00029 0.00027
In2 0.00004 0.00020 0.00007
In3 0.00010 -0.00069 -0.00128
In4 -0.00012 0.00020 -0.00019
In5 0.00000 -0.00007 0.00004
In6 0.00019 0.00046 0.00023
In7 0.00011 -0.00080 0.00115
In8 0.00028 0.00055 0.00041

Ni10 moved by 0.00006 -0.01500 0.00000; energy -122683.876119
Si1 0.00000 0.00008 0.00032
Si2 -0.00120 -0.02627 0.00990
Si3 0.00000 -0.01165 -0.01034
Si4 -0.00002 0.00011 0.00003
Si5 0.00007 -0.00004 0.00049
Si6 0.00011 -0.00208 -0.00023
Si7 -0.00132 -0.02464 0.00903
Si8 -0.00012 -0.00015 0.00014
Si9 0.00005 0.00003 -0.00030
Si10 -0.00008 -0.01064 -0.00856
Si11 0.00004 -0.00133 -0.00099
Si12 -0.00014 0.00008 -0.00030
Ni1 -0.00024 -0.00008 -0.00058
Ni2 0.00029 -0.00656 0.02301
Ni3 -0.00011 -0.00021 -0.00064
Ni4 0.00002 0.00000 -0.00015
Ni5 -0.00007 -0.00190 -0.00077
Ni6 -0.00006 -0.00001 0.00087
Ni7 -0.00016 -0.00545 0.02292
Ni8 -0.00005 -0.00032 0.00085
Ni9 0.00070 -0.19857 0.00607
Ni10 0.00191 0.29200 -0.04784
Ni11 -0.00010 0.00016 0.00059
Ni12 -0.00003 -0.00251 -0.00202
In1 0.00007 0.00036 -0.00084
In2 0.00003 -0.00025 -0.00028
In3 0.00023 -0.00076 -0.00007
In4 -0.00012 0.00014 -0.00038
In5 -0.00008 0.00057 -0.00001
In6 -0.00009 0.00039 0.00017
In7 0.00024 -0.00063 0.00005
In8 0.00022 0.00014 -0.00015

Ni10 moved by -0.00069 -0.00068 0.01497; energy -122683.877098
Si1 0.00001 0.00020 0.00003
Si2 -0.00353 -0.01139 0.01476
Si3 -0.00035 0.01123 0.02147
Si4 -0.00003 0.00025 -0.00016
Si5 0.00007 -0.00019 0.00072
Si6 0.00002 -0.00120 0.00739
Si7 -0.00321 -0.01129 0.01366
Si8 -0.00013 -0.00029 0.00066
Si9 0.00002 0.00010 -0.00024
Si10 -0.00030 0.00723 0.01683
Si11 -0.00028 -0.00025 0.00622
Si12 -0.00008 -0.00002 -0.00065
Ni1 -0.00025 -0.00025 -0.00039
Ni2 0.00108 -0.02918 0.05142
Ni3 -0.00012 -0.00057 -0.00078
Ni4 0.00002 0.00038 -0.00046
Ni5 -0.00001 -0.00118 0.00304
Ni6 -0.00005 0.00073 0.00196
Ni7 0.00051 -0.02476 0.04991
Ni8 -0.00001 -0.00049 0.00103
Ni9 0.00144 -0.00170 -0.03122
Ni10 0.00446 0.06157 -0.15615
Ni11 -0.00013 0.00032 0.00072
Ni12 -0.00002 -0.00141 0.00267
In1 0.00011 0.00175 -0.00155
In2 -0.00001 -0.00061 0.00001
In3 0.00003 -0.00067 -0.00005
In4 0.00027 0.00016 -0.00117
In5 -0.00006 0.00061 0.00045
In6 -0.00007 0.00034 0.00126
In7 0.00035 0.00043 -0.00085
In8 0.00026 0.00015 -0.00053

Ni10 moved by 0.00069 0.00068 -0.01497; energy -122683.877033
Si1 0.00001 0.00001 0.00058
Si2 0.00333 0.01140 -0.01418
Si3 0.00025 -0.00971 -0.02092
Si4 -0.00004 -0.00008 0.00067
Si5 0.00005 0.00034 -0.00071
Si6 0.00020 0.00084 -0.00734
Si7 0.00363 0.01104 -0.01391
Si8 -0.00013 -0.00038 -0.00067
Si9 0.00006 0.00016 -0.00016
Si10 0.00013 -0.00860 -0.01937
Si11 0.00014 0.00015 -0.00614
Si12 -0.00018 0.00027 0.00026
Ni1 -0.00020 -0.00047 -0.00041
Ni2 -0.00063 0.02630 -0.04851
Ni3 -0.00017 0.00048 -0.00010
Ni4 0.00007 -0.00027 0.00009
Ni5 -0.00011 0.00177 -0.00333
Ni6 -0.00008 -0.00008 -0.00041
Ni7 -0.00109 0.02756 -0.05161
Ni8 -0.00005 0.00004 -0.00035
Ni9 -0.00140 0.00153 0.03214
Ni10 -0.00417 -0.06113 0.15667
Ni11 -0.00009 0.00003 0.00061
Ni12 0.00017 0.00143 -0.00451
In1 0.00000 -0.00168 0.00103
In2 0.00008 0.00057 -0.00016
In3 0.00030 -0.00079 -0.00132
In4 -0.00050 0.00019 0.00060
In5 -0.00002 -0.00012 -0.00042
In6 0.00018 0.00049 -0.00093
In7 -0.00001 -0.00185 0.00201
In8 0.00025 0.00054 0.00079

Ni11 moved by 0.01500 -0.00001 -0.00001; energy -122683.877160
Si1 0.00060 0.00018 0.00019
Si2 -0.00001 0.00024 0.00021
Si3 -0.00004 0.00005 -0.00062
Si4 -0.00001 0.00004 0.00027
Si5 -0.00027 0.00013 -0.00001
Si6 0.00016 -0.00011 0.00008
Si7 0.00011 -0.00033 -0.00001
Si8 0.00153 -0.00028 -0.00008
Si9 0.07592 -0.00094 -0.00152
Si10 -0.00005 -0.00011 -0.00050
Si11 -0.00011 -0.00010 0.00006
Si12 -0.00045 0.00023 -0.00085
Ni1 0.00013 -0.00037 -0.00043
Ni2 0.00016 -0.00053 0.00003
Ni3 0.00281 -0.00007 -0.00041
Ni4 -0.00027 0.00009 -0.00027
Ni5 0.00001 0.00029 -0.00019
Ni6 0.00044 0.00035 0.00080
Ni7 -0.00033 0.00050 0.00054
Ni8 0.05414 0.00213 -0.00110
Ni9 0.00003 -0.00008 0.00043
Ni10 0.00015 0.00026 0.00039
Ni11 -0.14695 -0.00190 0.00270
Ni12 0.00025 -0.00002 -0.00102
In1 0.00004 0.00005 -0.00030
In2 0.00021 -0.00008 -0.00010
In3 0.00013 -0.00055 -0.00071
In4 -0.00049 0.00055 -0.00018
In5 0.01205 0.00057 0.00158
In6 0.00030 0.00035 0.00014
In7 0.00019 -0.00075 0.00070
In8 -0.00041 0.00019 0.00018

Ni11 moved by -0.01500 0.00001 0.00001; energy -122683.877153
Si1 -0.00058 0.00001 0.00042
Si2 0.00000 0.00021 0.00030
Si3 -0.00005 0.00008 -0.00065
Si4 -0.00006 0.00010 0.00027
Si5 0.00039 0.00007 0.00006
Si6 0.00006 -0.00017 0.00018
Si7 0.00012 -0.00040 -0.00018
Si8 -0.00179 -0.00023 -0.00001
Si9 -0.07587 -0.00183 -0.00196
Si10 -0.00013 -0.00005 -0.00047
Si11 -0.00002 -0.00004 -0.00014
Si12 0.00019 0.00038 0.00027
Ni1 -0.00058 -0.00032 -0.00042
Ni2 0.00023 -0.00053 0.00008
Ni3 -0.00309 -0.00002 -0.00040
Ni4 0.00036 0.00003 -0.00009
Ni5 -0.00012 0.00031 -0.00026
Ni6 -0.00057 0.00031 0.00068
Ni7 -0.00019 0.00053 0.00064
Ni8 -0.05421 0.00007 0.00042
Ni9 0.00002 -0.00006 0.00036
Ni10 0.00014 0.00028 0.00043
Ni11 0.14672 0.00179 0.00253
Ni12 -0.00010 0.00000 -0.00068
In1 0.00007 0.00003 -0.00026
In2 -0.00014 0.00001 -0.00014
In3 0.00019 -0.00090 -0.00063
In4 0.00028 -0.00024 -0.00039
In5 -0.01211 0.00031 -0.00083
In6 -0.00020 0.00051 0.00026
In7 0.00015 -0.00070 0.00050
In8 0.00090 0.00045 0.00011

Ni11 moved by -0.00006 0.01500 0.00000; energy -122683.877016
Si1 0.00001 0.00054 0.00012
Si2 -0.00001 0.00032 0.00018
Si3 -0.00006 0.00002 -0.00054
Si4 -0.00004 0.00019 0.00075
Si5 0.00006 0.00006 -0.00033
Si6 0.00010 -0.00009 0.00009
Si7 0.00008 -0.00044 -0.00027
Si8 -0.00012 -0.00220 -0.00220
Si9 0.00030 0.02671 0.02154
Si10 -0.00006 0.00000 -0.00045
Si11 0.00000 -0.00022 -0.00030
Si12 -0.00042 0.09453 0.00600
Ni1 -0.00018 -0.00070 -0.00071
Ni2 0.00022 -0.00058 0.00010
Ni3 -0.00013 -0.00072 -0.00083
Ni4 -0.00001 0.00274 -0.00133
Ni5 -0.00005 0.00026 -0.00021
Ni6 -0.00002 0.00016 0.00077
Ni7 -0.00024 0.00061 0.00077
Ni8 0.00075 0.04061 -0.02107
Ni9 0.00001 -0.00012 0.00040
Ni10 0.00016 0.00028 0.00056
Ni11 -0.00154 -0.16228 -0.00670
Ni12 0.00008 0.00006 -0.00072
In1 0.00006 0.00003 -0.00054
In2 0.00003 -0.00005 -0.00034
In3 0.00032 -0.00065 -0.00070
In4 0.00026 -0.00070 -0.00077
In5 0.00032 0.00039 0.00893
In6 0.00009 0.00058 0.00030
In7 0.00018 -0.00076 0.00050
In8 -0.00014 0.00138 -0.00303

Ni11 moved by 0.00006 -0.01500 0.00000; energy -122683.877041
Si1 0.00001 -0.00034 0.00050
Si2 0.00000 0.00013 0.00033
Si3 -0.00003 0.00010 -0.00072
Si4 -0.00003 -0.00003 -0.00023
Si5 0.00006 0.00014 0.00037
Si6 0.00013 -0.00019 0.00016
Si7 0.00015 -0.00028 0.00008
Si8 -0.00015 0.00172 0.00183
Si9 -0.00020 -0.02680 -0.02286
Si10 -0.00012 -0.00016 -0.00052
Si11 -0.00012 0.00008 0.00021
Si12 0.00018 -0.09702 -0.00599
Ni1 -0.00027 -0.00001 -0.00013
Ni2 0.00018 -0.00047 -0.00001
Ni3 -0.00015 0.00062 0.00001
Ni4 0.00009 -0.00264 0.00094
Ni5 -0.00006 0.00033 -0.00024
Ni6 -0.00011 0.00050 0.00070
Ni7 -0.00028 0.00043 0.00040
Ni8 -0.00083 -0.04099 0.02076
Ni9 0.00003 -0.00002 0.00040
Ni10 0.00012 0.00026 0.00026
Ni11 0.00130 0.16550 0.00959
Ni12 0.00007 -0.00007 -0.00096
In1 0.00005 0.00004 0.00000
In2 0.00004 -0.00003 0.00011
In3 0.00001 -0.00082 -0.00067
In4 -0.00049 0.00104 0.00019
In5 -0.00040 0.00007 -0.00878
In6 0.00000 0.00028 0.00010
In7 0.00017 -0.00068 0.00069
In8 0.00065 -0.00069 0.00349

Ni11 moved by -0.00069 -0.00068 0.01497; energy -122683.877803
Si1 -0.00004 0.00012 0.00092
Si2 0.00002 0.00027 0.00039
Si3 0.00000 0.00002 -0.00050
Si4 -0.00002 0.00003 0.00065
Si5 0.00006 -0.00023 -0.00046
Si6 0.00012 -0.00022 -0.00027
Si7 0.00012 -0.00041 -0.00015
Si8 -0.00033 0.00326 0.00351
Si9 -0.00317 0.02462 0.02656
Si10 -0.00017 -0.00014 -0.00070
Si11 -0.00033 0.00009 -0.00001
Si12 -0.00021 -0.00938 -0.00025
Ni1 -0.00022 0.00091 -0.00021
Ni2 0.00018 -0.00050 0.00036
Ni3 -0.00020 -0.00224 0.00800
Ni4 0.00001 0.00124 0.00377
Ni5 -0.00008 0.00050 -0.00065
Ni6 -0.00005 0.00038 -0.00007
Ni7 -0.00032 0.00045 0.00040
Ni8 -0.00294 -0.02220 0.00081
Ni9 0.00004 -0.00015 0.00044
Ni10 0.00011 0.00034 0.00046
Ni11 0.00650 -0.00061 -0.05742
Ni12 -0.00008 0.00008 0.00039
In1 0.00001 -0.00003 -0.00007
In2 0.00006 -0.00024 -0.00022
In3 -0.00002 -0.00012 -0.00257
In4 0.00052 -0.00050 -0.00363
In5 0.00122 0.00631 0.01237
In6 -0.00027 0.00106 0.00151
In7 0.00019 -0.00051 0.00044
In8 -0.00074 -0.00221 0.00619

Ni11 moved by 0.00069 0.00068 -0.01497; energy -122683.877836
Si1 0.00006 0.00001 -0.00036
Si2 -0.00003 0.00018 0.00014
Si3 -0.00009 0.00012 -0.00077
Si4 -0.00005 0.00011 -0.00010
Si5 0.00006 0.00042 0.00053
Si6 0.00010 -0.00006 0.00054
Si7 0.00012 -0.00033 -0.00003
Si8 0.00006 -0.00314 -0.00473
Si9 0.00354 -0.02522 -0.02708
Si10 -0.00001 -0.00002 -0.00029
Si11 0.00019 -0.00021 -0.00007
Si12 -0.00002 0.00977 -0.00058
Ni1 -0.00023 -0.00157 -0.00065
Ni2 0.00021 -0.00054 -0.00029
Ni3 -0.00009 0.00216 -0.00891
Ni4 0.00009 -0.00128 -0.00419
Ni5 -0.00003 0.00010 0.00019
Ni6 -0.00008 0.00029 0.00153
Ni7 -0.00021 0.00058 0.00077
Ni8 0.00300 0.02201 0.00013
Ni9 0.00001 0.00002 0.00033
Ni10 0.00017 0.00019 0.00036
Ni11 -0.00714 0.00069 0.05954
Ni12 0.00023 -0.00010 -0.00204
In1 0.00010 0.00009 -0.00047
In2 0.00001 0.00017 -0.00001
In3 0.00034 -0.00131 0.00121
In4 -0.00075 0.00087 0.00296
In5 -0.00136 -0.00546 -0.01195
In6 0.00036 -0.00020 -0.00113
In7 0.00016 -0.00093 0.00072
In8 0.00129 0.00259 -0.00530

Ni12 moved by 0.01500 -0.00001 -0.00001; energy -122683.877128
Si1 0.00001 0.00006 0.00028
Si2 0.00080 0.00021 0.00018
Si3 -0.00016 0.00006 -0.00061
Si4 -0.00005 0.00010 0.00027
Si5 0.00012 0.00011 0.00001
Si6 0.00061 -0.00011 0.00016
Si7 0.00197 -0.00033 -0.00025
Si8 -0.00013 -0.00026 0.00001
Si9 0.00005 0.00009 -0.00026
Si10 0.07682 0.00180 0.00125
Si11 -0.00060 -0.00031 -0.00046
Si12 -0.00011 0.00011 -0.00009
Ni1 -0.00027 -0.00036 -0.00044
Ni2 0.00064 -0.00049 -0.00001
Ni3 -0.00009 -0.00002 -0.00039
Ni4 0.00004 0.00003 -0.00019
Ni5 -0.00070 0.00032 -0.00018
Ni6 -0.00008 0.00033 0.00074
Ni7 0.05514 0.00027 0.00049
Ni8 -0.00008 -0.00032 0.00033
Ni9 0.00261 -0.00020 0.00040
Ni10 0.00002 0.00036 0.00033
Ni11 0.00007 0.00018 0.00051
Ni12 -0.14826 -0.00168 -0.00252
In1 -0.00003 0.00002 -0.00028
In2 0.00007 -0.00001 -0.00013
In3 -0.00024 -0.00037 -0.00060
In4 -0.00019 0.00037 -0.00032
In5 -0.00003 0.00028 0.00007
In6 -0.00065 0.00035 0.00032
In7 0.01218 -0.00082 0.00130
In8 0.00049 0.00023 0.00006

Ni12 moved by -0.01500 0.00001 0.00001; energy -122683.877161
Si1 0.00001 0.00016 0.00032
Si2 -0.00081 0.00028 0.00031
Si3 0.00007 0.00008 -0.00066
Si4 -0.00002 0.00006 0.00026
Si5 0.00000 0.00008 0.00004
Si6 -0.00039 -0.00018 0.00009
Si7 -0.00174 -0.00056 0.00009
Si8 -0.00013 -0.00041 -0.00005
Si9 0.00003 0.00018 -0.00014
Si10 -0.07697 0.00113 0.00079
Si11 0.00047 -0.00020 0.00055
Si12 -0.00015 0.00014 -0.00034
Ni1 -0.00018 -0.00036 -0.00041
Ni2 -0.00025 -0.00059 0.00012
Ni3 -0.00020 -0.00007 -0.00048
Ni4 0.00004 0.00006 -0.00014
Ni5 0.00059 0.00028 -0.00027
Ni6 -0.00004 0.00033 0.00074
Ni7 -0.05567 -0.00191 0.00212
Ni8 0.00001 -0.00013 0.00039
Ni9 -0.00257 0.00004 0.00034
Ni10 0.00026 0.00016 0.00053
Ni11 -0.00029 0.00017 0.00081
Ni12 0.14842 0.00212 -0.00304
In1 0.00013 0.00005 -0.00027
In2 0.00000 -0.00006 -0.00010
In3 0.00055 -0.00107 -0.00076
In4 -0.00004 -0.00004 -0.00026
In5 -0.00006 0.00022 -0.00004
In6 0.00074 0.00057 0.00007
In7 -0.01185 -0.00101 -0.00082
In8 0.00000 0.00046 0.00022

Ni12 moved by -0.00006 0.01500 0.00000; energy -122683.877023
Si1 0.00001 0.00010 0.00038
Si2 0.00002 0.00093 -0.00035
Si3 -0.00006 -0.00020 -0.00046
Si4 -0.00004 0.00007 0.00032
Si5 0.00008 0.00005 -0.00005
Si6 0.00014 0.00001 0.00004
Si7 0.00011 -0.00205 -0.00184
Si8 -0.00016 -0.00035 -0.00028
Si9 0.00007 0.00022 -0.00019
Si10 0.00010 0.02746 0.02246
Si11 -0.00027 0.09588 0.00542
Si12 -0.00009 0.00001 -0.00037
Ni1 -0.00025 -0.00041 -0.00041
Ni2 0.00023 -0.00055 0.00042
Ni3 -0.00016 -0.00011 -0.00041
Ni4 0.00006 0.00017 -0.00009
Ni5 -0.00001 0.00045 -0.00009
Ni6 -0.00005 0.00034 0.00080
Ni7 0.00066 0.04224 -0.02038
Ni8 0.00000 -0.00014 0.00056
Ni9 0.00004 -0.00073 0.00014
Ni10 0.00010 0.00276 -0.00087
Ni11 -0.00012 0.00024 0.00075
Ni12 -0.00138 -0.16621 -0.01004
In1 0.00005 0.00002 -0.00021
In2 0.00004 0.00003 0.00001
In3 0.00046 -0.00152 -0.00124
In4 0.00002 0.00021 -0.00025
In5 -0.00002 0.00014 -0.00006
In6 -0.00029 0.00136 -0.00300
In7 0.00044 -0.00095 0.00902
In8 0.00027 0.00053 0.00028

Ni12 moved by 0.00006 -0.01500 0.00000; energy -122683.877021
Si1 0.00002 0.00011 0.00021
Si2 -0.00003 -0.00046 0.00083
Si3 -0.00003 0.00032 -0.00080
Si4 -0.00003 0.00009 0.00022
Si5 0.00004 0.00013 0.00011
Si6 0.00008 -0.00029 0.00021
Si7 0.00012 0.00112 0.00203
Si8 -0.00010 -0.00031 0.00024
Si9 0.00001 0.00005 -0.00020
Si10 -0.00029 -0.02725 -0.02250
Si11 0.00014 -0.09336 -0.00603
Si12 -0.00017 0.00024 -0.00005
Ni1 -0.00020 -0.00031 -0.00044
Ni2 0.00016 -0.00051 -0.00033
Ni3 -0.00012 0.00002 -0.00046
Ni4 0.00002 -0.00008 -0.00023
Ni5 -0.00010 0.00016 -0.00035
Ni6 -0.00008 0.00031 0.00067
Ni7 -0.00118 -0.04128 0.02258
Ni8 -0.00007 -0.00030 0.00017
Ni9 0.00001 0.00059 0.00063
Ni10 0.00019 -0.00223 0.00176
Ni11 -0.00010 0.00011 0.00056
Ni12 0.00156 0.16343 0.00679
In1 0.00006 0.00006 -0.00034
In2 0.00003 -0.00010 -0.00023
In3 -0.00013 0.00005 -0.00011
In4 -0.00026 0.00013 -0.00031
In5 -0.00006 0.00035 0.00009
In6 0.00037 -0.00050 0.00323
In7 -0.00010 -0.00046 -0.00793
In8 0.00023 0.00016 0.00000

Ni12 moved by -0.00069 -0.00068 0.01497; energy -122683.877846
Si1 0.00005 0.00028 0.00055
Si2 -0.00002 -0.00007 0.00059
Si3 -0.00003 0.00015 -0.00137
Si4 -0.00003 0.00008 0.00060
Si5 0.00007 0.00017 0.00009
Si6 0.00005 -0.00050 -0.00044
Si7 -0.00006 0.00244 0.00570
Si8 -0.00015 -0.00049 -0.00013
Si9 -0.00004 0.00011 -0.00047
Si10 -0.00364 0.02539 0.02591
Si11 -0.00016 -0.01009 0.00084
Si12 -0.00041 0.00015 -0.00018
Ni1 -0.00024 -0.00021 -0.00059
Ni2 0.00015 0.00048 0.00118
Ni3 -0.00010 -0.00022 -0.00054
Ni4 0.00000 0.00014 -0.00005
Ni5 -0.00001 0.00039 0.00089
Ni6 -0.00008 0.00031 0.00078
Ni7 -0.00343 -0.02160 0.00022
Ni8 -0.00007 -0.00024 0.00045
Ni9 0.00002 -0.00216 0.00891
Ni10 0.00011 0.00135 0.00416
Ni11 -0.00029 0.00030 0.00186
Ni12 0.00734 -0.00073 -0.06117
In1 0.00011 0.00027 -0.00057
In2 0.00000 0.00000 -0.00040
In3 0.00080 -0.00146 -0.00378
In4 -0.00027 0.00070 -0.00208
In5 -0.00002 0.00041 -0.00014
In6 -0.00097 -0.00137 0.00503
In7 0.00135 0.00506 0.01271
In8 -0.00004 0.00096 0.00145

Ni12 moved by 0.00069 0.00068 -0.01497; energy -122683.877771
Si1 -0.00003 -0.00007 0.00004
Si2 0.00001 0.00061 -0.00003
Si3 -0.00006 0.00000 0.00006
Si4 -0.00004 0.00008 -0.00007
Si5 0.00005 0.00002 -0.00007
Si6 0.00018 0.00020 0.00065
Si7 0.00030 -0.00401 -0.00463
Si8 -0.00010 -0.00016 0.00008
Si9 0.00011 0.00015 0.00009
Si10 0.00318 -0.02469 -0.02679
Si11 0.00001 0.00983 -0.00047
Si12 0.00017 0.00008 -0.00025
Ni1 -0.00022 -0.00051 -0.00022
Ni2 0.00024 -0.00156 -0.00104
Ni3 -0.00019 0.00013 -0.00031
Ni4 0.00008 -0.00004 -0.00028
Ni5 -0.00010 0.00021 -0.00129
Ni6 -0.00004 0.00035 0.00072
Ni7 0.00278 0.02241 0.00072
Ni8 0.00001 -0.00021 0.00029
Ni9 0.00003 0.00199 -0.00811
Ni10 0.00017 -0.00068 -0.00324
Ni11 0.00007 0.00006 -0.00058
Ni12 -0.00679 0.00102 0.05858
In1 0.00000 -0.00019 0.00001
In2 0.00007 -0.00007 0.00018
In3 -0.00048 -0.00003 0.00253
In4 0.00005 -0.00039 0.00151
In5 -0.00007 0.00008 0.00020
In6 0.00102 0.00251 -0.00519
In7 -0.00094 -0.00685 -0.01193
In8 0.00054 -0.00027 -0.00115

In1 moved by 0.01500 -0.00001 -0.00001; energy -122683.877819
Si1 0.00059 0.00011 0.00031
Si2 0.00023 0.00022 0.00025
Si3 0.00223 0.00006 -0.00054
Si4 -0.00058 0.00004 0.00033
Si5 -0.00260 0.00002 -0.00016
Si6 0.01715 0.00030 -0.00057
Si7 0.00039 -0.00033 -0.00012
Si8 0.00007 -0.00033 -0.00001
Si9 -0.00006 0.00011 -0.00022
Si10 -0.00007 -0.00009 -0.00048
Si11 0.00005 -0.00010 -0.00008
Si12 -0.00010 0.00013 -0.00018
Ni1 0.00178 -0.00042 -0.00045
Ni2 -0.00429 -0.00045 0.00009
Ni3 0.00007 -0.00005 -0.00041
Ni4 -0.00015 0.00006 -0.00020
Ni5 0.01890 0.00011 -0.00066
Ni6 -0.00132 0.00023 0.00053
Ni7 -0.00034 0.00051 0.00056
Ni8 0.00004 -0.00019 0.00040
Ni9 0.00037 -0.00004 0.00043
Ni10 -0.00053 0.00025 0.00044
Ni11 -0.00012 0.00018 0.00061
Ni12 -0.00001 -0.00001 -0.00079
In1 -0.06002 -0.00023 0.00069
In2 0.02778 0.00014 0.00024
In3 0.00024 -0.00070 -0.00065
In4 -0.00018 0.00012 -0.00032
In5 0.00000 0.00023 0.00008
In6 0.00009 0.00040 0.00022
In7 0.00014 -0.00068 0.00052
In8 0.00023 0.00038 0.00013

In1 moved by -0.01500 0.00001 0.00001; energy -122683.877794
Si1 -0.00057 0.00011 0.00029
Si2 -0.00023 0.00024 0.00026
Si3 -0.00233 0.00003 -0.00062
Si4 0.00051 0.00011 0.00024
Si5 0.00272 0.00012 -0.00002
Si6 -0.01693 -0.00007 -0.00003
Si7 -0.00016 -0.00039 -0.00006
Si8 -0.00033 -0.00034 -0.00003
Si9 0.00014 0.00015 -0.00018
Si10 -0.00011 -0.00007 -0.00049
Si11 -0.00017 -0.00005 -0.00002
Si12 -0.00015 0.00013 -0.00024
Ni1 -0.00223 -0.00032 -0.00036
Ni2 0.00467 -0.00062 0.00011
Ni3 -0.00035 -0.00004 -0.00045
Ni4 0.00024 0.00003 -0.00013
Ni5 -0.01901 -0.00013 -0.00106
Ni6 0.00120 0.00043 0.00084
Ni7 -0.00018 0.00053 0.00063
Ni8 -0.00010 -0.00025 0.00032
Ni9 -0.00033 -0.00011 0.00036
Ni10 0.00082 0.00030 0.00039
Ni11 -0.00010 0.00017 0.00070
Ni12 0.00016 0.00000 -0.00090
In1 0.06012 0.00134 0.00037
In2 -0.02771 -0.00103 0.00007
In3 0.00009 -0.00076 -0.00071
In4 -0.00005 0.00021 -0.00025
In5 -0.00009 0.00026 -0.00004
In6 0.00000 0.00046 0.00019
In7 0.00020 -0.00076 0.00066
In8 0.00026 0.00032 0.00015

In1 moved by -0.00006 0.01500 0.00000; energy -122683.877642
Si1 0.00002 -0.00064 0.00125
Si2 0.00002 -0.00058 0.00027
Si3 0.00000 0.00600 0.00113
Si4 -0.00004 0.00092 -0.00187
Si5 -0.00018 0.00225 0.01262
Si6 0.00029 0.01275 -0.01328
Si7 0.00013 -0.00036 -0.00013
Si8 -0.00012 -0.00036 0.00036
Si9 0.00005 0.00026 -0.00005
Si10 -0.00009 0.00004 -0.00071
Si11 -0.00010 -0.00025 -0.00024
Si12 -0.00012 0.00014 -0.00021
Ni1 -0.00018 0.00075 -0.00198
Ni2 0.00028 0.00044 -0.00385
Ni3 -0.00018 0.00005 -0.00100
Ni4 0.00002 0.00047 -0.00074
Ni5 0.00002 0.00129 0.00499
Ni6 -0.00011 0.00287 0.00330
Ni7 -0.00025 0.00047 0.00099
Ni8 -0.00002 -0.00040 -0.00024
Ni9 0.00001 0.00037 0.00009
Ni10 0.00014 -0.00004 0.00212
Ni11 -0.00010 0.00017 0.00060
Ni12 0.00006 -0.00003 -0.00061
In1 -0.00059 -0.08355 0.00750
In2 0.00057 0.05727 -0.01043
In3 0.00016 -0.00070 -0.00059
In4 -0.00010 0.00008 -0.00029
In5 -0.00005 0.00023 0.00019
In6 0.00002 0.00063 0.00040
In7 0.00020 -0.00089 0.00046
In8 0.00025 0.00033 -0.00003

In1 moved by 0.00006 -0.01500 0.00000; energy -122683.877615
Si1 0.00000 0.00086 -0.00067
Si2 -0.00003 0.00102 0.00025
Si3 -0.00009 -0.00584 -0.00242
Si4 -0.00003 -0.00076 0.00242
Si5 0.00031 -0.00222 -0.01228
Si6 -0.00006 -0.01300 0.01317
Si7 0.00010 -0.00036 -0.00007
Si8 -0.00014 -0.00030 -0.00039
Si9 0.00003 0.00000 -0.00035
Si10 -0.00010 -0.00020 -0.00027
Si11 -0.00002 0.00011 0.00014
Si12 -0.00013 0.00012 -0.00021
Ni1 -0.00027 -0.00149 0.00121
Ni2 0.00012 -0.00159 0.00404
Ni3 -0.00010 -0.00014 0.00015
Ni4 0.00006 -0.00039 0.00041
Ni5 -0.00012 -0.00054 -0.00576
Ni6 -0.00002 -0.00220 -0.00167
Ni7 -0.00027 0.00057 0.00019
Ni8 -0.00005 -0.00004 0.00096
Ni9 0.00003 -0.00054 0.00071
Ni10 0.00015 0.00060 -0.00129
Ni11 -0.00012 0.00018 0.00072
Ni12 0.00009 0.00002 -0.00108
In1 0.00064 0.08413 -0.00882
In2 -0.00046 -0.05781 0.01106
In3 0.00018 -0.00076 -0.00077
In4 -0.00013 0.00025 -0.00027
In5 -0.00003 0.00027 -0.00015
In6 0.00007 0.00022 0.00000
In7 0.00014 -0.00055 0.00073
In8 0.00025 0.00037 0.00031

In1 moved by -0.00069 -0.00068 0.01497; energy -122683.877399
Si1 -0.00001 0.00035 -0.00044
Si2 -0.00008 0.00004 0.00332
Si3 -0.00007 0.00071 0.00719
Si4 -0.00007 -0.00090 0.00115
Si5 0.00005 0.01375 0.03046
Si6 -0.00097 -0.01411 0.01069
Si7 0.00009 -0.00055 0.00002
Si8 -0.00016 -0.00051 0.00010
Si9 0.00003 0.00027 -0.00032
Si10 -0.00009 -0.00014 -0.00065
Si11 0.00002 -0.00017 -0.00001
Si12 -0.00009 0.00039 -0.00019
Ni1 -0.00027 -0.00011 0.00396
Ni2 0.00036 -0.00658 0.02974
Ni3 -0.00015 0.00058 -0.00026
Ni4 0.00004 -0.00054 0.00063
Ni5 -0.00055 0.01191 0.02126
Ni6 0.00000 -0.00293 0.00982
Ni7 -0.00024 0.00037 0.00094
Ni8 -0.00003 -0.00027 0.00006
Ni9 0.00004 0.00040 0.00093
Ni10 0.00018 0.00084 -0.00093
Ni11 -0.00013 -0.00009 0.00084
Ni12 0.00007 0.00005 -0.00115
In1 0.00283 0.01156 -0.11614
In2 -0.00117 -0.01393 -0.00109
In3 0.00014 -0.00068 -0.00063
In4 -0.00020 0.00021 -0.00013
In5 -0.00006 0.00014 0.00001
In6 0.00001 0.00017 0.00011
In7 0.00018 -0.00058 0.00061
In8 0.00029 0.00037 0.00009

In1 moved by 0.00069 0.00068 -0.01497; energy -122683.877362
Si1 0.00003 -0.00011 0.00105
Si2 0.00008 0.00042 -0.00288
Si3 -0.00002 -0.00062 -0.00861
Si4 0.00000 0.00101 -0.00051
Si5 0.00008 -0.01266 -0.02865
Si6 0.00128 0.01429 -0.01080
Si7 0.00015 -0.00017 -0.00024
Si8 -0.00010 -0.00016 -0.00015
Si9 0.00005 -0.00001 -0.00008
Si10 -0.00009 0.00000 -0.00034
Si11 -0.00015 0.00003 -0.00008
Si12 -0.00017 -0.00012 -0.00022
Ni1 -0.00018 -0.00066 -0.00487
Ni2 0.00001 0.00605 -0.03224
Ni3 -0.00013 -0.00067 -0.00058
Ni4 0.00004 0.00063 -0.00097
Ni5 0.00054 -0.01184 -0.02238
Ni6 -0.00012 0.00323 -0.00760
Ni7 -0.00028 0.00067 0.00026
Ni8 -0.00003 -0.00017 0.00069
Ni9 0.00000 -0.00055 -0.00014
Ni10 0.00011 -0.00029 0.00175
Ni11 -0.00009 0.00044 0.00046
Ni12 0.00008 -0.00008 -0.00054
In1 -0.00286 -0.01234 0.11715
In2 0.00119 0.01384 0.00059
In3 0.00019 -0.00077 -0.00073
In4 -0.00005 0.00012 -0.00043
In5 -0.00002 0.00035 0.00003
In6 0.00009 0.00068 0.00029
In7 0.00017 -0.00086 0.00058
In8 0.00020 0.00033 0.00018

In2 moved by 0.01500 -0.00001 -0.00001; energy -122683.877806
Si1 -0.00022 0.00015 0.00026
Si2 0.00032 0.00021 0.00025
Si3 0.00055 0.00003 -0.00064
Si4 -0.00290 0.00010 0.00020
Si5 0.00930 0.00012 -0.00007
Si6 -0.00214 -0.00021 0.00004
Si7 0.00012 -0.00035 -0.00009
Si8 -0.00006 -0.00036 -0.00003
Si9 0.00021 0.00016 -0.00020
Si10 -0.00021 -0.00009 -0.00051
Si11 -0.00007 -0.00007 -0.00003
Si12 -0.00033 0.00015 -0.00024
Ni1 -0.00033 -0.00035 -0.00034
Ni2 0.00040 -0.00049 0.00010
Ni3 -0.00092 -0.00006 -0.00045
Ni4 0.00060 0.00005 -0.00011
Ni5 0.00059 0.00027 -0.00029
Ni6 0.02487 0.00086 0.00207
Ni7 -0.00019 0.00051 0.00063
Ni8 -0.00003 -0.00023 0.00035
Ni9 0.00008 -0.00006 0.00039
Ni10 0.00068 0.00028 0.00040
Ni11 0.00007 0.00017 0.00069
Ni12 0.00011 0.00000 -0.00088
In1 0.02780 0.00105 -0.00043
In2 -0.05882 -0.00158 -0.00108
In3 0.00010 -0.00079 -0.00069
In4 -0.00004 0.00023 -0.00025
In5 -0.00007 0.00022 -0.00003
In6 0.00003 0.00046 0.00019
In7 0.00020 -0.00075 0.00065
In8 0.00029 0.00036 0.00014

In2 moved by -0.01500 0.00001 0.00001; energy -122683.877826
Si1 0.00024 0.00008 0.00035
Si2 -0.00033 0.00024 0.00027
Si3 -0.00064 0.00010 -0.00064
Si4 0.00283 0.00004 0.00025
Si5 -0.00919 -0.00028 0.00065
Si6 0.00236 0.00002 0.00055
Si7 0.00011 -0.00036 -0.00010
Si8 -0.00020 -0.00032 0.00001
Si9 -0.00013 0.00011 -0.00019
Si10 0.00003 -0.00007 -0.00046
Si11 -0.00006 -0.00008 -0.00006
Si12 0.00008 0.00011 -0.00019
Ni1 -0.00012 -0.00031 -0.00061
Ni2 -0.00001 -0.00057 -0.00007
Ni3 0.00064 -0.00003 -0.00044
Ni4 -0.00052 0.00004 -0.00023
Ni5 -0.00070 0.00028 -0.00003
Ni6 -0.02499 0.00050 0.00112
Ni7 -0.00034 0.00052 0.00054
Ni8 -0.00004 -0.00021 0.00037
Ni9 -0.00004 -0.00009 0.00040
Ni10 -0.00039 0.00027 0.00044
Ni11 -0.00029 0.00018 0.00063
Ni12 0.00004 -0.00001 -0.00081
In1 -0.02770 -0.00011 -0.00068
In2 0.05890 0.00018 -0.00102
In3 0.00023 -0.00067 -0.00066
In4 -0.00019 0.00010 -0.00032
In5 -0.00001 0.00027 0.00007
In6 0.00006 0.00040 0.00021
In7 0.00014 -0.00069 0.00053
In8 0.00021 0.00034 0.00014

In2 moved by -0.00006 0.01500 0.00000; energy -122683.877626
Si1 -0.00002 0.00083 0.00012
Si2 -0.00002 0.00083 0.00082
Si3 -0.00008 0.00006 -0.00149
Si4 0.00000 -0.00502 0.00016
Si5 0.00035 0.01108 -0.00672
Si6 -0.00012 0.00577 0.01927
Si7 0.00012 -0.00032 0.00002
Si8 -0.00019 -0.00018 -0.00001
Si9 0.00005 -0.00024 0.00007
Si10 -0.00009 -0.00023 -0.00057
Si11 -0.00001 0.00001 0.00001
Si12 -0.00012 0.00022 0.00011
Ni1 -0.00027 -0.00073 -0.00280
Ni2 0.00018 -0.00047 -0.00102
Ni3 -0.00010 -0.00008 0.00087
Ni4 0.00005 0.00052 -0.00152
Ni5 -0.00003 0.00294 -0.00274
Ni6 0.00008 0.00517 0.00950
Ni7 -0.00028 0.00060 0.00042
Ni8 -0.00001 -0.00009 0.00069
Ni9 0.00003 -0.00030 0.00012
Ni10 0.00015 0.00049 -0.00018
Ni11 -0.00015 0.00017 0.00045
Ni12 0.00010 0.00006 -0.00081
In1 0.00055 0.05780 -0.01203
In2 -0.00065 -0.07870 -0.00253
In3 0.00023 -0.00066 -0.00072
In4 -0.00023 0.00018 -0.00027
In5 -0.00007 0.00027 -0.00020
In6 0.00009 0.00030 0.00014
In7 0.00014 -0.00055 0.00071
In8 0.00032 0.00029 0.00012

In2 moved by 0.00006 -0.01500 0.00000; energy -122683.877711
Si1 0.00004 -0.00062 0.00049
Si2 0.00001 -0.00036 -0.00028
Si3 -0.00001 0.00007 0.00021
Si4 -0.00007 0.00525 0.00025
Si5 -0.00024 -0.01089 0.00704
Si6 0.00035 -0.00594 -0.01947
Si7 0.00011 -0.00039 -0.00021
Si8 -0.00007 -0.00048 -0.00002
Si9 0.00003 0.00051 -0.00046
Si10 -0.00009 0.00007 -0.00041
Si11 -0.00012 -0.00016 -0.00010
Si12 -0.00014 0.00004 -0.00054
Ni1 -0.00018 -0.00001 0.00183
Ni2 0.00021 -0.00061 0.00106
Ni3 -0.00018 -0.00004 -0.00176
Ni4 0.00003 -0.00042 0.00120
Ni5 -0.00008 -0.00243 0.00207
Ni6 -0.00021 -0.00476 -0.00779
Ni7 -0.00024 0.00044 0.00077
Ni8 -0.00006 -0.00036 0.00002
Ni9 0.00002 0.00017 0.00068
Ni10 0.00014 0.00004 0.00098
Ni11 -0.00006 0.00018 0.00087
Ni12 0.00005 -0.00008 -0.00089
In1 -0.00049 -0.05727 0.01055
In2 0.00078 0.07837 0.00369
In3 0.00010 -0.00079 -0.00064
In4 0.00000 0.00015 -0.00030
In5 -0.00001 0.00022 0.00025
In6 0.00000 0.00056 0.00027
In7 0.00020 -0.00089 0.00048
In8 0.00018 0.00041 0.00015

In2 moved by -0.00069 -0.00068 0.01497; energy -122683.877359
Si1 0.00000 0.00005 0.00324
Si2 -0.00001 0.00050 0.00215
Si3 -0.00004 0.00068 0.00521
Si4 0.00010 -0.00086 0.03049
Si5 -0.00057 -0.01136 0.00528
Si6 -0.00002 0.01943 0.03538
Si7 0.00010 -0.00037 -0.00040
Si8 -0.00016 -0.00037 0.00000
Si9 0.00004 0.00037 -0.00009
Si10 -0.00009 -0.00011 -0.00053
Si11 -0.00005 -0.00023 0.00024
Si12 -0.00009 0.00007 -0.00041
Ni1 -0.00014 -0.00078 -0.00166
Ni2 0.00017 -0.00136 0.00178
Ni3 -0.00017 0.00009 -0.00084
Ni4 0.00006 0.00001 -0.00042
Ni5 -0.00008 -0.00781 0.01600
Ni6 -0.00086 0.01438 0.02843
Ni7 -0.00029 0.00079 0.00078
Ni8 0.00003 -0.00013 0.00047
Ni9 0.00000 -0.00049 0.00061
Ni10 0.00012 0.00044 0.00051
Ni11 -0.00010 -0.00005 0.00055
Ni12 0.00006 0.00011 -0.00113
In1 -0.00114 -0.01330 -0.00095
In2 0.00269 0.00057 -0.12505
In3 0.00013 -0.00084 -0.00056
In4 -0.00010 0.00019 -0.00031
In5 -0.00003 0.00027 0.00019
In6 0.00009 0.00043 0.00033
In7 0.00016 -0.00059 0.00062
In8 0.00019 0.00026 0.00008

In2 moved by 0.00069 0.00068 -0.01497; energy -122683.877279
Si1 0.00002 0.00018 -0.00264
Si2 0.00000 -0.00002 -0.00165
Si3 -0.00005 -0.00056 -0.00657
Si4 -0.00016 0.00102 -0.02857
Si5 0.00063 0.01110 -0.00501
Si6 0.00024 -0.02091 -0.03713
Si7 0.00013 -0.00036 0.00021
Si8 -0.00010 -0.00031 0.00002
Si9 0.00005 -0.00010 -0.00028
Si10 -0.00009 -0.00005 -0.00045
Si11 -0.00008 0.00009 -0.00032
Si12 -0.00016 0.00020 -0.00001
Ni1 -0.00031 0.00007 0.00078
Ni2 0.00022 0.00029 -0.00176
Ni3 -0.00012 -0.00017 -0.00008
Ni4 0.00003 0.00006 0.00005
Ni5 -0.00003 0.00907 -0.01776
Ni6 0.00060 -0.01308 -0.02585
Ni7 -0.00023 0.00025 0.00040
Ni8 -0.00009 -0.00031 0.00019
Ni9 0.00004 0.00034 0.00019
Ni10 0.00016 0.00011 0.00027
Ni11 -0.00012 0.00040 0.00077
Ni12 0.00009 -0.00012 -0.00056
In1 0.00129 0.01339 0.00068
In2 -0.00248 -0.00034 0.12545
In3 0.00019 -0.00062 -0.00079
In4 -0.00014 0.00014 -0.00025
In5 -0.00005 0.00023 -0.00015
In6 0.00000 0.00042 0.00007
In7 0.00019 -0.00085 0.00056
In8 0.00031 0.00044 0.00019

In3 moved by 0.01500 -0.00001 -0.00001; energy -122683.878094
Si1 0.00002 0.00014 0.00034
Si2 -0.00001 0.00013 0.00019
Si3 -0.00008 0.00001 -0.00079
Si4 -0.00003 0.00003 0.00033
Si5 0.00008 0.00014 0.00014
Si6 0.00012 -0.00007 0.00011
Si7 0.00020 -0.00021 0.00007
Si8 -0.00019 -0.00052 -0.00042
Si9 0.00008 0.00024 -0.00057
Si10 -0.00028 -0.00012 -0.00061
Si11 0.00027 -0.00007 -0.00022
Si12 -0.00015 0.00033 -0.00019
Ni1 -0.00023 -0.00039 -0.00069
Ni2 0.00022 -0.00052 0.00047
Ni3 -0.00016 0.00006 -0.00022
Ni4 0.00009 0.00000 0.00021
Ni5 -0.00005 0.00036 -0.00022
Ni6 -0.00006 0.00025 0.00068
Ni7 -0.00015 0.00098 0.00076
Ni8 -0.00003 0.00009 0.00200
Ni9 -0.00004 -0.00002 0.00043
Ni10 0.00014 0.00021 0.00027
Ni11 -0.00014 0.00032 0.00048
Ni12 -0.00031 0.00029 -0.00021
In1 0.00012 0.00003 -0.00030
In2 -0.00003 0.00003 -0.00014
In3 -0.02498 0.00661 -0.00997
In4 0.02173 -0.00436 0.00169
In5 -0.00012 0.00006 -0.00005
In6 0.00472 -0.00445 0.01112
In7 -0.00053 -0.00096 -0.00040
In8 -0.00021 0.00136 -0.00428

In3 moved by -0.01500 0.00001 0.00001; energy -122683.878064
Si1 0.00000 0.00007 0.00026
Si2 0.00000 0.00033 0.00031
Si3 -0.00001 0.00011 -0.00048
Si4 -0.00004 0.00013 0.00021
Si5 0.00004 0.00005 -0.00006
Si6 0.00011 -0.00021 0.00014
Si7 0.00003 -0.00052 -0.00025
Si8 -0.00007 -0.00014 0.00037
Si9 0.00000 0.00002 0.00017
Si10 0.00010 -0.00004 -0.00034
Si11 -0.00041 -0.00007 0.00015
Si12 -0.00008 -0.00010 -0.00027
Ni1 -0.00022 -0.00033 -0.00019
Ni2 0.00017 -0.00054 -0.00035
Ni3 -0.00013 -0.00015 -0.00064
Ni4 0.00000 0.00009 -0.00054
Ni5 -0.00006 0.00024 -0.00024
Ni6 -0.00006 0.00040 0.00078
Ni7 -0.00037 0.00007 0.00038
Ni8 -0.00004 -0.00054 -0.00123
Ni9 0.00009 -0.00012 0.00036
Ni10 0.00015 0.00033 0.00056
Ni11 -0.00008 0.00002 0.00083
Ni12 0.00048 -0.00030 -0.00150
In1 -0.00002 0.00005 -0.00026
In2 0.00010 -0.00010 -0.00008
In3 0.02529 -0.00837 0.00880
In4 -0.02193 0.00517 -0.00272
In5 0.00000 0.00045 0.00003
In6 -0.00470 0.00517 -0.01040
In7 0.00094 -0.00050 0.00156
In8 0.00071 -0.00068 0.00460

In3 moved by -0.00006 0.01500 0.00000; energy -122683.877747
Si1 -0.00004 0.00022 0.00034
Si2 -0.00001 0.00014 0.00036
Si3 -0.00003 0.00014 -0.00040
Si4 0.00001 0.00009 0.00034
Si5 0.00011 -0.00001 0.00012
Si6 0.00011 -0.00024 0.00038
Si7 0.00021 -0.00044 -0.00007
Si8 -0.00018 -0.00049 -0.00014
Si9 0.00009 0.00004 -0.00049
Si10 -0.00010 -0.00007 -0.00037
Si11 0.00024 0.00034 0.00010
Si12 -0.00021 0.00031 0.00054
Ni1 -0.00025 -0.00037 -0.00035
Ni2 0.00019 -0.00037 -0.00053
Ni3 -0.00009 0.00003 -0.00032
Ni4 0.00006 0.00009 -0.00027
Ni5 -0.00006 0.00025 -0.00030
Ni6 -0.00008 0.00021 0.00039
Ni7 0.00029 0.00043 0.00059
Ni8 -0.00004 0.00000 -0.00055
Ni9 0.00006 -0.00009 0.00027
Ni10 0.00015 0.00031 0.00047
Ni11 0.00006 0.00026 0.00126
Ni12 0.00043 -0.00080 -0.00160
In1 0.00008 0.00007 -0.00023
In2 -0.00002 0.00003 -0.00022
In3 0.00782 -0.06214 0.00940
In4 -0.00522 0.05558 -0.00450
In5 0.00025 0.00035 -0.00173
In6 -0.00394 0.00821 -0.01581
In7 0.00052 -0.00142 0.00464
In8 -0.00043 -0.00066 0.00867

In3 moved by 0.00006 -0.01500 0.00000; energy -122683.877850
Si1 0.00006 -0.00001 0.00026
Si2 0.00000 0.00031 0.00014
Si3 -0.00006 -0.00002 -0.00087
Si4 -0.00008 0.00007 0.00019
Si5 0.00001 0.00019 -0.00006
Si6 0.00011 -0.00005 -0.00013
Si7 0.00002 -0.00028 -0.00010
Si8 -0.00008 -0.00017 0.00011
Si9 0.00000 0.00022 0.00011
Si10 -0.00009 -0.00009 -0.00060
Si11 -0.00038 -0.00049 -0.00019
Si12 -0.00005 -0.00007 -0.00098
Ni1 -0.00020 -0.00034 -0.00050
Ni2 0.00021 -0.00068 0.00064
Ni3 -0.00019 -0.00012 -0.00054
Ni4 0.00003 0.00000 -0.00006
Ni5 -0.00005 0.00035 -0.00015
Ni6 -0.00005 0.00045 0.00108
Ni7 -0.00080 0.00060 0.00060
Ni8 -0.00003 -0.00045 0.00123
Ni9 -0.00002 -0.00007 0.00052
Ni10 0.00013 0.00024 0.00035
Ni11 -0.00028 0.00009 0.00005
Ni12 -0.00027 0.00078 -0.00012
In1 0.00002 0.00001 -0.00032
In2 0.00009 -0.00010 0.00000
In3 -0.00725 0.06050 -0.01025
In4 0.00459 -0.05504 0.00311
In5 -0.00034 0.00013 0.00177
In6 0.00417 -0.00735 0.01648
In7 -0.00016 -0.00008 -0.00344
In8 0.00096 0.00143 -0.00834

In3 moved by -0.00069 -0.00068 0.01497; energy -122683.877938
Si1 0.00008 0.00010 0.00025
Si2 0.00002 0.00039 -0.00011
Si3 -0.00009 -0.00004 -0.00065
Si4 -0.00004 0.00004 0.00024
Si5 0.00008 0.00012 -0.00004
Si6 0.00012 -0.00019 0.00026
Si7 0.00025 -0.00036 -0.00082
Si8 0.00004 -0.00011 0.00079
Si9 -0.00020 0.00003 0.00033
Si10 -0.00003 0.00030 0.00111
Si11 0.00047 -0.00057 -0.00020
Si12 0.00073 -0.00062 -0.00008
Ni1 -0.00021 -0.00032 -0.00034
Ni2 0.00022 -0.00054 -0.00011
Ni3 -0.00013 -0.00016 -0.00053
Ni4 0.00008 0.00010 -0.00099
Ni5 0.00001 0.00031 -0.00013
Ni6 -0.00012 0.00037 0.00088
Ni7 -0.00015 0.00036 -0.00190
Ni8 0.00026 -0.00099 -0.00065
Ni9 0.00013 0.00042 0.00057
Ni10 0.00017 -0.00033 0.00102
Ni11 -0.00016 0.00015 -0.00125
Ni12 0.00017 -0.00055 -0.00404
In1 0.00008 0.00013 -0.00022
In2 0.00003 -0.00008 0.00000
In3 -0.00873 0.01176 -0.03837
In4 0.00142 -0.00611 -0.00663
In5 0.00044 -0.00110 0.00208
In6 0.00880 -0.01252 0.01891
In7 -0.00200 0.00584 0.01301
In8 -0.00175 0.00417 0.01762

In3 moved by 0.00069 0.00068 -0.01497; energy -122683.878015
Si1 -0.00005 0.00012 0.00034
Si2 -0.00003 0.00006 0.00061
Si3 0.00000 0.00016 -0.00061
Si4 -0.00004 0.00012 0.00030
Si5 0.00005 0.00006 0.00009
Si6 0.00011 -0.00010 0.00001
Si7 -0.00002 -0.00037 0.00064
Si8 -0.00030 -0.00056 -0.00083
Si9 0.00029 0.00022 -0.00074
Si10 -0.00015 -0.00046 -0.00207
Si11 -0.00059 0.00041 0.00018
Si12 -0.00100 0.00090 -0.00028
Ni1 -0.00025 -0.00040 -0.00050
Ni2 0.00017 -0.00051 0.00021
Ni3 -0.00015 0.00008 -0.00033
Ni4 0.00000 -0.00002 0.00065
Ni5 -0.00012 0.00029 -0.00034
Ni6 -0.00001 0.00029 0.00058
Ni7 -0.00036 0.00067 0.00304
Ni8 -0.00032 0.00054 0.00133
Ni9 -0.00009 -0.00057 0.00024
Ni10 0.00012 0.00088 -0.00021
Ni11 -0.00006 0.00020 0.00258
Ni12 0.00001 0.00054 0.00230
In1 0.00002 -0.00006 -0.00032
In2 0.00005 0.00001 -0.00023
In3 0.00844 -0.01261 0.03650
In4 -0.00155 0.00644 0.00639
In5 -0.00053 0.00162 -0.00210
In6 -0.00829 0.01281 -0.01803
In7 0.00223 -0.00701 -0.01120
In8 0.00243 -0.00378 -0.01820

In4 moved by 0.01500 -0.00001 -0.00001; energy -122683.878070
Si1 -0.00002 0.00007 0.00023
Si2 0.00000 0.00038 0.00022
Si3 -0.00004 0.00007 -0.00057
Si4 -0.00005 0.00010 0.00008
Si5 0.00002 0.00010 -0.00013
Si6 0.00013 -0.00016 0.00011
Si7 0.00006 -0.00060 -0.00043
Si8 -0.00008 -0.00020 0.00010
Si9 -0.00010 0.00007 -0.00038
Si10 -0.00006 0.00005 -0.00074
Si11 -0.00010 0.00022 0.00006
Si12 0.00012 0.00015 -0.00031
Ni1 -0.00019 -0.00033 0.00003
Ni2 0.00020 -0.00060 -0.00012
Ni3 -0.00020 -0.00007 -0.00043
Ni4 0.00005 0.00005 -0.00028
Ni5 -0.00004 0.00023 -0.00016
Ni6 -0.00003 0.00041 0.00090
Ni7 -0.00026 0.00086 0.00206
Ni8 0.00004 0.00022 0.00058
Ni9 0.00002 -0.00007 0.00048
Ni10 0.00019 0.00027 0.00080
Ni11 -0.00050 0.00055 0.00131
Ni12 0.00000 0.00013 -0.00100
In1 -0.00001 0.00006 -0.00035
In2 0.00011 -0.00015 -0.00009
In3 0.02198 -0.00584 0.00183
In4 -0.02487 0.00791 -0.00963
In5 -0.00076 0.00001 -0.00109
In6 -0.00056 0.00148 -0.00430
In7 0.00015 -0.00094 0.00044
In8 0.00476 -0.00442 0.01078

In4 moved by -0.01500 0.00001 0.00001; energy -122683.878094
Si1 0.00005 0.00014 0.00037
Si2 -0.00001 0.00007 0.00028
Si3 -0.00005 0.00005 -0.00070
Si4 -0.00002 0.00006 0.00046
Si5 0.00010 0.00008 0.00021
Si6 0.00010 -0.00012 0.00013
Si7 0.00017 -0.00013 0.00025
Si8 -0.00018 -0.00046 -0.00014
Si9 0.00018 0.00018 -0.00003
Si10 -0.00013 -0.00021 -0.00023
Si11 -0.00005 -0.00034 -0.00013
Si12 -0.00037 0.00010 -0.00014
Ni1 -0.00026 -0.00038 -0.00091
Ni2 0.00019 -0.00046 0.00023
Ni3 -0.00009 -0.00002 -0.00043
Ni4 0.00004 0.00004 -0.00005
Ni5 -0.00007 0.00038 -0.00030
Ni6 -0.00010 0.00024 0.00057
Ni7 -0.00026 0.00018 -0.00092
Ni8 -0.00010 -0.00066 0.00019
Ni9 0.00003 -0.00007 0.00031
Ni10 0.00010 0.00027 0.00003
Ni11 0.00026 -0.00020 0.00003
Ni12 0.00015 -0.00014 -0.00069
In1 0.00012 0.00002 -0.00020
In2 -0.00004 0.00008 -0.00013
In3 -0.02169 0.00390 -0.00273
In4 0.02466 -0.00725 0.00887
In5 0.00060 0.00051 0.00115
In6 0.00065 -0.00061 0.00465
In7 0.00022 -0.00051 0.00079
In8 -0.00418 0.00524 -0.01080

In4 moved by -0.00006 0.01500 0.00000; energy -122683.877835
Si1 0.00003 0.00001 0.00028
Si2 -0.00004 0.00025 0.00020
Si3 -0.00002 0.00010 -0.00078
Si4 -0.00005 0.00012 0.00030
Si5 0.00004 0.00011 0.00006
Si6 0.00010 -0.00009 -0.00011
Si7 0.00009 -0.00041 -0.00013
Si8 0.00000 -0.00033 0.00013
Si9 0.00007 0.00027 0.00025
Si10 -0.00001 -0.00009 -0.00053
Si11 -0.00028 -0.00009 0.00044
Si12 0.00012 0.00038 -0.00030
Ni1 -0.00021 -0.00032 -0.00071
Ni2 0.00019 -0.00061 0.00045
Ni3 -0.00007 -0.00007 -0.00070
Ni4 -0.00002 -0.00001 0.00005
Ni5 -0.00005 0.00032 -0.00019
Ni6 -0.00009 0.00045 0.00090
Ni7 -0.00028 0.00072 -0.00058
Ni8 0.00052 -0.00033 -0.00003
Ni9 0.00008 -0.00002 0.00042
Ni10 0.00010 0.00031 0.00039
Ni11 0.00029 -0.00069 -0.00005
Ni12 0.00028 0.00004 -0.00028
In1 0.00001 -0.00005 -0.00023
In2 0.00010 -0.00002 -0.00008
In3 -0.00443 0.05447 -0.00428
In4 0.00740 -0.06142 0.00945
In5 0.00034 -0.00049 0.00408
In6 -0.00069 -0.00050 0.00893
In7 0.00049 -0.00054 -0.00110
In8 -0.00399 0.00852 -0.01624

In4 moved by 0.00006 -0.01500 0.00000; energy -122683.877757
Si1 -0.00001 0.00021 0.00032
Si2 0.00003 0.00021 0.00031
Si3 -0.00007 0.00002 -0.00048
Si4 -0.00002 0.00004 0.00024
Si5 0.00008 0.00007 0.00000
Si6 0.00012 -0.00019 0.00035
Si7 0.00014 -0.00033 -0.00005
Si8 -0.00026 -0.00034 -0.00016
Si9 0.00002 -0.00001 -0.00064
Si10 -0.00018 -0.00007 -0.00046
Si11 0.00015 -0.00003 -0.00051
Si12 -0.00036 -0.00011 -0.00012
Ni1 -0.00023 -0.00039 -0.00014
Ni2 0.00020 -0.00044 -0.00035
Ni3 -0.00021 -0.00002 -0.00017
Ni4 0.00011 0.00009 -0.00038
Ni5 -0.00006 0.00028 -0.00027
Ni6 -0.00003 0.00020 0.00056
Ni7 -0.00024 0.00033 0.00179
Ni8 -0.00059 -0.00010 0.00073
Ni9 -0.00003 -0.00013 0.00038
Ni10 0.00019 0.00025 0.00043
Ni11 -0.00051 0.00104 0.00138
Ni12 -0.00013 -0.00005 -0.00140
In1 0.00009 0.00012 -0.00031
In2 -0.00002 -0.00005 -0.00014
In3 0.00517 -0.05614 0.00375
In4 -0.00786 0.06193 -0.01052
In5 -0.00044 0.00105 -0.00406
In6 0.00076 0.00127 -0.00859
In7 -0.00014 -0.00089 0.00228
In8 0.00434 -0.00784 0.01623

In4 moved by -0.00069 -0.00068 0.01497; energy -122683.877945
Si1 0.00001 0.00033 -0.00008
Si2 0.00003 0.00009 0.00034
Si3 -0.00004 0.00005 -0.00058
Si4 -0.00009 0.00009 0.00032
Si5 0.00011 0.00013 0.00010
Si6 0.00012 -0.00022 0.00027
Si7 0.00023 -0.00008 0.00045
Si8 -0.00007 -0.00049 -0.00075
Si9 0.00012 0.00050 0.00147
Si10 -0.00032 -0.00026 -0.00004
Si11 0.00076 -0.00077 0.00004
Si12 0.00038 -0.00033 -0.00021
Ni1 -0.00020 -0.00031 -0.00020
Ni2 0.00021 -0.00045 -0.00001
Ni3 -0.00004 0.00031 -0.00034
Ni4 0.00009 -0.00047 0.00030
Ni5 -0.00006 0.00028 -0.00032
Ni6 -0.00007 0.00031 0.00060
Ni7 0.00008 -0.00032 -0.00024
Ni8 0.00012 -0.00031 -0.00209
Ni9 -0.00004 -0.00008 0.00039
Ni10 0.00023 0.00036 -0.00047
Ni11 -0.00002 -0.00028 -0.00262
Ni12 0.00004 0.00002 -0.00266
In1 0.00002 0.00003 -0.00012
In2 0.00007 -0.00002 -0.00014
In3 0.00152 -0.00679 -0.00735
In4 -0.00827 0.01221 -0.03792
In5 -0.00226 0.00657 0.01182
In6 -0.00209 0.00451 0.01894
In7 0.00064 -0.00212 0.00272
In8 0.00877 -0.01248 0.01838

In4 moved by 0.00069 0.00068 -0.01497; energy -122683.878001
Si1 0.00001 -0.00011 0.00067
Si2 -0.00004 0.00037 0.00016
Si3 -0.00005 0.00007 -0.00070
Si4 0.00002 0.00008 0.00021
Si5 0.00001 0.00006 -0.00005
Si6 0.00010 -0.00006 0.00000
Si7 0.00000 -0.00065 -0.00062
Si8 -0.00019 -0.00017 0.00072
Si9 -0.00004 -0.00024 -0.00188
Si10 0.00013 0.00012 -0.00093
Si11 -0.00088 0.00060 -0.00020
Si12 -0.00065 0.00061 -0.00028
Ni1 -0.00024 -0.00040 -0.00065
Ni2 0.00018 -0.00060 0.00011
Ni3 -0.00024 -0.00040 -0.00053
Ni4 -0.00001 0.00055 -0.00061
Ni5 -0.00005 0.00032 -0.00013
Ni6 -0.00006 0.00035 0.00087
Ni7 -0.00061 0.00137 0.00146
Ni8 -0.00019 -0.00013 0.00285
Ni9 0.00008 -0.00008 0.00039
Ni10 0.00005 0.00018 0.00131
Ni11 -0.00023 0.00063 0.00399
Ni12 0.00011 -0.00003 0.00096
In1 0.00008 0.00004 -0.00042
In2 0.00001 -0.00005 -0.00009
In3 -0.00129 0.00533 0.00567
In4 0.00866 -0.01250 0.03786
In5 0.00231 -0.00633 -0.01242
In6 0.00200 -0.00332 -0.01767
In7 -0.00028 0.00065 -0.00147
In8 -0.00869 0.01375 -0.01858

In5 moved by 0.01500 -0.00001 -0.00001; energy -122683.877909
Si1 0.00039 0.00010 0.00023
Si2 -0.00002 0.00021 0.00027
Si3 -0.00004 0.00006 -0.00064
Si4 -0.00003 0.00009 0.00022
Si5 0.00000 0.00011 0.00000
Si6 0.00012 -0.00014 0.00013
Si7 0.00016 -0.00034 -0.00010
Si8 0.00067 -0.00035 -0.00018
Si9 0.00270 0.00016 -0.00018
Si10 -0.00008 -0.00005 -0.00040
Si11 0.00015 -0.00020 -0.00003
Si12 0.01501 -0.00025 -0.00078
Ni1 -0.00030 -0.00034 -0.00042
Ni2 0.00023 -0.00051 0.00013
Ni3 0.00022 0.00003 -0.00039
Ni4 -0.00057 -0.00003 0.00002
Ni5 -0.00004 0.00029 -0.00023
Ni6 -0.00001 0.00035 0.00075
Ni7 -0.00027 0.00047 0.00031
Ni8 -0.00363 -0.00013 0.00032
Ni9 0.00009 -0.00014 0.00037
Ni10 0.00016 0.00031 0.00040
Ni11 0.01196 0.00040 0.00209
Ni12 0.00009 0.00002 -0.00082
In1 0.00010 0.00003 -0.00030
In2 0.00001 -0.00006 -0.00011
In3 0.00011 -0.00043 -0.00018
In4 -0.00079 0.00056 -0.00264
In5 -0.04855 0.00279 -0.00160
In6 0.00071 0.00062 0.00021
In7 -0.00012 -0.00070 0.00041
In8 0.02157 -0.00292 0.00312

In5 moved by -0.01500 0.00001 0.00001; energy -122683.877882
Si1 -0.00037 0.00011 0.00035
Si2 0.00001 0.00024 0.00024
Si3 -0.00005 0.00006 -0.00063
Si4 -0.00004 0.00007 0.00032
Si5 0.00012 0.00008 0.00007
Si6 0.00010 -0.00015 0.00013
Si7 0.00007 -0.00039 -0.00009
Si8 -0.00092 -0.00030 0.00017
Si9 -0.00262 0.00004 -0.00014
Si10 -0.00010 -0.00010 -0.00056
Si11 -0.00028 0.00006 -0.00007
Si12 -0.01527 0.00102 -0.00043
Ni1 -0.00015 -0.00037 -0.00043
Ni2 0.00016 -0.00054 -0.00003
Ni3 -0.00050 -0.00012 -0.00047
Ni4 0.00066 0.00013 -0.00037
Ni5 -0.00007 0.00031 -0.00024
Ni6 -0.00011 0.00030 0.00072
Ni7 -0.00025 0.00057 0.00086
Ni8 0.00357 -0.00035 0.00047
Ni9 -0.00004 0.00000 0.00043
Ni10 0.00012 0.00023 0.00043
Ni11 -0.01221 -0.00040 -0.00161
Ni12 0.00006 -0.00003 -0.00087
In1 0.00001 0.00005 -0.00025
In2 0.00006 -0.00001 -0.00012
In3 0.00024 -0.00103 -0.00116
In4 0.00056 -0.00021 0.00199
In5 0.04843 -0.00189 0.00265
In6 -0.00063 0.00022 0.00021
In7 0.00048 -0.00074 0.00078
In8 -0.02106 0.00315 -0.00237

In5 moved by -0.00006 0.01500 0.00000; energy -122683.877809
Si1 -0.00001 -0.00030 0.00041
Si2 0.00003 0.00029 0.00001
Si3 -0.00007 0.00010 -0.00072
Si4 -0.00004 0.00020 0.00011
Si5 0.00008 0.00004 0.00026
Si6 0.00014 -0.00015 0.00010
Si7 0.00011 -0.00041 -0.00022
Si8 -0.00003 -0.00032 0.00005
Si9 -0.00001 0.00488 0.00075
Si10 -0.00008 -0.00006 -0.00040
Si11 -0.00027 0.00001 -0.00049
Si12 0.00071 0.01142 -0.01448
Ni1 -0.00018 -0.00002 -0.00002
Ni2 0.00019 -0.00058 -0.00001
Ni3 -0.00008 -0.00009 -0.00106
Ni4 0.00011 0.00009 0.00099
Ni5 -0.00007 0.00031 -0.00009
Ni6 -0.00007 0.00029 0.00069
Ni7 -0.00025 0.00074 0.00083
Ni8 0.00025 0.00114 -0.00383
Ni9 0.00002 0.00010 0.00042
Ni10 0.00010 -0.00005 0.00076
Ni11 -0.00003 0.00040 0.00647
Ni12 0.00011 -0.00011 -0.00069
In1 0.00003 0.00002 -0.00037
In2 0.00001 -0.00001 -0.00010
In3 -0.00003 -0.00061 -0.00205
In4 -0.00038 -0.00064 0.00616
In5 0.00231 -0.06664 0.01243
In6 -0.00004 0.00079 0.00068
In7 0.00023 -0.00076 0.00059
In8 -0.00279 0.04992 -0.00718

In5 moved by 0.00006 -0.01500 0.00000; energy -122683.877703
Si1 0.00003 0.00053 0.00017
Si2 -0.00004 0.00016 0.00051
Si3 -0.00002 0.00002 -0.00054
Si4 -0.00003 -0.00004 0.00042
Si5 0.00004 0.00014 -0.00020
Si6 0.00009 -0.00013 0.00016
Si7 0.00012 -0.00031 0.00004
Si8 -0.00023 -0.00035 -0.00007
Si9 0.00010 -0.00461 -0.00122
Si10 -0.00010 -0.00010 -0.00057
Si11 0.00014 -0.00016 0.00041
Si12 -0.00098 -0.01106 0.01372
Ni1 -0.00027 -0.00069 -0.00083
Ni2 0.00020 -0.00048 0.00012
Ni3 -0.00020 -0.00002 0.00021
Ni4 -0.00002 0.00002 -0.00131
Ni5 -0.00004 0.00029 -0.00037
Ni6 -0.00006 0.00036 0.00079
Ni7 -0.00027 0.00030 0.00032
Ni8 -0.00032 -0.00164 0.00468
Ni9 0.00002 -0.00024 0.00037
Ni10 0.00019 0.00059 0.00006
Ni11 -0.00020 0.00009 -0.00532
Ni12 0.00005 0.00010 -0.00101
In1 0.00007 0.00006 -0.00016
In2 0.00006 -0.00005 -0.00013
In3 0.00036 -0.00083 0.00069
In4 0.00010 0.00091 -0.00669
In5 -0.00267 0.06728 -0.01283
In6 0.00013 0.00006 -0.00027
In7 0.00012 -0.00068 0.00060
In8 0.00362 -0.04951 0.00829

In5 moved by -0.00069 -0.00068 0.01497; energy -122683.877694
Si1 0.00002 0.00022 0.00015
Si2 -0.00003 0.00019 0.00020
Si3 -0.00007 0.00007 -0.00066
Si4 -0.00003 0.00001 0.00015
Si5 0.00007 0.00005 -0.00028
Si6 0.00006 -0.00008 0.00022
Si7 0.00011 -0.00023 -0.00046
Si8 -0.00023 -0.00063 0.00427
Si9 0.00023 0.00084 0.00829
Si10 -0.00004 -0.00001 -0.00043
Si11 0.00018 -0.00047 -0.00039
Si12 -0.00025 -0.01359 0.01173
Ni1 -0.00024 -0.00053 0.00053
Ni2 0.00021 -0.00060 0.00000
Ni3 -0.00017 0.00004 -0.00094
Ni4 0.00008 0.00058 -0.00141
Ni5 0.00000 0.00026 -0.00025
Ni6 -0.00004 0.00058 0.00089
Ni7 -0.00039 0.00064 0.00134
Ni8 -0.00004 -0.00440 0.02163
Ni9 -0.00002 -0.00028 0.00062
Ni10 0.00023 0.00032 0.00082
Ni11 0.00055 0.00881 0.01265
Ni12 0.00013 -0.00008 -0.00103
In1 0.00011 0.00021 -0.00026
In2 -0.00001 -0.00026 0.00005
In3 0.00013 -0.00250 0.00138
In4 -0.00124 0.00437 0.01211
In5 -0.00006 0.01542 -0.07057
In6 0.00055 0.00016 0.00016
In7 -0.00005 -0.00066 0.00015
In8 0.00025 -0.00847 -0.00067

In5 moved by 0.00069 0.00068 -0.01497; energy -122683.877737
Si1 0.00000 0.00000 0.00040
Si2 0.00002 0.00026 0.00031
Si3 -0.00002 0.00005 -0.00060
Si4 -0.00004 0.00016 0.00037
Si5 0.00005 0.00014 0.00034
Si6 0.00016 -0.00021 0.00004
Si7 0.00013 -0.00050 0.00029
Si8 -0.00003 -0.00003 -0.00439
Si9 -0.00014 -0.00061 -0.00883
Si10 -0.00015 -0.00015 -0.00055
Si11 -0.00030 0.00034 0.00033
Si12 0.00004 0.01437 -0.01246
Ni1 -0.00021 -0.00019 -0.00134
Ni2 0.00018 -0.00046 0.00010
Ni3 -0.00011 -0.00013 0.00006
Ni4 0.00001 -0.00049 0.00108
Ni5 -0.00011 0.00034 -0.00022
Ni6 -0.00008 0.00008 0.00057
Ni7 -0.00013 0.00039 -0.00019
Ni8 -0.00002 0.00434 -0.02301
Ni9 0.00007 0.00013 0.00017
Ni10 0.00006 0.00023 -0.00002
Ni11 -0.00077 -0.00883 -0.01189
Ni12 0.00003 0.00006 -0.00067
In1 -0.00001 -0.00013 -0.00027
In2 0.00009 0.00019 -0.00027
In3 0.00020 0.00103 -0.00271
In4 0.00088 -0.00379 -0.01202
In5 0.00007 -0.01559 0.07345
In6 -0.00046 0.00066 0.00024
In7 0.00041 -0.00078 0.00106
In8 0.00020 0.00914 0.00062

In6 moved by 0.01500 -0.00001 -0.00001; energy -122683.878102
Si1 0.00004 0.00008 0.00039
Si2 0.00003 0.00017 0.00027
Si3 -0.00014 0.00012 -0.00054
Si4 -0.00002 0.00010 0.00028
Si5 0.00006 0.00009 0.00010
Si6 0.00004 -0.00016 0.00016
Si7 0.00036 -0.00050 -0.00005
Si8 -0.00013 -0.00028 -0.00020
Si9 0.00010 0.00005 -0.00022
Si10 0.00000 -0.00013 -0.00028
Si11 -0.00018 -0.00023 0.00012
Si12 -0.00034 0.00010 0.00010
Ni1 -0.00025 -0.00038 -0.00049
Ni2 0.00027 -0.00058 0.00006
Ni3 -0.00016 0.00005 -0.00033
Ni4 0.00003 0.00005 -0.00017
Ni5 0.00004 0.00025 -0.00035
Ni6 -0.00005 0.00028 0.00057
Ni7 -0.00108 0.00041 0.00104
Ni8 0.00003 -0.00026 0.00037
Ni9 0.00009 -0.00015 0.00038
Ni10 0.00061 0.00041 0.00032
Ni11 0.00014 0.00022 0.00035
Ni12 -0.00061 -0.00034 -0.00192
In1 0.00010 0.00001 -0.00032
In2 0.00002 0.00001 -0.00006
In3 0.00491 -0.00469 0.00776
In4 -0.00076 -0.00057 -0.00240
In5 0.00062 0.00016 0.00055
In6 -0.02517 0.00954 -0.00747
In7 0.02148 -0.00402 0.00174
In8 -0.00007 0.00017 0.00025

In6 moved by -0.01500 0.00001 0.00001; energy -122683.878040
Si1 -0.00002 0.00014 0.00021
Si2 -0.00004 0.00028 0.00024
Si3 0.00005 0.00001 -0.00073
Si4 -0.00005 0.00006 0.00026
Si5 0.00006 0.00010 -0.00004
Si6 0.00019 -0.00012 0.00009
Si7 -0.00013 -0.00022 -0.00015
Si8 -0.00013 -0.00039 0.00016
Si9 -0.00002 0.00022 -0.00018
Si10 -0.00018 -0.00005 -0.00067
Si11 0.00005 0.00007 -0.00041
Si12 0.00008 0.00016 -0.00052
Ni1 -0.00020 -0.00033 -0.00037
Ni2 0.00012 -0.00048 0.00005
Ni3 -0.00012 -0.00014 -0.00053
Ni4 0.00005 0.00004 -0.00016
Ni5 -0.00015 0.00034 -0.00011
Ni6 -0.00008 0.00037 0.00091
Ni7 0.00057 0.00065 0.00022
Ni8 -0.00009 -0.00018 0.00036
Ni9 -0.00004 0.00001 0.00042
Ni10 -0.00033 0.00013 0.00051
Ni11 -0.00036 0.00013 0.00097
Ni12 0.00078 0.00032 0.00018
In1 0.00000 0.00006 -0.00023
In2 0.00005 -0.00008 -0.00016
In3 -0.00451 0.00336 -0.00941
In4 0.00044 0.00090 0.00186
In5 -0.00072 0.00033 -0.00051
In6 0.02523 -0.00819 0.00774
In7 -0.02111 0.00197 -0.00001
In8 0.00058 0.00054 0.00002

In6 moved by -0.00006 0.01500 0.00000; energy -122683.877849
Si1 0.00004 0.00011 0.00041
Si2 0.00003 0.00046 0.00018
Si3 -0.00001 -0.00001 -0.00074
Si4 -0.00002 0.00004 0.00030
Si5 0.00002 0.00004 0.00016
Si6 0.00012 0.00001 0.00018
Si7 0.00008 -0.00026 0.00006
Si8 -0.00003 -0.00030 0.00025
Si9 -0.00010 0.00020 -0.00053
Si10 -0.00010 0.00032 -0.00075
Si11 -0.00176 0.00454 0.01704
Si12 0.00003 0.00012 -0.00083
Ni1 -0.00020 -0.00029 -0.00048
Ni2 0.00015 -0.00065 -0.00010
Ni3 -0.00015 -0.00026 -0.00062
Ni4 0.00005 0.00021 -0.00035
Ni5 -0.00009 0.00030 -0.00021
Ni6 -0.00007 0.00036 0.00080
Ni7 -0.00062 0.00009 0.00083
Ni8 0.00003 0.00001 0.00117
Ni9 -0.00001 -0.00001 0.00031
Ni10 0.00004 0.00030 0.00034
Ni11 -0.00018 0.00032 0.00129
Ni12 -0.00003 0.00092 -0.00271
In1 0.00002 0.00024 -0.00052
In2 0.00007 -0.00016 -0.00012
In3 -0.00473 0.00702 -0.01343
In4 0.00094 -0.00067 0.00363
In5 0.00015 0.00061 -0.00021
In6 0.00887 -0.06271 0.00036
In7 -0.00265 0.04855 -0.00577
In8 0.00011 0.00057 0.00005

In6 moved by 0.00006 -0.01500 0.00000; energy -122683.877718
Si1 -0.00002 0.00010 0.00018
Si2 -0.00004 -0.00002 0.00033
Si3 -0.00008 0.00014 -0.00052
Si4 -0.00005 0.00012 0.00023
Si5 0.00010 0.00015 -0.00010
Si6 0.00010 -0.00030 0.00008
Si7 0.00016 -0.00046 -0.00026
Si8 -0.00023 -0.00036 -0.00029
Si9 0.00019 0.00007 0.00012
Si10 -0.00008 -0.00049 -0.00023
Si11 0.00160 -0.00486 -0.01690
Si12 -0.00028 0.00013 0.00041
Ni1 -0.00025 -0.00043 -0.00036
Ni2 0.00024 -0.00039 0.00018
Ni3 -0.00013 0.00017 -0.00023
Ni4 0.00004 -0.00012 0.00002
Ni5 -0.00002 0.00031 -0.00024
Ni6 -0.00006 0.00029 0.00068
Ni7 0.00010 0.00094 0.00033
Ni8 -0.00010 -0.00045 -0.00043
Ni9 0.00006 -0.00012 0.00050
Ni10 0.00025 0.00024 0.00049
Ni11 -0.00003 0.00003 0.00002
Ni12 0.00019 -0.00094 0.00109
In1 0.00008 -0.00017 -0.00002
In2 0.00000 0.00010 -0.00012
In3 0.00493 -0.00853 0.01176
In4 -0.00116 0.00109 -0.00423
In5 -0.00025 -0.00012 0.00025
In6 -0.00894 0.06413 -0.00089
In7 0.00328 -0.05038 0.00793
In8 0.00041 0.00014 0.00021

In6 moved by -0.00069 -0.00068 0.01497; energy -122683.877624
Si1 0.00000 0.00016 0.00033
Si2 -0.00001 0.00025 -0.00004
Si3 -0.00001 -0.00003 -0.00056
Si4 0.00005 0.00005 0.00003
Si5 0.00004 -0.00027 0.00008
Si6 0.00015 -0.00025 0.00008
Si7 0.00005 0.00012 0.00062
Si8 -0.00007 -0.00037 0.00097
Si9 -0.00010 0.00021 -0.00051
Si10 -0.00011 0.00075 0.00450
Si11 -0.00142 0.01700 0.03286
Si12 0.00002 -0.00022 -0.00089
Ni1 -0.00027 -0.00024 -0.00043
Ni2 0.00014 -0.00028 0.00022
Ni3 -0.00014 -0.00031 -0.00089
Ni4 -0.00001 0.00035 -0.00074
Ni5 -0.00011 0.00047 -0.00016
Ni6 -0.00009 0.00043 0.00095
Ni7 -0.00002 -0.00006 0.00396
Ni8 -0.00008 -0.00015 -0.00019
Ni9 -0.00002 -0.00068 0.00070
Ni10 0.00010 0.00029 0.00153
Ni11 -0.00018 0.00026 0.00200
Ni12 0.00023 -0.00329 0.00456
In1 0.00006 0.00023 -0.00034
In2 0.00003 -0.00009 0.00002
In3 0.01068 -0.01667 0.01747
In4 -0.00447 0.00879 0.01769
In5 -0.00010 0.00070 -0.00001
In6 -0.00667 0.00300 -0.08092
In7 0.00190 -0.01051 -0.00038
In8 0.00042 0.00036 -0.00249

In6 moved by 0.00069 0.00068 -0.01497; energy -122683.877691
Si1 0.00002 0.00006 0.00027
Si2 0.00000 0.00022 0.00054
Si3 -0.00008 0.00015 -0.00070
Si4 -0.00012 0.00011 0.00050
Si5 0.00009 0.00045 -0.00002
Si6 0.00007 -0.00004 0.00016
Si7 0.00019 -0.00088 -0.00077
Si8 -0.00018 -0.00030 -0.00099
Si9 0.00019 0.00005 0.00009
Si10 -0.00008 -0.00090 -0.00540
Si11 0.00125 -0.01616 -0.03108
Si12 -0.00029 0.00050 0.00048
Ni1 -0.00017 -0.00047 -0.00042
Ni2 0.00025 -0.00077 -0.00011
Ni3 -0.00014 0.00023 0.00002
Ni4 0.00009 -0.00026 0.00040
Ni5 0.00000 0.00013 -0.00030
Ni6 -0.00004 0.00023 0.00052
Ni7 -0.00051 0.00111 -0.00274
Ni8 0.00000 -0.00029 0.00089
Ni9 0.00006 0.00054 0.00009
Ni10 0.00019 0.00025 -0.00068
Ni11 -0.00004 0.00008 -0.00062
Ni12 -0.00009 0.00298 -0.00566
In1 0.00004 -0.00016 -0.00021
In2 0.00005 0.00002 -0.00024
In3 -0.01081 0.01581 -0.01934
In4 0.00446 -0.00882 -0.01913
In5 -0.00001 -0.00022 0.00006
In6 0.00715 -0.00306 0.08037
In7 -0.00160 0.00907 0.00122
In8 0.00008 0.00035 0.00278

In7 moved by 0.01500 -0.00001 -0.00001; energy -122683.877884
Si1 0.00002 0.00013 0.00026
Si2 0.00040 0.00028 0.00024
Si3 -0.00016 0.00003 -0.00065
Si4 -0.00004 0.00010 0.00028
Si5 0.00007 0.00011 0.00000
Si6 0.00025 -0.00012 0.00010
Si7 0.00080 -0.00043 -0.00027
Si8 -0.00005 -0.00033 0.00002
Si9 0.00000 0.00015 -0.00010
Si10 0.00261 0.00000 -0.00049
Si11 0.01496 -0.00081 -0.00003
Si12 0.00013 0.00000 -0.00019
Ni1 -0.00023 -0.00041 -0.00036
Ni2 0.00013 -0.00051 0.00000
Ni3 -0.00007 -0.00011 -0.00051
Ni4 0.00003 0.00008 -0.00017
Ni5 -0.00018 0.00028 -0.00014
Ni6 -0.00009 0.00034 0.00079
Ni7 -0.00368 0.00065 0.00047
Ni8 -0.00001 -0.00026 0.00009
Ni9 0.00022 0.00000 0.00038
Ni10 -0.00045 0.00020 0.00057
Ni11 -0.00009 0.00018 0.00067
Ni12 0.01210 0.00048 0.00126
In1 0.00002 0.00006 -0.00027
In2 0.00007 -0.00006 -0.00013
In3 -0.00058 -0.00040 -0.00279
In4 -0.00016 0.00049 0.00018
In5 -0.00035 0.00030 -0.00023
In6 0.02134 -0.00225 0.00256
In7 -0.04792 0.00130 -0.00168
In8 0.00091 0.00052 0.00011

In7 moved by -0.01500 0.00001 0.00001; energy -122683.877912
Si1 0.00001 0.00009 0.00033
Si2 -0.00041 0.00017 0.00026
Si3 0.00007 0.00008 -0.00063
Si4 -0.00003 0.00006 0.00026
Si5 0.00005 0.00008 0.00006
Si6 -0.00003 -0.00016 0.00015
Si7 -0.00057 -0.00030 0.00008
Si8 -0.00020 -0.00034 -0.00004
Si9 0.00008 0.00011 -0.00030
Si10 -0.00279 -0.00009 -0.00057
Si11 -0.01509 0.00015 0.00071
Si12 -0.00038 0.00025 -0.00023
Ni1 -0.00023 -0.00030 -0.00050
Ni2 0.00025 -0.00054 0.00010
Ni3 -0.00022 0.00002 -0.00036
Ni4 0.00006 0.00001 -0.00016
Ni5 0.00007 0.00032 -0.00032
Ni6 -0.00003 0.00031 0.00068
Ni7 0.00315 0.00043 0.00063
Ni8 -0.00006 -0.00018 0.00065
Ni9 -0.00018 -0.00014 0.00041
Ni10 0.00073 0.00033 0.00028
Ni11 -0.00013 0.00017 0.00064
Ni12 -0.01192 -0.00014 -0.00212
In1 0.00008 0.00001 -0.00028
In2 0.00001 0.00000 -0.00010
In3 0.00089 -0.00107 0.00152
In4 -0.00009 -0.00015 -0.00077
In5 0.00025 0.00019 0.00025
In6 -0.02125 0.00359 -0.00265
In7 0.04831 -0.00315 0.00185
In8 -0.00039 0.00020 0.00016

In7 moved by -0.00006 0.01500 0.00000; energy -122683.877686
Si1 0.00003 0.00006 0.00022
Si2 -0.00003 0.00004 0.00050
Si3 -0.00009 0.00010 -0.00083
Si4 -0.00003 0.00013 0.00020
Si5 0.00008 0.00005 -0.00004
Si6 0.00013 -0.00035 -0.00017
Si7 0.00017 -0.00055 0.00002
Si8 -0.00016 -0.00025 -0.00034
Si9 0.00007 0.00017 -0.00019
Si10 -0.00011 0.00476 0.00045
Si11 0.00083 0.01125 -0.01438
Si12 -0.00036 0.00021 -0.00069
Ni1 -0.00026 -0.00028 -0.00044
Ni2 0.00026 -0.00043 0.00038
Ni3 -0.00015 0.00002 -0.00036
Ni4 0.00000 -0.00013 0.00017
Ni5 -0.00001 0.00031 0.00003
Ni6 -0.00007 0.00028 0.00075
Ni7 0.00007 0.00208 -0.00404
Ni8 0.00000 -0.00017 0.00071
Ni9 0.00008 0.00018 -0.00015
Ni10 0.00021 0.00018 0.00155
Ni11 -0.00014 0.00013 0.00087
Ni12 0.00013 -0.00032 0.00518
In1 0.00009 -0.00013 -0.00014
In2 0.00001 0.00014 0.00002
In3 -0.00003 -0.00138 0.00570
In4 -0.00033 0.00034 -0.00167
In5 -0.00003 0.00021 0.00008
In6 -0.00315 0.05003 -0.00794
In7 0.00267 -0.06739 0.01390
In8 0.00014 0.00072 0.00065

In7 moved by 0.00006 -0.01500 0.00000; energy -122683.877831
Si1 0.00000 0.00015 0.00037
Si2 0.00003 0.00040 0.00000
Si3 0.00000 0.00002 -0.00043
Si4 -0.00004 0.00003 0.00034
Si5 0.00004 0.00014 0.00009
Si6 0.00010 0.00006 0.00042
Si7 0.00007 -0.00016 -0.00020
Si8 -0.00010 -0.00041 0.00030
Si9 0.00001 0.00009 -0.00021
Si10 -0.00007 -0.00493 -0.00135
Si11 -0.00095 -0.01150 0.01461
Si12 0.00010 0.00005 0.00026
Ni1 -0.00019 -0.00044 -0.00041
Ni2 0.00013 -0.00061 -0.00029
Ni3 -0.00013 -0.00011 -0.00050
Ni4 0.00008 0.00022 -0.00050
Ni5 -0.00010 0.00029 -0.00049
Ni6 -0.00006 0.00037 0.00072
Ni7 -0.00059 -0.00099 0.00511
Ni8 -0.00007 -0.00027 0.00003
Ni9 -0.00004 -0.00031 0.00095
Ni10 0.00007 0.00035 -0.00073
Ni11 -0.00008 0.00021 0.00045
Ni12 0.00003 0.00017 -0.00672
In1 0.00001 0.00020 -0.00040
In2 0.00007 -0.00020 -0.00025
In3 0.00041 -0.00003 -0.00710
In4 0.00010 -0.00001 0.00111
In5 -0.00007 0.00028 -0.00004
In6 0.00293 -0.04889 0.00751
In7 -0.00206 0.06583 -0.01227
In8 0.00037 -0.00001 -0.00038

In7 moved by -0.00069 -0.00068 0.01497; energy -122683.877722
Si1 -0.00002 -0.00010 0.00017
Si2 0.00001 0.00002 0.00096
Si3 -0.00005 0.00021 -0.00046
Si4 -0.00005 0.00014 0.00013
Si5 0.00003 0.00017 0.00008
Si6 0.00015 -0.00025 -0.00001
Si7 0.00006 -0.00059 0.00320
Si8 -0.00014 -0.00017 -0.00042
Si9 0.00009 0.00016 -0.00022
Si10 0.00002 0.00054 0.00784
Si11 -0.00043 -0.01385 0.01256
Si12 0.00006 -0.00016 -0.00056
Ni1 -0.00021 -0.00050 -0.00037
Ni2 0.00023 -0.00060 0.00071
Ni3 -0.00018 -0.00008 -0.00011
Ni4 0.00012 0.00010 0.00023
Ni5 -0.00010 0.00042 -0.00055
Ni6 -0.00003 0.00034 0.00067
Ni7 -0.00027 -0.00446 0.02462
Ni8 -0.00016 -0.00017 0.00118
Ni9 0.00003 0.00024 0.00001
Ni10 0.00011 0.00082 -0.00105
Ni11 -0.00001 0.00008 0.00051
Ni12 0.00059 0.00863 0.01185
In1 -0.00002 -0.00009 -0.00028
In2 0.00010 0.00008 -0.00008
In3 -0.00069 0.00319 0.01105
In4 -0.00028 -0.00154 0.00176
In5 -0.00022 0.00024 -0.00045
In6 0.00009 -0.00848 -0.00047
In7 0.00042 0.01556 -0.07259
In8 0.00075 0.00008 0.00009

In7 moved by 0.00069 0.00068 -0.01497; energy -122683.877714
Si1 0.00004 0.00032 0.00042
Si2 -0.00002 0.00044 -0.00041
Si3 -0.00003 -0.00009 -0.00078
Si4 -0.00002 0.00002 0.00040
Si5 0.00009 0.00001 -0.00003
Si6 0.00007 -0.00004 0.00025
Si7 0.00017 -0.00015 -0.00334
Si8 -0.00012 -0.00049 0.00036
Si9 0.00000 0.00010 -0.00018
Si10 -0.00020 -0.00066 -0.00870
Si11 0.00024 0.01322 -0.01234
Si12 -0.00033 0.00041 0.00010
Ni1 -0.00024 -0.00022 -0.00047
Ni2 0.00016 -0.00046 -0.00065
Ni3 -0.00011 -0.00001 -0.00074
Ni4 -0.00004 -0.00002 -0.00054
Ni5 -0.00001 0.00020 0.00010
Ni6 -0.00010 0.00032 0.00080
Ni7 -0.00025 0.00510 -0.02133
Ni8 0.00010 -0.00027 -0.00043
Ni9 0.00001 -0.00039 0.00081
Ni10 0.00018 -0.00028 0.00188
Ni11 -0.00021 0.00027 0.00081
Ni12 -0.00045 -0.00829 -0.01296
In1 0.00012 0.00017 -0.00028
In2 -0.00003 -0.00014 -0.00015
In3 0.00114 -0.00490 -0.01306
In4 0.00005 0.00188 -0.00235
In5 0.00012 0.00025 0.00046
In6 0.00005 0.00938 0.00121
In7 -0.00015 -0.01633 0.07096
In8 -0.00025 0.00066 0.00020

In8 moved by 0.01500 -0.00001 -0.00001; energy -122683.878043
Si1 0.00003 0.00012 0.00037
Si2 -0.00001 0.00022 0.00026
Si3 -0.00003 0.00008 -0.00063
Si4 -0.00018 0.00008 0.00043
Si5 0.00010 0.00007 0.00009
Si6 0.00007 -0.00017 0.00011
Si7 0.00010 -0.00034 -0.00022
Si8 0.00006 -0.00051 0.00000
Si9 0.00012 0.00007 0.00005
Si10 -0.00006 -0.00013 -0.00048
Si11 -0.00026 -0.00013 0.00020
Si12 -0.00025 0.00007 0.00005
Ni1 -0.00014 -0.00044 -0.00059
Ni2 0.00016 -0.00056 0.00003
Ni3 -0.00011 -0.00012 -0.00049
Ni4 0.00055 0.00019 -0.00028
Ni5 -0.00009 0.00033 -0.00023
Ni6 -0.00001 0.00032 0.00071
Ni7 -0.00018 0.00048 0.00052
Ni8 -0.00084 -0.00038 0.00078
Ni9 0.00004 -0.00001 0.00051
Ni10 0.00010 0.00030 0.00042
Ni11 -0.00078 -0.00022 -0.00038
Ni12 0.00032 0.00002 -0.00113
In1 0.00003 0.00003 -0.00023
In2 0.00008 0.00003 -0.00016
In3 -0.00025 -0.00143 -0.00286
In4 0.00431 -0.00403 0.00861
In5 0.02126 -0.00262 0.00062
In6 -0.00029 0.00027 0.00036
In7 0.00083 -0.00083 0.00112
In8 -0.02470 0.00924 -0.00756

In8 moved by -0.01500 0.00001 0.00001; energy -122683.878102
Si1 -0.00001 0.00009 0.00022
Si2 0.00000 0.00024 0.00025
Si3 -0.00007 0.00005 -0.00064
Si4 0.00011 0.00008 0.00010
Si5 0.00002 0.00012 -0.00004
Si6 0.00015 -0.00011 0.00015
Si7 0.00013 -0.00038 0.00003
Si8 -0.00031 -0.00015 -0.00002
Si9 -0.00004 0.00021 -0.00047
Si10 -0.00013 -0.00003 -0.00048
Si11 0.00013 -0.00001 -0.00030
Si12 0.00000 0.00019 -0.00029
Ni1 -0.00031 -0.00027 -0.00026
Ni2 0.00023 -0.00049 0.00007
Ni3 -0.00017 0.00003 -0.00039
Ni4 -0.00046 -0.00010 -0.00005
Ni5 -0.00002 0.00027 -0.00023
Ni6 -0.00011 0.00034 0.00077
Ni7 -0.00034 0.00055 0.00064
Ni8 0.00077 -0.00008 -0.00015
Ni9 0.00000 -0.00013 0.00029
Ni10 0.00019 0.00024 0.00041
Ni11 0.00054 0.00057 0.00175
Ni12 -0.00017 -0.00003 -0.00056
In1 0.00007 0.00004 -0.00032
In2 0.00000 -0.00011 -0.00006
In3 0.00067 -0.00003 0.00147
In4 -0.00462 0.00424 -0.00890
In5 -0.02138 0.00371 -0.00112
In6 0.00036 0.00058 0.00006
In7 -0.00047 -0.00060 0.00007
In8 0.02523 -0.00903 0.00798

In8 moved by -0.00006 0.01500 0.00000; energy -122683.877764
Si1 0.00005 0.00055 0.00040
Si2 0.00000 0.00015 0.00047
Si3 0.00000 0.00000 -0.00054
Si4 -0.00004 -0.00003 0.00025
Si5 0.00007 0.00013 -0.00011
Si6 0.00010 -0.00008 0.00028
Si7 0.00016 -0.00028 -0.00003
Si8 -0.00018 -0.00039 -0.00005
Si9 0.00004 0.00044 -0.00053
Si10 -0.00023 0.00002 -0.00081
Si11 0.00005 -0.00002 -0.00061
Si12 -0.00185 0.00480 0.01590
Ni1 -0.00027 -0.00059 -0.00066
Ni2 0.00018 -0.00042 -0.00005
Ni3 -0.00019 0.00027 -0.00031
Ni4 -0.00002 0.00001 -0.00040
Ni5 -0.00006 0.00033 -0.00028
Ni6 -0.00006 0.00035 0.00077
Ni7 -0.00016 0.00054 0.00143
Ni8 -0.00032 -0.00054 0.00076
Ni9 -0.00003 -0.00033 0.00024
Ni10 0.00020 0.00048 0.00023
Ni11 -0.00024 0.00121 -0.00174
Ni12 -0.00004 0.00018 -0.00023
In1 0.00008 0.00002 -0.00025
In2 0.00004 -0.00009 -0.00020
In3 0.00118 -0.00182 0.00332
In4 -0.00491 0.00837 -0.01315
In5 -0.00327 0.05016 -0.00719
In6 -0.00015 0.00064 0.00022
In7 0.00034 -0.00036 0.00033
In8 0.00951 -0.06372 0.00254

In8 moved by 0.00006 -0.01500 0.00000; energy -122683.877799
Si1 -0.00003 -0.00032 0.00019
Si2 -0.00001 0.00031 0.00003
Si3 -0.00009 0.00012 -0.00073
Si4 -0.00003 0.00019 0.00030
Si5 0.00005 0.00005 0.00016
Si6 0.00013 -0.00020 -0.00003
Si7 0.00008 -0.00044 -0.00016
Si8 -0.00008 -0.00028 0.00003
Si9 0.00004 -0.00017 0.00013
Si10 0.00005 -0.00018 -0.00015
Si11 -0.00019 -0.00012 0.00052
Si12 0.00162 -0.00437 -0.01656
Ni1 -0.00018 -0.00013 -0.00020
Ni2 0.00021 -0.00064 0.00015
Ni3 -0.00009 -0.00037 -0.00055
Ni4 0.00011 0.00009 0.00006
Ni5 -0.00005 0.00027 -0.00017
Ni6 -0.00007 0.00030 0.00070
Ni7 -0.00036 0.00049 -0.00028
Ni8 0.00025 0.00009 -0.00002
Ni9 0.00008 0.00019 0.00055
Ni10 0.00009 0.00006 0.00059
Ni11 0.00002 -0.00086 0.00298
Ni12 0.00019 -0.00019 -0.00146
In1 0.00002 0.00005 -0.00029
In2 0.00003 0.00002 -0.00003
In3 -0.00087 0.00027 -0.00465
In4 0.00480 -0.00799 0.01291
In5 0.00289 -0.04927 0.00625
In6 0.00022 0.00021 0.00020
In7 0.00002 -0.00108 0.00085
In8 -0.00884 0.06389 -0.00134

In8 moved by -0.00069 -0.00068 0.01497; energy -122683.877722
Si1 0.00004 0.00026 0.00002
Si2 0.00001 0.00012 0.00035
Si3 -0.00003 0.00019 -0.00076
Si4 -0.00005 0.00006 0.00027
Si5 0.00011 0.00009 0.00001
Si6 0.00009 -0.00002 0.00022
Si7 0.00015 -0.00046 0.00087
Si8 -0.00017 -0.00003 0.00110
Si9 0.00005 0.00092 0.00469
Si10 -0.00016 -0.00003 -0.00080
Si11 0.00009 -0.00041 -0.00069
Si12 -0.00147 0.01564 0.02905
Ni1 -0.00023 -0.00024 -0.00033
Ni2 0.00020 -0.00051 0.00012
Ni3 -0.00024 -0.00074 -0.00018
Ni4 0.00003 0.00023 0.00115
Ni5 -0.00010 0.00026 -0.00026
Ni6 -0.00006 0.00041 0.00067
Ni7 -0.00033 0.00065 0.00018
Ni8 0.00027 -0.00078 0.00373
Ni9 -0.00003 -0.00038 -0.00006
Ni10 0.00012 0.00054 -0.00022
Ni11 -0.00003 -0.00294 0.00609
Ni12 -0.00001 0.00012 0.00041
In1 0.00004 -0.00013 -0.00033
In2 0.00004 -0.00005 -0.00016
In3 -0.00439 0.00800 0.01776
In4 0.01092 -0.01647 0.01840
In5 0.00188 -0.00955 -0.00041
In6 0.00018 0.00034 -0.00245
In7 0.00012 -0.00021 0.00054
In8 -0.00705 0.00513 -0.07900

In8 moved by 0.00069 0.00068 -0.01497; energy -122683.877608
Si1 -0.00002 -0.00006 0.00058
Si2 -0.00002 0.00034 0.00015
Si3 -0.00006 -0.00007 -0.00050
Si4 -0.00002 0.00010 0.00025
Si5 0.00001 0.00010 0.00005
Si6 0.00014 -0.00026 0.00002
Si7 0.00008 -0.00026 -0.00106
Si8 -0.00009 -0.00060 -0.00118
Si9 0.00003 -0.00066 -0.00517
Si10 -0.00003 -0.00013 -0.00014
Si11 -0.00022 0.00025 0.00059
Si12 0.00126 -0.01633 -0.03125
Ni1 -0.00022 -0.00047 -0.00052
Ni2 0.00020 -0.00055 -0.00002
Ni3 -0.00004 0.00065 -0.00068
Ni4 0.00005 -0.00014 -0.00150
Ni5 -0.00002 0.00034 -0.00020
Ni6 -0.00007 0.00025 0.00081
Ni7 -0.00018 0.00038 0.00101
Ni8 -0.00033 0.00033 -0.00305
Ni9 0.00008 0.00023 0.00086
Ni10 0.00017 0.00000 0.00106
Ni11 -0.00017 0.00362 -0.00543
Ni12 0.00016 -0.00013 -0.00216
In1 0.00006 0.00021 -0.00022
In2 0.00004 -0.00002 -0.00006
In3 0.00448 -0.00912 -0.01826
In4 -0.01067 0.01621 -0.01845
In5 -0.00191 0.01006 0.00080
In6 -0.00009 0.00050 0.00284
In7 0.00025 -0.00122 0.00063
In8 0.00715 -0.00357 0.08019
```

The force constants are Φ(iα, jβ) = −ΔF(jβ)/Δu(iα), with the forces at rest taken off. In the first cell the force on Si1 changes by -0.22139 eV/Å along its shift, so its spring that way is 0.22139/0.015 = 14.759 eV/Å² from this one sense. The two senses are averaged, and symmetry supplies the other atoms.

An exact Φ is symmetric, and each row sums to zero over the atoms, since moving the whole crystal costs nothing. The raw one is asymmetric by 0.00012 eV/Å² in root mean square and 0.0016 at most, and its sums miss zero by up to 0.00011. Both faults were taken out. That repair, weighted by the masses and applied to a mode's eigenvector, measures the mode's noise, which is taken as no less than the root-mean-square asymmetry divided by the mode's mean mass, weighted by the squared displacements. For the lowest mode its size is 5.07e-06 eV/Å²/amu, which is worth 521.47 × √5.07e-06 = 1.2 cm⁻¹. A mode whose frequency is under its own noise can't be told from zero.

Each site's own block of Φ gives the springs that hold it when all other atoms stand still, and the frequencies at which it would rattle alone:

| Site | Atoms | Principal springs (eV/Å²) | Lone frequencies (cm⁻¹) |
| --- | --- | --- | --- |
| Si1 | 1 | 4.48 7.57 14.76 | 208 271 378 |
| Si2 | 1 | 4.10 8.09 14.23 | 199 280 371 |
| Si3 | 1 | 7.40 9.74 11.61 | 268 307 335 |
| Si4 | 1 | 6.20 8.65 10.67 | 245 289 321 |
| Si5 | 1 | 6.12 7.36 10.79 | 244 267 323 |
| Si6 | 1 | 6.85 9.19 12.16 | 257 298 343 |
| Si7 | 1 | 4.51 8.12 14.27 | 209 280 372 |
| Si8 | 1 | 4.73 8.05 14.58 | 214 279 376 |
| Si9 | 1 | 8.44 9.51 11.88 | 286 304 339 |
| Si10 | 1 | 8.53 9.42 12.04 | 287 302 341 |
| Si11 | 1 | 7.14 8.87 11.47 | 263 293 333 |
| Si12 | 1 | 7.00 8.85 11.59 | 260 293 335 |
| Ni1 | 1 | 7.56 9.55 10.72 | 187 210 223 |
| Ni2 | 1 | 9.07 9.19 11.87 | 205 206 234 |
| Ni3 | 1 | 6.50 9.07 20.72 | 174 205 310 |
| Ni4 | 1 | 6.18 9.00 20.92 | 169 204 311 |
| Ni5 | 1 | 4.65 8.80 10.67 | 147 202 222 |
| Ni6 | 1 | 4.55 7.21 9.68 | 145 183 212 |
| Ni7 | 1 | 9.03 9.74 12.05 | 205 212 236 |
| Ni8 | 1 | 9.02 9.64 12.07 | 204 211 236 |
| Ni9 | 1 | 7.81 9.05 19.99 | 190 205 304 |
| Ni10 | 1 | 4.45 9.28 20.46 | 144 207 308 |
| Ni11 | 1 | 3.89 9.77 10.98 | 134 213 226 |
| Ni12 | 1 | 3.98 9.87 11.05 | 136 214 226 |
| In1 | 1 | 4.00 5.46 7.90 | 97 114 137 |
| In2 | 1 | 3.92 5.23 8.39 | 96 111 141 |
| In3 | 1 | 1.33 2.44 4.49 | 56 76 103 |
| In4 | 1 | 1.32 2.45 4.52 | 56 76 103 |
| In5 | 1 | 3.21 3.77 5.50 | 87 94 114 |
| In6 | 1 | 1.49 4.34 5.49 | 59 101 114 |
| In7 | 1 | 3.19 3.72 5.50 | 87 94 114 |
| In8 | 1 | 1.47 4.33 5.45 | 59 101 114 |

### The modes

Dividing Φ by the square roots of the two masses gives the dynamical matrix, whose eigenvalues are the squared frequencies. Three are the crystal's rigid translations, which leaves 93 optical modes. The matrix was first split by the point group's representations, so that each mode has a label however close two frequencies lie. By symmetry the optical modes are 93A, allowed in both Raman and infrared spectra.

For the highest mode the eigenvalue is 0.6083 eV/Å²/amu, and 521.47 × √0.6083 = 406.7 cm⁻¹. The number of atoms that take part is the inverse of the sum of the squares of their shares of the kinetic energy.

| Mode | cm⁻¹ | THz | Symmetry | Allowed in | Atoms taking part | Kinetic energy and motion |
| --- | --- | --- | --- | --- | --- | --- |
| 1 | 12.6 | 0.38 | A | Raman and infrared | 2.7 | In 90% |
| 2 | 21.7 | 0.65 | A | Raman and infrared | 11.6 | In 61%, Ni 26% |
| 3 | 22.2 | 0.66 | A | Raman and infrared | 8.3 | In 69%, Ni 21% |
| 4 | 23.1 | 0.69 | A | Raman and infrared | 14.3 | In 53%, Ni 32%, Si 15% |
| 5 | 35.8 | 1.07 | A | Raman and infrared | 7.5 | In 82% |
| 6 | 42.8 | 1.28 | A | Raman and infrared | 13.7 | In 58%, Ni 29% |
| 7 | 43.4 | 1.30 | A | Raman and infrared | 10.8 | In 74%, Ni 18% |
| 8 | 48.7 | 1.46 | A | Raman and infrared | 16.9 | In 46%, Ni 37%, Si 17% |
| 9 | 49.4 | 1.48 | A | Raman and infrared | 11.6 | In 58%, Ni 29% |
| 10 | 54.0 | 1.62 | A | Raman and infrared | 9.4 | In 67%, Ni 24% |
| 11 | 56.6 | 1.70 | A | Raman and infrared | 7.6 | In 85% |
| 12 | 59.9 | 1.80 | A | Raman and infrared | 13.0 | In 57%, Ni 31% |
| 13 | 65.2 | 1.95 | A | Raman and infrared | 14.0 | In 69%, Ni 22% |
| 14 | 73.8 | 2.21 | A | Raman and infrared | 20.8 | Ni 45%, In 37%, Si 18% |
| 15 | 81.2 | 2.44 | A | Raman and infrared | 16.3 | Ni 62%, Si 20%, In 18% |
| 16 | 83.6 | 2.51 | A | Raman and infrared | 14.0 | Ni 54%, In 35% |
| 17 | 85.6 | 2.57 | A | Raman and infrared | 16.7 | In 50%, Ni 37% |
| 18 | 86.5 | 2.59 | A | Raman and infrared | 3.8 | In 84% |
| 19 | 92.6 | 2.78 | A | Raman and infrared | 19.2 | In 46%, Ni 41% |
| 20 | 94.0 | 2.82 | A | Raman and infrared | 15.0 | In 49%, Ni 42% |
| 21 | 99.7 | 2.99 | A | Raman and infrared | 7.7 | In 63%, Ni 25% |
| 22 | 102.2 | 3.06 | A | Raman and infrared | 9.1 | In 62%, Ni 29% |
| 23 | 104.0 | 3.12 | A | Raman and infrared | 15.3 | In 48%, Ni 39% |
| 24 | 107.7 | 3.23 | A | Raman and infrared | 7.7 | Ni 48%, In 42% |
| 25 | 109.7 | 3.29 | A | Raman and infrared | 13.4 | In 52%, Ni 40% |
| 26 | 110.0 | 3.30 | A | Raman and infrared | 17.6 | Ni 57%, In 27%, Si 16% |
| 27 | 110.3 | 3.31 | A | Raman and infrared | 16.4 | Ni 49%, In 33%, Si 18% |
| 28 | 112.3 | 3.37 | A | Raman and infrared | 15.7 | Ni 50%, In 37% |
| 29 | 113.2 | 3.39 | A | Raman and infrared | 13.1 | In 63%, Ni 26% |
| 30 | 122.9 | 3.68 | A | Raman and infrared | 12.7 | In 47%, Ni 46% |
| 31 | 124.3 | 3.73 | A | Raman and infrared | 10.6 | Ni 48%, In 46% |
| 32 | 124.4 | 3.73 | A | Raman and infrared | 9.5 | In 47%, Ni 47% |
| 33 | 125.7 | 3.77 | A | Raman and infrared | 13.6 | In 46%, Ni 43% |
| 34 | 132.5 | 3.97 | A | Raman and infrared | 2.3 | Ni 91% |
| 35 | 134.9 | 4.04 | A | Raman and infrared | 11.1 | In 51%, Ni 43% |
| 36 | 135.0 | 4.05 | A | Raman and infrared | 2.2 | Ni 97% |
| 37 | 137.8 | 4.13 | A | Raman and infrared | 15.3 | Ni 44%, In 44% |
| 38 | 144.9 | 4.34 | A | Raman and infrared | 15.9 | In 49%, Ni 35%, Si 16% |
| 39 | 145.6 | 4.37 | A | Raman and infrared | 13.5 | Ni 46%, In 46% |
| 40 | 146.1 | 4.38 | A | Raman and infrared | 7.7 | In 54%, Ni 34% |
| 41 | 150.8 | 4.52 | A | Raman and infrared | 5.3 | In 95% |
| 42 | 153.2 | 4.59 | A | Raman and infrared | 4.2 | In 51%, Ni 43% |
| 43 | 159.2 | 4.77 | A | Raman and infrared | 6.6 | Ni 68%, In 17%, Si 15% |
| 44 | 181.4 | 5.44 | A | Raman and infrared | 3.2 | Ni 80%, Si 18% |
| 45 | 181.8 | 5.45 | A | Raman and infrared | 9.0 | Ni 63%, Si 27% |
| 46 | 187.4 | 5.62 | A | Raman and infrared | 7.3 | Ni 76%, Si 15% |
| 47 | 198.0 | 5.94 | A | Raman and infrared | 3.5 | Ni 77%, Si 22% |
| 48 | 203.9 | 6.11 | A | Raman and infrared | 3.2 | Ni 77%, Si 23% |
| 49 | 205.6 | 6.16 | A | Raman and infrared | 3.5 | Ni 77%, Si 23% |
| 50 | 211.3 | 6.33 | A | Raman and infrared | 5.2 | Ni 75%, Si 24% |
| 51 | 215.0 | 6.45 | A | Raman and infrared | 4.8 | Ni 74%, Si 26% |
| 52 | 219.9 | 6.59 | A | Raman and infrared | 6.1 | Ni 50%, Si 49% |
| 53 | 221.5 | 6.64 | A | Raman and infrared | 10.8 | Ni 54%, Si 45% |
| 54 | 231.5 | 6.94 | A | Raman and infrared | 5.3 | Ni 57%, Si 43% |
| 55 | 234.8 | 7.04 | A | Raman and infrared | 9.9 | Si 54%, Ni 46%; stretches Ni–Si |
| 56 | 236.5 | 7.09 | A | Raman and infrared | 8.0 | Si 52%, Ni 47%; stretches Ni–Si |
| 57 | 239.4 | 7.18 | A | Raman and infrared | 10.1 | Ni 52%, Si 47% |
| 58 | 239.5 | 7.18 | A | Raman and infrared | 3.4 | Si 69%, Ni 31%; stretches Ni–Si |
| 59 | 246.7 | 7.39 | A | Raman and infrared | 8.0 | Si 57%, Ni 39% |
| 60 | 253.7 | 7.61 | A | Raman and infrared | 12.9 | Si 53%, Ni 45% |
| 61 | 255.5 | 7.66 | A | Raman and infrared | 8.4 | Si 65%, Ni 32% |
| 62 | 258.3 | 7.74 | A | Raman and infrared | 6.8 | Si 74%, Ni 23% |
| 63 | 261.5 | 7.84 | A | Raman and infrared | 4.0 | Si 75%, Ni 23% |
| 64 | 262.4 | 7.87 | A | Raman and infrared | 9.6 | Si 66%, Ni 31% |
| 65 | 268.3 | 8.04 | A | Raman and infrared | 3.0 | Si 72%, Ni 28%; stretches Ni–Si |
| 66 | 282.1 | 8.46 | A | Raman and infrared | 4.1 | Si 72%, Ni 28%; stretches Ni–Si |
| 67 | 282.6 | 8.47 | A | Raman and infrared | 5.8 | Si 72%, Ni 28%; stretches Ni–Si |
| 68 | 282.8 | 8.48 | A | Raman and infrared | 4.3 | Si 72%, Ni 28%; stretches Ni–Si |
| 69 | 289.3 | 8.67 | A | Raman and infrared | 3.2 | Si 85%; stretches Ni–Si |
| 70 | 291.1 | 8.73 | A | Raman and infrared | 7.2 | Si 62%, Ni 38%; stretches Ni–Si |
| 71 | 293.5 | 8.80 | A | Raman and infrared | 3.9 | Si 96%; stretches Ni–Si |
| 72 | 315.1 | 9.45 | A | Raman and infrared | 3.5 | Si 80%, Ni 19%; stretches Ni–Si |
| 73 | 316.2 | 9.48 | A | Raman and infrared | 4.2 | Si 76%, Ni 23%; stretches Ni–Si |
| 74 | 327.6 | 9.82 | A | Raman and infrared | 4.3 | Si 71%, Ni 28%; stretches Ni–Si |
| 75 | 331.7 | 9.94 | A | Raman and infrared | 3.0 | Si 87%; stretches Ni–Si |
| 76 | 335.0 | 10.04 | A | Raman and infrared | 3.4 | Si 93%; stretches Ni–Si |
| 77 | 350.5 | 10.51 | A | Raman and infrared | 2.7 | Si 82%, Ni 18%; stretches Ni–Si |
| 78 | 354.7 | 10.63 | A | Raman and infrared | 3.2 | Si 80%, Ni 20%; stretches Ni–Si |
| 79 | 356.1 | 10.68 | A | Raman and infrared | 3.3 | Si 80%, Ni 19%; stretches Ni–Si |
| 80 | 356.5 | 10.69 | A | Raman and infrared | 3.1 | Si 73%, Ni 27%; stretches Ni–Si |
| 81 | 365.3 | 10.95 | A | Raman and infrared | 2.8 | Si 84%, Ni 15%; stretches Ni–Si |
| 82 | 371.4 | 11.13 | A | Raman and infrared | 3.2 | Si 74%, Ni 25%; stretches Ni–Si |
| 83 | 372.5 | 11.17 | A | Raman and infrared | 2.3 | Si 80%, Ni 20%; stretches Ni–Si |
| 84 | 372.7 | 11.17 | A | Raman and infrared | 3.4 | Si 75%, Ni 25%; stretches Ni–Si |
| 85 | 379.3 | 11.37 | A | Raman and infrared | 2.7 | Si 84%, Ni 16%; stretches Ni–Si |
| 86 | 381.1 | 11.43 | A | Raman and infrared | 4.3 | Si 77%, Ni 23%; stretches Ni–Si |
| 87 | 381.7 | 11.44 | A | Raman and infrared | 4.2 | Si 84%, Ni 15%; stretches Ni–Si |
| 88 | 393.6 | 11.80 | A | Raman and infrared | 2.3 | Si 95%; stretches Ni–Si |
| 89 | 397.9 | 11.93 | A | Raman and infrared | 2.6 | Ni 90% |
| 90 | 399.3 | 11.97 | A | Raman and infrared | 3.1 | Si 78%, Ni 22%; stretches Ni–Si |
| 91 | 400.4 | 12.00 | A | Raman and infrared | 3.3 | Ni 78%, Si 22%; stretches Ni–Si |
| 92 | 402.2 | 12.06 | A | Raman and infrared | 3.3 | Si 75%, Ni 25%; stretches Ni–Si |
| 93 | 406.7 | 12.19 | A | Raman and infrared | 3.0 | Si 77%, Ni 23%; stretches Ni–Si |

The eigenvectors of the lowest and highest modes follow, weighted by mass and of unit length, with one partner of any degenerate set:

| Atom | 13 cm⁻¹ (A) | 22 cm⁻¹ (A) | 22 cm⁻¹ (A) | 402 cm⁻¹ (A) | 407 cm⁻¹ (A) |
| --- | --- | --- | --- | --- | --- |
| Si1 | 0.052 0.000 -0.008 | -0.092 -0.027 0.002 | 0.022 -0.028 -0.011 | 0.008 -0.001 0.002 | 0.692 0.013 0.001 |
| Si2 | 0.051 -0.002 -0.007 | 0.085 0.049 -0.007 | -0.049 0.119 -0.002 | -0.595 -0.012 0.007 | 0.000 0.000 0.000 |
| Si3 | 0.053 -0.001 -0.008 | 0.057 0.043 -0.005 | -0.041 0.110 0.003 | 0.038 0.014 -0.018 | 0.000 0.000 0.000 |
| Si4 | 0.054 0.000 -0.008 | -0.071 -0.017 0.006 | 0.011 -0.004 0.004 | -0.001 0.000 -0.003 | -0.027 -0.006 0.002 |
| Si5 | 0.054 0.000 -0.008 | -0.065 -0.007 0.005 | 0.008 0.019 0.002 | 0.003 0.003 0.001 | 0.023 0.001 0.002 |
| Si6 | 0.054 -0.001 -0.008 | 0.053 0.041 -0.004 | -0.040 0.109 0.000 | -0.051 -0.018 0.001 | 0.000 -0.002 -0.001 |
| Si7 | 0.049 -0.001 -0.008 | 0.097 0.048 -0.008 | -0.053 0.117 0.002 | -0.619 -0.013 0.012 | -0.004 0.000 -0.001 |
| Si8 | 0.050 0.000 -0.008 | -0.104 -0.026 0.007 | 0.028 -0.029 -0.006 | -0.013 0.002 0.004 | 0.537 0.013 -0.008 |
| Si9 | 0.047 -0.001 -0.005 | -0.122 -0.036 0.005 | 0.039 -0.045 -0.001 | 0.001 -0.001 -0.002 | -0.029 -0.006 0.004 |
| Si10 | 0.046 -0.002 -0.004 | 0.118 0.050 -0.006 | -0.055 0.105 0.000 | 0.050 0.014 -0.013 | 0.000 0.000 0.000 |
| Si11 | 0.044 -0.003 -0.007 | 0.119 0.047 -0.014 | -0.055 0.106 0.011 | -0.057 -0.014 -0.001 | 0.000 0.001 0.001 |
| Si12 | 0.045 -0.001 -0.007 | -0.123 -0.035 0.014 | 0.041 -0.052 -0.009 | -0.002 -0.004 -0.001 | 0.041 0.007 0.001 |
| Ni1 | 0.077 0.000 -0.012 | -0.095 -0.019 0.006 | 0.013 0.009 -0.005 | -0.001 0.000 0.002 | -0.129 0.003 -0.003 |
| Ni2 | 0.077 -0.001 -0.012 | 0.082 0.061 -0.008 | -0.059 0.158 0.002 | 0.126 -0.006 0.008 | -0.001 0.000 0.000 |
| Ni3 | 0.074 -0.001 -0.012 | -0.149 -0.040 0.014 | 0.038 -0.041 0.010 | 0.002 -0.020 -0.003 | -0.313 0.001 -0.007 |
| Ni4 | 0.074 0.000 -0.014 | -0.139 -0.039 0.007 | 0.035 -0.039 -0.007 | 0.000 0.020 -0.003 | -0.311 -0.021 0.009 |
| Ni5 | 0.078 -0.001 -0.012 | 0.075 0.059 0.000 | -0.057 0.156 0.012 | -0.020 0.007 0.000 | 0.000 0.001 0.000 |
| Ni6 | 0.078 0.000 -0.013 | -0.087 -0.011 0.023 | 0.009 0.027 0.044 | 0.000 -0.001 0.000 | 0.011 0.000 0.000 |
| Ni7 | 0.067 -0.007 -0.017 | 0.165 0.069 -0.012 | -0.082 0.159 0.005 | 0.152 -0.005 0.005 | 0.001 0.000 0.000 |
| Ni8 | 0.068 -0.005 -0.018 | -0.173 -0.049 0.013 | 0.053 -0.068 -0.004 | 0.003 0.000 0.002 | -0.131 0.002 0.001 |
| Ni9 | 0.073 -0.003 -0.011 | 0.133 0.069 -0.008 | -0.075 0.166 0.006 | 0.377 -0.054 0.011 | 0.001 0.000 0.000 |
| Ni10 | 0.072 -0.002 -0.013 | 0.135 0.069 -0.009 | -0.074 0.166 0.002 | 0.241 0.071 -0.016 | 0.001 0.000 0.000 |
| Ni11 | 0.068 -0.001 -0.009 | -0.178 -0.052 0.004 | 0.057 -0.073 0.003 | -0.001 0.002 0.000 | 0.024 -0.002 0.001 |
| Ni12 | 0.067 -0.003 -0.007 | 0.171 0.070 -0.005 | -0.082 0.156 -0.013 | -0.034 0.005 -0.001 | 0.000 0.000 0.000 |
| In1 | 0.112 -0.001 -0.016 | 0.045 0.063 -0.007 | -0.059 0.191 -0.005 | 0.004 0.001 -0.001 | -0.001 0.000 0.000 |
| In2 | 0.112 0.000 -0.016 | -0.044 0.058 0.009 | -0.023 0.187 0.020 | 0.000 0.000 0.001 | -0.001 0.000 0.000 |
| In3 | -0.637 -0.107 0.089 | -0.012 -0.098 0.101 | 0.041 -0.469 -0.128 | 0.000 0.000 0.000 | 0.000 0.000 0.000 |
| In4 | -0.641 -0.109 0.084 | 0.027 -0.145 -0.119 | 0.026 -0.447 0.067 | 0.000 0.000 0.000 | 0.000 0.000 0.000 |
| In5 | 0.061 0.065 0.017 | -0.297 -0.162 -0.020 | 0.144 -0.179 -0.013 | 0.000 0.000 0.000 | -0.004 0.000 0.000 |
| In6 | 0.006 0.053 -0.015 | 0.390 0.100 -0.048 | -0.037 0.058 0.083 | 0.000 0.000 0.000 | 0.000 0.000 0.000 |
| In7 | 0.059 0.063 0.020 | 0.311 0.130 0.004 | -0.078 0.058 -0.054 | 0.004 0.000 0.000 | 0.000 0.000 0.000 |
| In8 | 0.008 0.056 -0.015 | -0.355 -0.144 0.066 | 0.218 -0.213 -0.005 | 0.000 0.000 0.000 | 0.000 0.000 0.000 |

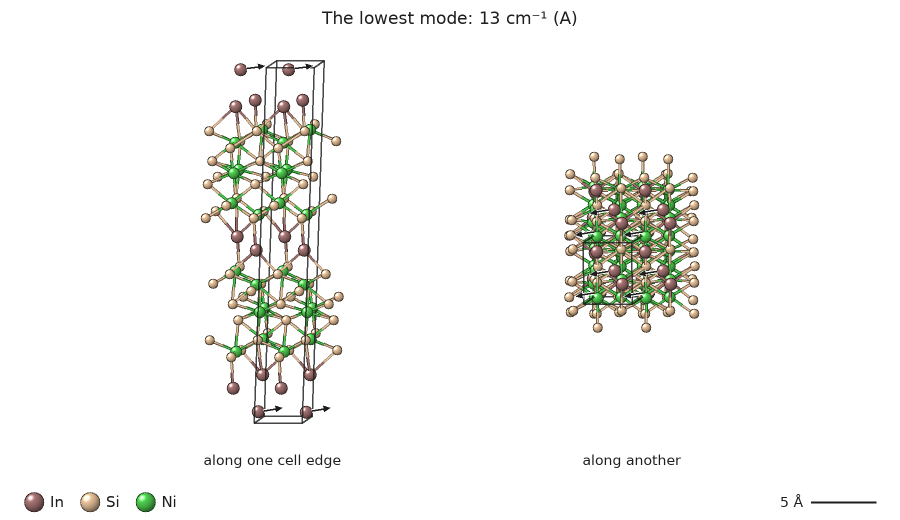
The lowest mode of polymorph S8 of In2Ni3Si3, at 13 cm⁻¹ (A). Its kinetic energy and motion: In 90%. The arrows give the atoms' displacements, much enlarged and seen along two edges of the cell. Those under 15% of the largest are left out.

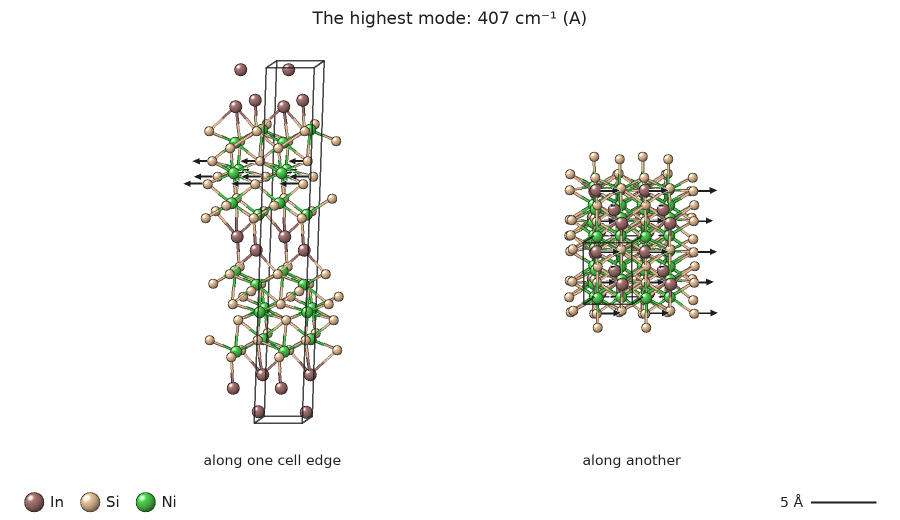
The highest mode of polymorph S8 of In2Ni3Si3, at 407 cm⁻¹ (A). Its kinetic energy and motion: Si 77%, Ni 23%; stretches Ni–Si. The arrows give the atoms' displacements, much enlarged and seen along two edges of the cell. Those under 15% of the largest are left out.

### Convergence and error bars

To test the settings, a mode was frozen in, by 0.03 Å for the atom that moves most, in both senses. The table has its normal coordinate Q in Å √amu, and the returned forces projected on it, in eV/(Å √amu). The frequency is 521.47 times the root of (F₋ − F₊)/2Q.

| Mode | k-mesh | Cutoff (eV) | Q | F₊ | F₋ | cm⁻¹ |
| --- | --- | --- | --- | --- | --- | --- |
| 13 cm⁻¹ (A) | 10×8×2 | 500 | 0.49024 | -0.000297 | 0.000278 | 12.62 |
| 13 cm⁻¹ (A) | 14×11×2 | 500 | 0.49024 | -0.000274 | 0.000327 | 12.91 |
| 13 cm⁻¹ (A) | 10×8×2 | 650 | 0.49024 | -0.000296 | 0.000277 | 12.60 |
| 407 cm⁻¹ (A) | 10×8×2 | 500 | 0.22981 | -0.140103 | 0.139941 | 407.04 |
| 407 cm⁻¹ (A) | 14×11×2 | 500 | 0.22981 | -0.140802 | 0.139509 | 407.24 |
| 407 cm⁻¹ (A) | 10×8×2 | 650 | 0.22981 | -0.140108 | 0.139940 | 407.05 |

So the mode at 13 cm⁻¹ (A) moves by 0.29 for the finer mesh, 0.02 for the higher cutoff, 0.02 for freezing the mode in place of single atoms and 0.05 for the noise in the force constants, which add in quadrature to ±0.3 cm⁻¹.

So the mode at 407 cm⁻¹ (A) moves by 0.19 for the finer mesh, 0.00 for the higher cutoff, 0.34 for freezing the mode in place of single atoms and 0.01 for the noise in the force constants, which add in quadrature to ±0.4 cm⁻¹.

The error bars are numerical, and rounded up. They leave out the functional's own error, which is usually the larger, and all effects of temperature.

### Against the learned potential

The search for structures calculated the same modes in its learned interatomic potential, which is neither PET-MAD nor PET-OMat, and returned the frequencies in the last column.

| Place | DFT (cm⁻¹) | Potential (cm⁻¹) |
| --- | --- | --- |
| 1 | 13 | 15 |
| 2 | 22 | 20 |
| 3 | 22 | 22 |
| 4 | 23 | 24 |
| 5 | 36 | 36 |
| 6 | 43 | 43 |
| 7 | 43 | 45 |
| 8 | 49 | 49 |
| 9 | 49 | 50 |
| 10 | 54 | 55 |
| 11 | 57 | 59 |
| 12 | 60 | 59 |
| 13 | 65 | 65 |
| 14 | 74 | 69 |
| 15 | 81 | 82 |
| 16 | 84 | 83 |
| 17 | 86 | 84 |
| 18 | 87 | 86 |
| 19 | 93 | 93 |
| 20 | 94 | 94 |
| 21 | 100 | 101 |
| 22 | 102 | 102 |
| 23 | 104 | 102 |
| 24 | 108 | 107 |
| 25 | 110 | 108 |
| 26 | 110 | 110 |
| 27 | 110 | 111 |
| 28 | 112 | 113 |
| 29 | 113 | 115 |
| 30 | 123 | 121 |
| 31 | 124 | 122 |
| 32 | 124 | 122 |
| 33 | 126 | 125 |
| 34 | 133 | 134 |
| 35 | 135 | 140 |
| 36 | 135 | 142 |
| 37 | 138 | 143 |
| 38 | 145 | 145 |
| 39 | 146 | 145 |
| 40 | 146 | 149 |
| 41 | 151 | 151 |
| 42 | 153 | 154 |
| 43 | 159 | 157 |
| 44 | 181 | 179 |
| 45 | 182 | 180 |
| 46 | 187 | 183 |
| 47 | 198 | 195 |
| 48 | 204 | 196 |
| 49 | 206 | 199 |
| 50 | 211 | 205 |
| 51 | 215 | 212 |
| 52 | 220 | 218 |
| 53 | 221 | 220 |
| 54 | 231 | 229 |
| 55 | 235 | 230 |
| 56 | 237 | 233 |
| 57 | 239 | 238 |
| 58 | 240 | 241 |
| 59 | 247 | 245 |
| 60 | 254 | 251 |
| 61 | 255 | 253 |
| 62 | 258 | 258 |
| 63 | 261 | 260 |
| 64 | 262 | 263 |
| 65 | 268 | 263 |
| 66 | 282 | 270 |
| 67 | 283 | 271 |
| 68 | 283 | 282 |
| 69 | 289 | 288 |
| 70 | 291 | 292 |
| 71 | 294 | 295 |
| 72 | 315 | 308 |
| 73 | 316 | 312 |
| 74 | 328 | 322 |
| 75 | 332 | 323 |
| 76 | 335 | 328 |
| 77 | 350 | 345 |
| 78 | 355 | 345 |
| 79 | 356 | 347 |
| 80 | 357 | 351 |
| 81 | 365 | 362 |
| 82 | 371 | 366 |
| 83 | 372 | 366 |
| 84 | 373 | 368 |
| 85 | 379 | 374 |
| 86 | 381 | 376 |
| 87 | 382 | 377 |
| 88 | 394 | 398 |
| 89 | 398 | 398 |
| 90 | 399 | 400 |
| 91 | 400 | 404 |
| 92 | 402 | 410 |
| 93 | 407 | 415 |

Paired in order of frequency, the learned potential's 93 optical modes differ from DFT's by 4 cm⁻¹ in root mean square, and by 12 at most. Above 100 cm⁻¹ the potential is 1.0% lower at the median. Its lowest is 15 cm⁻¹ and its highest 415. Each method is on its own relaxed cell.

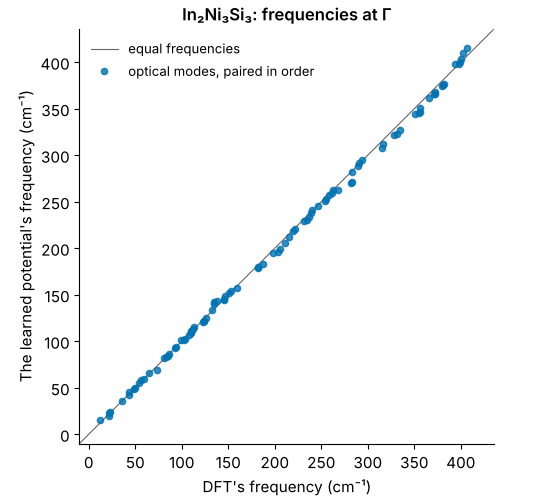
The optical frequencies at Γ of polymorph S8 of In2Ni3Si3, in the learned potential against DFT, paired in order of frequency and not by symmetry. An imaginary frequency is drawn as negative.


```
Our DFT code, r²SCAN+rVV10, a relaxation of the cell and the atoms: 32 atoms (P1 at rest), 10×8×2 k-points, 500 eV, 22 s on one NVIDIA H100 GPU
Our DFT code, r²SCAN+rVV10, the forces and stress at rest: 32 atoms (P1 at rest), 10×8×2 k-points, 500 eV, 8 s on one NVIDIA H100 GPU
Our DFT code, r²SCAN+rVV10, the forces of a displaced cell: 32 atoms (P1 at rest), 10×8×2 k-points, 500 eV, 8 s (median of 192 runs) on one NVIDIA H100 GPU
Our DFT code, r²SCAN+rVV10, the forces of a frozen mode: 32 atoms (P1 at rest), 10×8×2 k-points, 500 eV, 8 s (median of 4 runs) on one NVIDIA H100 GPU
Our DFT code, r²SCAN+rVV10, the forces of a frozen mode: 32 atoms (P1 at rest), 14×11×2 k-points, 500 eV, 12 s (median of 4 runs) on one NVIDIA H100 GPU
Our DFT code, r²SCAN+rVV10, the forces of a frozen mode: 32 atoms (P1 at rest), 10×8×2 k-points, 650 eV, 8 s (median of 4 runs) on one NVIDIA H100 GPU
```

### Limits

Only Γ was calculated, so these modes say nothing of distortions that enlarge the cell. They are harmonic, at 0 K.

## Isotope shifts of the vibrations: polymorph S8 of In2Ni3Si3

The modes are from r²SCAN+rVV10, in our DFT code. The log of the vibrations tells of the occupations.

Changing an isotope changes the masses and leaves the force constants alone, so the shifts show which atoms each line belongs to. The dynamical matrix was built again from the force constants that were calculated for the vibrations at Γ, with each of the elements below in turn given another mass, and modes were paired by the overlap of their eigenvectors. A star marks a pair whose squared overlap is under 0.7, where the new mass mixes neighbouring modes and the shift means little. The masses are physical constants.

| Element | Usual mass (amu) | Substituted mass (amu) |
| --- | --- | --- |
| Si | 28.085 | 29.974 |
| Ni | 58.693 | 61.928 |

| cm⁻¹ | Symmetry | Si's share (%), and shift with ³⁰Si (cm⁻¹) | Ni's share (%), and shift with ⁶²Ni (cm⁻¹) |
| --- | --- | --- | --- |
| 12.6 | A | 3, -0.01 | 7, -0.02 |
| 21.7 | A | 13, -0.09 | 26, -0.16 |
| 22.2 | A | 10, -0.08 | 21, -0.14 |
| 23.1 | A | 15, -0.12 | 32, -0.19 |
| 35.8 | A | 5, -0.07 | 12, -0.12 |
| 42.8 | A | 13, -0.19 | 29, -0.34 |
| 43.4 | A | 8, -0.11 | 18, -0.20 |
| 48.7 | A | 17, -0.29 | 37, -0.50 |
| 49.4 | A | 13, -0.21 | 29, -0.37 |
| 54.0 | A | 9, -0.17 | 24, -0.35 |
| 56.6 | A | 5, -0.09 | 10, -0.15 |
| 59.9 | A | 13, -0.25 | 31, -0.50 |
| 65.2 | A | 9, -0.19 | 22, -0.38 |
| 73.8 | A | 18, -0.46 | 45, -0.90 |
| 81.2 | A | 20, -0.55 | 62, -1.37 |
| 83.6 | A | 12, -0.33 | 54, -1.23 |
| 85.6 | A | 13, -0.36 | 37, -0.88 |
| 86.5 | A | 4, -0.12 | 12, -0.27 |
| 92.6 | A | 13, -0.41 | 41, -1.03 |
| 94.0 | A | 9, -0.29 | 42, -1.09 |
| 99.7 | A | 12, -0.41 | 25, -0.71 |
| 102.2 | A | 10, -0.33 | 29, -0.83 |
| 104.0 | A | 13, -0.46 | 39, -1.12 |
| 107.7 | A | 10, -0.37 | 48, -1.35 |
| 109.7 | A | 9, -0.26* | 40, -1.41* |
| 110.0 | A | 16, -0.71* | 57, -1.63* |
| 110.3 | A | 18, -0.62 | 49, -1.41 |
| 112.3 | A | 13, -0.49 | 50, -1.37 |
| 113.2 | A | 11, -0.41 | 26, -0.67 |
| 122.9 | A | 7, -0.30 | 46, -1.70 |
| 124.3 | A | 6, -0.26 | 48, -2.25* |
| 124.4 | A | 6, -0.24 | 47, -0.97* |
| 125.7 | A | 11, -0.46 | 43, -1.37 |
| 132.5 | A | 6, -0.25 | 91, -3.17 |
| 134.9 | A | 6, -0.28 | 43, -1.42 |
| 135.0 | A | 2, -0.11 | 97, -3.48 |
| 137.8 | A | 13, -0.60 | 44, -1.67 |
| 144.9 | A | 16, -0.80 | 35, -1.71* |
| 145.6 | A | 8, -0.35 | 46, -1.45* |
| 146.1 | A | 12, -0.57 | 34, -1.29 |
| 150.8 | A | 1, -0.05 | 4, -0.12 |
| 153.2 | A | 6, -0.29 | 43, -1.72 |
| 159.2 | A | 15, -0.78 | 68, -2.74 |
| 181.4 | A | 18, -1.09 | 80, -3.90 |
| 181.8 | A | 27, -1.76 | 63, -3.11 |
| 187.4 | A | 15, -1.00 | 76, -3.83 |
| 198.0 | A | 22, -1.48 | 77, -4.12 |
| 203.9 | A | 23, -1.58 | 77, -4.22 |
| 205.6 | A | 23, -1.58 | 77, -4.26 |
| 211.3 | A | 24, -1.82 | 75, -4.30 |
| 215.0 | A | 26, -2.28 | 74, -4.44 |
| 219.9 | A | 49, -3.13 | 50, -2.85 |
| 221.5 | A | 45, -3.30 | 54, -3.26 |
| 231.5 | A | 43, -3.13 | 57, -3.41 |
| 234.8 | A | 54, -4.20 | 46, -3.07 |
| 236.5 | A | 52, -4.32 | 47, -3.17 |
| 239.4 | A | 47, -3.15 | 52, -2.83 |
| 239.5 | A | 69, -5.24 | 31, -1.93 |
| 246.7 | A | 57, -4.60 | 39, -2.75 |
| 253.7 | A | 53, -4.55 | 45, -3.29 |
| 255.5 | A | 65, -5.94 | 32, -2.31 |
| 258.3 | A | 74, -5.27 | 23, -1.10 |
| 261.5 | A | 75, -6.25 | 23, -1.78* |
| 262.4 | A | 66, -5.59 | 31, -1.93* |
| 268.3 | A | 72, -6.12 | 28, -1.96 |
| 282.1 | A | 72, -6.47 | 28, -2.04 |
| 282.6 | A | 72, -6.40* | 28, -1.96 |
| 282.8 | A | 72, -6.44* | 28, -2.04 |
| 289.3 | A | 85, -7.92 | 14, -1.38* |
| 291.1 | A | 62, -5.49 | 38, -2.48* |
| 293.5 | A | 96, -9.03 | 4, -0.32 |
| 315.1 | A | 80, -8.24 | 19, -1.77 |
| 316.2 | A | 76, -7.41 | 23, -1.69 |
| 327.6 | A | 71, -7.52 | 28, -2.40 |
| 331.7 | A | 87, -9.09 | 12, -0.99 |
| 335.0 | A | 93, -9.77 | 7, -0.51 |
| 350.5 | A | 82, -9.11 | 18, -1.63 |
| 354.7 | A | 80, -9.03 | 20, -1.80 |
| 356.1 | A | 80, -9.10 | 19, -1.79 |
| 356.5 | A | 73, -8.27 | 27, -2.51 |
| 365.3 | A | 84, -9.83 | 15, -1.45 |
| 371.4 | A | 74, -8.84 | 25, -2.48 |
| 372.5 | A | 80, -9.51 | 20, -1.91 |
| 372.7 | A | 75, -8.90 | 25, -2.46 |
| 379.3 | A | 84, -10.15 | 16, -1.51 |
| 381.1 | A | 77, -9.43* | 23, -2.65 |
| 381.7 | A | 84, -10.34* | 15, -1.46 |
| 393.6 | A | 95, -11.97 | 5, -0.46 |
| 397.9 | A | 10, -0.87 | 90, -8.99 |
| 399.3 | A | 78, -11.99 | 22, -0.25 |
| 400.4 | A | 22, -0.69 | 78, -10.22 |
| 402.2 | A | 75, -9.75 | 25, -2.58 |
| 406.7 | A | 77, -9.99 | 23, -2.42 |

For a small change of mass, or a mode that the element dominates, and unless the mode mixes with a near one of its own symmetry, a shift is close to ω[√(1 − s(1 − m/m′)) − 1], where m and m′ are the two masses and s is the element's share of the kinetic energy. That is exact for a diatomic molecule, and for any mode to first order in the change of mass. For the mode at 399 cm⁻¹ (A) with ³⁰Si that is 399.3 × [√(1 − 0.781 × 0.0630) − 1] = -9.95 cm⁻¹, against -11.99 from the whole matrix. The shifts are harmonic, and leave out the change of volume and the disorder of a mixture of isotopes.

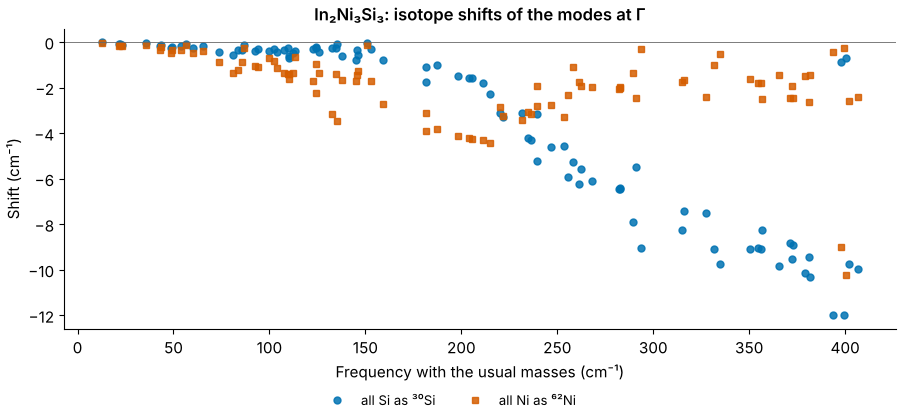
How far each real mode at Γ of polymorph S8 of In2Ni3Si3 moves when all atoms of one element are given another isotope's mass.

## The vibrations under pressure: polymorph S8 of In2Ni3Si3

The modes are from r²SCAN+rVV10, in our DFT code. The log of the vibrations tells of the occupations.

Pressure shortens bonds and usually raises their frequencies, and a mode that falls instead may point to a coming distortion. The elastic constants and the atoms' shifts under strain, from strained cells, gave the cell and the atoms for a small pressure of each sign. Each of those cells then had its force constants calculated as the relaxed one had, by displacements of 0.015 Å in r²SCAN+rVV10, in our DFT code.

The relaxed cell was strained in each of the six ways, in both senses, with the atoms held at their fractional places. The stress in GPa, positive in tension, and the forces in eV/Å are from r²SCAN+rVV10 on a mesh of 11×8×2 k-points. Shears are engineering strains, and tensors are listed as xx, yy, zz, yz, xz and xy. Our DFT code returned:

```
strain xx +1%
stress 2.4128 0.8521 0.7718 -0.0206 0.0177 0.0383
Si1 0.00205 -0.01944 0.02286
Si2 -0.00167 -0.02498 -0.03340
Si3 0.00118 0.01924 0.05268
Si4 -0.00088 0.01327 -0.05544
Si5 0.00136 -0.01824 0.04020
Si6 -0.00130 -0.05932 -0.06554
Si7 -0.00065 0.02311 0.03861
Si8 0.00149 -0.01860 -0.02874
Si9 0.00020 0.02440 0.06087
Si10 -0.00124 -0.02536 -0.06572
Si11 0.00127 0.05624 0.05674
Si12 -0.00148 -0.04971 -0.04598
Ni1 0.00111 0.01113 0.00246
Ni2 0.00195 -0.00248 0.03167
Ni3 -0.00126 0.01439 0.03605
Ni4 -0.00302 0.01906 -0.01968
Ni5 -0.00242 0.04193 -0.04761
Ni6 0.00070 -0.00257 0.03177
Ni7 -0.00300 0.01172 -0.00991
Ni8 0.00239 -0.01808 -0.00544
Ni9 -0.00101 -0.01317 -0.00181
Ni10 0.00290 0.00800 -0.00414
Ni11 -0.00341 0.02448 -0.06783
Ni12 0.00450 -0.02279 0.06302
In1 0.00089 -0.03499 -0.03591
In2 -0.00126 0.04701 0.03396
In3 0.00341 0.00673 0.00944
In4 -0.00322 -0.00697 -0.00372
In5 -0.00453 -0.01638 -0.02767
In6 -0.00518 -0.03377 0.00871
In7 0.00445 0.01911 0.03937
In8 0.00567 0.02703 -0.00987

strain xx -1%
stress -2.5024 -1.0777 -0.8208 0.0046 0.0199 -0.0098
Si1 0.00267 0.01124 -0.00762
Si2 -0.00238 0.02048 0.01537
Si3 0.00118 -0.02334 -0.06954
Si4 -0.00122 -0.01745 0.04608
Si5 0.00101 0.01960 -0.03968
Si6 -0.00134 0.07257 0.02801
Si7 -0.00139 -0.02591 0.00437
Si8 0.00249 0.03315 0.01255
Si9 0.00101 -0.04004 -0.07212
Si10 -0.00218 0.03771 0.07122
Si11 -0.00588 -0.04590 -0.04663
Si12 0.00421 0.04531 0.04154
Ni1 -0.00275 -0.00649 0.01447
Ni2 -0.00131 -0.00447 -0.03305
Ni3 -0.00008 -0.01560 -0.01523
Ni4 0.00072 -0.00691 0.01417
Ni5 -0.00099 -0.03452 0.07365
Ni6 0.00349 0.00721 -0.03368
Ni7 0.00356 0.00124 0.02336
Ni8 -0.00541 -0.01239 -0.03310
Ni9 -0.00120 -0.01693 -0.00282
Ni10 0.00253 0.01289 0.00119
Ni11 -0.00522 -0.01110 0.08837
Ni12 0.00746 0.01803 -0.08584
In1 0.00038 0.01664 0.02633
In2 -0.00105 -0.03252 -0.03252
In3 0.01149 -0.02277 0.01749
In4 -0.01075 0.02213 -0.01299
In5 -0.00613 0.00981 0.03168
In6 -0.00654 -0.00274 0.00222
In7 0.00689 -0.00426 -0.02439
In8 0.00672 -0.00466 -0.00285

strain yy +1%
stress 0.9973 2.4449 0.7937 0.0377 0.0009 0.0023
Si1 0.00326 -0.00110 0.00668
Si2 -0.00141 0.00188 -0.00658
Si3 0.00141 -0.01983 0.00289
Si4 -0.00117 0.00491 -0.01227
Si5 0.00170 0.01967 0.01332
Si6 -0.00219 0.05742 -0.03785
Si7 -0.00108 -0.00492 0.02240
Si8 0.00275 0.01111 -0.00940
Si9 0.00098 -0.01969 0.00835
Si10 -0.00243 0.03314 -0.01216
Si11 -0.00014 -0.03828 0.04022
Si12 -0.00103 0.04243 -0.03079
Ni1 -0.00102 0.02511 0.02053
Ni2 -0.00009 0.03227 0.00389
Ni3 -0.00148 0.01392 0.02656
Ni4 -0.00159 0.01358 -0.01468
Ni5 -0.00165 -0.07631 -0.03022
Ni6 0.00204 -0.06870 0.04225
Ni7 0.00115 -0.03797 0.00802
Ni8 -0.00283 0.01643 -0.02687
Ni9 -0.00079 -0.01556 -0.00199
Ni10 0.00317 0.01344 -0.00500
Ni11 -0.00571 -0.06773 -0.03380
Ni12 0.00707 0.06879 0.02921
In1 0.00115 -0.02627 0.00968
In2 -0.00153 0.02639 -0.02542
In3 -0.00117 0.00244 0.01318
In4 0.00133 -0.00253 -0.00744
In5 -0.00218 -0.01297 0.00375
In6 0.00019 -0.02746 0.02068
In7 0.00287 0.01574 0.00594
In8 0.00042 0.02065 -0.02313

strain yy -1%
stress -0.9305 -2.8897 -0.8176 -0.0596 0.0355 0.0301
Si1 0.00146 -0.00895 0.00666
Si2 -0.00250 -0.00552 -0.01038
Si3 0.00120 0.01932 -0.01628
Si4 -0.00109 -0.00695 -0.00181
Si5 0.00069 -0.02544 -0.00686
Si6 -0.00067 -0.05389 -0.00576
Si7 -0.00051 0.00061 0.02089
Si8 0.00123 0.00290 -0.00744
Si9 0.00035 0.00827 -0.01459
Si10 -0.00127 -0.02604 0.01296
Si11 -0.00460 0.05847 -0.02220
Si12 0.00387 -0.05618 0.01991
Ni1 -0.00045 -0.01897 -0.00608
Ni2 0.00050 -0.03956 -0.00025
Ni3 0.00021 -0.01536 -0.00237
Ni4 -0.00107 0.00179 0.00793
Ni5 -0.00191 0.09080 0.05163
Ni6 0.00222 0.07520 -0.04167
Ni7 -0.00096 0.05306 0.00020
Ni8 0.00005 -0.04870 -0.00674
Ni9 -0.00154 -0.01420 -0.00303
Ni10 0.00265 0.00691 0.00141
Ni11 -0.00306 0.08587 0.04934
Ni12 0.00505 -0.07753 -0.04685
In1 -0.00010 0.00730 -0.02420
In2 -0.00055 -0.01037 0.02986
In3 0.01679 -0.01670 0.01232
In4 -0.01628 0.01590 -0.00807
In5 -0.00904 0.00542 -0.00677
In6 -0.01209 -0.00992 -0.01029
In7 0.00906 0.00001 0.01741
In8 0.01236 0.00242 0.01115

strain zz +1%
stress 0.8171 0.7081 1.9109 0.0007 0.0327 0.0019
Si1 0.00182 0.01405 0.02590
Si2 -0.00266 0.00907 -0.01385
Si3 0.00095 0.01977 -0.08214
Si4 -0.00094 0.01033 0.03940
Si5 0.00116 -0.01925 0.04555
Si6 -0.00132 0.00441 -0.03765
Si7 -0.00033 -0.00627 0.00563
Si8 0.00174 0.01908 0.01003
Si9 -0.00083 0.00941 -0.07543
Si10 -0.00063 -0.02057 0.07370
Si11 -0.00447 0.01740 0.02112
Si12 0.00355 -0.02065 -0.03128
Ni1 -0.00056 0.01521 0.09041
Ni2 0.00078 0.00056 -0.06273
Ni3 -0.00009 -0.03364 -0.00625
Ni4 -0.00027 -0.00273 0.00792
Ni5 -0.00142 0.00337 0.02085
Ni6 0.00119 -0.01509 -0.00631
Ni7 -0.00066 0.00388 0.07636
Ni8 -0.00068 -0.00849 -0.08451
Ni9 -0.00137 -0.01600 0.00144
Ni10 0.00194 0.01151 0.00954
Ni11 -0.00252 0.01660 -0.01882
Ni12 0.00487 -0.00796 0.02439
In1 0.00017 0.00350 -0.03943
In2 -0.00038 -0.00640 -0.00615
In3 0.02101 -0.03740 0.02038
In4 -0.01983 0.03645 -0.01485
In5 -0.00925 0.01643 -0.05827
In6 -0.01415 0.00969 0.03917
In7 0.00974 -0.00941 0.06568
In8 0.01343 -0.01685 -0.03980

strain zz -1%
stress -0.7746 -0.9101 -2.0839 -0.0133 0.0020 0.0306
Si1 0.00292 -0.02400 -0.00675
Si2 -0.00111 -0.01520 -0.01258
Si3 0.00153 -0.02295 0.08270
Si4 -0.00122 -0.01410 -0.06140
Si5 0.00130 0.02028 -0.03868
Si6 -0.00128 0.00278 -0.00736
Si7 -0.00133 0.00446 0.04538
Si8 0.00245 -0.00706 -0.03188
Si9 0.00200 -0.02316 0.08128
Si10 -0.00297 0.03178 -0.08548
Si11 -0.00035 -0.00323 -0.00322
Si12 -0.00082 0.01267 0.02062
Ni1 -0.00093 -0.00940 -0.08401
Ni2 -0.00038 -0.00639 0.06728
Ni3 -0.00150 0.03558 0.02933
Ni4 -0.00230 0.01790 -0.01754
Ni5 -0.00208 0.00535 -0.00298
Ni6 0.00298 0.01801 0.01111
Ni7 0.00106 0.00856 -0.07030
Ni8 -0.00259 -0.02014 0.05157
Ni9 -0.00079 -0.01353 -0.00512
Ni10 0.00367 0.00923 -0.01255
Ni11 -0.00610 -0.00500 0.03517
Ni12 0.00704 0.00499 -0.04397
In1 0.00102 -0.02525 0.03090
In2 -0.00190 0.02409 0.01285
In3 -0.00751 0.02231 0.00485
In4 0.00714 -0.02231 -0.00003
In5 -0.00107 -0.02627 0.06686
In6 0.00370 -0.04945 -0.03080
In7 0.00141 0.02710 -0.05445
In8 -0.00200 0.04237 0.02922

strain yz +2%
stress -0.0091 0.0086 -0.0616 1.1654 0.0166 0.0421
Si1 0.00514 0.06507 0.04379
Si2 -0.00468 -0.07497 0.02048
Si3 0.00429 0.01239 0.04312
Si4 -0.00307 0.03518 0.02707
Si5 0.00338 0.04625 -0.03862
Si6 -0.00330 -0.04893 -0.00588
Si7 0.00181 0.06432 -0.00146
Si8 -0.00077 -0.06013 0.01440
Si9 0.00230 0.00926 0.02392
Si10 -0.00323 -0.01053 -0.04284
Si11 0.00462 0.07783 0.00718
Si12 -0.00601 -0.07929 -0.01447
Ni1 -0.00310 -0.00660 0.04002
Ni2 0.00252 0.02843 0.03845
Ni3 -0.00038 -0.01156 -0.07643
Ni4 -0.00051 0.00040 -0.00461
Ni5 -0.00390 -0.04344 -0.02712
Ni6 0.00374 0.03380 -0.07685
Ni7 -0.00542 -0.02869 -0.03747
Ni8 0.00426 0.02094 0.03875
Ni9 -0.00124 -0.01340 0.00123
Ni10 0.00245 0.01430 -0.00676
Ni11 -0.00468 -0.05006 0.00553
Ni12 0.00640 0.06459 0.00140
In1 -0.00084 0.02155 0.03085
In2 -0.00002 -0.06301 -0.02295
In3 -0.00575 -0.03976 0.00017
In4 0.00592 0.03775 0.00419
In5 -0.00474 0.00141 0.01622
In6 0.00461 0.02838 0.04975
In7 0.00586 0.00215 -0.00617
In8 -0.00565 -0.03366 -0.04491

strain yz -2%
stress 0.0394 -0.1963 -0.0895 -1.1739 0.0192 -0.0116
Si1 -0.00048 -0.07409 -0.03332
Si2 0.00059 0.07192 -0.04008
Si3 -0.00208 -0.01389 -0.03852
Si4 0.00105 -0.03585 -0.05173
Si5 -0.00088 -0.05215 0.04459
Si6 0.00086 0.06061 -0.03588
Si7 -0.00391 -0.06942 0.04849
Si8 0.00501 0.07265 -0.03244
Si9 -0.00139 -0.02067 -0.01769
Si10 0.00041 0.01868 0.02980
Si11 -0.01102 -0.06604 0.01135
Si12 0.00989 0.07337 0.00367
Ni1 0.00152 0.01467 -0.04057
Ni2 -0.00180 -0.03355 -0.02744
Ni3 -0.00136 0.00726 0.09659
Ni4 -0.00165 0.00900 0.00138
Ni5 0.00037 0.05334 0.04244
Ni6 0.00057 -0.03180 0.07808
Ni7 0.00568 0.04016 0.03746
Ni8 -0.00730 -0.04681 -0.06265
Ni9 -0.00081 -0.01704 -0.00390
Ni10 0.00294 0.00809 -0.00145
Ni11 -0.00415 0.06267 0.01514
Ni12 0.00572 -0.06746 -0.02408
In1 0.00164 -0.03855 -0.04128
In2 -0.00195 0.07807 0.03417
In3 0.01841 0.02682 0.02388
In4 -0.01774 -0.02583 -0.01851
In5 -0.00584 -0.00986 -0.01179
In6 -0.01490 -0.06551 -0.04188
In7 0.00561 0.01378 0.02078
In8 0.01698 0.05744 0.03537

strain xz +2%
stress -0.0459 -0.1340 -0.0021 -0.0171 1.2561 0.0032
Si1 0.08289 -0.00454 0.01207
Si2 -0.08971 -0.00217 -0.01598
Si3 0.10891 -0.00022 -0.01085
Si4 -0.06380 -0.00403 -0.00136
Si5 0.12808 0.00285 0.00156
Si6 -0.13610 0.00436 -0.01793
Si7 0.07589 -0.00107 0.03188
Si8 -0.08022 0.00652 -0.01793
Si9 0.12571 -0.00668 -0.00649
Si10 -0.12794 0.00356 0.00276
Si11 0.13858 0.01287 0.00693
Si12 -0.13650 -0.00803 -0.00542
Ni1 -0.11378 -0.00006 0.00543
Ni2 0.13031 -0.00106 0.00450
Ni3 0.02926 -0.00302 0.01629
Ni4 -0.03552 0.00945 -0.00427
Ni5 -0.10002 0.00162 0.00796
Ni6 0.07539 0.00613 -0.00163
Ni7 -0.11077 -0.00017 -0.01090
Ni8 0.10612 -0.00909 0.00154
Ni9 0.00370 -0.01366 -0.00411
Ni10 0.00666 0.00857 -0.00246
Ni11 -0.15734 0.00901 0.00018
Ni12 0.15474 -0.00345 -0.00079
In1 -0.04934 -0.00836 -0.00155
In2 0.03579 0.00571 -0.00325
In3 -0.00414 0.00261 0.03363
In4 0.00477 -0.00434 -0.02919
In5 -0.04984 -0.01706 0.00424
In6 0.00450 -0.02023 -0.00676
In7 0.04711 0.02065 0.00496
In8 -0.00342 0.01332 0.00692

strain xz -2%
stress -0.0428 -0.0592 -0.0649 -0.0138 -1.2631 0.0311
Si1 -0.07773 -0.00405 0.01321
Si2 0.08576 -0.00110 -0.01478
Si3 -0.10632 -0.00419 -0.00784
Si4 0.06185 -0.00109 -0.00219
Si5 -0.12608 -0.00340 -0.00101
Si6 0.13327 0.00833 -0.02022
Si7 -0.07798 -0.00408 0.02518
Si8 0.08463 0.00913 -0.01035
Si9 -0.12461 -0.00921 -0.00214
Si10 0.12475 0.00823 0.00074
Si11 -0.14270 -0.00033 0.00578
Si12 0.13813 0.00265 -0.00249
Ni1 0.11179 0.00460 0.00223
Ni2 -0.12973 -0.00636 0.00140
Ni3 -0.03193 -0.00246 0.00993
Ni4 0.03261 0.00542 -0.00415
Ni5 0.09712 0.00551 0.01127
Ni6 -0.07121 0.00495 0.00699
Ni7 0.11200 0.01353 0.01076
Ni8 -0.11070 -0.02136 -0.02609
Ni9 -0.00416 -0.01490 -0.00178
Ni10 -0.00098 0.01114 -0.00117
Ni11 0.14763 0.00337 0.01031
Ni12 -0.14121 -0.00006 -0.01151
In1 0.05032 -0.00627 0.00050
In2 -0.03775 0.00403 -0.00606
In3 0.01603 -0.00931 -0.00886
In4 -0.01604 0.01017 0.01381
In5 0.03709 0.01013 0.00902
In6 -0.01134 -0.01926 0.01899
In7 -0.03330 -0.00599 0.00108
In8 0.01076 0.01222 -0.02055

strain xy +2%
stress -0.0098 -0.1417 -0.0467 0.0197 0.0033 1.6579
Si1 -0.01437 -0.00389 0.00413
Si2 -0.01688 -0.00138 -0.00760
Si3 0.01821 -0.00151 -0.00680
Si4 0.01213 -0.00025 -0.00440
Si5 -0.03127 -0.00019 0.00135
Si6 -0.07552 0.00565 -0.01962
Si7 0.02007 -0.00187 0.02418
Si8 -0.01987 0.00560 -0.01030
Si9 0.03056 -0.00563 -0.00560
Si10 -0.03763 0.00461 0.00321
Si11 0.06173 0.00636 0.00399
Si12 -0.06579 -0.00216 -0.00264
Ni1 -0.02136 0.00302 0.00773
Ni2 -0.04222 -0.00111 -0.00076
Ni3 0.03955 -0.00158 0.01282
Ni4 0.05580 0.00698 -0.00139
Ni5 0.05369 0.00337 0.01191
Ni6 0.02315 -0.00037 0.00017
Ni7 0.06059 0.00642 -0.00202
Ni8 -0.05599 -0.01455 -0.00978
Ni9 -0.00251 -0.01602 -0.00440
Ni10 -0.00043 0.01084 -0.00373
Ni11 0.04169 0.00612 0.00746
Ni12 -0.03790 -0.00226 -0.00989
In1 -0.07000 -0.00759 -0.00428
In2 0.07056 0.00560 0.00240
In3 0.02127 -0.01573 -0.00045
In4 -0.02156 0.01437 0.00632
In5 -0.02333 0.00666 -0.00890
In6 -0.02821 -0.01952 0.02430
In7 0.02633 -0.00254 0.01847
In8 0.02949 0.01256 -0.02587

strain xy -2%
stress -0.0974 -0.0870 0.0041 -0.0313 0.0317 -1.6440
Si1 0.01905 -0.00634 0.00142
Si2 0.01279 -0.00179 -0.00153
Si3 -0.01584 0.00092 -0.01201
Si4 -0.01418 0.00031 -0.00157
Si5 0.03389 -0.00162 -0.00012
Si6 0.07274 0.00346 -0.01503
Si7 -0.02156 -0.00204 0.00985
Si8 0.02349 0.00797 0.00241
Si9 -0.02962 -0.00540 -0.00875
Si10 0.03440 0.00365 0.00476
Si11 -0.06501 0.00695 0.00559
Si12 0.06701 -0.00534 -0.00270
Ni1 0.01967 0.00287 0.01507
Ni2 0.04270 -0.00518 -0.01008
Ni3 -0.04137 0.00073 0.00971
Ni4 -0.05749 0.00689 -0.00506
Ni5 -0.05709 0.00395 0.01540
Ni6 -0.01891 0.00157 -0.00407
Ni7 -0.06049 0.00620 0.02083
Ni8 0.05314 -0.01385 -0.03275
Ni9 0.00063 -0.01348 0.00028
Ni10 0.00556 0.01072 -0.00043
Ni11 -0.04883 0.00569 0.01441
Ni12 0.04826 -0.00097 -0.01453
In1 0.07119 -0.01018 -0.00524
In2 -0.07267 0.00681 0.00145
In3 -0.00432 0.00250 0.02528
In4 0.00567 -0.00279 -0.02091
In5 0.01396 -0.01237 0.01424
In6 0.01676 -0.01244 -0.02119
In7 -0.01623 0.01620 -0.00510
In8 -0.01730 0.00637 0.02035
```

### The squeezed cell

Its vectors, as rows in Å, are:

```
 3.7315  -0.0046   0.0019
-0.0201   4.7066   0.0010
-1.2111  -1.2282  27.2193
```

It returned this stress in GPa, positive in tension:

```
-1.2491  -0.0145  -0.0061
-0.0145  -1.2587   0.0037
-0.0061   0.0037  -1.2470
```

So its pressure is +1.2513 GPa from the relaxed cell's 0.0004, at a volume -1.20% from it. The largest force left on an atom is 10.4 meV/Å. Its displaced cells returned these forces in eV/Å, with the shifts in Å:

```
at rest
Si1 0.00021 -0.00219 0.00344
Si2 -0.00041 0.00047 0.00026
Si3 0.00009 0.00018 -0.00026
Si4 -0.00043 0.00139 0.00018
Si5 0.00037 0.00009 0.00160
Si6 0.00028 -0.00075 -0.00095
Si7 0.00043 -0.00013 0.00084
Si8 -0.00064 0.00145 -0.00297
Si9 0.00033 0.00141 -0.00178
Si10 -0.00009 -0.00082 -0.00027
Si11 0.00045 0.00113 0.00231
Si12 -0.00081 -0.00121 -0.00316
Ni1 -0.00023 0.00007 -0.00028
Ni2 0.00044 -0.00087 -0.00088
Ni3 -0.00019 0.00002 -0.00102
Ni4 -0.00008 -0.00074 0.00061
Ni5 -0.00027 0.00020 -0.00122
Ni6 0.00006 -0.00059 0.00098
Ni7 -0.00042 -0.00014 0.00086
Ni8 0.00036 0.00098 0.00123
Ni9 -0.00002 -0.00013 0.00059
Ni10 0.00023 0.00020 -0.00009
Ni11 -0.00093 -0.00121 0.00214
Ni12 0.00073 0.00061 -0.00148
In1 0.00016 -0.00118 -0.00038
In2 -0.00006 0.00185 0.00054
In3 0.00334 -0.00125 -0.00369
In4 -0.00340 0.00126 0.00417
In5 0.00013 -0.00155 -0.01029
In6 -0.00071 0.00013 -0.00040
In7 -0.00008 0.00225 0.00957
In8 0.00115 -0.00093 -0.00019

Si1 moved by 0.01500 -0.00002 0.00001
Si1 -0.22774 -0.00422 0.00180
Si2 -0.00037 0.00048 0.00027
Si3 0.00003 0.00017 -0.00027
Si4 0.00609 0.00146 0.00003
Si5 0.00414 0.00014 0.00145
Si6 0.00031 -0.00071 -0.00089
Si7 0.00047 -0.00014 0.00086
Si8 0.01929 0.00162 -0.00287
Si9 0.00087 0.00143 -0.00183
Si10 -0.00011 -0.00081 -0.00027
Si11 0.00043 0.00111 0.00231
Si12 0.00030 -0.00124 -0.00318
Ni1 0.04480 -0.00006 -0.00122
Ni2 0.00077 -0.00090 -0.00086
Ni3 0.05920 0.00313 0.00085
Ni4 0.08667 -0.00201 0.00157
Ni5 -0.00012 0.00021 -0.00121
Ni6 0.00107 -0.00057 0.00101
Ni7 -0.00050 -0.00011 0.00078
Ni8 0.00254 0.00102 0.00114
Ni9 -0.00008 -0.00015 0.00056
Ni10 0.00026 0.00020 -0.00008
Ni11 -0.00032 -0.00123 0.00209
Ni12 0.00073 0.00060 -0.00144
In1 0.00075 -0.00116 -0.00037
In2 -0.00032 0.00181 0.00054
In3 0.00334 -0.00131 -0.00363
In4 -0.00343 0.00128 0.00417
In5 0.00051 -0.00158 -0.01025
In6 -0.00069 0.00015 -0.00041
In7 -0.00008 0.00228 0.00954
In8 0.00118 -0.00089 -0.00015

Si1 moved by -0.01500 0.00002 -0.00001
Si1 0.22815 0.00051 0.00395
Si2 -0.00044 0.00047 0.00025
Si3 0.00015 0.00018 -0.00026
Si4 -0.00695 0.00126 0.00018
Si5 -0.00340 0.00014 0.00176
Si6 0.00025 -0.00077 -0.00100
Si7 0.00038 -0.00012 0.00083
Si8 -0.02057 0.00121 -0.00286
Si9 -0.00020 0.00140 -0.00169
Si10 -0.00008 -0.00084 -0.00026
Si11 0.00047 0.00116 0.00231
Si12 -0.00190 -0.00117 -0.00316
Ni1 -0.04527 0.00036 -0.00260
Ni2 0.00011 -0.00084 -0.00090
Ni3 -0.05954 0.00008 -0.00111
Ni4 -0.08685 -0.00338 0.00236
Ni5 -0.00042 0.00019 -0.00123
Ni6 -0.00095 -0.00067 0.00081
Ni7 -0.00035 -0.00017 0.00093
Ni8 -0.00182 0.00097 0.00132
Ni9 0.00004 -0.00010 0.00061
Ni10 0.00021 0.00019 -0.00010
Ni11 -0.00153 -0.00122 0.00213
Ni12 0.00073 0.00061 -0.00153
In1 -0.00042 -0.00119 -0.00039
In2 0.00019 0.00188 0.00058
In3 0.00334 -0.00120 -0.00376
In4 -0.00338 0.00124 0.00417
In5 -0.00026 -0.00153 -0.01031
In6 -0.00073 0.00010 -0.00040
In7 -0.00008 0.00223 0.00960
In8 0.00113 -0.00097 -0.00023

Si1 moved by -0.00006 0.01500 0.00000
Si1 -0.00133 -0.09521 0.02601
Si2 -0.00044 0.00058 0.00034
Si3 0.00011 0.00029 -0.00003
Si4 -0.00045 0.01175 -0.00050
Si5 0.00032 0.00215 -0.00523
Si6 0.00031 -0.00073 -0.00059
Si7 0.00039 -0.00022 0.00073
Si8 -0.00050 0.02360 -0.00265
Si9 0.00036 -0.00074 -0.00190
Si10 -0.00007 -0.00075 -0.00043
Si11 0.00029 0.00118 0.00217
Si12 -0.00078 -0.00141 -0.00295
Ni1 -0.00030 0.00342 -0.00045
Ni2 0.00042 -0.00078 -0.00059
Ni3 0.00094 0.02688 0.00915
Ni4 0.00042 0.03169 -0.01706
Ni5 -0.00024 0.00023 -0.00245
Ni6 0.00014 -0.00371 -0.00753
Ni7 -0.00040 -0.00021 0.00130
Ni8 0.00023 0.00139 0.00148
Ni9 -0.00004 -0.00007 0.00058
Ni10 0.00023 0.00023 -0.00001
Ni11 -0.00082 -0.00077 0.00213
Ni12 0.00068 0.00061 -0.00130
In1 0.00016 -0.00195 -0.00020
In2 -0.00002 0.00260 0.00056
In3 0.00340 -0.00117 -0.00375
In4 -0.00347 0.00121 0.00437
In5 0.00016 -0.00191 -0.01024
In6 -0.00077 0.00014 -0.00038
In7 -0.00008 0.00221 0.00941
In8 0.00118 -0.00055 -0.00002

Si1 moved by 0.00006 -0.01500 0.00000
Si1 0.00170 0.09065 -0.02162
Si2 -0.00037 0.00037 0.00015
Si3 0.00008 0.00006 -0.00049
Si4 -0.00040 -0.00897 0.00063
Si5 0.00042 -0.00210 0.00835
Si6 0.00025 -0.00076 -0.00132
Si7 0.00047 -0.00005 0.00097
Si8 -0.00076 -0.02063 -0.00231
Si9 0.00031 0.00351 -0.00167
Si10 -0.00011 -0.00090 -0.00009
Si11 0.00061 0.00109 0.00244
Si12 -0.00082 -0.00097 -0.00332
Ni1 -0.00015 -0.00318 0.00002
Ni2 0.00046 -0.00096 -0.00114
Ni3 -0.00131 -0.02616 -0.01047
Ni4 -0.00057 -0.03365 0.01914
Ni5 -0.00029 0.00016 -0.00001
Ni6 -0.00001 0.00248 0.00956
Ni7 -0.00045 -0.00007 0.00040
Ni8 0.00050 0.00053 0.00102
Ni9 0.00000 -0.00019 0.00060
Ni10 0.00023 0.00017 -0.00017
Ni11 -0.00104 -0.00162 0.00210
Ni12 0.00079 0.00061 -0.00167
In1 0.00017 -0.00043 -0.00058
In2 -0.00010 0.00111 0.00055
In3 0.00328 -0.00133 -0.00364
In4 -0.00334 0.00131 0.00397
In5 0.00009 -0.00120 -0.01032
In6 -0.00065 0.00012 -0.00043
In7 -0.00009 0.00229 0.00973
In8 0.00112 -0.00129 -0.00037

Si1 moved by -0.00067 -0.00068 0.01497
Si1 0.00951 0.02570 -0.08840
Si2 -0.00039 0.00038 0.00103
Si3 0.00006 0.00012 0.00040
Si4 -0.00060 0.00037 -0.00603
Si5 0.00016 -0.01018 0.02513
Si6 0.00033 -0.00050 -0.00079
Si7 0.00038 -0.00022 0.00084
Si8 -0.00176 0.00177 0.00399
Si9 0.00043 0.00211 0.01014
Si10 -0.00005 -0.00077 -0.00022
Si11 0.00047 0.00119 0.00235
Si12 -0.00083 -0.00199 -0.00196
Ni1 -0.00176 -0.00330 0.02738
Ni2 0.00039 -0.00067 -0.00257
Ni3 -0.00210 0.00744 0.01080
Ni4 -0.00441 -0.01870 0.01814
Ni5 -0.00027 -0.00019 -0.00254
Ni6 0.00008 -0.00257 -0.00567
Ni7 -0.00042 -0.00012 0.00070
Ni8 0.00044 -0.00059 0.00539
Ni9 -0.00001 -0.00034 0.00006
Ni10 0.00026 0.00019 -0.00040
Ni11 -0.00109 -0.00143 0.00277
Ni12 0.00071 0.00069 -0.00121
In1 0.00015 -0.00020 -0.00107
In2 -0.00009 0.00163 0.00349
In3 0.00332 -0.00117 -0.00375
In4 -0.00345 0.00123 0.00377
In5 0.00005 -0.00145 -0.01039
In6 -0.00061 0.00019 -0.00037
In7 -0.00012 0.00220 0.00947
In8 0.00123 -0.00083 -0.00047

Si1 moved by 0.00067 0.00068 -0.01497
Si1 -0.00897 -0.03047 0.09764
Si2 -0.00042 0.00055 -0.00055
Si3 0.00013 0.00024 -0.00093
Si4 -0.00025 0.00252 0.00664
Si5 0.00057 0.01085 -0.02296
Si6 0.00023 -0.00100 -0.00110
Si7 0.00047 -0.00003 0.00088
Si8 0.00048 0.00109 -0.00966
Si9 0.00025 0.00070 -0.01360
Si10 -0.00014 -0.00088 -0.00030
Si11 0.00044 0.00107 0.00226
Si12 -0.00078 -0.00046 -0.00433
Ni1 0.00158 0.00365 -0.02924
Ni2 0.00049 -0.00107 0.00088
Ni3 0.00157 -0.00726 -0.01300
Ni4 0.00399 0.01689 -0.01716
Ni5 -0.00027 0.00060 0.00008
Ni6 0.00006 0.00127 0.00734
Ni7 -0.00042 -0.00016 0.00100
Ni8 0.00028 0.00252 -0.00295
Ni9 -0.00003 0.00007 0.00112
Ni10 0.00021 0.00023 0.00022
Ni11 -0.00076 -0.00095 0.00151
Ni12 0.00075 0.00052 -0.00176
In1 0.00018 -0.00218 0.00031
In2 -0.00003 0.00206 -0.00244
In3 0.00335 -0.00134 -0.00361
In4 -0.00335 0.00129 0.00457
In5 0.00020 -0.00165 -0.01015
In6 -0.00082 0.00006 -0.00044
In7 -0.00004 0.00230 0.00965
In8 0.00108 -0.00103 0.00007

Si2 moved by 0.01500 -0.00002 0.00001
Si1 0.00024 -0.00223 0.00346
Si2 -0.22051 -0.00203 0.00180
Si3 0.00542 0.00024 -0.00023
Si4 -0.00051 0.00141 0.00020
Si5 0.00070 0.00012 0.00168
Si6 0.00367 -0.00067 -0.00082
Si7 0.02064 0.00009 0.00060
Si8 -0.00064 0.00150 -0.00295
Si9 0.00031 0.00142 -0.00177
Si10 0.00080 -0.00084 -0.00039
Si11 0.00147 0.00119 0.00227
Si12 -0.00080 -0.00126 -0.00317
Ni1 0.00004 0.00004 -0.00031
Ni2 0.04145 -0.00099 0.00007
Ni3 -0.00016 -0.00002 -0.00107
Ni4 -0.00008 -0.00071 0.00061
Ni5 0.00152 0.00026 -0.00133
Ni6 -0.00005 -0.00059 0.00094
Ni7 0.00092 -0.00018 0.00081
Ni8 0.00033 0.00099 0.00119
Ni9 0.08529 -0.00104 0.00011
Ni10 0.05782 0.00325 -0.00180
Ni11 -0.00093 -0.00122 0.00218
Ni12 0.00153 0.00065 -0.00144
In1 0.00040 -0.00116 -0.00043
In2 0.00027 0.00184 0.00054
In3 0.00335 -0.00126 -0.00366
In4 -0.00340 0.00123 0.00420
In5 0.00011 -0.00151 -0.01033
In6 -0.00069 0.00016 -0.00040
In7 0.00032 0.00223 0.00961
In8 0.00115 -0.00093 -0.00019

Si2 moved by -0.01500 0.00002 -0.00001
Si1 0.00017 -0.00215 0.00342
Si2 0.21971 0.00348 0.00009
Si3 -0.00523 0.00008 -0.00017
Si4 -0.00035 0.00136 0.00017
Si5 0.00004 0.00007 0.00152
Si6 -0.00311 -0.00075 -0.00110
Si7 -0.01979 -0.00031 0.00089
Si8 -0.00064 0.00140 -0.00299
Si9 0.00036 0.00140 -0.00179
Si10 -0.00099 -0.00080 -0.00019
Si11 -0.00057 0.00108 0.00238
Si12 -0.00082 -0.00116 -0.00316
Ni1 -0.00050 0.00009 -0.00025
Ni2 -0.04061 -0.00050 0.00116
Ni3 -0.00021 0.00006 -0.00098
Ni4 -0.00008 -0.00076 0.00062
Ni5 -0.00206 0.00012 -0.00095
Ni6 0.00018 -0.00059 0.00101
Ni7 -0.00176 -0.00014 0.00091
Ni8 0.00039 0.00096 0.00126
Ni9 -0.08537 -0.00308 -0.00161
Ni10 -0.05731 0.00019 -0.00018
Ni11 -0.00092 -0.00120 0.00212
Ni12 -0.00007 0.00060 -0.00149
In1 -0.00008 -0.00121 -0.00029
In2 -0.00039 0.00186 0.00052
In3 0.00333 -0.00125 -0.00373
In4 -0.00340 0.00129 0.00413
In5 0.00014 -0.00160 -0.01025
In6 -0.00073 0.00009 -0.00041
In7 -0.00049 0.00227 0.00952
In8 0.00116 -0.00093 -0.00019

Si2 moved by -0.00006 0.01500 0.00000
Si1 0.00021 -0.00208 0.00337
Si2 -0.00233 -0.09001 -0.02899
Si3 0.00004 0.01061 0.00108
Si4 -0.00044 0.00134 -0.00014
Si5 0.00038 -0.00003 0.00089
Si6 0.00033 0.00294 0.00638
Si7 0.00065 0.02077 0.00732
Si8 -0.00068 0.00134 -0.00277
Si9 0.00040 0.00143 -0.00179
Si10 -0.00011 -0.00279 -0.00056
Si11 0.00047 0.00102 0.00338
Si12 -0.00091 -0.00127 -0.00317
Ni1 -0.00014 0.00007 -0.00034
Ni2 0.00050 0.00080 -0.00220
Ni3 -0.00019 0.00028 -0.00079
Ni4 -0.00014 -0.00084 0.00022
Ni5 -0.00025 -0.00201 0.00644
Ni6 0.00010 -0.00080 0.00261
Ni7 -0.00051 -0.00010 0.00141
Ni8 0.00034 0.00096 0.00110
Ni9 0.00072 0.03041 0.01841
Ni10 0.00126 0.02740 -0.01119
Ni11 -0.00094 -0.00111 0.00218
Ni12 0.00070 0.00131 -0.00184
In1 0.00014 -0.00200 -0.00061
In2 -0.00007 0.00247 0.00082
In3 0.00323 -0.00129 -0.00353
In4 -0.00324 0.00121 0.00402
In5 0.00009 -0.00146 -0.01031
In6 -0.00075 0.00032 -0.00042
In7 0.00001 0.00213 0.00936
In8 0.00112 -0.00100 -0.00034

Si2 moved by 0.00006 -0.01500 0.00000
Si1 0.00020 -0.00229 0.00353
Si2 0.00149 0.09147 0.03164
Si3 0.00014 -0.01029 -0.00153
Si4 -0.00043 0.00143 0.00050
Si5 0.00037 0.00019 0.00230
Si6 0.00024 -0.00453 -0.00825
Si7 0.00021 -0.02159 -0.00643
Si8 -0.00061 0.00155 -0.00318
Si9 0.00027 0.00138 -0.00179
Si10 -0.00008 0.00112 0.00016
Si11 0.00043 0.00126 0.00129
Si12 -0.00071 -0.00114 -0.00314
Ni1 -0.00032 0.00007 -0.00022
Ni2 0.00037 -0.00254 0.00038
Ni3 -0.00019 -0.00024 -0.00126
Ni4 -0.00002 -0.00063 0.00101
Ni5 -0.00029 0.00231 -0.00877
Ni6 0.00003 -0.00039 -0.00066
Ni7 -0.00033 -0.00018 0.00023
Ni8 0.00039 0.00099 0.00136
Ni9 -0.00074 -0.03110 -0.01805
Ni10 -0.00077 -0.02628 0.01026
Ni11 -0.00093 -0.00130 0.00211
Ni12 0.00076 -0.00010 -0.00115
In1 0.00018 -0.00036 -0.00018
In2 -0.00005 0.00126 0.00026
In3 0.00343 -0.00121 -0.00384
In4 -0.00356 0.00131 0.00433
In5 0.00016 -0.00165 -0.01027
In6 -0.00067 -0.00009 -0.00041
In7 -0.00017 0.00239 0.00979
In8 0.00120 -0.00085 -0.00005

Si2 moved by -0.00067 -0.00068 0.01497
Si1 0.00021 -0.00210 0.00426
Si2 0.01031 -0.02572 -0.09621
Si3 -0.00029 0.00170 -0.00926
Si4 -0.00048 0.00133 0.00020
Si5 0.00036 -0.00005 0.00120
Si6 0.00026 0.00986 0.02236
Si7 -0.00072 0.00652 0.00913
Si8 -0.00064 0.00129 -0.00313
Si9 0.00038 0.00148 -0.00183
Si10 -0.00008 -0.00037 0.01185
Si11 0.00042 0.00080 0.00395
Si12 -0.00090 -0.00107 -0.00316
Ni1 -0.00022 0.00030 -0.00098
Ni2 -0.00193 0.00417 0.02670
Ni3 -0.00016 0.00029 -0.00108
Ni4 -0.00008 -0.00084 0.00040
Ni5 -0.00054 0.00049 -0.00399
Ni6 0.00005 -0.00098 0.00001
Ni7 -0.00032 -0.00083 0.00390
Ni8 0.00036 0.00089 0.00110
Ni9 -0.00305 0.01352 0.01417
Ni10 -0.00295 -0.01065 0.01467
Ni11 -0.00097 -0.00129 0.00232
Ni12 0.00061 -0.00009 -0.00124
In1 0.00014 -0.00113 0.00288
In2 -0.00009 0.00242 0.00250
In3 0.00328 -0.00116 -0.00410
In4 -0.00347 0.00126 0.00421
In5 0.00014 -0.00181 -0.01029
In6 -0.00068 0.00005 -0.00069
In7 -0.00011 0.00246 0.01029
In8 0.00117 -0.00073 -0.00010

Si2 moved by 0.00067 0.00068 -0.01497
Si1 0.00020 -0.00228 0.00266
Si2 -0.01122 0.02632 0.09414
Si3 0.00047 -0.00120 0.00844
Si4 -0.00038 0.00145 0.00017
Si5 0.00038 0.00020 0.00197
Si6 0.00030 -0.01096 -0.02349
Si7 0.00158 -0.00712 -0.00765
Si8 -0.00064 0.00161 -0.00285
Si9 0.00030 0.00133 -0.00174
Si10 -0.00011 -0.00124 -0.01242
Si11 0.00048 0.00155 0.00066
Si12 -0.00071 -0.00134 -0.00314
Ni1 -0.00024 -0.00016 0.00039
Ni2 0.00250 -0.00557 -0.02723
Ni3 -0.00021 -0.00024 -0.00096
Ni4 -0.00008 -0.00064 0.00081
Ni5 -0.00001 -0.00043 0.00233
Ni6 0.00007 -0.00022 0.00196
Ni7 -0.00051 0.00057 -0.00221
Ni8 0.00037 0.00105 0.00137
Ni9 0.00322 -0.01396 -0.01271
Ni10 0.00361 0.01131 -0.01484
Ni11 -0.00089 -0.00114 0.00197
Ni12 0.00085 0.00127 -0.00173
In1 0.00019 -0.00122 -0.00354
In2 -0.00003 0.00131 -0.00135
In3 0.00339 -0.00133 -0.00328
In4 -0.00333 0.00126 0.00413
In5 0.00011 -0.00130 -0.01028
In6 -0.00074 0.00020 -0.00012
In7 -0.00005 0.00203 0.00882
In8 0.00114 -0.00112 -0.00029

Si3 moved by 0.01500 -0.00002 0.00001
Si1 0.00015 -0.00217 0.00341
Si2 0.00492 0.00048 0.00017
Si3 -0.11352 -0.00194 -0.00261
Si4 -0.00038 0.00137 0.00015
Si5 -0.00015 0.00009 0.00162
Si6 0.03922 -0.00020 -0.00122
Si7 0.00165 -0.00016 0.00088
Si8 -0.00064 0.00144 -0.00295
Si9 0.00041 0.00140 -0.00180
Si10 -0.00030 -0.00083 -0.00023
Si11 0.00055 0.00108 0.00231
Si12 -0.00085 -0.00116 -0.00317
Ni1 -0.00017 0.00008 -0.00024
Ni2 -0.00575 -0.00101 -0.00098
Ni3 -0.00016 0.00003 -0.00101
Ni4 -0.00019 -0.00075 0.00060
Ni5 0.06041 0.00199 0.00104
Ni6 0.00078 -0.00059 0.00094
Ni7 0.00136 -0.00013 0.00093
Ni8 0.00032 0.00098 0.00119
Ni9 0.00205 -0.00019 0.00083
Ni10 0.00738 0.00018 0.00001
Ni11 -0.00093 -0.00122 0.00218
Ni12 0.00064 0.00059 -0.00146
In1 0.00246 -0.00107 -0.00032
In2 0.00056 0.00181 0.00059
In3 0.00329 -0.00124 -0.00374
In4 -0.00339 0.00128 0.00417
In5 0.00012 -0.00158 -0.01029
In6 -0.00081 0.00017 -0.00037
In7 -0.00019 0.00219 0.00955
In8 0.00118 -0.00088 -0.00018

Si3 moved by -0.01500 0.00002 -0.00001
Si1 0.00027 -0.00220 0.00348
Si2 -0.00573 0.00056 0.00047
Si3 0.11372 0.00158 -0.00281
Si4 -0.00048 0.00140 0.00021
Si5 0.00089 0.00010 0.00159
Si6 -0.03870 -0.00310 0.00068
Si7 -0.00080 -0.00011 0.00075
Si8 -0.00064 0.00146 -0.00299
Si9 0.00026 0.00142 -0.00177
Si10 0.00012 -0.00084 -0.00023
Si11 0.00035 0.00119 0.00230
Si12 -0.00076 -0.00125 -0.00315
Ni1 -0.00029 0.00007 -0.00030
Ni2 0.00661 -0.00045 -0.00071
Ni3 -0.00021 0.00001 -0.00104
Ni4 0.00003 -0.00072 0.00061
Ni5 -0.06090 0.00058 -0.00075
Ni6 -0.00065 -0.00060 0.00100
Ni7 -0.00221 -0.00015 0.00088
Ni8 0.00040 0.00097 0.00127
Ni9 -0.00208 -0.00013 0.00070
Ni10 -0.00691 0.00027 -0.00001
Ni11 -0.00093 -0.00120 0.00211
Ni12 0.00082 0.00063 -0.00151
In1 -0.00213 -0.00120 -0.00048
In2 -0.00068 0.00187 0.00053
In3 0.00338 -0.00127 -0.00364
In4 -0.00341 0.00124 0.00416
In5 0.00013 -0.00152 -0.01028
In6 -0.00061 0.00009 -0.00043
In7 0.00002 0.00231 0.00958
In8 0.00114 -0.00097 -0.00021

Si3 moved by -0.00006 0.01500 0.00000
Si1 0.00020 -0.00207 0.00339
Si2 -0.00033 0.01094 0.00214
Si3 -0.00139 -0.17732 0.00168
Si4 -0.00042 0.00170 0.00023
Si5 0.00035 -0.00018 0.00279
Si6 0.00159 0.02223 -0.01984
Si7 0.00039 -0.00188 0.00130
Si8 -0.00063 0.00145 -0.00296
Si9 0.00032 0.00142 -0.00173
Si10 -0.00012 0.00284 -0.00192
Si11 0.00045 0.00134 0.00247
Si12 -0.00078 -0.00114 -0.00322
Ni1 -0.00026 0.00032 -0.00016
Ni2 0.00009 0.08669 0.00048
Ni3 -0.00017 -0.00010 -0.00126
Ni4 -0.00007 -0.00079 0.00090
Ni5 0.00024 0.02287 0.02139
Ni6 0.00008 -0.00018 0.00056
Ni7 -0.00037 0.00118 0.00130
Ni8 0.00036 0.00092 0.00126
Ni9 -0.00005 0.01186 -0.02154
Ni10 0.00023 0.01218 0.01102
Ni11 -0.00094 -0.00125 0.00211
Ni12 0.00073 0.00034 -0.00141
In1 0.00018 0.00482 0.00060
In2 -0.00010 0.00185 0.00116
In3 0.00331 -0.00115 -0.00381
In4 -0.00342 0.00131 0.00417
In5 0.00013 -0.00152 -0.01029
In6 -0.00066 0.00002 -0.00049
In7 -0.00012 0.00231 0.00972
In8 0.00118 -0.00098 -0.00005

Si3 moved by 0.00006 -0.01500 0.00000
Si1 0.00021 -0.00230 0.00350
Si2 -0.00047 -0.00996 -0.00172
Si3 0.00160 0.17940 -0.00280
Si4 -0.00044 0.00108 0.00014
Si5 0.00038 0.00033 0.00041
Si6 -0.00105 -0.02398 0.01852
Si7 0.00046 0.00161 0.00047
Si8 -0.00064 0.00146 -0.00298
Si9 0.00035 0.00140 -0.00183
Si10 -0.00007 -0.00451 0.00137
Si11 0.00046 0.00094 0.00215
Si12 -0.00083 -0.00127 -0.00310
Ni1 -0.00020 -0.00018 -0.00042
Ni2 0.00080 -0.08979 -0.00151
Ni3 -0.00021 0.00015 -0.00078
Ni4 -0.00008 -0.00068 0.00032
Ni5 -0.00079 -0.02229 -0.02315
Ni6 0.00004 -0.00101 0.00143
Ni7 -0.00048 -0.00146 0.00047
Ni8 0.00036 0.00103 0.00118
Ni9 0.00002 -0.01209 0.02194
Ni10 0.00023 -0.01204 -0.01193
Ni11 -0.00091 -0.00117 0.00217
Ni12 0.00073 0.00087 -0.00155
In1 0.00015 -0.00720 -0.00128
In2 -0.00002 0.00186 -0.00009
In3 0.00336 -0.00135 -0.00357
In4 -0.00338 0.00121 0.00417
In5 0.00012 -0.00158 -0.01028
In6 -0.00077 0.00023 -0.00032
In7 -0.00005 0.00220 0.00942
In8 0.00113 -0.00088 -0.00034

Si3 moved by -0.00067 -0.00068 0.01497
Si1 0.00020 -0.00196 0.00412
Si2 -0.00067 0.00136 -0.00860
Si3 0.00563 0.01016 -0.14719
Si4 -0.00047 0.00158 0.00059
Si5 0.00035 0.00054 0.00395
Si6 -0.00262 -0.01771 0.01443
Si7 0.00025 -0.00048 0.01350
Si8 -0.00063 0.00134 -0.00274
Si9 0.00037 0.00148 -0.00150
Si10 0.00000 -0.00235 0.01095
Si11 0.00041 0.00174 0.00375
Si12 -0.00087 -0.00128 -0.00313
Ni1 -0.00016 0.00030 -0.00178
Ni2 0.00082 -0.00383 0.00537
Ni3 -0.00021 -0.00039 -0.00152
Ni4 -0.00007 -0.00042 0.00024
Ni5 -0.00245 0.01858 0.02667
Ni6 0.00008 -0.00108 0.00002
Ni7 -0.00044 -0.00020 0.00262
Ni8 0.00032 0.00129 0.00064
Ni9 0.00012 -0.01902 0.04491
Ni10 -0.00025 0.00969 0.02089
Ni11 -0.00091 -0.00110 0.00228
Ni12 0.00076 0.00074 -0.00222
In1 0.00010 0.00041 0.00774
In2 -0.00010 0.00095 0.00664
In3 0.00319 -0.00104 -0.00373
In4 -0.00333 0.00112 0.00421
In5 0.00012 -0.00164 -0.01026
In6 -0.00061 0.00005 -0.00032
In7 -0.00008 0.00200 0.00977
In8 0.00114 -0.00082 -0.00031

Si3 moved by 0.00067 0.00068 -0.01497
Si1 0.00021 -0.00240 0.00276
Si2 -0.00014 -0.00031 0.00915
Si3 -0.00499 -0.01062 0.15179
Si4 -0.00038 0.00121 -0.00019
Si5 0.00038 -0.00039 -0.00070
Si6 0.00301 0.01554 -0.01633
Si7 0.00060 0.00016 -0.01189
Si8 -0.00065 0.00155 -0.00320
Si9 0.00030 0.00134 -0.00206
Si10 -0.00018 0.00073 -0.01170
Si11 0.00049 0.00056 0.00089
Si12 -0.00074 -0.00113 -0.00319
Ni1 -0.00030 -0.00014 0.00121
Ni2 0.00005 0.00212 -0.00749
Ni3 -0.00017 0.00043 -0.00054
Ni4 -0.00009 -0.00106 0.00099
Ni5 0.00168 -0.01755 -0.02874
Ni6 0.00005 -0.00009 0.00191
Ni7 -0.00040 -0.00008 -0.00089
Ni8 0.00040 0.00066 0.00180
Ni9 -0.00020 0.02073 -0.04716
Ni10 0.00072 -0.01057 -0.02292
Ni11 -0.00094 -0.00132 0.00202
Ni12 0.00070 0.00045 -0.00073
In1 0.00022 -0.00267 -0.00839
In2 -0.00003 0.00272 -0.00539
In3 0.00348 -0.00147 -0.00366
In4 -0.00348 0.00140 0.00413
In5 0.00013 -0.00146 -0.01032
In6 -0.00082 0.00019 -0.00049
In7 -0.00009 0.00251 0.00940
In8 0.00117 -0.00104 -0.00007

Si4 moved by 0.01500 -0.00002 0.00001
Si1 0.00672 -0.00216 0.00349
Si2 -0.00049 0.00047 0.00020
Si3 0.00014 0.00019 -0.00030
Si4 -0.09507 -0.00022 0.00255
Si5 0.03598 0.00039 0.00168
Si6 0.00015 -0.00076 -0.00095
Si7 0.00037 -0.00014 0.00084
Si8 0.00079 0.00144 -0.00293
Si9 -0.00010 0.00140 -0.00185
Si10 -0.00002 -0.00083 -0.00025
Si11 0.00041 0.00112 0.00233
Si12 -0.00072 -0.00121 -0.00313
Ni1 -0.00387 -0.00003 -0.00030
Ni2 0.00026 -0.00088 -0.00084
Ni3 0.00565 -0.00004 -0.00120
Ni4 0.00373 -0.00078 0.00038
Ni5 0.00040 0.00020 -0.00118
Ni6 0.04740 0.00092 -0.00099
Ni7 -0.00044 -0.00013 0.00081
Ni8 0.00180 0.00098 0.00117
Ni9 -0.00011 -0.00010 0.00061
Ni10 0.00036 0.00018 -0.00008
Ni11 -0.00089 -0.00122 0.00216
Ni12 0.00072 0.00060 -0.00149
In1 -0.00039 -0.00117 -0.00047
In2 -0.00306 0.00184 0.00061
In3 0.00334 -0.00121 -0.00368
In4 -0.00343 0.00125 0.00411
In5 0.00014 -0.00156 -0.01030
In6 -0.00070 0.00014 -0.00030
In7 -0.00009 0.00226 0.00957
In8 0.00101 -0.00093 -0.00023

Si4 moved by -0.01500 0.00002 -0.00001
Si1 -0.00631 -0.00214 0.00327
Si2 -0.00033 0.00048 0.00031
Si3 0.00005 0.00017 -0.00022
Si4 0.09420 0.00252 0.00195
Si5 -0.03527 -0.00176 0.00042
Si6 0.00040 -0.00072 -0.00095
Si7 0.00048 -0.00012 0.00084
Si8 -0.00206 0.00146 -0.00295
Si9 0.00077 0.00141 -0.00177
Si10 -0.00017 -0.00082 -0.00028
Si11 0.00050 0.00115 0.00229
Si12 -0.00089 -0.00119 -0.00318
Ni1 0.00341 0.00028 -0.00036
Ni2 0.00061 -0.00086 -0.00092
Ni3 -0.00603 0.00015 -0.00102
Ni4 -0.00389 -0.00077 0.00056
Ni5 -0.00094 0.00019 -0.00125
Ni6 -0.04723 -0.00019 0.00054
Ni7 -0.00040 -0.00015 0.00090
Ni8 -0.00108 0.00098 0.00119
Ni9 0.00007 -0.00015 0.00057
Ni10 0.00011 0.00022 -0.00010
Ni11 -0.00097 -0.00121 0.00212
Ni12 0.00074 0.00061 -0.00148
In1 0.00071 -0.00115 -0.00033
In2 0.00293 0.00177 0.00067
In3 0.00333 -0.00130 -0.00370
In4 -0.00338 0.00127 0.00423
In5 0.00011 -0.00154 -0.01028
In6 -0.00073 0.00011 -0.00051
In7 -0.00007 0.00224 0.00956
In8 0.00130 -0.00093 -0.00016

Si4 moved by -0.00006 0.01500 0.00000
Si1 0.00029 0.00819 0.00290
Si2 -0.00038 0.00043 0.00019
Si3 0.00008 0.00049 -0.00007
Si4 -0.00159 -0.16175 0.00480
Si5 0.00132 0.02353 0.01696
Si6 0.00030 -0.00125 -0.00191
Si7 0.00045 0.00001 0.00087
Si8 -0.00062 -0.00012 -0.00352
Si9 0.00027 0.00501 -0.00227
Si10 -0.00010 -0.00090 -0.00027
Si11 0.00051 0.00110 0.00221
Si12 -0.00079 -0.00127 -0.00255
Ni1 -0.00063 0.08816 -0.00156
Ni2 0.00043 -0.00089 -0.00118
Ni3 -0.00015 0.01084 -0.01244
Ni4 -0.00013 0.01001 0.01619
Ni5 -0.00029 0.00034 -0.00070
Ni6 0.00055 0.02052 -0.01710
Ni7 -0.00043 -0.00010 0.00079
Ni8 0.00037 0.00208 0.00018
Ni9 -0.00003 -0.00027 0.00050
Ni10 0.00024 0.00017 0.00008
Ni11 -0.00096 -0.00109 0.00211
Ni12 0.00075 0.00060 -0.00147
In1 0.00013 -0.00029 -0.00134
In2 -0.00002 -0.00353 -0.00048
In3 0.00331 -0.00126 -0.00374
In4 -0.00339 0.00132 0.00418
In5 0.00012 -0.00142 -0.01035
In6 -0.00069 0.00009 -0.00041
In7 -0.00005 0.00230 0.00964
In8 0.00116 -0.00104 -0.00022

Si4 moved by 0.00006 -0.01500 0.00000
Si1 0.00012 -0.01253 0.00411
Si2 -0.00043 0.00052 0.00032
Si3 0.00011 -0.00013 -0.00046
Si4 0.00075 0.16510 -0.00428
Si5 -0.00060 -0.02365 -0.01445
Si6 0.00026 -0.00025 0.00000
Si7 0.00041 -0.00027 0.00081
Si8 -0.00065 0.00301 -0.00245
Si9 0.00040 -0.00220 -0.00124
Si10 -0.00008 -0.00075 -0.00027
Si11 0.00040 0.00117 0.00240
Si12 -0.00082 -0.00115 -0.00377
Ni1 0.00018 -0.08827 0.00058
Ni2 0.00044 -0.00085 -0.00057
Ni3 -0.00024 -0.01095 0.01096
Ni4 -0.00003 -0.01142 -0.01434
Ni5 -0.00024 0.00006 -0.00173
Ni6 -0.00043 -0.02158 0.01856
Ni7 -0.00042 -0.00018 0.00094
Ni8 0.00035 -0.00013 0.00221
Ni9 -0.00001 0.00001 0.00068
Ni10 0.00023 0.00023 -0.00026
Ni11 -0.00090 -0.00133 0.00217
Ni12 0.00072 0.00061 -0.00149
In1 0.00020 -0.00207 0.00059
In2 -0.00010 0.00718 0.00175
In3 0.00337 -0.00125 -0.00364
In4 -0.00341 0.00120 0.00416
In5 0.00013 -0.00168 -0.01021
In6 -0.00073 0.00017 -0.00039
In7 -0.00011 0.00220 0.00949
In8 0.00115 -0.00081 -0.00016

Si4 moved by -0.00067 -0.00068 0.01497
Si1 -0.00016 -0.00320 -0.00298
Si2 -0.00038 0.00016 0.00026
Si3 0.00006 0.00021 0.00013
Si4 0.00403 0.01306 -0.13629
Si5 -0.00065 0.01567 0.01142
Si6 0.00033 -0.00123 0.00058
Si7 0.00043 -0.00023 0.00095
Si8 -0.00084 0.00087 0.00864
Si9 0.00035 0.00156 0.00858
Si10 -0.00009 -0.00074 -0.00007
Si11 0.00049 0.00114 0.00190
Si12 -0.00070 -0.00064 -0.00204
Ni1 -0.00023 -0.00765 -0.00055
Ni2 0.00045 -0.00096 -0.00235
Ni3 -0.00020 -0.01184 0.01804
Ni4 -0.00058 0.01286 0.03597
Ni5 -0.00028 0.00051 -0.00395
Ni6 -0.00267 -0.01925 0.02604
Ni7 -0.00041 -0.00033 0.00067
Ni8 0.00036 0.00157 0.00402
Ni9 -0.00002 -0.00031 0.00018
Ni10 0.00023 0.00043 -0.00049
Ni11 -0.00091 -0.00076 0.00248
Ni12 0.00073 0.00067 -0.00112
In1 0.00024 -0.00337 0.00043
In2 0.00001 0.00198 0.03071
In3 0.00342 -0.00125 -0.00371
In4 -0.00359 0.00134 0.00420
In5 0.00007 -0.00171 -0.01041
In6 -0.00075 0.00021 -0.00057
In7 -0.00007 0.00218 0.00950
In8 0.00134 -0.00096 -0.00017

Si4 moved by 0.00067 0.00068 -0.01497
Si1 0.00057 -0.00115 0.00970
Si2 -0.00043 0.00080 0.00025
Si3 0.00012 0.00015 -0.00064
Si4 -0.00526 -0.01091 0.13320
Si5 0.00147 -0.01594 -0.00816
Si6 0.00023 -0.00026 -0.00247
Si7 0.00042 -0.00003 0.00074
Si8 -0.00044 0.00203 -0.01452
Si9 0.00032 0.00125 -0.01193
Si10 -0.00010 -0.00091 -0.00046
Si11 0.00041 0.00112 0.00271
Si12 -0.00091 -0.00177 -0.00429
Ni1 -0.00022 0.00774 0.00040
Ni2 0.00043 -0.00077 0.00054
Ni3 -0.00017 0.01054 -0.01807
Ni4 0.00041 -0.01282 -0.03212
Ni5 -0.00025 -0.00013 0.00157
Ni6 0.00307 0.01895 -0.02469
Ni7 -0.00043 0.00005 0.00106
Ni8 0.00037 0.00035 -0.00159
Ni9 -0.00002 0.00004 0.00098
Ni10 0.00024 -0.00002 0.00033
Ni11 -0.00094 -0.00163 0.00179
Ni12 0.00073 0.00055 -0.00185
In1 0.00009 0.00109 -0.00124
In2 -0.00014 0.00170 -0.03077
In3 0.00326 -0.00127 -0.00367
In4 -0.00321 0.00119 0.00413
In5 0.00019 -0.00139 -0.01015
In6 -0.00068 0.00005 -0.00022
In7 -0.00010 0.00233 0.00963
In8 0.00097 -0.00090 -0.00021

Si5 moved by 0.01500 -0.00002 0.00001
Si1 0.00398 -0.00222 0.00344
Si2 -0.00008 0.00047 0.00027
Si3 -0.00043 0.00017 -0.00030
Si4 0.03521 0.00320 0.00127
Si5 -0.11315 -0.00110 0.00003
Si6 0.00386 -0.00066 -0.00095
Si7 0.00056 -0.00012 0.00081
Si8 0.00046 0.00147 -0.00297
Si9 0.00014 0.00137 -0.00175
Si10 -0.00020 -0.00081 -0.00026
Si11 0.00048 0.00115 0.00230
Si12 -0.00040 -0.00127 -0.00318
Ni1 0.06081 -0.00044 0.00041
Ni2 0.00104 -0.00082 -0.00073
Ni3 0.00198 0.00012 -0.00092
Ni4 -0.00094 -0.00079 0.00058
Ni5 -0.00182 0.00017 -0.00124
Ni6 0.00064 -0.00091 0.00112
Ni7 -0.00036 -0.00020 0.00081
Ni8 0.00060 0.00098 0.00119
Ni9 0.00003 -0.00015 0.00059
Ni10 0.00049 0.00020 -0.00008
Ni11 -0.00127 -0.00122 0.00211
Ni12 0.00079 0.00064 -0.00145
In1 -0.00276 -0.00148 -0.00050
In2 0.00991 0.00231 0.00018
In3 0.00335 -0.00120 -0.00368
In4 -0.00345 0.00124 0.00422
In5 0.00007 -0.00154 -0.01027
In6 -0.00072 0.00009 -0.00044
In7 -0.00007 0.00226 0.00953
In8 0.00121 -0.00092 -0.00013

Si5 moved by -0.01500 0.00002 -0.00001
Si1 -0.00357 -0.00214 0.00347
Si2 -0.00073 0.00046 0.00026
Si3 0.00061 0.00021 -0.00022
Si4 -0.03604 0.00102 0.00016
Si5 0.11389 0.00235 -0.00078
Si6 -0.00330 -0.00082 -0.00097
Si7 0.00029 -0.00014 0.00087
Si8 -0.00174 0.00144 -0.00299
Si9 0.00053 0.00144 -0.00180
Si10 0.00002 -0.00084 -0.00027
Si11 0.00042 0.00113 0.00231
Si12 -0.00122 -0.00114 -0.00316
Ni1 -0.06132 -0.00200 0.00194
Ni2 -0.00017 -0.00094 -0.00108
Ni3 -0.00236 -0.00011 -0.00116
Ni4 0.00078 -0.00072 0.00065
Ni5 0.00129 0.00021 -0.00122
Ni6 -0.00050 -0.00030 0.00111
Ni7 -0.00048 -0.00009 0.00091
Ni8 0.00012 0.00096 0.00130
Ni9 -0.00007 -0.00011 0.00056
Ni10 -0.00003 0.00020 -0.00011
Ni11 -0.00059 -0.00121 0.00216
Ni12 0.00067 0.00058 -0.00151
In1 0.00308 -0.00088 -0.00005
In2 -0.01003 0.00158 0.00054
In3 0.00332 -0.00131 -0.00370
In4 -0.00336 0.00128 0.00411
In5 0.00018 -0.00157 -0.01030
In6 -0.00071 0.00016 -0.00038
In7 -0.00010 0.00224 0.00960
In8 0.00109 -0.00094 -0.00025

Si5 moved by -0.00006 0.01500 0.00000
Si1 0.00020 -0.00001 -0.00688
Si2 -0.00038 0.00036 0.00012
Si3 0.00009 -0.00006 0.00020
Si4 0.00052 0.02511 0.01750
Si5 -0.00108 -0.16701 0.00762
Si6 0.00023 0.00080 0.00023
Si7 0.00043 -0.00031 0.00105
Si8 -0.00060 0.00112 -0.00348
Si9 0.00033 0.00127 -0.00227
Si10 -0.00009 -0.00076 0.00011
Si11 0.00040 0.00120 0.00244
Si12 -0.00085 -0.00108 -0.00277
Ni1 0.00041 0.02716 -0.01505
Ni2 0.00045 -0.00048 -0.00189
Ni3 -0.00017 0.00217 0.00134
Ni4 -0.00007 0.00102 -0.00075
Ni5 -0.00025 -0.00033 -0.00253
Ni6 -0.00026 0.09498 0.00082
Ni7 -0.00042 -0.00014 0.00021
Ni8 0.00033 0.00082 0.00171
Ni9 -0.00003 0.00006 0.00061
Ni10 0.00023 0.00035 -0.00034
Ni11 -0.00089 -0.00127 0.00185
Ni12 0.00075 0.00056 -0.00145
In1 0.00011 0.00152 0.01384
In2 0.00015 0.01328 -0.01112
In3 0.00338 -0.00134 -0.00364
In4 -0.00340 0.00127 0.00423
In5 0.00014 -0.00164 -0.01036
In6 -0.00072 0.00006 -0.00075
In7 -0.00006 0.00222 0.00964
In8 0.00113 -0.00086 -0.00023

Si5 moved by 0.00006 -0.01500 0.00000
Si1 0.00022 -0.00427 0.01398
Si2 -0.00043 0.00058 0.00038
Si3 0.00009 0.00044 -0.00071
Si4 -0.00136 -0.02207 -0.01641
Si5 0.00181 0.16494 -0.00509
Si6 0.00033 -0.00230 -0.00217
Si7 0.00042 0.00006 0.00063
Si8 -0.00067 0.00181 -0.00244
Si9 0.00034 0.00155 -0.00128
Si10 -0.00010 -0.00089 -0.00064
Si11 0.00050 0.00107 0.00217
Si12 -0.00077 -0.00133 -0.00357
Ni1 -0.00086 -0.02712 0.01507
Ni2 0.00042 -0.00126 0.00012
Ni3 -0.00021 -0.00210 -0.00343
Ni4 -0.00009 -0.00249 0.00202
Ni5 -0.00028 0.00073 0.00012
Ni6 0.00037 -0.09435 0.00087
Ni7 -0.00042 -0.00014 0.00150
Ni8 0.00039 0.00113 0.00074
Ni9 -0.00001 -0.00032 0.00055
Ni10 0.00024 0.00006 0.00018
Ni11 -0.00097 -0.00115 0.00244
Ni12 0.00071 0.00066 -0.00152
In1 0.00022 -0.00370 -0.01487
In2 -0.00027 -0.00964 0.01192
In3 0.00329 -0.00117 -0.00374
In4 -0.00341 0.00125 0.00410
In5 0.00011 -0.00146 -0.01021
In6 -0.00070 0.00019 -0.00006
In7 -0.00010 0.00229 0.00949
In8 0.00117 -0.00099 -0.00015

Si5 moved by -0.00067 -0.00068 0.01497
Si1 -0.00014 -0.00934 0.02814
Si2 -0.00034 -0.00023 -0.00014
Si3 0.00013 0.00138 0.00211
Si4 -0.00146 0.01625 0.00987
Si5 0.00612 0.01470 -0.09442
Si6 0.00012 -0.00077 0.00342
Si7 0.00046 0.00016 0.00067
Si8 -0.00073 0.00125 -0.00170
Si9 0.00031 0.00080 -0.00165
Si10 -0.00013 -0.00086 -0.00014
Si11 0.00050 0.00127 0.00198
Si12 -0.00075 -0.00114 -0.00237
Ni1 -0.00372 -0.01673 0.02272
Ni2 0.00044 -0.00054 -0.00340
Ni3 -0.00031 0.00003 0.00662
Ni4 0.00004 -0.00247 -0.00280
Ni5 -0.00016 -0.00058 -0.00915
Ni6 -0.00008 -0.01013 -0.00094
Ni7 -0.00044 -0.00048 0.00106
Ni8 0.00043 0.00268 0.00370
Ni9 -0.00004 0.00023 -0.00011
Ni10 0.00025 -0.00029 0.00065
Ni11 -0.00093 -0.00156 0.00161
Ni12 0.00071 0.00052 -0.00134
In1 0.00021 0.01175 0.03012
In2 -0.00090 -0.00610 0.00651
In3 0.00336 -0.00119 -0.00375
In4 -0.00350 0.00132 0.00426
In5 0.00009 -0.00130 -0.01060
In6 -0.00062 0.00028 -0.00035
In7 -0.00012 0.00220 0.00956
In8 0.00121 -0.00108 -0.00018

Si5 moved by 0.00067 0.00068 -0.01497
Si1 0.00055 0.00442 -0.02027
Si2 -0.00047 0.00117 0.00067
Si3 0.00005 -0.00101 -0.00261
Si4 0.00052 -0.01287 -0.00960
Si5 -0.00505 -0.01315 0.09845
Si6 0.00045 -0.00069 -0.00553
Si7 0.00039 -0.00041 0.00102
Si8 -0.00056 0.00169 -0.00412
Si9 0.00035 0.00202 -0.00190
Si10 -0.00006 -0.00079 -0.00040
Si11 0.00041 0.00101 0.00262
Si12 -0.00086 -0.00127 -0.00399
Ni1 0.00296 0.01618 -0.02300
Ni2 0.00043 -0.00120 0.00164
Ni3 -0.00007 -0.00005 -0.00873
Ni4 -0.00020 0.00101 0.00410
Ni5 -0.00038 0.00098 0.00669
Ni6 0.00021 0.00875 0.00287
Ni7 -0.00040 0.00020 0.00064
Ni8 0.00030 -0.00071 -0.00125
Ni9 0.00000 -0.00048 0.00126
Ni10 0.00021 0.00068 -0.00082
Ni11 -0.00092 -0.00085 0.00273
Ni12 0.00075 0.00069 -0.00162
In1 0.00011 -0.01498 -0.03271
In2 0.00084 0.01009 -0.00554
In3 0.00332 -0.00132 -0.00363
In4 -0.00331 0.00120 0.00406
In5 0.00016 -0.00179 -0.00997
In6 -0.00080 -0.00002 -0.00045
In7 -0.00004 0.00230 0.00957
In8 0.00110 -0.00079 -0.00021

Si6 moved by 0.01500 -0.00002 0.00001
Si1 0.00024 -0.00216 0.00349
Si2 0.00299 0.00054 0.00038
Si3 0.03907 0.00244 -0.00194
Si4 -0.00055 0.00142 0.00024
Si5 0.00395 0.00003 0.00161
Si6 -0.14146 -0.00149 0.00160
Si7 0.00150 -0.00012 0.00077
Si8 -0.00063 0.00142 -0.00296
Si9 0.00025 0.00146 -0.00174
Si10 -0.00011 -0.00082 -0.00030
Si11 -0.00001 0.00115 0.00238
Si12 -0.00071 -0.00125 -0.00317
Ni1 -0.00085 0.00005 -0.00031
Ni2 0.08305 -0.00152 -0.00146
Ni3 0.00017 -0.00001 -0.00111
Ni4 0.00013 -0.00073 0.00063
Ni5 -0.00184 -0.00042 -0.00129
Ni6 -0.00149 -0.00048 0.00116
Ni7 -0.00040 -0.00020 0.00085
Ni8 0.00045 0.00099 0.00120
Ni9 -0.00191 -0.00020 0.00055
Ni10 0.00197 0.00019 -0.00010
Ni11 -0.00089 -0.00123 0.00215
Ni12 0.00126 0.00065 -0.00153
In1 0.01792 -0.00118 -0.00035
In2 -0.00256 0.00153 0.00004
In3 0.00336 -0.00125 -0.00368
In4 -0.00340 0.00125 0.00419
In5 0.00014 -0.00152 -0.01034
In6 -0.00079 0.00014 -0.00036
In7 0.00006 0.00226 0.00962
In8 0.00112 -0.00095 -0.00022

Si6 moved by -0.01500 0.00002 -0.00001
Si1 0.00017 -0.00222 0.00338
Si2 -0.00380 0.00042 0.00011
Si3 -0.03885 -0.00045 0.00004
Si4 -0.00030 0.00138 0.00014
Si5 -0.00322 0.00010 0.00162
Si6 0.14201 0.00252 0.00037
Si7 -0.00064 -0.00014 0.00093
Si8 -0.00065 0.00148 -0.00298
Si9 0.00042 0.00136 -0.00181
Si10 -0.00007 -0.00082 -0.00024
Si11 0.00091 0.00111 0.00225
Si12 -0.00090 -0.00116 -0.00314
Ni1 0.00040 0.00007 -0.00023
Ni2 -0.08222 -0.00330 -0.00333
Ni3 -0.00055 0.00004 -0.00094
Ni4 -0.00029 -0.00074 0.00059
Ni5 0.00132 0.00043 -0.00119
Ni6 0.00162 -0.00068 0.00086
Ni7 -0.00045 -0.00009 0.00084
Ni8 0.00027 0.00096 0.00124
Ni9 0.00187 -0.00009 0.00061
Ni10 -0.00150 0.00016 -0.00003
Ni11 -0.00097 -0.00119 0.00212
Ni12 0.00020 0.00057 -0.00145
In1 -0.01759 -0.00174 0.00036
In2 0.00244 0.00214 0.00075
In3 0.00332 -0.00125 -0.00370
In4 -0.00341 0.00126 0.00415
In5 0.00011 -0.00158 -0.01022
In6 -0.00063 0.00011 -0.00045
In7 -0.00023 0.00223 0.00951
In8 0.00119 -0.00091 -0.00017

Si6 moved by -0.00006 0.01500 0.00000
Si1 0.00024 -0.00217 0.00370
Si2 -0.00038 0.00426 0.01077
Si3 0.00143 0.02337 -0.01616
Si4 -0.00045 0.00089 -0.00030
Si5 0.00043 0.00162 0.00166
Si6 -0.00134 -0.18305 -0.02316
Si7 0.00046 -0.00062 0.00065
Si8 -0.00059 0.00145 -0.00324
Si9 0.00033 0.00132 -0.00211
Si10 -0.00012 -0.00046 0.00056
Si11 0.00046 0.00082 0.00237
Si12 -0.00085 -0.00131 -0.00329
Ni1 -0.00025 -0.00013 0.00083
Ni2 0.00091 0.03019 0.02412
Ni3 -0.00019 -0.00002 -0.00070
Ni4 -0.00010 -0.00072 0.00054
Ni5 -0.00058 0.10139 -0.00633
Ni6 0.00003 -0.00082 0.00008
Ni7 -0.00043 -0.00048 -0.00014
Ni8 0.00032 0.00086 0.00196
Ni9 0.00000 0.00180 0.00207
Ni10 0.00021 0.00216 -0.00101
Ni11 -0.00089 -0.00115 0.00208
Ni12 0.00077 0.00076 -0.00184
In1 0.00033 0.01218 -0.01437
In2 -0.00020 0.00800 0.02226
In3 0.00341 -0.00134 -0.00378
In4 -0.00341 0.00130 0.00408
In5 0.00013 -0.00158 -0.01023
In6 -0.00073 0.00027 -0.00050
In7 -0.00007 0.00206 0.00947
In8 0.00112 -0.00087 -0.00006

Si6 moved by 0.00006 -0.01500 0.00000
Si1 0.00018 -0.00220 0.00318
Si2 -0.00043 -0.00320 -0.01043
Si3 -0.00121 -0.02284 0.01493
Si4 -0.00041 0.00190 0.00071
Si5 0.00030 -0.00148 0.00159
Si6 0.00188 0.17849 0.02215
Si7 0.00040 0.00039 0.00108
Si8 -0.00069 0.00145 -0.00270
Si9 0.00034 0.00150 -0.00145
Si10 -0.00007 -0.00118 -0.00110
Si11 0.00045 0.00143 0.00224
Si12 -0.00075 -0.00110 -0.00304
Ni1 -0.00021 0.00027 -0.00141
Ni2 -0.00002 -0.03209 -0.02658
Ni3 -0.00019 0.00005 -0.00137
Ni4 -0.00006 -0.00076 0.00070
Ni5 0.00001 -0.09795 0.00376
Ni6 0.00010 -0.00034 0.00182
Ni7 -0.00042 0.00021 0.00190
Ni8 0.00040 0.00110 0.00050
Ni9 -0.00004 -0.00208 -0.00099
Ni10 0.00026 -0.00177 0.00086
Ni11 -0.00096 -0.00126 0.00221
Ni12 0.00069 0.00046 -0.00114
In1 0.00000 -0.01447 0.01401
In2 0.00007 -0.00448 -0.02076
In3 0.00326 -0.00117 -0.00361
In4 -0.00339 0.00122 0.00425
In5 0.00012 -0.00152 -0.01034
In6 -0.00070 -0.00002 -0.00031
In7 -0.00010 0.00244 0.00966
In8 0.00119 -0.00099 -0.00032

Si6 moved by -0.00067 -0.00068 0.01497
Si1 0.00026 -0.00182 0.00359
Si2 -0.00043 0.00731 0.02262
Si3 -0.00260 -0.01967 0.01498
Si4 -0.00043 0.00046 0.00165
Si5 0.00021 0.00118 0.00621
Si6 0.00716 -0.01520 -0.11388
Si7 0.00042 0.00044 0.00251
Si8 -0.00057 0.00146 -0.00324
Si9 0.00028 0.00126 -0.00187
Si10 -0.00008 -0.00051 0.00057
Si11 0.00048 0.00120 0.00137
Si12 -0.00080 -0.00112 -0.00263
Ni1 -0.00018 0.00043 0.00014
Ni2 -0.00251 0.01647 0.01848
Ni3 -0.00019 0.00055 -0.00021
Ni4 -0.00007 -0.00118 0.00047
Ni5 -0.00017 0.00348 -0.00227
Ni6 0.00014 -0.00169 -0.00814
Ni7 -0.00037 -0.00152 0.00277
Ni8 0.00033 0.00125 0.00137
Ni9 0.00003 0.00091 -0.00220
Ni10 0.00018 0.00044 0.00757
Ni11 -0.00099 -0.00125 0.00176
Ni12 0.00074 0.00052 -0.00199
In1 -0.00099 -0.01585 0.01115
In2 -0.00024 0.02262 0.03982
In3 0.00336 -0.00097 -0.00352
In4 -0.00346 0.00100 0.00429
In5 0.00012 -0.00158 -0.01023
In6 -0.00071 0.00019 -0.00035
In7 -0.00012 0.00195 0.00940
In8 0.00118 -0.00078 -0.00017

Si6 moved by 0.00067 0.00068 -0.01497
Si1 0.00016 -0.00255 0.00326
Si2 -0.00040 -0.00695 -0.02293
Si3 0.00295 0.02083 -0.01546
Si4 -0.00043 0.00232 -0.00135
Si5 0.00052 -0.00107 -0.00284
Si6 -0.00691 0.01354 0.11002
Si7 0.00043 -0.00062 -0.00095
Si8 -0.00071 0.00144 -0.00269
Si9 0.00039 0.00156 -0.00169
Si10 -0.00011 -0.00114 -0.00113
Si11 0.00042 0.00107 0.00323
Si12 -0.00081 -0.00130 -0.00370
Ni1 -0.00028 -0.00029 -0.00068
Ni2 0.00363 -0.01876 -0.02031
Ni3 -0.00019 -0.00052 -0.00184
Ni4 -0.00009 -0.00030 0.00076
Ni5 -0.00037 -0.00345 0.00011
Ni6 -0.00001 0.00055 0.01015
Ni7 -0.00047 0.00124 -0.00101
Ni8 0.00039 0.00069 0.00107
Ni9 -0.00006 -0.00116 0.00327
Ni10 0.00028 -0.00003 -0.00767
Ni11 -0.00087 -0.00117 0.00253
Ni12 0.00072 0.00068 -0.00094
In1 0.00123 0.01302 -0.01161
In2 0.00011 -0.01766 -0.03652
In3 0.00331 -0.00153 -0.00384
In4 -0.00335 0.00152 0.00404
In5 0.00013 -0.00152 -0.01034
In6 -0.00072 0.00007 -0.00044
In7 -0.00005 0.00255 0.00973
In8 0.00114 -0.00107 -0.00022

Si7 moved by 0.01500 -0.00002 0.00001
Si1 0.00025 -0.00223 0.00340
Si2 0.01981 0.00075 0.00010
Si3 0.00132 0.00015 -0.00036
Si4 -0.00049 0.00141 0.00019
Si5 0.00050 0.00009 0.00164
Si6 0.00135 -0.00071 -0.00093
Si7 -0.22042 -0.00373 0.00174
Si8 -0.00063 0.00149 -0.00289
Si9 0.00032 0.00143 -0.00175
Si10 0.00436 -0.00078 -0.00032
Si11 0.00423 0.00107 0.00231
Si12 -0.00087 -0.00124 -0.00320
Ni1 -0.00019 0.00007 -0.00028
Ni2 0.00150 -0.00087 -0.00076
Ni3 -0.00015 0.00001 -0.00107
Ni4 -0.00008 -0.00073 0.00063
Ni5 0.00060 0.00018 -0.00120
Ni6 0.00010 -0.00061 0.00099
Ni7 0.04698 -0.00060 -0.00209
Ni8 0.00033 0.00100 0.00114
Ni9 0.08285 0.00301 0.00297
Ni10 0.05483 0.00071 -0.00024
Ni11 -0.00093 -0.00124 0.00214
Ni12 0.00258 0.00062 -0.00164
In1 0.00045 -0.00116 -0.00039
In2 -0.00006 0.00186 0.00053
In3 0.00345 -0.00115 -0.00356
In4 -0.00347 0.00123 0.00430
In5 0.00017 -0.00155 -0.01030
In6 -0.00046 0.00007 -0.00045
In7 0.00061 0.00233 0.00953
In8 0.00113 -0.00087 -0.00016

Si7 moved by -0.01500 0.00002 -0.00001
Si1 0.00016 -0.00215 0.00348
Si2 -0.02062 0.00017 0.00060
Si3 -0.00113 0.00020 -0.00013
Si4 -0.00037 0.00137 0.00018
Si5 0.00023 0.00008 0.00156
Si6 -0.00079 -0.00079 -0.00102
Si7 0.22125 0.00296 -0.00129
Si8 -0.00065 0.00141 -0.00305
Si9 0.00035 0.00139 -0.00181
Si10 -0.00455 -0.00084 -0.00030
Si11 -0.00333 0.00112 0.00231
Si12 -0.00074 -0.00117 -0.00311
Ni1 -0.00027 0.00007 -0.00028
Ni2 -0.00062 -0.00083 -0.00097
Ni3 -0.00023 0.00004 -0.00097
Ni4 -0.00008 -0.00075 0.00059
Ni5 -0.00114 0.00020 -0.00126
Ni6 0.00002 -0.00058 0.00096
Ni7 -0.04779 0.00002 0.00059
Ni8 0.00039 0.00095 0.00132
Ni9 -0.08283 0.00049 0.00081
Ni10 -0.05443 -0.00319 0.00188
Ni11 -0.00093 -0.00118 0.00214
Ni12 -0.00112 0.00059 -0.00141
In1 -0.00012 -0.00119 -0.00036
In2 -0.00006 0.00185 0.00056
In3 0.00322 -0.00136 -0.00383
In4 -0.00334 0.00129 0.00405
In5 0.00008 -0.00155 -0.01028
In6 -0.00096 0.00018 -0.00035
In7 -0.00078 0.00218 0.00958
In8 0.00118 -0.00098 -0.00021

Si7 moved by -0.00006 0.01500 0.00000
Si1 0.00019 -0.00227 0.00335
Si2 -0.00027 0.02192 0.00848
Si3 0.00006 -0.00157 -0.00074
Si4 -0.00044 0.00153 0.00008
Si5 0.00038 -0.00011 0.00187
Si6 0.00028 -0.00124 -0.00049
Si7 -0.00205 -0.08952 -0.02662
Si8 -0.00063 0.00150 -0.00313
Si9 0.00030 0.00144 -0.00172
Si10 -0.00029 0.01002 0.00117
Si11 0.00059 0.00487 0.00863
Si12 -0.00073 -0.00112 -0.00328
Ni1 -0.00029 0.00011 -0.00037
Ni2 0.00035 -0.00097 -0.00024
Ni3 -0.00020 -0.00013 -0.00122
Ni4 -0.00004 -0.00070 0.00092
Ni5 -0.00028 0.00081 -0.00156
Ni6 0.00001 -0.00049 0.00078
Ni7 -0.00038 0.00116 0.00014
Ni8 0.00042 0.00092 0.00138
Ni9 0.00088 0.03021 0.01948
Ni10 0.00186 0.02543 -0.01037
Ni11 -0.00086 -0.00129 0.00206
Ni12 0.00086 -0.00095 0.00169
In1 0.00021 -0.00117 -0.00059
In2 -0.00007 0.00190 0.00054
In3 0.00353 -0.00138 -0.00373
In4 -0.00368 0.00128 0.00449
In5 0.00017 -0.00163 -0.01020
In6 -0.00089 0.00024 0.00011
In7 -0.00019 0.00201 0.00935
In8 0.00120 -0.00081 -0.00026

Si7 moved by 0.00006 -0.01500 0.00000
Si1 0.00022 -0.00210 0.00355
Si2 -0.00055 -0.02044 -0.00713
Si3 0.00013 0.00192 0.00006
Si4 -0.00042 0.00125 0.00027
Si5 0.00036 0.00026 0.00131
Si6 0.00028 -0.00023 -0.00151
Si7 0.00294 0.08872 0.02624
Si8 -0.00065 0.00139 -0.00282
Si9 0.00038 0.00138 -0.00185
Si10 0.00011 -0.01167 -0.00177
Si11 0.00030 -0.00249 -0.00408
Si12 -0.00089 -0.00130 -0.00304
Ni1 -0.00018 0.00002 -0.00018
Ni2 0.00052 -0.00078 -0.00145
Ni3 -0.00018 0.00016 -0.00082
Ni4 -0.00012 -0.00077 0.00031
Ni5 -0.00025 -0.00040 -0.00082
Ni6 0.00012 -0.00069 0.00119
Ni7 -0.00046 -0.00140 0.00166
Ni8 0.00030 0.00103 0.00107
Ni9 -0.00091 -0.03010 -0.01750
Ni10 -0.00143 -0.02567 0.01091
Ni11 -0.00100 -0.00113 0.00224
Ni12 0.00060 0.00230 -0.00485
In1 0.00012 -0.00119 -0.00018
In2 -0.00005 0.00183 0.00056
In3 0.00314 -0.00112 -0.00366
In4 -0.00312 0.00124 0.00386
In5 0.00008 -0.00148 -0.01037
In6 -0.00053 -0.00002 -0.00092
In7 0.00003 0.00251 0.00983
In8 0.00111 -0.00104 -0.00013

Si7 moved by -0.00067 -0.00068 0.01497
Si1 0.00022 -0.00229 0.00344
Si2 -0.00146 0.00656 0.00875
Si3 0.00010 0.00066 0.01251
Si4 -0.00043 0.00141 0.00029
Si5 0.00034 0.00029 0.00140
Si6 0.00015 -0.00100 0.00069
Si7 0.01195 -0.02227 -0.10101
Si8 -0.00058 0.00155 -0.00344
Si9 0.00036 0.00141 -0.00194
Si10 -0.00046 0.00039 -0.00738
Si11 0.00078 0.00986 0.02435
Si12 -0.00088 -0.00104 -0.00314
Ni1 -0.00017 0.00010 -0.00008
Ni2 0.00046 -0.00160 0.00155
Ni3 -0.00024 0.00002 -0.00096
Ni4 -0.00007 -0.00082 0.00107
Ni5 -0.00033 -0.00042 -0.00128
Ni6 0.00009 -0.00072 0.00065
Ni7 -0.00301 0.00549 0.02772
Ni8 0.00019 0.00110 0.00122
Ni9 -0.00331 0.01417 0.01328
Ni10 -0.00331 -0.01138 0.01402
Ni11 -0.00083 -0.00135 0.00217
Ni12 0.00041 -0.00097 0.00269
In1 0.00012 -0.00121 -0.00023
In2 -0.00005 0.00198 0.00024
In3 0.00335 -0.00121 -0.00444
In4 -0.00361 0.00119 0.00463
In5 0.00010 -0.00168 -0.01049
In6 -0.00053 0.00032 0.00017
In7 -0.00031 0.00234 0.01277
In8 0.00095 -0.00089 0.00080

Si7 moved by 0.00067 0.00068 -0.01497
Si1 0.00019 -0.00207 0.00348
Si2 0.00063 -0.00522 -0.00795
Si3 0.00009 -0.00032 -0.01298
Si4 -0.00043 0.00137 0.00007
Si5 0.00040 -0.00015 0.00176
Si6 0.00041 -0.00061 -0.00270
Si7 -0.01104 0.02209 0.10573
Si8 -0.00070 0.00135 -0.00253
Si9 0.00031 0.00140 -0.00162
Si10 0.00028 -0.00211 0.00720
Si11 0.00012 -0.00803 -0.02055
Si12 -0.00073 -0.00137 -0.00318
Ni1 -0.00029 0.00003 -0.00047
Ni2 0.00042 -0.00018 -0.00327
Ni3 -0.00014 0.00003 -0.00107
Ni4 -0.00009 -0.00065 0.00014
Ni5 -0.00021 0.00088 -0.00111
Ni6 0.00004 -0.00046 0.00132
Ni7 0.00253 -0.00608 -0.02722
Ni8 0.00054 0.00084 0.00125
Ni9 0.00305 -0.01425 -0.01241
Ni10 0.00358 0.01150 -0.01425
Ni11 -0.00103 -0.00107 0.00214
Ni12 0.00105 0.00272 -0.00683
In1 0.00021 -0.00113 -0.00056
In2 -0.00008 0.00174 0.00085
In3 0.00331 -0.00128 -0.00295
In4 -0.00319 0.00131 0.00370
In5 0.00015 -0.00143 -0.01008
In6 -0.00089 -0.00007 -0.00100
In7 0.00015 0.00216 0.00628
In8 0.00136 -0.00096 -0.00119

Si8 moved by 0.01500 -0.00002 0.00001
Si1 0.02014 -0.00205 0.00312
Si2 -0.00041 0.00044 0.00025
Si3 0.00010 0.00019 -0.00026
Si4 0.00099 0.00142 0.00004
Si5 0.00147 0.00013 0.00158
Si6 0.00029 -0.00070 -0.00087
Si7 0.00044 -0.00012 0.00091
Si8 -0.22589 -0.00173 -0.00030
Si9 0.00453 0.00140 -0.00171
Si10 -0.00007 -0.00078 -0.00021
Si11 0.00036 0.00109 0.00224
Si12 0.00309 -0.00130 -0.00307
Ni1 0.00153 0.00008 -0.00009
Ni2 0.00059 -0.00090 -0.00088
Ni3 0.08761 -0.00074 -0.00140
Ni4 0.05352 0.00305 -0.00149
Ni5 -0.00025 0.00020 -0.00122
Ni6 0.00109 -0.00058 0.00099
Ni7 -0.00053 -0.00010 0.00079
Ni8 0.04782 0.00080 0.00116
Ni9 0.00001 -0.00014 0.00055
Ni10 0.00024 0.00019 -0.00008
Ni11 0.00073 -0.00118 0.00201
Ni12 0.00074 0.00058 -0.00151
In1 0.00036 -0.00117 -0.00040
In2 0.00000 0.00179 0.00050
In3 0.00327 -0.00132 -0.00352
In4 -0.00333 0.00142 0.00422
In5 0.00094 -0.00144 -0.01034
In6 -0.00073 0.00024 -0.00036
In7 -0.00001 0.00222 0.00957
In8 0.00136 -0.00100 -0.00021

Si8 moved by -0.01500 0.00002 -0.00001
Si1 -0.01973 -0.00243 0.00357
Si2 -0.00040 0.00050 0.00026
Si3 0.00009 0.00018 -0.00027
Si4 -0.00186 0.00137 0.00030
Si5 -0.00073 0.00005 0.00164
Si6 0.00027 -0.00080 -0.00102
Si7 0.00042 -0.00014 0.00078
Si8 0.22463 0.00524 -0.00429
Si9 -0.00386 0.00137 -0.00174
Si10 -0.00011 -0.00087 -0.00033
Si11 0.00054 0.00119 0.00237
Si12 -0.00470 -0.00104 -0.00322
Ni1 -0.00199 0.00009 -0.00049
Ni2 0.00028 -0.00084 -0.00085
Ni3 -0.08804 -0.00302 -0.00349
Ni4 -0.05360 -0.00158 0.00098
Ni5 -0.00028 0.00020 -0.00122
Ni6 -0.00096 -0.00063 0.00100
Ni7 -0.00031 -0.00019 0.00093
Ni8 -0.04714 0.00147 0.00454
Ni9 -0.00005 -0.00012 0.00063
Ni10 0.00023 0.00021 -0.00010
Ni11 -0.00259 -0.00124 0.00231
Ni12 0.00072 0.00063 -0.00146
In1 -0.00003 -0.00119 -0.00036
In2 -0.00013 0.00192 0.00058
In3 0.00341 -0.00119 -0.00388
In4 -0.00348 0.00111 0.00413
In5 -0.00069 -0.00168 -0.01021
In6 -0.00070 0.00000 -0.00046
In7 -0.00016 0.00229 0.00957
In8 0.00095 -0.00086 -0.00019

Si8 moved by -0.00006 0.01500 0.00000
Si1 0.00035 0.01991 0.00429
Si2 -0.00036 0.00037 0.00009
Si3 0.00008 0.00017 -0.00037
Si4 -0.00045 -0.00020 -0.00048
Si5 0.00038 -0.00026 0.00134
Si6 0.00026 -0.00075 -0.00095
Si7 0.00047 -0.00008 0.00095
Si8 -0.00328 -0.08981 -0.02627
Si9 0.00010 0.01250 -0.00047
Si10 -0.00011 -0.00084 -0.00015
Si11 0.00062 0.00115 0.00227
Si12 -0.00068 0.00266 0.00406
Ni1 -0.00021 0.00035 0.00037
Ni2 0.00044 -0.00086 -0.00089
Ni3 0.00059 0.03043 0.01977
Ni4 0.00168 0.02545 -0.00945
Ni5 -0.00027 0.00018 -0.00105
Ni6 0.00001 -0.00024 0.00197
Ni7 -0.00044 -0.00013 0.00075
Ni8 0.00047 0.00205 0.00066
Ni9 0.00001 -0.00005 0.00057
Ni10 0.00023 0.00001 -0.00001
Ni11 -0.00097 -0.00320 0.00539
Ni12 0.00082 0.00058 -0.00169
In1 0.00017 -0.00119 -0.00053
In2 -0.00008 0.00199 0.00051
In3 0.00308 -0.00137 -0.00342
In4 -0.00321 0.00122 0.00395
In5 0.00006 -0.00162 -0.01054
In6 -0.00063 0.00020 -0.00040
In7 -0.00006 0.00230 0.00965
In8 0.00094 -0.00093 0.00007

Si8 moved by 0.00006 -0.01500 0.00000
Si1 0.00006 -0.02432 0.00159
Si2 -0.00045 0.00058 0.00042
Si3 0.00010 0.00018 -0.00016
Si4 -0.00041 0.00294 0.00083
Si5 0.00036 0.00042 0.00182
Si6 0.00031 -0.00075 -0.00097
Si7 0.00038 -0.00019 0.00074
Si8 0.00196 0.09262 0.02263
Si9 0.00057 -0.00969 -0.00292
Si10 -0.00008 -0.00081 -0.00039
Si11 0.00028 0.00112 0.00235
Si12 -0.00093 -0.00513 -0.01023
Ni1 -0.00025 -0.00021 -0.00102
Ni2 0.00044 -0.00087 -0.00086
Ni3 -0.00097 -0.03080 -0.02262
Ni4 -0.00179 -0.02622 0.00998
Ni5 -0.00027 0.00023 -0.00139
Ni6 0.00012 -0.00094 0.00001
Ni7 -0.00040 -0.00016 0.00097
Ni8 0.00025 -0.00013 0.00168
Ni9 -0.00005 -0.00021 0.00061
Ni10 0.00023 0.00039 -0.00017
Ni11 -0.00088 0.00069 -0.00102
Ni12 0.00064 0.00063 -0.00128
In1 0.00016 -0.00117 -0.00020
In2 -0.00004 0.00173 0.00059
In3 0.00359 -0.00113 -0.00397
In4 -0.00360 0.00131 0.00439
In5 0.00019 -0.00150 -0.01003
In6 -0.00080 0.00005 -0.00041
In7 -0.00010 0.00220 0.00948
In8 0.00137 -0.00089 -0.00048

Si8 moved by -0.00067 -0.00068 0.01497
Si1 -0.00069 -0.00334 0.01008
Si2 -0.00038 0.00067 0.00012
Si3 0.00012 0.00019 -0.00002
Si4 -0.00048 0.00092 0.01175
Si5 0.00032 -0.00043 0.00280
Si6 0.00029 -0.00102 -0.00124
Si7 0.00050 -0.00029 0.00039
Si8 0.01152 -0.01888 -0.10820
Si9 -0.00016 0.00242 -0.00953
Si10 -0.00015 -0.00068 -0.00033
Si11 0.00038 0.00127 0.00226
Si12 -0.00035 0.00864 0.02054
Ni1 -0.00039 0.00139 0.00308
Ni2 0.00042 -0.00103 -0.00048
Ni3 -0.00338 0.01669 0.01413
Ni4 -0.00356 -0.01103 0.01348
Ni5 -0.00024 0.00033 -0.00168
Ni6 -0.00004 -0.00003 0.00083
Ni7 -0.00053 0.00015 0.00072
Ni8 -0.00289 0.00626 0.02940
Ni9 -0.00005 -0.00017 0.00076
Ni10 0.00024 0.00011 0.00044
Ni11 -0.00110 -0.00343 0.00650
Ni12 0.00078 0.00039 -0.00151
In1 0.00017 -0.00082 -0.00023
In2 -0.00009 0.00186 0.00055
In3 0.00310 -0.00136 -0.00298
In4 -0.00344 0.00139 0.00342
In5 -0.00014 -0.00152 -0.00589
In6 -0.00099 0.00033 0.00062
In7 -0.00009 0.00193 0.00938
In8 0.00132 -0.00092 0.00084

Si8 moved by 0.00067 0.00068 -0.01497
Si1 0.00112 -0.00099 -0.00345
Si2 -0.00043 0.00026 0.00036
Si3 0.00008 0.00017 -0.00050
Si4 -0.00037 0.00185 -0.01144
Si5 0.00041 0.00059 0.00040
Si6 0.00027 -0.00048 -0.00066
Si7 0.00035 0.00003 0.00132
Si8 -0.01284 0.02134 0.09924
Si9 0.00083 0.00045 0.00564
Si10 -0.00004 -0.00097 -0.00021
Si11 0.00051 0.00100 0.00237
Si12 -0.00127 -0.01052 -0.02597
Ni1 -0.00007 -0.00128 -0.00366
Ni2 0.00046 -0.00071 -0.00125
Ni3 0.00324 -0.01684 -0.01589
Ni4 0.00358 0.00983 -0.01220
Ni5 -0.00030 0.00008 -0.00076
Ni6 0.00017 -0.00112 0.00108
Ni7 -0.00032 -0.00043 0.00098
Ni8 0.00325 -0.00404 -0.02575
Ni9 0.00001 -0.00009 0.00042
Ni10 0.00023 0.00030 -0.00062
Ni11 -0.00075 0.00048 -0.00112
Ni12 0.00068 0.00082 -0.00146
In1 0.00016 -0.00154 -0.00051
In2 -0.00003 0.00186 0.00051
In3 0.00357 -0.00113 -0.00437
In4 -0.00336 0.00112 0.00492
In5 0.00038 -0.00160 -0.01454
In6 -0.00044 -0.00009 -0.00142
In7 -0.00007 0.00257 0.00975
In8 0.00100 -0.00094 -0.00121

Si9 moved by 0.01500 -0.00002 0.00001
Si1 0.00074 -0.00216 0.00354
Si2 -0.00043 0.00054 0.00030
Si3 0.00017 0.00017 -0.00023
Si4 -0.00086 0.00131 0.00020
Si5 0.00018 0.00008 0.00156
Si6 0.00019 -0.00076 -0.00101
Si7 0.00042 -0.00017 0.00087
Si8 0.00356 0.00125 -0.00325
Si9 -0.12818 -0.00027 -0.00468
Si10 -0.00018 -0.00086 -0.00030
Si11 0.00055 0.00125 0.00242
Si12 0.03831 -0.00101 -0.00277
Ni1 0.00194 0.00011 -0.00022
Ni2 0.00044 -0.00084 -0.00090
Ni3 0.00230 0.00006 -0.00072
Ni4 0.00599 -0.00077 0.00081
Ni5 -0.00034 0.00018 -0.00120
Ni6 0.00023 -0.00059 0.00103
Ni7 -0.00038 -0.00023 0.00087
Ni8 -0.00487 0.00078 0.00139
Ni9 0.00000 -0.00010 0.00057
Ni10 0.00019 0.00019 -0.00012
Ni11 0.07600 0.00074 0.00396
Ni12 0.00073 0.00063 -0.00155
In1 0.00006 -0.00117 -0.00039
In2 0.00013 0.00186 0.00056
In3 0.00335 -0.00121 -0.00394
In4 -0.00354 0.00127 0.00429
In5 0.00285 -0.00158 -0.00995
In6 -0.00063 -0.00004 -0.00057
In7 -0.00012 0.00228 0.00959
In8 0.00122 -0.00093 -0.00016

Si9 moved by -0.01500 0.00002 -0.00001
Si1 -0.00033 -0.00221 0.00329
Si2 -0.00038 0.00041 0.00021
Si3 0.00002 0.00020 -0.00030
Si4 0.00000 0.00146 0.00021
Si5 0.00056 0.00009 0.00162
Si6 0.00036 -0.00074 -0.00089
Si7 0.00044 -0.00009 0.00082
Si8 -0.00483 0.00171 -0.00260
Si9 0.12885 0.00186 -0.00409
Si10 0.00000 -0.00080 -0.00024
Si11 0.00035 0.00103 0.00219
Si12 -0.03994 -0.00322 -0.00216
Ni1 -0.00240 0.00003 -0.00023
Ni2 0.00043 -0.00090 -0.00085
Ni3 -0.00268 -0.00009 -0.00103
Ni4 -0.00614 -0.00064 0.00058
Ni5 -0.00019 0.00022 -0.00123
Ni6 -0.00011 -0.00059 0.00093
Ni7 -0.00047 -0.00005 0.00085
Ni8 0.00558 0.00145 0.00112
Ni9 -0.00004 -0.00015 0.00060
Ni10 0.00027 0.00021 -0.00006
Ni11 -0.07782 -0.00050 0.00342
Ni12 0.00073 0.00058 -0.00142
In1 0.00026 -0.00118 -0.00037
In2 -0.00025 0.00185 0.00053
In3 0.00333 -0.00130 -0.00344
In4 -0.00326 0.00125 0.00405
In5 -0.00259 -0.00147 -0.01064
In6 -0.00079 0.00029 -0.00024
In7 -0.00005 0.00222 0.00955
In8 0.00109 -0.00093 -0.00020

Si9 moved by -0.00006 0.01500 0.00000
Si1 0.00022 -0.00432 0.00411
Si2 -0.00039 0.00050 0.00033
Si3 0.00008 0.00019 -0.00019
Si4 -0.00043 0.00498 0.00048
Si5 0.00034 -0.00005 0.00098
Si6 0.00033 -0.00083 -0.00110
Si7 0.00045 -0.00010 0.00084
Si8 -0.00062 0.01257 -0.00156
Si9 -0.00040 -0.18026 -0.00384
Si10 -0.00011 -0.00077 -0.00033
Si11 0.00049 0.00101 0.00220
Si12 0.00002 0.02213 -0.02368
Ni1 -0.00022 0.00059 -0.00003
Ni2 0.00043 -0.00089 -0.00091
Ni3 -0.00032 0.01228 -0.02219
Ni4 -0.00002 0.01165 0.01184
Ni5 -0.00029 0.00017 -0.00113
Ni6 0.00006 -0.00026 0.00149
Ni7 -0.00041 -0.00022 0.00094
Ni8 0.00016 0.08939 0.00165
Ni9 -0.00003 -0.00025 0.00054
Ni10 0.00023 0.00029 -0.00011
Ni11 -0.00069 0.02578 0.02917
Ni12 0.00067 0.00070 -0.00150
In1 0.00014 -0.00106 -0.00023
In2 -0.00003 0.00149 0.00077
In3 0.00347 -0.00137 -0.00378
In4 -0.00349 0.00143 0.00457
In5 0.00021 0.00338 -0.00924
In6 -0.00084 0.00017 -0.00029
In7 -0.00005 0.00230 0.00962
In8 0.00105 -0.00062 0.00059

Si9 moved by 0.00006 -0.01500 0.00000
Si1 0.00020 -0.00006 0.00288
Si2 -0.00042 0.00045 0.00018
Si3 0.00011 0.00017 -0.00033
Si4 -0.00043 -0.00222 -0.00016
Si5 0.00040 0.00023 0.00222
Si6 0.00023 -0.00066 -0.00080
Si7 0.00040 -0.00016 0.00083
Si8 -0.00065 -0.00962 -0.00453
Si9 0.00109 0.18479 -0.00034
Si10 -0.00008 -0.00088 -0.00021
Si11 0.00041 0.00126 0.00243
Si12 -0.00164 -0.02477 0.01799
Ni1 -0.00024 -0.00045 -0.00047
Ni2 0.00044 -0.00085 -0.00085
Ni3 -0.00006 -0.01220 0.01937
Ni4 -0.00014 -0.01334 -0.01134
Ni5 -0.00025 0.00023 -0.00131
Ni6 0.00007 -0.00093 0.00046
Ni7 -0.00043 -0.00007 0.00078
Ni8 0.00058 -0.08887 0.00146
Ni9 -0.00001 0.00000 0.00064
Ni10 0.00023 0.00011 -0.00006
Ni11 -0.00118 -0.02806 -0.02414
Ni12 0.00079 0.00051 -0.00147
In1 0.00019 -0.00129 -0.00053
In2 -0.00009 0.00222 0.00031
In3 0.00319 -0.00114 -0.00358
In4 -0.00331 0.00109 0.00378
In5 0.00004 -0.00649 -0.01123
In6 -0.00058 0.00008 -0.00051
In7 -0.00011 0.00220 0.00952
In8 0.00125 -0.00126 -0.00101

Si9 moved by -0.00067 -0.00068 0.01497
Si1 0.00010 -0.00223 0.01525
Si2 -0.00040 0.00047 0.00020
Si3 0.00007 0.00023 0.00001
Si4 -0.00046 0.00072 0.01028
Si5 0.00040 -0.00039 0.00173
Si6 0.00032 -0.00107 -0.00104
Si7 0.00046 -0.00006 0.00068
Si8 -0.00081 0.00223 -0.01051
Si9 0.00611 0.00762 -0.14544
Si10 -0.00009 -0.00084 -0.00013
Si11 0.00048 0.00100 0.00218
Si12 -0.00315 -0.01914 0.01332
Ni1 -0.00033 -0.00024 0.00231
Ni2 0.00043 -0.00082 -0.00099
Ni3 -0.00013 -0.01634 0.04297
Ni4 -0.00032 0.00877 0.01939
Ni5 -0.00024 0.00022 -0.00102
Ni6 0.00002 0.00006 0.00160
Ni7 -0.00037 -0.00011 0.00119
Ni8 0.00092 -0.00255 0.00492
Ni9 -0.00001 -0.00029 0.00050
Ni10 0.00021 0.00030 -0.00010
Ni11 -0.00408 0.02044 0.02916
Ni12 0.00070 0.00064 -0.00185
In1 0.00015 -0.00103 -0.00049
In2 -0.00007 0.00214 0.00066
In3 0.00309 -0.00156 -0.00323
In4 -0.00366 0.00169 0.00582
In5 -0.00001 -0.00071 -0.00146
In6 -0.00086 -0.00019 -0.00051
In7 0.00007 0.00226 0.00963
In8 0.00145 -0.00123 0.00497

Si9 moved by 0.00067 0.00068 -0.01497
Si1 0.00031 -0.00218 -0.00842
Si2 -0.00042 0.00047 0.00030
Si3 0.00011 0.00013 -0.00053
Si4 -0.00040 0.00207 -0.01015
Si5 0.00033 0.00058 0.00146
Si6 0.00024 -0.00043 -0.00085
Si7 0.00040 -0.00020 0.00099
Si8 -0.00047 0.00076 0.00465
Si9 -0.00498 -0.00550 0.14703
Si10 -0.00010 -0.00081 -0.00040
Si11 0.00043 0.00127 0.00244
Si12 0.00138 0.01607 -0.01962
Ni1 -0.00012 0.00036 -0.00284
Ni2 0.00044 -0.00092 -0.00076
Ni3 -0.00029 0.01822 -0.04831
Ni4 0.00015 -0.01149 -0.02002
Ni5 -0.00029 0.00018 -0.00142
Ni6 0.00011 -0.00124 0.00036
Ni7 -0.00047 -0.00018 0.00054
Ni8 -0.00021 0.00455 -0.00274
Ni9 -0.00003 0.00003 0.00067
Ni10 0.00026 0.00011 -0.00007
Ni11 0.00197 -0.02226 -0.02475
Ni12 0.00076 0.00057 -0.00114
In1 0.00018 -0.00133 -0.00026
In2 -0.00005 0.00157 0.00043
In3 0.00358 -0.00094 -0.00413
In4 -0.00312 0.00081 0.00254
In5 0.00027 -0.00232 -0.01900
In6 -0.00057 0.00044 -0.00028
In7 -0.00023 0.00225 0.00950
In8 0.00084 -0.00064 -0.00521

Si10 moved by 0.01500 -0.00002 0.00001
Si1 0.00019 -0.00216 0.00349
Si2 0.00049 0.00046 0.00035
Si3 -0.00012 0.00016 -0.00021
Si4 -0.00036 0.00138 0.00019
Si5 0.00026 0.00009 0.00156
Si6 0.00026 -0.00077 -0.00094
Si7 0.00488 -0.00037 0.00061
Si8 -0.00062 0.00143 -0.00302
Si9 0.00024 0.00139 -0.00178
Si10 -0.13016 -0.00111 0.00209
Si11 0.04034 0.00308 0.00136
Si12 -0.00075 -0.00113 -0.00311
Ni1 -0.00019 0.00008 -0.00030
Ni2 0.00224 -0.00088 -0.00097
Ni3 -0.00025 0.00004 -0.00101
Ni4 -0.00007 -0.00073 0.00060
Ni5 -0.00017 0.00023 -0.00132
Ni6 0.00000 -0.00059 0.00098
Ni7 -0.00606 -0.00063 0.00097
Ni8 0.00037 0.00090 0.00127
Ni9 0.00170 -0.00009 0.00057
Ni10 0.00670 0.00016 -0.00008
Ni11 -0.00089 -0.00118 0.00208
Ni12 0.07879 -0.00020 -0.00278
In1 0.00019 -0.00117 -0.00037
In2 -0.00019 0.00186 0.00054
In3 0.00314 -0.00126 -0.00361
In4 -0.00340 0.00134 0.00393
In5 0.00014 -0.00154 -0.01026
In6 -0.00062 0.00011 -0.00041
In7 0.00268 0.00221 0.00984
In8 0.00121 -0.00109 -0.00027

Si10 moved by -0.01500 0.00002 -0.00001
Si1 0.00022 -0.00221 0.00340
Si2 -0.00130 0.00049 0.00022
Si3 0.00031 0.00022 -0.00038
Si4 -0.00050 0.00140 0.00017
Si5 0.00048 0.00008 0.00164
Si6 0.00030 -0.00072 -0.00096
Si7 -0.00403 0.00002 0.00098
Si8 -0.00066 0.00146 -0.00292
Si9 0.00043 0.00143 -0.00178
Si10 0.12996 0.00075 0.00257
Si11 -0.03942 0.00104 0.00182
Si12 -0.00086 -0.00128 -0.00320
Ni1 -0.00027 0.00006 -0.00026
Ni2 -0.00137 -0.00086 -0.00087
Ni3 -0.00013 0.00001 -0.00103
Ni4 -0.00008 -0.00074 0.00063
Ni5 -0.00037 0.00017 -0.00112
Ni6 0.00012 -0.00060 0.00097
Ni7 0.00523 -0.00001 0.00069
Ni8 0.00035 0.00105 0.00118
Ni9 -0.00174 -0.00008 0.00029
Ni10 -0.00624 0.00020 -0.00025
Ni11 -0.00097 -0.00123 0.00220
Ni12 -0.07736 -0.00129 -0.00323
In1 0.00014 -0.00118 -0.00039
In2 0.00007 0.00185 0.00055
In3 0.00353 -0.00125 -0.00378
In4 -0.00341 0.00118 0.00440
In5 0.00011 -0.00157 -0.01032
In6 -0.00080 0.00015 -0.00042
In7 -0.00285 0.00223 0.00931
In8 0.00110 -0.00077 -0.00011

Si10 moved by -0.00006 0.01500 0.00000
Si1 0.00022 -0.00211 0.00350
Si2 -0.00043 -0.00148 0.00055
Si3 0.00011 0.00387 -0.00163
Si4 -0.00044 0.00131 0.00027
Si5 0.00038 0.00015 0.00157
Si6 0.00028 -0.00039 -0.00062
Si7 0.00045 0.01070 0.00264
Si8 -0.00059 0.00144 -0.00282
Si9 0.00031 0.00146 -0.00179
Si10 -0.00070 -0.18644 0.00479
Si11 0.00122 0.02479 -0.01882
Si12 -0.00073 -0.00139 -0.00337
Ni1 -0.00022 0.00004 -0.00037
Ni2 0.00045 0.00031 -0.00065
Ni3 -0.00017 -0.00007 -0.00105
Ni4 -0.00010 -0.00066 0.00049
Ni5 -0.00030 -0.00021 -0.00151
Ni6 0.00006 -0.00054 0.00105
Ni7 -0.00063 0.09196 0.00046
Ni8 0.00035 0.00094 0.00137
Ni9 -0.00012 0.01216 -0.02155
Ni10 0.00021 0.01109 0.00917
Ni11 -0.00098 -0.00112 0.00209
Ni12 0.00083 0.02808 0.02494
In1 0.00015 -0.00105 -0.00043
In2 -0.00007 0.00170 0.00050
In3 0.00326 -0.00120 -0.00331
In4 -0.00325 0.00121 0.00398
In5 0.00016 -0.00154 -0.01021
In6 -0.00077 0.00055 0.00042
In7 -0.00001 0.00728 0.01043
In8 0.00107 -0.00084 -0.00009

Si10 moved by 0.00006 -0.01500 0.00000
Si1 0.00020 -0.00226 0.00338
Si2 -0.00038 0.00244 -0.00014
Si3 0.00008 -0.00348 0.00112
Si4 -0.00042 0.00146 0.00010
Si5 0.00035 0.00002 0.00163
Si6 0.00028 -0.00111 -0.00128
Si7 0.00040 -0.01099 -0.00084
Si8 -0.00069 0.00147 -0.00312
Si9 0.00036 0.00136 -0.00177
Si10 0.00051 0.18244 -0.00460
Si11 -0.00031 -0.02229 0.02280
Si12 -0.00089 -0.00102 -0.00296
Ni1 -0.00024 0.00010 -0.00019
Ni2 0.00043 -0.00204 -0.00115
Ni3 -0.00021 0.00011 -0.00100
Ni4 -0.00006 -0.00082 0.00074
Ni5 -0.00023 0.00061 -0.00094
Ni6 0.00007 -0.00065 0.00090
Ni7 -0.00023 -0.09017 0.00059
Ni8 0.00037 0.00101 0.00108
Ni9 0.00007 -0.01241 0.02350
Ni10 0.00026 -0.01048 -0.00869
Ni11 -0.00088 -0.00130 0.00220
Ni12 0.00064 -0.02705 -0.02867
In1 0.00018 -0.00130 -0.00033
In2 -0.00005 0.00201 0.00058
In3 0.00341 -0.00131 -0.00409
In4 -0.00354 0.00131 0.00435
In5 0.00008 -0.00157 -0.01036
In6 -0.00065 -0.00027 -0.00119
In7 -0.00015 -0.00278 0.00864
In8 0.00124 -0.00101 -0.00030

Si10 moved by -0.00067 -0.00068 0.01497
Si1 0.00020 -0.00236 0.00347
Si2 -0.00055 0.00023 0.01241
Si3 0.00009 -0.00164 0.01118
Si4 -0.00042 0.00140 0.00037
Si5 0.00038 0.00045 0.00175
Si6 0.00025 0.00005 -0.00009
Si7 0.00022 0.00080 -0.00649
Si8 -0.00058 0.00157 -0.00302
Si9 0.00031 0.00135 -0.00165
Si10 0.00535 0.01272 -0.14847
Si11 -0.00187 -0.01695 0.01914
Si12 -0.00075 -0.00139 -0.00344
Ni1 -0.00020 -0.00002 -0.00048
Ni2 0.00042 -0.00079 0.00122
Ni3 -0.00018 -0.00007 -0.00117
Ni4 -0.00013 -0.00069 0.00061
Ni5 -0.00026 0.00012 -0.00154
Ni6 0.00007 -0.00067 0.00097
Ni7 0.00011 -0.00379 0.00423
Ni8 0.00044 0.00099 0.00151
Ni9 0.00002 -0.02128 0.04845
Ni10 -0.00010 0.00861 0.01982
Ni11 -0.00092 -0.00115 0.00186
Ni12 -0.00221 0.02196 0.02498
In1 0.00017 -0.00141 -0.00056
In2 -0.00008 0.00178 0.00049
In3 0.00312 -0.00113 -0.00217
In4 -0.00355 0.00120 0.00453
In5 0.00026 -0.00148 -0.01017
In6 -0.00050 -0.00008 0.00462
In7 -0.00018 0.00293 0.01799
In8 0.00107 -0.00124 -0.00033

Si10 moved by 0.00067 0.00068 -0.01497
Si1 0.00021 -0.00201 0.00342
Si2 -0.00026 0.00077 -0.01178
Si3 0.00009 0.00197 -0.01145
Si4 -0.00044 0.00138 -0.00001
Si5 0.00036 -0.00029 0.00145
Si6 0.00031 -0.00157 -0.00184
Si7 0.00063 -0.00118 0.00810
Si8 -0.00070 0.00133 -0.00291
Si9 0.00036 0.00147 -0.00192
Si10 -0.00598 -0.01343 0.14275
Si11 0.00293 0.01991 -0.01454
Si12 -0.00087 -0.00103 -0.00289
Ni1 -0.00026 0.00016 -0.00007
Ni2 0.00046 -0.00095 -0.00299
Ni3 -0.00020 0.00012 -0.00088
Ni4 -0.00003 -0.00079 0.00062
Ni5 -0.00027 0.00031 -0.00091
Ni6 0.00005 -0.00052 0.00099
Ni7 -0.00094 0.00340 -0.00221
Ni8 0.00028 0.00097 0.00093
Ni9 -0.00002 0.01908 -0.04391
Ni10 0.00057 -0.00706 -0.01829
Ni11 -0.00094 -0.00128 0.00245
Ni12 0.00392 -0.02134 -0.02802
In1 0.00016 -0.00094 -0.00024
In2 -0.00004 0.00193 0.00059
In3 0.00353 -0.00135 -0.00524
In4 -0.00324 0.00131 0.00379
In5 -0.00002 -0.00163 -0.01040
In6 -0.00091 0.00035 -0.00557
In7 0.00001 0.00149 0.00105
In8 0.00125 -0.00060 -0.00007

Si11 moved by 0.01500 -0.00002 0.00001
Si1 0.00019 -0.00235 0.00345
Si2 0.00062 0.00050 0.00027
Si3 0.00019 0.00017 -0.00029
Si4 -0.00047 0.00145 0.00022
Si5 0.00040 0.00004 0.00164
Si6 -0.00018 -0.00074 -0.00095
Si7 0.00420 0.00003 0.00138
Si8 -0.00073 0.00162 -0.00303
Si9 0.00043 0.00145 -0.00175
Si10 0.03978 -0.00077 -0.00007
Si11 -0.13661 -0.00146 -0.00104
Si12 -0.00104 -0.00133 -0.00336
Ni1 -0.00016 0.00013 -0.00032
Ni2 0.00039 -0.00085 -0.00095
Ni3 -0.00023 -0.00002 -0.00092
Ni4 -0.00009 -0.00072 0.00063
Ni5 0.00027 0.00023 -0.00124
Ni6 0.00016 -0.00062 0.00091
Ni7 0.07658 0.00296 0.00391
Ni8 0.00054 0.00096 0.00143
Ni9 -0.00212 -0.00016 0.00041
Ni10 0.00237 0.00009 -0.00027
Ni11 -0.00092 -0.00116 0.00186
Ni12 -0.00007 0.00038 -0.00162
In1 0.00027 -0.00122 -0.00028
In2 -0.00006 0.00191 0.00056
In3 0.00391 -0.00084 -0.00315
In4 -0.00348 0.00093 0.00506
In5 0.00027 -0.00176 -0.01005
In6 -0.00100 -0.00170 -0.00187
In7 0.01560 0.00363 0.00964
In8 0.00097 -0.00076 -0.00018

Si11 moved by -0.01500 0.00002 -0.00001
Si1 0.00022 -0.00203 0.00343
Si2 -0.00143 0.00045 0.00023
Si3 -0.00001 0.00018 -0.00023
Si4 -0.00038 0.00133 0.00013
Si5 0.00034 0.00013 0.00155
Si6 0.00074 -0.00075 -0.00097
Si7 -0.00336 -0.00029 0.00036
Si8 -0.00055 0.00129 -0.00291
Si9 0.00024 0.00137 -0.00182
Si10 -0.03998 -0.00257 0.00104
Si11 0.13747 0.00155 0.00177
Si12 -0.00058 -0.00108 -0.00296
Ni1 -0.00030 0.00002 -0.00022
Ni2 0.00049 -0.00089 -0.00078
Ni3 -0.00015 0.00007 -0.00111
Ni4 -0.00007 -0.00076 0.00059
Ni5 -0.00080 0.00017 -0.00119
Ni6 -0.00003 -0.00057 0.00106
Ni7 -0.07733 -0.00036 0.00072
Ni8 0.00017 0.00099 0.00103
Ni9 0.00207 -0.00006 0.00077
Ni10 -0.00191 0.00034 0.00004
Ni11 -0.00093 -0.00126 0.00243
Ni12 0.00152 0.00119 -0.00139
In1 0.00005 -0.00114 -0.00047
In2 -0.00006 0.00180 0.00053
In3 0.00277 -0.00166 -0.00425
In4 -0.00332 0.00158 0.00326
In5 -0.00003 -0.00134 -0.01051
In6 -0.00042 0.00198 0.00129
In7 -0.01578 0.00142 0.00879
In8 0.00134 -0.00110 -0.00021

Si11 moved by -0.00006 0.01500 0.00000
Si1 0.00018 -0.00214 0.00350
Si2 -0.00036 0.00033 -0.00013
Si3 0.00004 0.00038 0.00033
Si4 -0.00044 0.00136 0.00019
Si5 0.00038 0.00015 0.00173
Si6 0.00030 -0.00105 -0.00090
Si7 0.00038 0.00350 0.01009
Si8 -0.00069 0.00147 -0.00283
Si9 0.00045 0.00128 -0.00192
Si10 0.00079 0.02264 -0.01725
Si11 -0.00067 -0.17251 -0.01155
Si12 -0.00094 -0.00083 -0.00304
Ni1 -0.00023 0.00017 -0.00053
Ni2 0.00046 -0.00113 -0.00153
Ni3 -0.00022 0.00010 -0.00107
Ni4 -0.00004 -0.00091 0.00064
Ni5 -0.00024 0.00031 -0.00158
Ni6 0.00008 -0.00058 0.00090
Ni7 0.00049 0.02922 0.02535
Ni8 0.00028 0.00101 0.00109
Ni9 0.00003 0.00212 0.00222
Ni10 0.00024 0.00148 -0.00025
Ni11 -0.00096 -0.00134 0.00237
Ni12 0.00077 0.09685 -0.00703
In1 0.00013 -0.00134 -0.00050
In2 -0.00004 0.00193 0.00040
In3 0.00324 -0.00081 -0.00420
In4 -0.00303 0.00122 0.00341
In5 -0.00005 -0.00143 -0.01060
In6 -0.00078 0.00524 0.01749
In7 -0.00065 0.01421 -0.00419
In8 0.00109 -0.00088 -0.00061

Si11 moved by 0.00006 -0.01500 0.00000
Si1 0.00023 -0.00224 0.00338
Si2 -0.00046 0.00057 0.00062
Si3 0.00015 -0.00002 -0.00086
Si4 -0.00042 0.00142 0.00017
Si5 0.00036 0.00002 0.00147
Si6 0.00026 -0.00044 -0.00100
Si7 0.00047 -0.00386 -0.00816
Si8 -0.00059 0.00144 -0.00311
Si9 0.00023 0.00154 -0.00165
Si10 -0.00099 -0.02444 0.01746
Si11 0.00158 0.17760 0.01465
Si12 -0.00067 -0.00158 -0.00328
Ni1 -0.00023 -0.00003 -0.00002
Ni2 0.00042 -0.00061 -0.00025
Ni3 -0.00016 -0.00005 -0.00097
Ni4 -0.00012 -0.00057 0.00059
Ni5 -0.00029 0.00010 -0.00085
Ni6 0.00004 -0.00060 0.00105
Ni7 -0.00132 -0.02933 -0.02297
Ni8 0.00044 0.00094 0.00137
Ni9 -0.00007 -0.00237 -0.00096
Ni10 0.00022 -0.00107 0.00003
Ni11 -0.00089 -0.00108 0.00193
Ni12 0.00069 -0.09846 0.00466
In1 0.00019 -0.00102 -0.00026
In2 -0.00008 0.00178 0.00068
In3 0.00343 -0.00168 -0.00321
In4 -0.00378 0.00129 0.00493
In5 0.00029 -0.00168 -0.00998
In6 -0.00061 -0.00488 -0.01862
In7 0.00046 -0.00970 0.02294
In8 0.00122 -0.00098 0.00020

Si11 moved by -0.00067 -0.00068 0.01497
Si1 0.00021 -0.00231 0.00348
Si2 -0.00051 0.00149 0.00202
Si3 0.00010 0.00034 0.00117
Si4 -0.00041 0.00129 -0.00023
Si5 0.00036 0.00022 0.00127
Si6 0.00037 -0.00066 -0.00189
Si7 0.00026 0.00630 0.02358
Si8 -0.00070 0.00140 -0.00304
Si9 0.00044 0.00130 -0.00191
Si10 -0.00226 -0.02309 0.01642
Si11 0.00537 -0.00393 -0.10930
Si12 -0.00100 -0.00108 -0.00194
Ni1 -0.00026 -0.00023 0.00006
Ni2 0.00053 -0.00246 0.00074
Ni3 -0.00025 0.00040 -0.00071
Ni4 -0.00003 -0.00071 0.00021
Ni5 -0.00027 0.00019 -0.00193
Ni6 0.00007 -0.00068 0.00110
Ni7 -0.00190 0.01652 0.02035
Ni8 0.00035 0.00096 0.00033
Ni9 0.00010 0.00085 -0.00200
Ni10 0.00021 0.00116 0.00630
Ni11 -0.00083 -0.00141 0.00220
Ni12 0.00024 0.00218 -0.00109
In1 0.00012 -0.00136 -0.00038
In2 -0.00004 0.00190 0.00086
In3 0.00304 -0.00117 -0.00357
In4 -0.00322 0.00172 0.00424
In5 0.00012 -0.00202 -0.01045
In6 -0.00042 0.01762 0.03260
In7 -0.00118 -0.01317 0.02243
In8 0.00141 -0.00154 -0.00092

Si11 moved by 0.00067 0.00068 -0.01497
Si1 0.00021 -0.00206 0.00340
Si2 -0.00031 -0.00061 -0.00139
Si3 0.00009 0.00003 -0.00165
Si4 -0.00045 0.00148 0.00059
Si5 0.00037 -0.00004 0.00191
Si6 0.00019 -0.00083 -0.00003
Si7 0.00060 -0.00604 -0.02103
Si8 -0.00058 0.00149 -0.00291
Si9 0.00023 0.00152 -0.00166
Si10 0.00191 0.02066 -0.01698
Si11 -0.00423 0.00631 0.11571
Si12 -0.00060 -0.00132 -0.00436
Ni1 -0.00020 0.00036 -0.00061
Ni2 0.00035 0.00071 -0.00251
Ni3 -0.00013 -0.00034 -0.00132
Ni4 -0.00013 -0.00078 0.00103
Ni5 -0.00026 0.00022 -0.00055
Ni6 0.00006 -0.00052 0.00084
Ni7 0.00083 -0.01629 -0.01853
Ni8 0.00038 0.00100 0.00210
Ni9 -0.00015 -0.00114 0.00326
Ni10 0.00026 -0.00074 -0.00655
Ni11 -0.00102 -0.00103 0.00210
Ni12 0.00124 -0.00065 -0.00235
In1 0.00021 -0.00101 -0.00038
In2 -0.00008 0.00182 0.00022
In3 0.00366 -0.00132 -0.00390
In4 -0.00362 0.00080 0.00417
In5 0.00013 -0.00111 -0.01014
In6 -0.00092 -0.01853 -0.03551
In7 0.00107 0.01823 -0.00352
In8 0.00090 -0.00030 0.00056

Si12 moved by 0.01500 -0.00002 0.00001
Si1 0.00131 -0.00216 0.00347
Si2 -0.00040 0.00038 0.00016
Si3 0.00005 0.00021 -0.00033
Si4 -0.00035 0.00139 0.00028
Si5 0.00078 0.00005 0.00167
Si6 0.00037 -0.00080 -0.00094
Si7 0.00036 -0.00005 0.00077
Si8 0.00326 0.00159 -0.00236
Si9 0.03947 0.00320 -0.00296
Si10 -0.00004 -0.00074 -0.00020
Si11 0.00023 0.00100 0.00209
Si12 -0.13723 -0.00149 -0.00281
Ni1 -0.00023 0.00008 -0.00040
Ni2 0.00050 -0.00089 -0.00090
Ni3 -0.00211 -0.00017 -0.00134
Ni4 0.00225 -0.00084 0.00037
Ni5 -0.00032 0.00025 -0.00120
Ni6 -0.00025 -0.00058 0.00094
Ni7 -0.00023 -0.00012 0.00109
Ni8 0.07686 0.00128 0.00135
Ni9 -0.00004 -0.00013 0.00067
Ni10 0.00019 0.00020 -0.00001
Ni11 -0.00147 -0.00189 0.00204
Ni12 0.00080 0.00064 -0.00179
In1 0.00019 -0.00116 -0.00034
In2 -0.00027 0.00185 0.00058
In3 0.00322 -0.00144 -0.00274
In4 -0.00293 0.00159 0.00470
In5 0.01592 -0.00078 -0.00928
In6 -0.00092 0.00033 -0.00038
In7 0.00013 0.00201 0.00972
In8 0.00087 -0.00281 -0.00191

Si12 moved by -0.01500 0.00002 -0.00001
Si1 -0.00089 -0.00221 0.00342
Si2 -0.00042 0.00057 0.00036
Si3 0.00014 0.00015 -0.00020
Si4 -0.00051 0.00137 0.00007
Si5 -0.00004 0.00013 0.00153
Si6 0.00019 -0.00070 -0.00096
Si7 0.00049 -0.00021 0.00092
Si8 -0.00453 0.00130 -0.00363
Si9 -0.03878 0.00128 -0.00206
Si10 -0.00015 -0.00090 -0.00033
Si11 0.00068 0.00127 0.00253
Si12 0.13567 0.00132 0.00032
Ni1 -0.00023 0.00005 -0.00018
Ni2 0.00037 -0.00084 -0.00085
Ni3 0.00173 0.00019 -0.00068
Ni4 -0.00240 -0.00068 0.00090
Ni5 -0.00021 0.00015 -0.00123
Ni6 0.00037 -0.00060 0.00103
Ni7 -0.00061 -0.00016 0.00061
Ni8 -0.07625 -0.00223 -0.00183
Ni9 0.00000 -0.00012 0.00049
Ni10 0.00028 0.00020 -0.00017
Ni11 -0.00038 -0.00088 0.00227
Ni12 0.00065 0.00058 -0.00117
In1 0.00014 -0.00120 -0.00041
In2 0.00014 0.00185 0.00051
In3 0.00344 -0.00106 -0.00463
In4 -0.00388 0.00092 0.00366
In5 -0.01566 -0.00288 -0.01059
In6 -0.00051 -0.00008 -0.00042
In7 -0.00028 0.00249 0.00940
In8 0.00144 0.00094 0.00130

Si12 moved by -0.00006 0.01500 0.00000
Si1 0.00017 -0.00240 0.00267
Si2 -0.00046 0.00041 0.00039
Si3 0.00014 0.00024 -0.00033
Si4 -0.00044 0.00133 0.00075
Si5 0.00030 0.00021 0.00167
Si6 0.00024 -0.00085 -0.00086
Si7 0.00039 -0.00004 0.00101
Si8 -0.00079 0.00540 0.00666
Si9 0.00132 0.02493 -0.01870
Si10 -0.00002 -0.00101 -0.00045
Si11 0.00033 0.00151 0.00244
Si12 -0.00185 -0.17936 -0.01589
Ni1 -0.00020 0.00003 -0.00038
Ni2 0.00045 -0.00079 -0.00114
Ni3 -0.00021 0.00235 0.00073
Ni4 -0.00003 0.00045 0.00010
Ni5 -0.00027 0.00026 -0.00118
Ni6 0.00014 -0.00066 0.00057
Ni7 -0.00045 -0.00015 0.00088
Ni8 0.00133 0.03049 0.02434
Ni9 -0.00005 -0.00008 0.00058
Ni10 0.00026 0.00024 -0.00023
Ni11 -0.00091 0.09903 -0.00354
Ni12 0.00071 0.00051 -0.00140
In1 0.00016 -0.00118 -0.00013
In2 -0.00005 0.00194 0.00048
In3 0.00365 -0.00105 -0.00453
In4 -0.00347 0.00153 0.00369
In5 -0.00058 0.01028 -0.02409
In6 -0.00073 0.00011 -0.00085
In7 -0.00023 0.00237 0.00934
In8 0.00114 0.00393 0.01739

Si12 moved by 0.00006 -0.01500 0.00000
Si1 0.00025 -0.00195 0.00422
Si2 -0.00036 0.00054 0.00013
Si3 0.00005 0.00011 -0.00019
Si4 -0.00042 0.00145 -0.00038
Si5 0.00043 -0.00004 0.00153
Si6 0.00032 -0.00065 -0.00103
Si7 0.00046 -0.00023 0.00067
Si8 -0.00049 -0.00239 -0.01288
Si9 -0.00063 -0.02197 0.01436
Si10 -0.00017 -0.00064 -0.00008
Si11 0.00057 0.00075 0.00217
Si12 0.00022 0.17411 0.01104
Ni1 -0.00026 0.00008 -0.00017
Ni2 0.00042 -0.00095 -0.00062
Ni3 -0.00017 -0.00232 -0.00285
Ni4 -0.00012 -0.00191 0.00117
Ni5 -0.00027 0.00014 -0.00127
Ni6 -0.00001 -0.00053 0.00138
Ni7 -0.00039 -0.00014 0.00084
Ni8 -0.00063 -0.02873 -0.02255
Ni9 0.00001 -0.00018 0.00059
Ni10 0.00020 0.00016 0.00005
Ni11 -0.00094 -0.09856 0.00734
Ni12 0.00075 0.00070 -0.00157
In1 0.00017 -0.00117 -0.00063
In2 -0.00008 0.00176 0.00061
In3 0.00303 -0.00144 -0.00286
In4 -0.00334 0.00097 0.00467
In5 0.00086 -0.01339 0.00393
In6 -0.00069 0.00015 0.00005
In7 0.00007 0.00213 0.00979
In8 0.00113 -0.00588 -0.01746

Si12 moved by -0.00067 -0.00068 0.01497
Si1 0.00015 -0.00196 0.00461
Si2 -0.00041 0.00046 0.00024
Si3 0.00009 0.00012 -0.00023
Si4 -0.00041 0.00200 0.00129
Si5 0.00034 0.00047 0.00242
Si6 0.00026 -0.00087 -0.00042
Si7 0.00039 -0.00026 0.00086
Si8 -0.00074 0.00814 0.01971
Si9 -0.00171 -0.02010 0.01451
Si10 -0.00006 -0.00102 -0.00054
Si11 0.00026 0.00124 0.00352
Si12 0.00368 -0.00661 -0.11446
Ni1 -0.00019 -0.00184 0.00154
Ni2 0.00044 -0.00098 -0.00090
Ni3 -0.00010 0.00129 -0.00356
Ni4 -0.00007 0.00015 0.00672
Ni5 -0.00027 0.00008 -0.00154
Ni6 0.00008 -0.00103 0.00014
Ni7 -0.00040 -0.00014 0.00032
Ni8 -0.00082 0.01692 0.01975
Ni9 -0.00003 0.00022 0.00090
Ni10 0.00024 0.00035 -0.00067
Ni11 -0.00150 0.00027 0.00257
Ni12 0.00085 0.00051 -0.00144
In1 0.00020 -0.00118 -0.00034
In2 -0.00008 0.00217 0.00033
In3 0.00354 -0.00055 -0.00371
In4 -0.00367 0.00111 0.00463
In5 -0.00083 -0.01716 0.00242
In6 -0.00039 -0.00053 -0.00117
In7 -0.00009 0.00175 0.00947
In8 0.00125 0.01698 0.03303

Si12 moved by 0.00067 0.00068 -0.01497
Si1 0.00027 -0.00235 0.00216
Si2 -0.00040 0.00048 0.00027
Si3 0.00010 0.00024 -0.00029
Si4 -0.00046 0.00077 -0.00095
Si5 0.00040 -0.00032 0.00078
Si6 0.00030 -0.00063 -0.00147
Si7 0.00047 0.00000 0.00084
Si8 -0.00055 -0.00577 -0.02652
Si9 0.00255 0.02369 -0.01806
Si10 -0.00013 -0.00063 0.00002
Si11 0.00063 0.00102 0.00109
Si12 -0.00554 0.00421 0.10650
Ni1 -0.00026 0.00201 -0.00208
Ni2 0.00044 -0.00076 -0.00085
Ni3 -0.00028 -0.00125 0.00144
Ni4 -0.00009 -0.00162 -0.00544
Ni5 -0.00026 0.00032 -0.00090
Ni6 0.00004 -0.00015 0.00180
Ni7 -0.00045 -0.00015 0.00141
Ni8 0.00177 -0.01551 -0.01736
Ni9 -0.00001 -0.00048 0.00026
Ni10 0.00022 0.00006 0.00048
Ni11 -0.00037 -0.00301 0.00215
Ni12 0.00061 0.00071 -0.00154
In1 0.00013 -0.00118 -0.00041
In2 -0.00004 0.00153 0.00076
In3 0.00317 -0.00195 -0.00374
In4 -0.00316 0.00138 0.00380
In5 0.00104 0.01347 -0.02275
In6 -0.00103 0.00077 0.00033
In7 -0.00007 0.00277 0.00968
In8 0.00098 -0.01770 -0.03142

Ni1 moved by 0.01500 -0.00002 0.00001
Si1 0.04525 -0.00216 0.00530
Si2 -0.00013 0.00056 0.00029
Si3 0.00015 0.00014 -0.00019
Si4 -0.00406 0.00074 -0.00005
Si5 0.06147 0.00231 -0.00027
Si6 -0.00035 -0.00076 -0.00092
Si7 0.00047 -0.00018 0.00091
Si8 0.00112 0.00148 -0.00308
Si9 0.00250 0.00142 -0.00181
Si10 -0.00005 -0.00082 -0.00024
Si11 0.00053 0.00113 0.00228
Si12 -0.00081 -0.00117 -0.00315
Ni1 -0.11898 -0.00108 0.00056
Ni2 0.00085 -0.00090 -0.00101
Ni3 -0.01404 -0.00025 -0.00151
Ni4 -0.01166 -0.00077 0.00062
Ni5 0.00025 0.00022 -0.00125
Ni6 0.03508 -0.00073 0.00075
Ni7 -0.00041 -0.00011 0.00088
Ni8 0.00016 0.00089 0.00125
Ni9 -0.00003 -0.00013 0.00056
Ni10 0.00009 0.00021 -0.00013
Ni11 -0.00058 -0.00117 0.00218
Ni12 0.00068 0.00058 -0.00150
In1 0.00223 -0.00113 -0.00031
In2 -0.00019 0.00178 0.00071
In3 0.00333 -0.00129 -0.00367
In4 -0.00336 0.00128 0.00419
In5 0.00005 -0.00150 -0.01031
In6 -0.00074 0.00015 -0.00047
In7 -0.00008 0.00222 0.00957
In8 0.00124 -0.00096 -0.00019

Ni1 moved by -0.01500 0.00002 -0.00001
Si1 -0.04482 -0.00239 0.00458
Si2 -0.00068 0.00038 0.00023
Si3 0.00003 0.00021 -0.00033
Si4 0.00322 0.00181 0.00032
Si5 -0.06067 0.00059 0.00084
Si6 0.00091 -0.00072 -0.00096
Si7 0.00038 -0.00007 0.00078
Si8 -0.00240 0.00142 -0.00292
Si9 -0.00183 0.00139 -0.00180
Si10 -0.00013 -0.00084 -0.00030
Si11 0.00038 0.00114 0.00234
Si12 -0.00080 -0.00123 -0.00322
Ni1 0.11841 0.00080 0.00043
Ni2 0.00003 -0.00084 -0.00075
Ni3 0.01367 0.00005 -0.00099
Ni4 0.01151 -0.00063 0.00045
Ni5 -0.00079 0.00018 -0.00123
Ni6 -0.03496 -0.00211 -0.00009
Ni7 -0.00044 -0.00018 0.00085
Ni8 0.00056 0.00106 0.00129
Ni9 -0.00001 -0.00013 0.00061
Ni10 0.00037 0.00020 -0.00006
Ni11 -0.00127 -0.00127 0.00214
Ni12 0.00078 0.00063 -0.00148
In1 -0.00190 -0.00124 -0.00042
In2 0.00007 0.00186 0.00052
In3 0.00334 -0.00122 -0.00371
In4 -0.00345 0.00125 0.00415
In5 0.00020 -0.00161 -0.01027
In6 -0.00068 0.00009 -0.00035
In7 -0.00009 0.00229 0.00957
In8 0.00107 -0.00089 -0.00020

Ni1 moved by -0.00006 0.01500 0.00000
Si1 -0.00019 0.00104 -0.00007
Si2 -0.00043 0.00047 0.00048
Si3 0.00010 0.00043 -0.00002
Si4 -0.00047 0.08965 -0.00334
Si5 0.00093 0.02728 -0.01385
Si6 0.00027 -0.00094 -0.00060
Si7 0.00042 -0.00008 0.00087
Si8 -0.00066 0.00174 -0.00154
Si9 0.00037 0.00192 -0.00205
Si10 -0.00009 -0.00086 -0.00037
Si11 0.00051 0.00124 0.00202
Si12 -0.00079 -0.00122 -0.00508
Ni1 -0.00085 -0.16286 -0.00631
Ni2 0.00043 -0.00082 -0.00108
Ni3 -0.00017 0.00907 0.03152
Ni4 0.00003 0.00873 -0.02048
Ni5 -0.00027 0.00054 -0.00163
Ni6 0.00063 0.02509 0.01728
Ni7 -0.00042 -0.00018 0.00105
Ni8 0.00038 -0.00091 0.00154
Ni9 -0.00003 0.00008 0.00035
Ni10 0.00026 -0.00009 0.00001
Ni11 -0.00097 -0.00157 0.00342
Ni12 0.00073 0.00055 -0.00132
In1 0.00009 0.00001 -0.00006
In2 -0.00009 0.00148 0.00011
In3 0.00330 -0.00126 -0.00366
In4 -0.00338 0.00128 0.00421
In5 0.00014 -0.00123 -0.01042
In6 -0.00072 0.00020 -0.00030
In7 -0.00013 0.00231 0.00942
In8 0.00107 -0.00113 -0.00007

Ni1 moved by 0.00006 -0.01500 0.00000
Si1 0.00060 -0.00555 0.00660
Si2 -0.00038 0.00048 0.00003
Si3 0.00009 -0.00007 -0.00049
Si4 -0.00040 -0.08681 0.00413
Si5 -0.00019 -0.02700 0.01658
Si6 0.00029 -0.00054 -0.00130
Si7 0.00043 -0.00017 0.00080
Si8 -0.00062 0.00118 -0.00425
Si9 0.00030 0.00088 -0.00150
Si10 -0.00010 -0.00080 -0.00018
Si11 0.00040 0.00103 0.00260
Si12 -0.00082 -0.00117 -0.00122
Ni1 0.00041 0.16324 0.00576
Ni2 0.00045 -0.00092 -0.00065
Ni3 -0.00021 -0.00913 -0.03307
Ni4 -0.00019 -0.01036 0.02238
Ni5 -0.00026 -0.00014 -0.00084
Ni6 -0.00050 -0.02633 -0.01626
Ni7 -0.00042 -0.00011 0.00068
Ni8 0.00034 0.00285 0.00086
Ni9 -0.00001 -0.00032 0.00083
Ni10 0.00021 0.00048 -0.00018
Ni11 -0.00089 -0.00087 0.00086
Ni12 0.00073 0.00066 -0.00165
In1 0.00024 -0.00235 -0.00070
In2 -0.00004 0.00220 0.00103
In3 0.00337 -0.00125 -0.00371
In4 -0.00342 0.00124 0.00413
In5 0.00011 -0.00187 -0.01014
In6 -0.00070 0.00005 -0.00051
In7 -0.00003 0.00219 0.00971
In8 0.00124 -0.00074 -0.00033

Ni1 moved by -0.00067 -0.00068 0.01497
Si1 -0.00125 -0.00275 0.03255
Si2 -0.00045 0.00042 -0.00044
Si3 0.00012 0.00029 -0.00176
Si4 -0.00024 -0.00366 -0.00033
Si5 -0.00302 -0.01574 0.02430
Si6 0.00027 0.00037 -0.00048
Si7 0.00042 -0.00022 0.00101
Si8 -0.00052 0.00216 0.00051
Si9 0.00024 0.00159 0.00089
Si10 -0.00011 -0.00092 -0.00047
Si11 0.00040 0.00087 0.00265
Si12 -0.00092 -0.00130 -0.00126
Ni1 0.00516 0.00126 -0.15126
Ni2 0.00043 -0.00211 0.00344
Ni3 0.00019 0.02577 0.04837
Ni4 0.00028 -0.01762 0.03514
Ni5 -0.00025 -0.00001 0.00082
Ni6 -0.00116 0.01438 0.00972
Ni7 -0.00043 0.00002 0.00076
Ni8 0.00022 0.00121 -0.00991
Ni9 -0.00003 -0.00007 0.00140
Ni10 0.00025 0.00039 -0.00008
Ni11 -0.00097 -0.00144 0.00223
Ni12 0.00074 0.00064 -0.00179
In1 0.00002 -0.00289 0.00407
In2 0.00009 -0.00040 -0.00067
In3 0.00319 -0.00114 -0.00364
In4 -0.00304 0.00091 0.00445
In5 0.00013 -0.00120 -0.00929
In6 -0.00079 0.00002 -0.00038
In7 0.00000 0.00223 0.00967
In8 0.00102 -0.00109 -0.00023

Ni1 moved by 0.00067 0.00068 -0.01497
Si1 0.00140 -0.00196 -0.02439
Si2 -0.00036 0.00054 0.00096
Si3 0.00006 0.00005 0.00124
Si4 -0.00062 0.00638 0.00036
Si5 0.00406 0.01687 -0.02142
Si6 0.00029 -0.00189 -0.00137
Si7 0.00043 -0.00003 0.00065
Si8 -0.00076 0.00081 -0.00620
Si9 0.00043 0.00121 -0.00430
Si10 -0.00008 -0.00074 -0.00006
Si11 0.00051 0.00139 0.00197
Si12 -0.00070 -0.00109 -0.00503
Ni1 -0.00577 -0.00155 0.14501
Ni2 0.00044 0.00037 -0.00529
Ni3 -0.00054 -0.02417 -0.04794
Ni4 -0.00041 0.01476 -0.03192
Ni5 -0.00029 0.00043 -0.00323
Ni6 0.00138 -0.01568 -0.00748
Ni7 -0.00042 -0.00031 0.00102
Ni8 0.00049 0.00073 0.01214
Ni9 -0.00001 -0.00019 -0.00019
Ni10 0.00022 0.00003 -0.00012
Ni11 -0.00089 -0.00108 0.00195
Ni12 0.00072 0.00057 -0.00123
In1 0.00030 0.00050 -0.00483
In2 -0.00022 0.00398 0.00189
In3 0.00349 -0.00138 -0.00373
In4 -0.00377 0.00162 0.00392
In5 0.00012 -0.00189 -0.01125
In6 -0.00064 0.00023 -0.00043
In7 -0.00017 0.00227 0.00945
In8 0.00129 -0.00076 -0.00018

Ni2 moved by 0.01500 -0.00002 0.00001
Si1 0.00054 -0.00220 0.00339
Si2 0.04065 0.00060 -0.00154
Si3 -0.00608 -0.00050 -0.00013
Si4 -0.00061 0.00138 0.00019
Si5 0.00097 0.00010 0.00165
Si6 0.08295 0.00164 0.00114
Si7 0.00149 -0.00023 0.00095
Si8 -0.00048 0.00145 -0.00298
Si9 0.00034 0.00140 -0.00179
Si10 0.00171 -0.00080 -0.00018
Si11 0.00040 0.00114 0.00241
Si12 -0.00074 -0.00119 -0.00316
Ni1 0.00018 0.00006 -0.00025
Ni2 -0.14237 -0.00206 -0.00240
Ni3 -0.00021 0.00004 -0.00098
Ni4 -0.00015 -0.00076 0.00063
Ni5 0.04963 -0.00027 -0.00066
Ni6 -0.00040 -0.00058 0.00097
Ni7 -0.00102 -0.00009 0.00073
Ni8 0.00038 0.00096 0.00122
Ni9 -0.01014 -0.00015 0.00058
Ni10 -0.01347 -0.00008 0.00037
Ni11 -0.00097 -0.00119 0.00212
Ni12 0.00118 0.00066 -0.00150
In1 -0.00440 -0.00107 -0.00051
In2 0.00016 0.00183 0.00052
In3 0.00338 -0.00128 -0.00367
In4 -0.00340 0.00126 0.00420
In5 0.00016 -0.00155 -0.01027
In6 -0.00065 0.00008 -0.00046
In7 -0.00015 0.00232 0.00959
In8 0.00113 -0.00094 -0.00019

Ni2 moved by -0.01500 0.00002 -0.00001
Si1 -0.00012 -0.00216 0.00346
Si2 -0.04142 0.00013 -0.00079
Si3 0.00628 0.00048 -0.00032
Si4 -0.00025 0.00139 0.00018
Si5 -0.00023 0.00007 0.00158
Si6 -0.08233 0.00006 -0.00010
Si7 -0.00063 -0.00007 0.00082
Si8 -0.00079 0.00145 -0.00295
Si9 0.00033 0.00142 -0.00177
Si10 -0.00190 -0.00083 -0.00030
Si11 0.00050 0.00110 0.00223
Si12 -0.00087 -0.00122 -0.00316
Ni1 -0.00064 0.00007 -0.00028
Ni2 0.14311 0.00030 -0.00181
Ni3 -0.00017 0.00001 -0.00106
Ni4 0.00000 -0.00072 0.00061
Ni5 -0.05017 -0.00181 -0.00017
Ni6 0.00053 -0.00058 0.00098
Ni7 0.00018 -0.00018 0.00093
Ni8 0.00034 0.00100 0.00122
Ni9 0.01010 -0.00003 0.00078
Ni10 0.01395 0.00024 -0.00006
Ni11 -0.00088 -0.00123 0.00217
Ni12 0.00028 0.00058 -0.00147
In1 0.00473 -0.00122 -0.00037
In2 -0.00029 0.00187 0.00057
In3 0.00330 -0.00124 -0.00372
In4 -0.00340 0.00126 0.00414
In5 0.00009 -0.00155 -0.01030
In6 -0.00078 0.00017 -0.00036
In7 -0.00002 0.00218 0.00953
In8 0.00118 -0.00091 -0.00019

Ni2 moved by -0.00006 0.01500 0.00000
Si1 0.00017 -0.00209 0.00364
Si2 -0.00083 0.00212 0.00535
Si3 -0.00007 0.08900 0.00039
Si4 -0.00044 0.00137 0.00009
Si5 0.00042 0.00047 0.00195
Si6 0.00084 0.03044 0.01845
Si7 0.00040 -0.00023 0.00006
Si8 -0.00067 0.00145 -0.00313
Si9 0.00036 0.00139 -0.00172
Si10 -0.00011 0.00035 -0.00013
Si11 0.00047 0.00087 0.00072
Si12 -0.00083 -0.00113 -0.00327
Ni1 -0.00026 0.00011 -0.00153
Ni2 -0.00035 -0.17317 0.01750
Ni3 -0.00017 0.00005 -0.00100
Ni4 -0.00007 -0.00057 0.00051
Ni5 0.00022 0.03672 -0.02103
Ni6 0.00005 -0.00021 0.00169
Ni7 -0.00032 -0.00151 0.00109
Ni8 0.00037 0.00089 0.00148
Ni9 0.00003 0.00621 0.01347
Ni10 0.00034 0.00636 -0.02840
Ni11 -0.00092 -0.00127 0.00215
Ni12 0.00079 0.00058 -0.00043
In1 0.00028 -0.00013 -0.00699
In2 -0.00002 0.00195 -0.00027
In3 0.00337 -0.00110 -0.00369
In4 -0.00350 0.00119 0.00425
In5 0.00014 -0.00160 -0.01036
In6 -0.00078 0.00002 -0.00016
In7 -0.00007 0.00230 0.00945
In8 0.00114 -0.00083 -0.00015

Ni2 moved by 0.00006 -0.01500 0.00000
Si1 0.00024 -0.00227 0.00323
Si2 0.00002 -0.00121 -0.00455
Si3 0.00023 -0.08749 -0.00158
Si4 -0.00042 0.00141 0.00028
Si5 0.00031 -0.00032 0.00126
Si6 -0.00028 -0.03185 -0.01974
Si7 0.00045 -0.00005 0.00149
Si8 -0.00061 0.00145 -0.00280
Si9 0.00031 0.00143 -0.00183
Si10 -0.00008 -0.00200 -0.00039
Si11 0.00044 0.00139 0.00392
Si12 -0.00078 -0.00128 -0.00305
Ni1 -0.00020 0.00002 0.00095
Ni2 0.00123 0.17060 -0.01950
Ni3 -0.00021 0.00000 -0.00104
Ni4 -0.00009 -0.00091 0.00071
Ni5 -0.00074 -0.03645 0.01966
Ni6 0.00007 -0.00098 0.00029
Ni7 -0.00052 0.00125 0.00066
Ni8 0.00035 0.00106 0.00095
Ni9 -0.00008 -0.00667 -0.01283
Ni10 0.00013 -0.00609 0.02784
Ni11 -0.00093 -0.00115 0.00214
Ni12 0.00068 0.00066 -0.00257
In1 0.00004 -0.00212 0.00611
In2 -0.00010 0.00174 0.00143
In3 0.00331 -0.00141 -0.00369
In4 -0.00330 0.00133 0.00409
In5 0.00012 -0.00150 -0.01021
In6 -0.00065 0.00024 -0.00065
In7 -0.00010 0.00220 0.00967
In8 0.00117 -0.00103 -0.00024

Ni2 moved by -0.00067 -0.00068 0.01497
Si1 0.00021 -0.00192 0.00171
Si2 -0.00264 -0.00103 0.02640
Si3 0.00024 -0.00283 0.00632
Si4 -0.00038 0.00108 -0.00127
Si5 0.00051 -0.00096 -0.00100
Si6 -0.00260 0.02344 0.01877
Si7 0.00048 0.00046 0.00319
Si8 -0.00066 0.00143 -0.00258
Si9 0.00031 0.00138 -0.00189
Si10 -0.00022 -0.00062 0.00178
Si11 0.00036 0.00051 0.00398
Si12 -0.00084 -0.00146 -0.00319
Ni1 -0.00037 -0.00016 0.00418
Ni2 0.00673 0.02525 -0.15221
Ni3 -0.00020 -0.00008 -0.00068
Ni4 -0.00008 -0.00050 0.00082
Ni5 -0.00288 -0.02418 -0.00473
Ni6 0.00007 -0.00022 -0.00040
Ni7 -0.00050 -0.00016 -0.00834
Ni8 0.00042 0.00096 0.00096
Ni9 0.00038 0.00728 0.02062
Ni10 0.00089 -0.02247 0.04982
Ni11 -0.00093 -0.00113 0.00241
Ni12 0.00065 0.00108 -0.00039
In1 0.00033 -0.00561 0.03352
In2 0.00001 0.00076 0.00244
In3 0.00371 -0.00186 -0.00385
In4 -0.00352 0.00168 0.00411
In5 0.00022 -0.00159 -0.01031
In6 -0.00069 -0.00005 -0.00037
In7 -0.00013 0.00259 0.01023
In8 0.00112 -0.00107 -0.00006

Ni2 moved by 0.00067 0.00068 -0.01497
Si1 0.00020 -0.00246 0.00515
Si2 0.00210 0.00171 -0.02696
Si3 -0.00006 0.00309 -0.00652
Si4 -0.00048 0.00169 0.00163
Si5 0.00022 0.00108 0.00416
Si6 0.00291 -0.02429 -0.02062
Si7 0.00037 -0.00076 -0.00174
Si8 -0.00062 0.00147 -0.00335
Si9 0.00036 0.00144 -0.00165
Si10 0.00004 -0.00102 -0.00244
Si11 0.00053 0.00177 0.00066
Si12 -0.00078 -0.00094 -0.00311
Ni1 -0.00008 0.00028 -0.00463
Ni2 -0.00568 -0.02736 0.15304
Ni3 -0.00018 0.00014 -0.00137
Ni4 -0.00008 -0.00098 0.00040
Ni5 0.00220 0.02437 0.00198
Ni6 0.00006 -0.00092 0.00226
Ni7 -0.00033 -0.00008 0.01033
Ni8 0.00030 0.00100 0.00141
Ni9 -0.00045 -0.00855 -0.02076
Ni10 -0.00047 0.02446 -0.05286
Ni11 -0.00093 -0.00129 0.00189
Ni12 0.00082 0.00022 -0.00257
In1 0.00001 0.00284 -0.03168
In2 -0.00014 0.00299 -0.00116
In3 0.00296 -0.00064 -0.00357
In4 -0.00328 0.00084 0.00424
In5 0.00003 -0.00152 -0.01025
In6 -0.00073 0.00029 -0.00044
In7 -0.00004 0.00189 0.00888
In8 0.00120 -0.00077 -0.00033

Ni3 moved by 0.01500 -0.00002 0.00001
Si1 0.05956 -0.00229 0.00352
Si2 -0.00038 0.00047 0.00028
Si3 0.00012 0.00021 -0.00028
Si4 0.00542 0.00140 0.00061
Si5 0.00254 0.00012 0.00166
Si6 0.00064 -0.00075 -0.00092
Si7 0.00047 -0.00014 0.00080
Si8 0.08722 0.00451 -0.00112
Si9 0.00282 0.00131 -0.00175
Si10 -0.00015 -0.00080 -0.00026
Si11 0.00041 0.00111 0.00225
Si12 -0.00272 -0.00126 -0.00312
Ni1 -0.01409 0.00007 -0.00035
Ni2 0.00042 -0.00085 -0.00089
Ni3 -0.10127 -0.00197 -0.00328
Ni4 -0.03192 -0.00181 0.00056
Ni5 -0.00030 0.00018 -0.00122
Ni6 -0.00113 -0.00066 0.00089
Ni7 -0.00042 -0.00016 0.00086
Ni8 -0.01064 0.00113 0.00121
Ni9 0.00001 -0.00010 0.00059
Ni10 0.00026 0.00018 -0.00007
Ni11 0.00203 -0.00119 0.00223
Ni12 0.00078 0.00059 -0.00143
In1 0.00038 -0.00122 -0.00039
In2 -0.00087 0.00191 0.00048
In3 0.00333 -0.00125 -0.00371
In4 -0.00347 0.00136 0.00428
In5 0.00049 -0.00147 -0.01029
In6 -0.00075 0.00012 -0.00041
In7 -0.00001 0.00223 0.00955
In8 0.00121 -0.00099 -0.00027

Ni3 moved by -0.01500 0.00002 -0.00001
Si1 -0.05920 -0.00499 0.00179
Si2 -0.00043 0.00047 0.00022
Si3 0.00007 0.00016 -0.00025
Si4 -0.00627 0.00130 0.00008
Si5 -0.00180 0.00007 0.00170
Si6 -0.00008 -0.00075 -0.00096
Si7 0.00039 -0.00012 0.00089
Si8 -0.08844 0.00225 -0.00238
Si9 -0.00216 0.00159 -0.00221
Si10 -0.00004 -0.00085 -0.00028
Si11 0.00050 0.00116 0.00237
Si12 0.00112 -0.00120 -0.00312
Ni1 0.01361 0.00015 0.00017
Ni2 0.00046 -0.00089 -0.00088
Ni3 0.10090 0.00102 0.00028
Ni4 0.03177 0.00033 0.00067
Ni5 -0.00023 0.00022 -0.00122
Ni6 0.00125 -0.00047 0.00099
Ni7 -0.00043 -0.00013 0.00087
Ni8 0.01134 0.00078 0.00092
Ni9 -0.00005 -0.00015 0.00058
Ni10 0.00020 0.00023 -0.00011
Ni11 -0.00388 -0.00128 0.00203
Ni12 0.00068 0.00063 -0.00154
In1 -0.00005 -0.00114 -0.00039
In2 0.00075 0.00184 0.00057
In3 0.00334 -0.00125 -0.00367
In4 -0.00334 0.00115 0.00407
In5 -0.00024 -0.00164 -0.01028
In6 -0.00067 0.00012 -0.00040
In7 -0.00016 0.00227 0.00959
In8 0.00110 -0.00087 -0.00010

Ni3 moved by -0.00006 0.01500 0.00000
Si1 0.00150 0.02397 0.01164
Si2 -0.00044 0.00074 0.00053
Si3 0.00010 0.00005 -0.00068
Si4 -0.00053 0.01233 -0.01093
Si5 0.00047 0.00222 0.00178
Si6 0.00025 -0.00078 -0.00041
Si7 0.00041 -0.00028 0.00083
Si8 0.00015 0.03230 0.01584
Si9 0.00042 0.01360 -0.01804
Si10 -0.00008 -0.00091 -0.00037
Si11 0.00041 0.00121 0.00268
Si12 -0.00097 0.00113 -0.00175
Ni1 -0.00032 0.00916 0.02479
Ni2 0.00045 -0.00084 -0.00099
Ni3 -0.00159 -0.30658 -0.04412
Ni4 -0.00064 0.20266 0.00789
Ni5 -0.00027 0.00050 -0.00081
Ni6 0.00005 0.00116 0.00118
Ni7 -0.00045 -0.00016 0.00106
Ni8 0.00042 0.00870 0.01207
Ni9 -0.00001 0.00002 0.00082
Ni10 0.00024 0.00033 -0.00056
Ni11 -0.00097 -0.00188 -0.00025
Ni12 0.00076 0.00052 -0.00164
In1 0.00017 -0.00108 0.00024
In2 -0.00008 0.00185 0.00066
In3 0.00346 -0.00116 -0.00379
In4 -0.00348 0.00122 0.00452
In5 0.00021 -0.00166 -0.01015
In6 -0.00060 -0.00008 -0.00072
In7 -0.00016 0.00230 0.00951
In8 0.00111 -0.00056 -0.00085

Ni3 moved by 0.00006 -0.01500 0.00000
Si1 -0.00110 -0.02908 -0.00564
Si2 -0.00037 0.00021 -0.00003
Si3 0.00008 0.00031 0.00016
Si4 -0.00033 -0.00946 0.01049
Si5 0.00026 -0.00205 0.00149
Si6 0.00031 -0.00071 -0.00148
Si7 0.00045 0.00001 0.00085
Si8 -0.00144 -0.02894 -0.02064
Si9 0.00024 -0.01089 0.01543
Si10 -0.00011 -0.00074 -0.00017
Si11 0.00050 0.00106 0.00193
Si12 -0.00064 -0.00354 -0.00448
Ni1 -0.00013 -0.00904 -0.02606
Ni2 0.00042 -0.00089 -0.00077
Ni3 0.00125 0.30640 0.04179
Ni4 0.00046 -0.20388 -0.00660
Ni5 -0.00026 -0.00010 -0.00164
Ni6 0.00007 -0.00236 0.00070
Ni7 -0.00040 -0.00012 0.00068
Ni8 0.00030 -0.00651 -0.00906
Ni9 -0.00003 -0.00027 0.00035
Ni10 0.00023 0.00007 0.00039
Ni11 -0.00088 -0.00051 0.00441
Ni12 0.00070 0.00069 -0.00133
In1 0.00016 -0.00129 -0.00099
In2 -0.00004 0.00189 0.00044
In3 0.00322 -0.00135 -0.00360
In4 -0.00333 0.00130 0.00381
In5 0.00004 -0.00147 -0.01043
In6 -0.00083 0.00033 -0.00008
In7 -0.00001 0.00220 0.00963
In8 0.00120 -0.00127 0.00047

Ni3 moved by -0.00067 -0.00068 0.01497
Si1 -0.00144 0.00624 0.01542
Si2 -0.00045 0.00069 0.00018
Si3 0.00011 -0.00005 -0.00073
Si4 -0.00080 -0.01009 0.01723
Si5 0.00039 0.00234 0.00949
Si6 0.00018 -0.00042 -0.00013
Si7 0.00038 -0.00032 0.00088
Si8 -0.00365 0.02138 0.01211
Si9 0.00034 -0.02094 0.04526
Si10 -0.00008 -0.00085 -0.00040
Si11 0.00055 0.00108 0.00260
Si12 -0.00104 0.00048 -0.00557
Ni1 0.00014 0.03088 0.04691
Ni2 0.00048 -0.00085 -0.00054
Ni3 0.00265 -0.02833 -0.14974
Ni4 0.00124 -0.01672 -0.03052
Ni5 -0.00027 0.00019 -0.00068
Ni6 0.00014 -0.00083 0.00339
Ni7 -0.00042 -0.00013 0.00120
Ni8 0.00079 0.01630 0.02532
Ni9 0.00001 0.00005 0.00094
Ni10 0.00024 0.00037 -0.00033
Ni11 -0.00106 -0.00159 0.01073
Ni12 0.00078 0.00062 -0.00171
In1 0.00017 -0.00176 -0.00030
In2 -0.00002 0.00323 0.00016
In3 0.00344 -0.00114 -0.00369
In4 -0.00331 0.00094 0.00424
In5 0.00016 -0.00223 -0.01075
In6 -0.00053 -0.00002 -0.00089
In7 -0.00015 0.00230 0.00975
In8 0.00105 -0.00082 0.00015

Ni3 moved by 0.00067 0.00068 -0.01497
Si1 0.00201 -0.01082 -0.00849
Si2 -0.00036 0.00025 0.00031
Si3 0.00008 0.00042 0.00023
Si4 -0.00006 0.01430 -0.01877
Si5 0.00035 -0.00222 -0.00608
Si6 0.00038 -0.00110 -0.00173
Si7 0.00048 0.00006 0.00079
Si8 0.00213 -0.01807 -0.01821
Si9 0.00035 0.02170 -0.04565
Si10 -0.00010 -0.00080 -0.00013
Si11 0.00035 0.00118 0.00201
Si12 -0.00057 -0.00289 -0.00057
Ni1 -0.00062 -0.03278 -0.05001
Ni2 0.00040 -0.00088 -0.00125
Ni3 -0.00299 0.02958 0.14768
Ni4 -0.00139 0.01532 0.03179
Ni5 -0.00026 0.00020 -0.00183
Ni6 -0.00001 -0.00036 -0.00168
Ni7 -0.00043 -0.00017 0.00054
Ni8 -0.00005 -0.01315 -0.02149
Ni9 -0.00005 -0.00029 0.00025
Ni10 0.00023 0.00003 0.00016
Ni11 -0.00080 -0.00078 -0.00652
Ni12 0.00068 0.00059 -0.00129
In1 0.00016 -0.00063 -0.00051
In2 -0.00010 0.00051 0.00092
In3 0.00324 -0.00136 -0.00371
In4 -0.00349 0.00156 0.00410
In5 0.00009 -0.00087 -0.00983
In6 -0.00089 0.00027 0.00009
In7 -0.00001 0.00221 0.00940
In8 0.00125 -0.00101 -0.00053

Ni4 moved by 0.01500 -0.00002 0.00001
Si1 0.08699 0.00053 0.00198
Si2 -0.00041 0.00041 0.00025
Si3 -0.00001 0.00019 -0.00026
Si4 0.00338 0.00140 0.00004
Si5 -0.00049 0.00007 0.00164
Si6 0.00049 -0.00076 -0.00093
Si7 0.00043 -0.00009 0.00085
Si8 0.05288 0.00205 -0.00331
Si9 0.00640 0.00147 -0.00189
Si10 -0.00009 -0.00085 -0.00032
Si11 0.00044 0.00118 0.00236
Si12 0.00152 -0.00115 -0.00311
Ni1 -0.01182 0.00006 -0.00024
Ni2 0.00036 -0.00086 -0.00088
Ni3 -0.03205 -0.00093 -0.00115
Ni4 -0.09654 -0.00305 0.00246
Ni5 -0.00011 0.00021 -0.00125
Ni6 0.00222 -0.00058 0.00091
Ni7 -0.00038 -0.00015 0.00092
Ni8 -0.01379 0.00093 0.00134
Ni9 -0.00012 -0.00014 0.00060
Ni10 0.00034 0.00022 -0.00010
Ni11 -0.00121 -0.00124 0.00212
Ni12 0.00073 0.00062 -0.00153
In1 -0.00004 -0.00119 -0.00040
In2 0.00052 0.00186 0.00057
In3 0.00339 -0.00122 -0.00363
In4 -0.00340 0.00118 0.00421
In5 -0.00048 -0.00152 -0.01027
In6 -0.00071 0.00015 -0.00046
In7 -0.00012 0.00220 0.00965
In8 0.00168 -0.00100 -0.00017

Ni4 moved by -0.01500 0.00002 -0.00001
Si1 -0.08656 -0.00109 0.00254
Si2 -0.00040 0.00053 0.00026
Si3 0.00020 0.00018 -0.00027
Si4 -0.00424 0.00147 0.00069
Si5 0.00123 0.00006 0.00148
Si6 0.00007 -0.00073 -0.00098
Si7 0.00043 -0.00017 0.00083
Si8 -0.05425 -0.00180 -0.00114
Si9 -0.00573 0.00132 -0.00197
Si10 -0.00010 -0.00081 -0.00022
Si11 0.00046 0.00109 0.00225
Si12 -0.00313 -0.00126 -0.00334
Ni1 0.01135 -0.00001 0.00003
Ni2 0.00051 -0.00088 -0.00088
Ni3 0.03165 0.00094 -0.00088
Ni4 0.09653 0.00035 -0.00028
Ni5 -0.00042 0.00018 -0.00116
Ni6 -0.00210 -0.00061 0.00103
Ni7 -0.00046 -0.00013 0.00080
Ni8 0.01448 0.00113 0.00067
Ni9 0.00008 -0.00013 0.00056
Ni10 0.00013 0.00019 -0.00006
Ni11 -0.00065 -0.00109 0.00226
Ni12 0.00073 0.00059 -0.00143
In1 0.00036 -0.00115 -0.00037
In2 -0.00064 0.00183 0.00050
In3 0.00328 -0.00129 -0.00375
In4 -0.00340 0.00133 0.00413
In5 0.00073 -0.00160 -0.01026
In6 -0.00071 0.00011 -0.00035
In7 -0.00005 0.00230 0.00949
In8 0.00063 -0.00085 -0.00018

Ni4 moved by -0.00006 0.01500 0.00000
Si1 0.00056 0.03079 -0.01342
Si2 -0.00038 0.00037 0.00015
Si3 0.00008 0.00012 0.00005
Si4 -0.00044 0.01204 0.01310
Si5 0.00034 0.00184 -0.00012
Si6 0.00029 -0.00073 -0.00139
Si7 0.00044 -0.00010 0.00075
Si8 0.00146 0.02694 -0.01169
Si9 0.00026 0.01401 0.00938
Si10 -0.00009 -0.00074 -0.00021
Si11 0.00047 0.00096 0.00233
Si12 -0.00089 -0.00002 -0.00225
Ni1 -0.00023 0.00971 -0.01638
Ni2 0.00042 -0.00069 -0.00063
Ni3 -0.00086 0.20314 -0.00802
Ni4 -0.00175 -0.30849 0.04756
Ni5 -0.00026 -0.00014 -0.00113
Ni6 0.00009 -0.00078 0.00294
Ni7 -0.00040 -0.00001 0.00051
Ni8 0.00025 0.00802 -0.02381
Ni9 -0.00002 -0.00030 0.00056
Ni10 0.00023 0.00030 0.00017
Ni11 -0.00089 0.00156 0.00354
Ni12 0.00071 0.00075 -0.00140
In1 0.00017 -0.00074 -0.00093
In2 -0.00005 0.00235 0.00053
In3 0.00326 -0.00121 -0.00365
In4 -0.00335 0.00122 0.00365
In5 0.00004 -0.00149 -0.00973
In6 -0.00069 0.00027 -0.00010
In7 -0.00004 0.00207 0.00961
In8 0.00129 -0.00101 0.00002

Ni4 moved by 0.00006 -0.01500 0.00000
Si1 -0.00017 -0.03456 0.01923
Si2 -0.00043 0.00058 0.00036
Si3 0.00010 0.00024 -0.00059
Si4 -0.00042 -0.00940 -0.01360
Si5 0.00040 -0.00167 0.00322
Si6 0.00028 -0.00077 -0.00051
Si7 0.00041 -0.00016 0.00092
Si8 -0.00278 -0.02473 0.00668
Si9 0.00041 -0.01099 -0.01205
Si10 -0.00010 -0.00091 -0.00032
Si11 0.00043 0.00131 0.00228
Si12 -0.00071 -0.00238 -0.00413
Ni1 -0.00023 -0.00938 0.01517
Ni2 0.00045 -0.00103 -0.00112
Ni3 0.00050 -0.20340 0.00585
Ni4 0.00164 0.30707 -0.04606
Ni5 -0.00027 0.00054 -0.00129
Ni6 0.00004 -0.00036 -0.00089
Ni7 -0.00044 -0.00027 0.00121
Ni8 0.00047 -0.00608 0.02687
Ni9 -0.00002 0.00004 0.00061
Ni10 0.00024 0.00010 -0.00033
Ni11 -0.00096 -0.00396 0.00078
Ni12 0.00075 0.00046 -0.00158
In1 0.00015 -0.00162 0.00018
In2 -0.00007 0.00137 0.00056
In3 0.00342 -0.00131 -0.00373
In4 -0.00345 0.00130 0.00468
In5 0.00021 -0.00163 -0.01084
In6 -0.00074 -0.00001 -0.00070
In7 -0.00012 0.00243 0.00953
In8 0.00102 -0.00083 -0.00039

Ni4 moved by -0.00067 -0.00068 0.01497
Si1 -0.00398 -0.02151 0.02104
Si2 -0.00041 0.00008 0.00004
Si3 0.00009 0.00048 -0.00065
Si4 -0.00069 0.01532 0.03306
Si5 0.00038 -0.00136 -0.00192
Si6 0.00029 -0.00083 -0.00111
Si7 0.00045 0.00018 0.00132
Si8 -0.00447 -0.00970 0.00984
Si9 0.00018 0.01310 0.01886
Si10 -0.00011 -0.00095 -0.00027
Si11 0.00047 0.00117 0.00187
Si12 -0.00117 -0.00182 0.00273
Ni1 0.00032 -0.02099 0.03203
Ni2 0.00045 -0.00096 -0.00069
Ni3 0.00123 -0.00187 -0.03156
Ni4 0.00575 0.06019 -0.15358
Ni5 -0.00031 0.00035 -0.00024
Ni6 -0.00002 0.00064 0.00810
Ni7 -0.00039 -0.00048 0.00103
Ni8 0.00123 -0.02900 0.05563
Ni9 -0.00003 -0.00015 0.00039
Ni10 0.00021 0.00011 -0.00021
Ni11 -0.00099 -0.00245 0.00621
Ni12 0.00069 0.00065 -0.00142
In1 0.00013 -0.00177 0.00045
In2 -0.00003 0.00045 0.00028
In3 0.00368 -0.00145 -0.00448
In4 -0.00349 0.00155 0.00466
In5 0.00040 -0.00030 -0.01151
In6 -0.00071 -0.00001 -0.00096
In7 -0.00008 0.00260 0.00989
In8 0.00092 -0.00123 0.00118

Ni4 moved by 0.00067 0.00068 -0.01497
Si1 0.00464 0.01765 -0.01409
Si2 -0.00040 0.00086 0.00047
Si3 0.00009 -0.00011 0.00010
Si4 -0.00016 -0.01421 -0.03524
Si5 0.00036 0.00156 0.00496
Si6 0.00027 -0.00067 -0.00084
Si7 0.00041 -0.00043 0.00035
Si8 0.00301 0.01221 -0.01579
Si9 0.00048 -0.00891 -0.02064
Si10 -0.00008 -0.00069 -0.00025
Si11 0.00043 0.00111 0.00270
Si12 -0.00043 -0.00064 -0.00926
Ni1 -0.00080 0.02269 -0.03454
Ni2 0.00042 -0.00074 -0.00109
Ni3 -0.00161 0.00190 0.02947
Ni4 -0.00601 -0.06122 0.15450
Ni5 -0.00022 0.00005 -0.00210
Ni6 0.00015 -0.00173 -0.00606
Ni7 -0.00046 0.00020 0.00071
Ni8 -0.00044 0.02904 -0.05022
Ni9 -0.00002 -0.00012 0.00076
Ni10 0.00026 0.00028 0.00008
Ni11 -0.00086 0.00002 -0.00176
Ni12 0.00078 0.00056 -0.00155
In1 0.00019 -0.00056 -0.00120
In2 -0.00010 0.00325 0.00083
In3 0.00300 -0.00108 -0.00289
In4 -0.00332 0.00098 0.00367
In5 -0.00014 -0.00283 -0.00902
In6 -0.00073 0.00027 0.00017
In7 -0.00008 0.00192 0.00924
In8 0.00137 -0.00059 -0.00148

Ni5 moved by 0.01500 -0.00002 0.00001
Si1 0.00036 -0.00215 0.00344
Si2 0.00138 0.00060 0.00005
Si3 0.06073 -0.00031 -0.00097
Si4 0.00024 0.00136 0.00020
Si5 -0.00118 0.00008 0.00161
Si6 -0.00131 -0.00104 -0.00102
Si7 0.00130 -0.00016 0.00082
Si8 -0.00062 0.00145 -0.00294
Si9 0.00026 0.00139 -0.00176
Si10 0.00001 -0.00086 -0.00025
Si11 0.00099 0.00116 0.00234
Si12 -0.00086 -0.00121 -0.00316
Ni1 0.00029 0.00006 -0.00022
Ni2 0.05034 0.00099 -0.00188
Ni3 -0.00023 0.00002 -0.00102
Ni4 0.00007 -0.00073 0.00057
Ni5 -0.13659 -0.00157 -0.00025
Ni6 0.00221 -0.00061 0.00095
Ni7 -0.00020 -0.00014 0.00079
Ni8 0.00041 0.00098 0.00121
Ni9 0.00250 -0.00007 0.00071
Ni10 -0.00040 0.00023 -0.00009
Ni11 -0.00085 -0.00120 0.00214
Ni12 0.00005 0.00064 -0.00148
In1 0.02013 -0.00069 0.00059
In2 0.00059 0.00187 0.00052
In3 0.00333 -0.00125 -0.00362
In4 -0.00337 0.00126 0.00415
In5 0.00014 -0.00157 -0.01024
In6 -0.00061 0.00007 -0.00045
In7 -0.00022 0.00231 0.00952
In8 0.00112 -0.00093 -0.00025

Ni5 moved by -0.01500 0.00002 -0.00001
Si1 0.00006 -0.00221 0.00343
Si2 -0.00220 0.00052 0.00042
Si3 -0.06059 -0.00182 -0.00228
Si4 -0.00110 0.00140 0.00017
Si5 0.00192 0.00007 0.00154
Si6 0.00186 -0.00018 -0.00103
Si7 -0.00044 -0.00013 0.00087
Si8 -0.00066 0.00145 -0.00300
Si9 0.00041 0.00143 -0.00180
Si10 -0.00019 -0.00080 -0.00027
Si11 -0.00009 0.00110 0.00230
Si12 -0.00075 -0.00120 -0.00315
Ni1 -0.00075 0.00007 -0.00031
Ni2 -0.04946 -0.00029 -0.00135
Ni3 -0.00015 0.00003 -0.00101
Ni4 -0.00023 -0.00075 0.00064
Ni5 0.13611 0.00092 0.00103
Ni6 -0.00208 -0.00059 0.00106
Ni7 -0.00064 -0.00011 0.00093
Ni8 0.00031 0.00097 0.00123
Ni9 -0.00254 -0.00017 0.00052
Ni10 0.00087 0.00021 -0.00014
Ni11 -0.00100 -0.00122 0.00214
Ni12 0.00141 0.00057 -0.00150
In1 -0.01980 -0.00102 -0.00015
In2 -0.00071 0.00181 0.00052
In3 0.00334 -0.00126 -0.00376
In4 -0.00343 0.00126 0.00419
In5 0.00011 -0.00154 -0.01033
In6 -0.00081 0.00017 -0.00036
In7 0.00005 0.00220 0.00962
In8 0.00120 -0.00092 -0.00014

Ni5 moved by -0.00006 0.01500 0.00000
Si1 0.00022 -0.00215 0.00303
Si2 -0.00035 -0.00158 0.00053
Si3 0.00056 0.02259 0.01850
Si4 -0.00043 0.00152 0.00050
Si5 0.00036 -0.00045 0.00079
Si6 0.00000 0.09748 0.00702
Si7 0.00041 0.00045 0.00024
Si8 -0.00064 0.00142 -0.00284
Si9 0.00031 0.00138 -0.00176
Si10 -0.00007 -0.00123 -0.00037
Si11 0.00048 0.00124 0.00230
Si12 -0.00076 -0.00114 -0.00327
Ni1 -0.00021 0.00040 -0.00046
Ni2 0.00104 0.03572 -0.02405
Ni3 -0.00021 0.00033 -0.00100
Ni4 -0.00007 -0.00108 0.00075
Ni5 -0.00114 -0.16247 -0.00693
Ni6 0.00004 0.00075 0.00136
Ni7 -0.00042 -0.00035 0.00108
Ni8 0.00037 0.00105 0.00107
Ni9 -0.00003 -0.00044 0.00082
Ni10 0.00020 0.00244 -0.00153
Ni11 -0.00094 -0.00124 0.00233
Ni12 0.00075 0.00075 -0.00139
In1 0.00021 -0.00010 0.01223
In2 -0.00006 0.00479 -0.00830
In3 0.00338 -0.00131 -0.00368
In4 -0.00345 0.00127 0.00412
In5 0.00012 -0.00154 -0.01030
In6 -0.00076 0.00014 -0.00023
In7 -0.00010 0.00226 0.00969
In8 0.00118 -0.00090 -0.00022

Ni5 moved by 0.00006 -0.01500 0.00000
Si1 0.00020 -0.00222 0.00382
Si2 -0.00046 0.00274 -0.00021
Si3 -0.00037 -0.02257 -0.01982
Si4 -0.00043 0.00124 -0.00015
Si5 0.00038 0.00061 0.00240
Si6 0.00060 -0.10188 -0.00888
Si7 0.00044 -0.00075 0.00149
Si8 -0.00064 0.00147 -0.00309
Si9 0.00036 0.00144 -0.00180
Si10 -0.00012 -0.00041 -0.00015
Si11 0.00042 0.00103 0.00232
Si12 -0.00086 -0.00127 -0.00305
Ni1 -0.00025 -0.00028 -0.00005
Ni2 -0.00018 -0.03745 0.02124
Ni3 -0.00017 -0.00028 -0.00102
Ni4 -0.00009 -0.00039 0.00047
Ni5 0.00058 0.16601 0.00600
Ni6 0.00009 -0.00195 0.00063
Ni7 -0.00042 0.00007 0.00065
Ni8 0.00035 0.00090 0.00138
Ni9 -0.00002 0.00016 0.00039
Ni10 0.00027 -0.00202 0.00125
Ni11 -0.00091 -0.00118 0.00196
Ni12 0.00071 0.00047 -0.00159
In1 0.00011 -0.00229 -0.01280
In2 -0.00007 -0.00108 0.00967
In3 0.00330 -0.00120 -0.00371
In4 -0.00336 0.00124 0.00421
In5 0.00013 -0.00157 -0.01027
In6 -0.00067 0.00012 -0.00058
In7 -0.00006 0.00224 0.00945
In8 0.00113 -0.00095 -0.00017

Ni5 moved by -0.00067 -0.00068 0.01497
Si1 0.00021 -0.00339 0.00206
Si2 -0.00067 0.00839 -0.00297
Si3 -0.00162 0.02087 0.02748
Si4 -0.00042 0.00187 -0.00264
Si5 0.00044 -0.00119 -0.00641
Si6 0.00031 -0.01006 -0.00287
Si7 0.00042 -0.00057 0.00074
Si8 -0.00064 0.00161 -0.00342
Si9 0.00035 0.00150 -0.00158
Si10 -0.00020 -0.00110 -0.00056
Si11 0.00040 0.00076 0.00164
Si12 -0.00080 -0.00117 -0.00347
Ni1 -0.00026 -0.00036 0.00176
Ni2 -0.00201 -0.02274 -0.00393
Ni3 -0.00019 0.00043 -0.00039
Ni4 -0.00013 -0.00064 0.00152
Ni5 0.00511 0.00131 -0.07510
Ni6 -0.00003 0.00138 0.01049
Ni7 -0.00043 0.00118 0.00208
Ni8 0.00035 0.00024 0.00161
Ni9 -0.00014 -0.00204 0.00858
Ni10 0.00030 0.00059 0.00321
Ni11 -0.00089 -0.00121 0.00172
Ni12 0.00082 0.00073 -0.00050
In1 -0.00051 0.00488 0.02235
In2 -0.00025 -0.00151 0.01969
In3 0.00334 -0.00130 -0.00359
In4 -0.00333 0.00126 0.00409
In5 0.00015 -0.00142 -0.01034
In6 -0.00084 0.00012 -0.00035
In7 0.00001 0.00254 0.00926
In8 0.00115 -0.00098 -0.00017

Ni5 moved by 0.00067 0.00068 -0.01497
Si1 0.00021 -0.00096 0.00476
Si2 -0.00014 -0.00697 0.00269
Si3 0.00202 -0.02148 -0.02823
Si4 -0.00044 0.00086 0.00286
Si5 0.00031 0.00140 0.00948
Si6 0.00025 0.00894 0.00069
Si7 0.00044 0.00023 0.00089
Si8 -0.00064 0.00127 -0.00251
Si9 0.00032 0.00131 -0.00199
Si10 0.00001 -0.00056 0.00009
Si11 0.00050 0.00151 0.00305
Si12 -0.00082 -0.00125 -0.00285
Ni1 -0.00020 0.00047 -0.00226
Ni2 0.00302 0.02121 0.00257
Ni3 -0.00019 -0.00037 -0.00158
Ni4 -0.00003 -0.00082 -0.00034
Ni5 -0.00592 -0.00072 0.07158
Ni6 0.00015 -0.00263 -0.00817
Ni7 -0.00041 -0.00144 -0.00041
Ni8 0.00037 0.00171 0.00084
Ni9 0.00010 0.00185 -0.00735
Ni10 0.00017 -0.00029 -0.00352
Ni11 -0.00097 -0.00120 0.00255
Ni12 0.00064 0.00050 -0.00256
In1 0.00075 -0.00679 -0.02244
In2 0.00013 0.00468 -0.01728
In3 0.00333 -0.00121 -0.00379
In4 -0.00347 0.00125 0.00423
In5 0.00010 -0.00168 -0.01022
In6 -0.00058 0.00013 -0.00046
In7 -0.00017 0.00195 0.00989
In8 0.00116 -0.00088 -0.00023

Ni6 moved by 0.01500 -0.00002 0.00001
Si1 0.00122 -0.00202 0.00353
Si2 -0.00052 0.00052 0.00025
Si3 0.00081 0.00020 -0.00021
Si4 0.04686 0.00102 0.00068
Si5 0.00093 -0.00026 0.00151
Si6 -0.00128 -0.00079 -0.00092
Si7 0.00047 -0.00019 0.00087
Si8 0.00038 0.00138 -0.00303
Si9 0.00051 0.00140 -0.00181
Si10 -0.00015 -0.00083 -0.00026
Si11 0.00055 0.00115 0.00232
Si12 -0.00111 -0.00113 -0.00315
Ni1 0.03480 0.00166 0.00060
Ni2 -0.00003 -0.00088 -0.00090
Ni3 -0.00138 0.00003 -0.00098
Ni4 0.00208 -0.00071 0.00061
Ni5 0.00188 0.00019 -0.00123
Ni6 -0.11234 -0.00156 -0.00011
Ni7 -0.00040 -0.00013 0.00089
Ni8 0.00027 0.00097 0.00123
Ni9 0.00004 -0.00013 0.00055
Ni10 0.00037 0.00020 -0.00008
Ni11 -0.00042 -0.00116 0.00217
Ni12 0.00070 0.00061 -0.00150
In1 -0.00106 -0.00121 -0.00039
In2 0.02630 0.00179 0.00021
In3 0.00334 -0.00125 -0.00374
In4 -0.00336 0.00120 0.00417
In5 0.00018 -0.00156 -0.01024
In6 -0.00069 0.00011 -0.00044
In7 -0.00012 0.00225 0.00959
In8 0.00118 -0.00090 -0.00018

Ni6 moved by -0.01500 0.00002 -0.00001
Si1 -0.00081 -0.00217 0.00342
Si2 -0.00029 0.00044 0.00027
Si3 -0.00062 0.00015 -0.00030
Si4 -0.04777 -0.00029 0.00208
Si5 -0.00021 0.00060 0.00177
Si6 0.00183 -0.00071 -0.00093
Si7 0.00039 -0.00008 0.00082
Si8 -0.00166 0.00148 -0.00289
Si9 0.00017 0.00140 -0.00174
Si10 -0.00003 -0.00082 -0.00027
Si11 0.00036 0.00111 0.00230
Si12 -0.00050 -0.00128 -0.00317
Ni1 -0.03525 0.00028 0.00000
Ni2 0.00090 -0.00085 -0.00087
Ni3 0.00100 0.00007 -0.00102
Ni4 -0.00224 -0.00078 0.00058
Ni5 -0.00241 0.00023 -0.00125
Ni6 0.11255 0.00078 -0.00006
Ni7 -0.00044 -0.00015 0.00083
Ni8 0.00044 0.00100 0.00119
Ni9 -0.00008 -0.00012 0.00064
Ni10 0.00010 0.00021 -0.00012
Ni11 -0.00144 -0.00126 0.00210
Ni12 0.00076 0.00060 -0.00147
In1 0.00139 -0.00106 -0.00037
In2 -0.02643 0.00125 -0.00071
In3 0.00333 -0.00126 -0.00364
In4 -0.00345 0.00132 0.00416
In5 0.00007 -0.00154 -0.01032
In6 -0.00073 0.00014 -0.00036
In7 -0.00004 0.00225 0.00954
In8 0.00113 -0.00095 -0.00021

Ni6 moved by -0.00006 0.01500 0.00000
Si1 0.00025 -0.00525 0.00138
Si2 -0.00040 0.00028 -0.00012
Si3 0.00009 0.00059 -0.00073
Si4 -0.00004 0.02228 -0.01772
Si5 0.00019 0.09391 -0.00341
Si6 0.00039 -0.00098 -0.00209
Si7 0.00041 -0.00003 0.00072
Si8 -0.00062 0.00179 -0.00242
Si9 0.00033 0.00174 -0.00111
Si10 -0.00008 -0.00077 -0.00034
Si11 0.00042 0.00115 0.00223
Si12 -0.00080 -0.00127 -0.00360
Ni1 0.00033 0.02577 0.01650
Ni2 0.00044 -0.00049 -0.00053
Ni3 -0.00027 0.00180 -0.00112
Ni4 -0.00007 -0.00096 0.00179
Ni5 -0.00028 0.00155 0.00083
Ni6 -0.00082 -0.14940 -0.00394
Ni7 -0.00043 -0.00022 0.00127
Ni8 0.00041 0.00065 0.00036
Ni9 -0.00001 -0.00047 0.00035
Ni10 0.00023 0.00053 0.00032
Ni11 -0.00092 -0.00139 0.00218
Ni12 0.00073 0.00062 -0.00150
In1 0.00007 0.00158 -0.00409
In2 0.00003 0.00713 0.01522
In3 0.00329 -0.00136 -0.00366
In4 -0.00334 0.00137 0.00413
In5 0.00015 -0.00158 -0.01005
In6 -0.00076 0.00015 -0.00030
In7 -0.00008 0.00221 0.00958
In8 0.00114 -0.00091 -0.00011

Ni6 moved by 0.00006 -0.01500 0.00000
Si1 0.00016 0.00094 0.00551
Si2 -0.00041 0.00069 0.00066
Si3 0.00009 -0.00024 0.00023
Si4 -0.00082 -0.01982 0.01858
Si5 0.00056 -0.09543 0.00699
Si6 0.00017 -0.00050 0.00017
Si7 0.00044 -0.00023 0.00097
Si8 -0.00066 0.00109 -0.00354
Si9 0.00034 0.00107 -0.00244
Si10 -0.00010 -0.00088 -0.00019
Si11 0.00048 0.00113 0.00239
Si12 -0.00082 -0.00114 -0.00271
Ni1 -0.00079 -0.02566 -0.01602
Ni2 0.00043 -0.00126 -0.00127
Ni3 -0.00011 -0.00172 -0.00081
Ni4 -0.00009 -0.00054 -0.00057
Ni5 -0.00025 -0.00115 -0.00332
Ni6 0.00092 0.15013 0.00437
Ni7 -0.00041 -0.00006 0.00044
Ni8 0.00031 0.00130 0.00206
Ni9 -0.00003 0.00022 0.00083
Ni10 0.00023 -0.00012 -0.00053
Ni11 -0.00094 -0.00103 0.00211
Ni12 0.00073 0.00059 -0.00147
In1 0.00026 -0.00394 0.00313
In2 -0.00015 -0.00336 -0.01430
In3 0.00338 -0.00115 -0.00372
In4 -0.00347 0.00114 0.00421
In5 0.00011 -0.00152 -0.01052
In6 -0.00066 0.00010 -0.00051
In7 -0.00009 0.00229 0.00956
In8 0.00117 -0.00095 -0.00029

Ni6 moved by -0.00067 -0.00068 0.01497
Si1 0.00025 -0.01048 -0.00326
Si2 -0.00043 0.00214 -0.00061
Si3 0.00003 -0.00029 -0.00117
Si4 -0.00350 -0.01794 0.02581
Si5 0.00036 -0.00416 0.00001
Si6 0.00049 -0.00162 -0.01006
Si7 0.00044 -0.00035 0.00050
Si8 -0.00069 0.00237 -0.00303
Si9 0.00038 0.00191 -0.00115
Si10 -0.00009 -0.00075 -0.00027
Si11 0.00038 0.00106 0.00245
Si12 -0.00084 -0.00160 -0.00398
Ni1 -0.00143 0.01575 0.00824
Ni2 0.00045 -0.00019 -0.00215
Ni3 -0.00018 0.00015 0.00161
Ni4 -0.00024 0.00121 0.00768
Ni5 -0.00042 0.00052 0.00785
Ni6 0.00525 0.00251 -0.07008
Ni7 -0.00044 0.00057 0.00103
Ni8 0.00029 -0.00098 0.00163
Ni9 -0.00002 -0.00052 0.00114
Ni10 0.00025 0.00006 0.00104
Ni11 -0.00089 -0.00117 0.00134
Ni12 0.00074 0.00065 -0.00149
In1 0.00003 0.00078 0.00945
In2 -0.00060 0.01060 0.02807
In3 0.00333 -0.00156 -0.00355
In4 -0.00328 0.00138 0.00402
In5 0.00014 -0.00161 -0.01011
In6 -0.00088 0.00013 -0.00024
In7 -0.00002 0.00228 0.00947
In8 0.00111 -0.00085 -0.00022

Ni6 moved by 0.00067 0.00068 -0.01497
Si1 0.00016 0.00629 0.01034
Si2 -0.00038 -0.00113 0.00116
Si3 0.00015 0.00061 0.00072
Si4 0.00236 0.01963 -0.02494
Si5 0.00039 0.00438 0.00335
Si6 0.00006 0.00009 0.00819
Si7 0.00041 0.00006 0.00118
Si8 -0.00059 0.00044 -0.00282
Si9 0.00029 0.00091 -0.00239
Si10 -0.00010 -0.00090 -0.00026
Si11 0.00053 0.00121 0.00219
Si12 -0.00077 -0.00080 -0.00232
Ni1 0.00088 -0.01534 -0.00901
Ni2 0.00042 -0.00156 0.00047
Ni3 -0.00020 -0.00017 -0.00348
Ni4 0.00007 -0.00262 -0.00654
Ni5 -0.00011 -0.00009 -0.01065
Ni6 -0.00487 -0.00282 0.07304
Ni7 -0.00041 -0.00085 0.00069
Ni8 0.00043 0.00295 0.00076
Ni9 -0.00002 0.00028 0.00010
Ni10 0.00022 0.00034 -0.00127
Ni11 -0.00096 -0.00125 0.00294
Ni12 0.00072 0.00056 -0.00151
In1 0.00029 -0.00281 -0.01091
In2 0.00059 -0.00742 -0.02797
In3 0.00334 -0.00094 -0.00383
In4 -0.00352 0.00113 0.00431
In5 0.00010 -0.00150 -0.01045
In6 -0.00054 0.00012 -0.00056
In7 -0.00015 0.00222 0.00967
In8 0.00120 -0.00100 -0.00020

Ni7 moved by 0.01500 -0.00002 0.00001
Si1 0.00013 -0.00216 0.00343
Si2 0.00094 0.00041 0.00037
Si3 0.00188 0.00023 -0.00023
Si4 -0.00045 0.00138 0.00019
Si5 0.00043 0.00009 0.00159
Si6 0.00030 -0.00075 -0.00090
Si7 0.04779 0.00024 0.00175
Si8 -0.00075 0.00143 -0.00308
Si9 0.00038 0.00142 -0.00173
Si10 -0.00575 -0.00098 0.00000
Si11 0.07736 0.00086 0.00298
Si12 -0.00062 -0.00123 -0.00313
Ni1 -0.00022 0.00007 -0.00028
Ni2 -0.00016 -0.00078 -0.00096
Ni3 -0.00019 0.00000 -0.00102
Ni4 -0.00004 -0.00072 0.00066
Ni5 -0.00004 0.00019 -0.00122
Ni6 0.00008 -0.00060 0.00096
Ni7 -0.15093 -0.00313 0.00019
Ni8 0.00054 0.00091 0.00116
Ni9 -0.01042 -0.00023 0.00033
Ni10 -0.01315 0.00014 -0.00013
Ni11 -0.00099 -0.00119 0.00210
Ni12 0.05746 0.00319 -0.00280
In1 0.00008 -0.00116 -0.00034
In2 0.00002 0.00184 0.00053
In3 0.00352 -0.00064 -0.00356
In4 -0.00341 0.00118 0.00451
In5 0.00012 -0.00157 -0.01042
In6 -0.00150 -0.00024 -0.00015
In7 -0.00364 0.00259 0.00943
In8 0.00123 -0.00076 -0.00022

Ni7 moved by -0.01500 0.00002 -0.00001
Si1 0.00028 -0.00221 0.00344
Si2 -0.00175 0.00057 0.00006
Si3 -0.00169 0.00011 -0.00035
Si4 -0.00041 0.00140 0.00017
Si5 0.00031 0.00009 0.00162
Si6 0.00025 -0.00073 -0.00102
Si7 -0.04699 -0.00024 0.00305
Si8 -0.00053 0.00147 -0.00286
Si9 0.00029 0.00140 -0.00184
Si10 0.00554 -0.00031 -0.00053
Si11 -0.07656 -0.00156 -0.00122
Si12 -0.00100 -0.00117 -0.00320
Ni1 -0.00024 0.00007 -0.00027
Ni2 0.00103 -0.00097 -0.00073
Ni3 -0.00019 0.00005 -0.00102
Ni4 -0.00012 -0.00076 0.00059
Ni5 -0.00049 0.00019 -0.00121
Ni6 0.00004 -0.00059 0.00099
Ni7 0.15029 0.00236 0.00354
Ni8 0.00017 0.00105 0.00130
Ni9 0.01037 -0.00012 0.00067
Ni10 0.01360 0.00048 -0.00049
Ni11 -0.00086 -0.00124 0.00220
Ni12 -0.05599 0.00078 -0.00181
In1 0.00025 -0.00119 -0.00040
In2 -0.00014 0.00187 0.00057
In3 0.00316 -0.00186 -0.00385
In4 -0.00339 0.00134 0.00383
In5 0.00013 -0.00153 -0.01015
In6 0.00008 0.00049 -0.00067
In7 0.00347 0.00186 0.00977
In8 0.00107 -0.00109 -0.00016

Ni7 moved by -0.00006 0.01500 0.00000
Si1 0.00024 -0.00226 0.00346
Si2 -0.00043 0.00052 -0.00038
Si3 0.00009 0.00150 -0.00027
Si4 -0.00042 0.00143 0.00000
Si5 0.00032 0.00009 0.00126
Si6 0.00023 -0.00109 -0.00236
Si7 -0.00009 0.00114 0.00660
Si8 -0.00059 0.00146 -0.00268
Si9 0.00025 0.00133 -0.00176
Si10 -0.00025 0.08933 0.00054
Si11 0.00180 0.03036 0.01983
Si12 -0.00078 -0.00121 -0.00316
Ni1 -0.00020 0.00004 -0.00011
Ni2 0.00049 -0.00226 -0.00099
Ni3 -0.00020 0.00000 -0.00101
Ni4 -0.00009 -0.00061 0.00028
Ni5 -0.00028 -0.00002 0.00010
Ni6 0.00007 -0.00067 0.00168
Ni7 -0.00276 -0.17814 0.01705
Ni8 0.00024 0.00093 0.00119
Ni9 0.00006 0.00736 0.01492
Ni10 0.00023 0.00644 -0.02645
Ni11 -0.00096 -0.00112 0.00207
Ni12 0.00172 0.04336 -0.02272
In1 0.00015 -0.00125 -0.00054
In2 -0.00007 0.00193 0.00082
In3 0.00383 -0.00128 -0.00382
In4 -0.00307 0.00142 0.00331
In5 0.00007 -0.00130 -0.01019
In6 -0.00081 -0.00025 -0.00102
In7 0.00006 0.00371 0.00443
In8 0.00115 -0.00089 -0.00008

Ni7 moved by 0.00006 -0.01500 0.00000
Si1 0.00017 -0.00212 0.00342
Si2 -0.00038 0.00045 0.00101
Si3 0.00009 -0.00114 -0.00026
Si4 -0.00044 0.00135 0.00036
Si5 0.00042 0.00009 0.00194
Si6 0.00033 -0.00040 0.00044
Si7 0.00094 -0.00142 -0.00510
Si8 -0.00069 0.00144 -0.00326
Si9 0.00042 0.00149 -0.00181
Si10 0.00010 -0.09281 -0.00044
Si11 -0.00091 -0.02819 -0.01583
Si12 -0.00082 -0.00120 -0.00316
Ni1 -0.00026 0.00011 -0.00045
Ni2 0.00039 0.00050 -0.00079
Ni3 -0.00018 0.00004 -0.00104
Ni4 -0.00007 -0.00087 0.00095
Ni5 -0.00025 0.00040 -0.00251
Ni6 0.00005 -0.00052 0.00027
Ni7 0.00191 0.17931 -0.01506
Ni8 0.00048 0.00102 0.00126
Ni9 -0.00010 -0.00742 -0.01313
Ni10 0.00023 -0.00591 0.02659
Ni11 -0.00090 -0.00130 0.00223
Ni12 -0.00026 -0.04194 0.01863
In1 0.00017 -0.00111 -0.00020
In2 -0.00006 0.00178 0.00027
In3 0.00283 -0.00121 -0.00359
In4 -0.00374 0.00109 0.00502
In5 0.00018 -0.00181 -0.01039
In6 -0.00060 0.00053 0.00014
In7 -0.00022 0.00071 0.01481
In8 0.00115 -0.00095 -0.00031

Ni7 moved by -0.00067 -0.00068 0.01497
Si1 0.00014 -0.00173 0.00332
Si2 -0.00052 0.00109 0.00347
Si3 0.00004 0.00053 0.00157
Si4 -0.00048 0.00131 -0.00003
Si5 0.00032 -0.00057 0.00181
Si6 0.00028 -0.00178 0.00093
Si7 -0.00318 -0.00082 0.02853
Si8 -0.00070 0.00134 -0.00311
Si9 0.00035 0.00149 -0.00147
Si10 0.00031 -0.00493 0.00281
Si11 -0.00134 0.02358 0.02192
Si12 -0.00057 -0.00117 -0.00370
Ni1 -0.00022 0.00027 -0.00042
Ni2 0.00036 -0.00062 -0.01035
Ni3 -0.00019 0.00021 -0.00070
Ni4 -0.00002 -0.00109 0.00076
Ni5 -0.00035 0.00039 -0.00002
Ni6 0.00009 -0.00018 0.00114
Ni7 0.00480 0.02426 -0.14868
Ni8 0.00023 0.00116 0.00171
Ni9 0.00061 0.00974 0.02235
Ni10 0.00111 -0.02390 0.05335
Ni11 -0.00101 -0.00105 0.00189
Ni12 -0.00259 -0.02344 -0.00155
In1 0.00014 -0.00075 -0.00001
In2 -0.00002 0.00165 0.00073
In3 0.00379 -0.00141 -0.00625
In4 -0.00217 0.00009 0.00340
In5 -0.00019 -0.00129 -0.00970
In6 -0.00033 0.00039 0.00322
In7 0.00000 -0.00266 0.03366
In8 0.00131 -0.00010 -0.00061

Ni7 moved by 0.00067 0.00068 -0.01497
Si1 0.00028 -0.00263 0.00359
Si2 -0.00030 -0.00008 -0.00273
Si3 0.00015 -0.00018 -0.00198
Si4 -0.00038 0.00146 0.00036
Si5 0.00042 0.00073 0.00142
Si6 0.00028 0.00023 -0.00288
Si7 0.00371 0.00086 -0.02576
Si8 -0.00057 0.00156 -0.00281
Si9 0.00032 0.00132 -0.00212
Si10 -0.00049 0.00337 -0.00357
Si11 0.00243 -0.02190 -0.01750
Si12 -0.00104 -0.00122 -0.00263
Ni1 -0.00024 -0.00011 -0.00017
Ni2 0.00051 -0.00117 0.00830
Ni3 -0.00018 -0.00018 -0.00137
Ni4 -0.00014 -0.00038 0.00044
Ni5 -0.00019 -0.00006 -0.00241
Ni6 0.00003 -0.00101 0.00083
Ni7 -0.00571 -0.02420 0.14731
Ni8 0.00049 0.00078 0.00078
Ni9 -0.00063 -0.00895 -0.01982
Ni10 -0.00060 0.02275 -0.05059
Ni11 -0.00085 -0.00136 0.00244
Ni12 0.00416 0.02475 -0.00113
In1 0.00019 -0.00158 -0.00069
In2 -0.00011 0.00206 0.00037
In3 0.00286 -0.00102 -0.00104
In4 -0.00460 0.00240 0.00486
In5 0.00043 -0.00180 -0.01084
In6 -0.00109 -0.00024 -0.00415
In7 -0.00013 0.00757 -0.01666
In8 0.00100 -0.00177 0.00015

Ni8 moved by 0.01500 -0.00002 0.00001
Si1 0.00238 -0.00232 0.00367
Si2 -0.00043 0.00045 0.00025
Si3 0.00005 0.00018 -0.00030
Si4 0.00101 0.00140 0.00026
Si5 0.00061 0.00006 0.00168
Si6 0.00037 -0.00079 -0.00099
Si7 0.00039 -0.00007 0.00067
Si8 0.04687 0.00163 -0.00547
Si9 -0.00488 0.00091 -0.00146
Si10 -0.00009 -0.00083 -0.00018
Si11 0.00064 0.00105 0.00230
Si12 0.07581 0.00155 0.00042
Ni1 -0.00043 0.00009 -0.00045
Ni2 0.00045 -0.00086 -0.00081
Ni3 -0.01117 0.00009 -0.00100
Ni4 -0.01421 -0.00105 0.00107
Ni5 -0.00022 0.00021 -0.00123
Ni6 -0.00002 -0.00054 0.00091
Ni7 -0.00023 -0.00026 0.00073
Ni8 -0.14880 -0.00152 -0.00153
Ni9 0.00001 -0.00013 0.00061
Ni10 0.00021 0.00022 -0.00005
Ni11 0.05468 -0.00149 0.00257
Ni12 0.00069 0.00065 -0.00152
In1 0.00023 -0.00115 -0.00037
In2 -0.00005 0.00187 0.00062
In3 0.00332 -0.00132 -0.00341
In4 -0.00326 0.00189 0.00438
In5 -0.00362 -0.00120 -0.01052
In6 -0.00064 0.00024 -0.00041
In7 -0.00006 0.00225 0.00942
In8 0.00037 -0.00121 0.00012

Ni8 moved by -0.01500 0.00002 -0.00001
Si1 -0.00197 -0.00206 0.00332
Si2 -0.00038 0.00050 0.00027
Si3 0.00014 0.00018 -0.00022
Si4 -0.00187 0.00137 0.00014
Si5 0.00013 0.00012 0.00154
Si6 0.00019 -0.00071 -0.00093
Si7 0.00046 -0.00019 0.00102
Si8 -0.04810 0.00101 -0.00359
Si9 0.00557 0.00160 -0.00211
Si10 -0.00010 -0.00082 -0.00034
Si11 0.00027 0.00121 0.00232
Si12 -0.07731 -0.00101 -0.00389
Ni1 -0.00003 0.00005 -0.00016
Ni2 0.00042 -0.00088 -0.00094
Ni3 0.01081 0.00007 -0.00085
Ni4 0.01407 -0.00067 0.00055
Ni5 -0.00032 0.00019 -0.00121
Ni6 0.00015 -0.00065 0.00104
Ni7 -0.00061 -0.00003 0.00098
Ni8 0.14929 0.00387 0.00200
Ni9 -0.00005 -0.00013 0.00056
Ni10 0.00026 0.00019 -0.00014
Ni11 -0.05654 -0.00363 0.00336
Ni12 0.00077 0.00058 -0.00144
In1 0.00009 -0.00120 -0.00038
In2 -0.00007 0.00184 0.00050
In3 0.00334 -0.00117 -0.00399
In4 -0.00355 0.00061 0.00397
In5 0.00386 -0.00186 -0.01016
In6 -0.00078 0.00000 -0.00041
In7 -0.00011 0.00225 0.00971
In8 0.00194 -0.00063 -0.00052

Ni8 moved by -0.00006 0.01500 0.00000
Si1 0.00022 -0.00176 0.00187
Si2 -0.00039 0.00046 0.00017
Si3 0.00010 0.00012 0.00006
Si4 -0.00043 0.00249 0.00085
Si5 0.00037 -0.00006 0.00328
Si6 0.00029 -0.00087 -0.00067
Si7 0.00045 -0.00019 0.00097
Si8 -0.00117 0.00252 0.00234
Si9 0.00011 0.09115 -0.00165
Si10 -0.00017 -0.00086 -0.00025
Si11 0.00044 0.00117 0.00229
Si12 0.00066 0.02846 0.01479
Ni1 -0.00032 -0.00182 -0.00012
Ni2 0.00042 -0.00096 -0.00090
Ni3 0.00003 0.00752 0.01377
Ni4 -0.00009 0.00625 -0.02832
Ni5 -0.00026 0.00027 -0.00195
Ni6 0.00005 -0.00092 -0.00101
Ni7 -0.00049 -0.00019 0.00104
Ni8 -0.00193 -0.17617 0.01951
Ni9 -0.00002 -0.00013 0.00066
Ni10 0.00022 0.00029 -0.00036
Ni11 0.00001 0.04044 -0.01812
Ni12 0.00063 0.00068 -0.00154
In1 0.00020 -0.00138 -0.00045
In2 -0.00007 0.00201 0.00064
In3 0.00366 -0.00107 -0.00446
In4 -0.00293 0.00118 0.00414
In5 0.00026 -0.00018 -0.01515
In6 -0.00073 0.00035 -0.00035
In7 -0.00013 0.00234 0.00962
In8 0.00101 -0.00118 -0.00072

Ni8 moved by 0.00006 -0.01500 0.00000
Si1 0.00019 -0.00262 0.00494
Si2 -0.00042 0.00049 0.00034
Si3 0.00009 0.00024 -0.00057
Si4 -0.00042 0.00028 -0.00047
Si5 0.00036 0.00025 -0.00010
Si6 0.00027 -0.00062 -0.00123
Si7 0.00040 -0.00008 0.00071
Si8 -0.00009 0.00036 -0.00807
Si9 0.00052 -0.08712 -0.00254
Si10 -0.00002 -0.00079 -0.00027
Si11 0.00046 0.00109 0.00233
Si12 -0.00225 -0.03077 -0.02052
Ni1 -0.00014 0.00194 -0.00042
Ni2 0.00046 -0.00079 -0.00085
Ni3 -0.00041 -0.00768 -0.01642
Ni4 -0.00006 -0.00784 0.02915
Ni5 -0.00027 0.00012 -0.00049
Ni6 0.00008 -0.00027 0.00296
Ni7 -0.00035 -0.00009 0.00068
Ni8 0.00265 0.17735 -0.01730
Ni9 -0.00002 -0.00013 0.00051
Ni10 0.00024 0.00011 0.00017
Ni11 -0.00186 -0.04305 0.02357
Ni12 0.00083 0.00053 -0.00145
In1 0.00013 -0.00098 -0.00031
In2 -0.00005 0.00170 0.00044
In3 0.00301 -0.00144 -0.00292
In4 -0.00386 0.00131 0.00422
In5 -0.00001 -0.00286 -0.00553
In6 -0.00069 -0.00011 -0.00045
In7 -0.00003 0.00216 0.00952
In8 0.00129 -0.00069 0.00039

Ni8 moved by -0.00067 -0.00068 0.01497
Si1 0.00002 -0.00194 0.00758
Si2 -0.00044 0.00036 0.00009
Si3 0.00005 0.00022 -0.00083
Si4 -0.00051 0.00032 0.00283
Si5 0.00030 0.00057 0.00399
Si6 0.00026 -0.00002 -0.00081
Si7 0.00034 0.00002 0.00082
Si8 -0.00426 0.00068 0.02380
Si9 0.00071 -0.00249 0.00211
Si10 -0.00004 -0.00067 0.00005
Si11 0.00064 0.00099 0.00144
Si12 -0.00277 0.02110 0.01574
Ni1 -0.00023 0.00047 -0.01117
Ni2 0.00044 -0.00061 -0.00106
Ni3 0.00043 0.00970 0.02145
Ni4 0.00080 -0.02552 0.05220
Ni5 -0.00028 0.00004 -0.00081
Ni6 0.00009 -0.00144 0.00151
Ni7 -0.00049 -0.00016 0.00129
Ni8 0.00548 0.02730 -0.14722
Ni9 -0.00001 -0.00005 0.00028
Ni10 0.00027 -0.00032 0.00071
Ni11 -0.00422 -0.02480 0.00243
Ni12 0.00068 0.00077 -0.00151
In1 0.00020 -0.00177 -0.00076
In2 -0.00008 0.00218 0.00066
In3 0.00458 -0.00212 -0.00446
In4 -0.00282 0.00066 0.00149
In5 0.00020 -0.00652 0.01534
In6 -0.00048 0.00091 -0.00084
In7 -0.00039 0.00262 0.01011
In8 0.00155 -0.00046 0.00355

Ni8 moved by 0.00067 0.00068 -0.01497
Si1 0.00039 -0.00237 -0.00090
Si2 -0.00037 0.00061 0.00038
Si3 0.00013 0.00013 0.00035
Si4 -0.00035 0.00245 -0.00262
Si5 0.00044 -0.00041 -0.00085
Si6 0.00030 -0.00149 -0.00116
Si7 0.00052 -0.00029 0.00084
Si8 0.00333 0.00185 -0.03078
Si9 -0.00004 0.00532 -0.00549
Si10 -0.00015 -0.00097 -0.00054
Si11 0.00026 0.00126 0.00320
Si12 0.00098 -0.02291 -0.02185
Ni1 -0.00022 -0.00038 0.01086
Ni2 0.00043 -0.00115 -0.00063
Ni3 -0.00083 -0.01071 -0.02497
Ni4 -0.00101 0.02572 -0.05396
Ni5 -0.00025 0.00035 -0.00164
Ni6 0.00004 0.00023 0.00054
Ni7 -0.00034 -0.00010 0.00037
Ni8 -0.00469 -0.02567 0.15295
Ni9 -0.00003 -0.00022 0.00091
Ni10 0.00020 0.00072 -0.00084
Ni11 0.00226 0.02224 0.00158
Ni12 0.00078 0.00044 -0.00151
In1 0.00013 -0.00055 -0.00005
In2 -0.00005 0.00152 0.00043
In3 0.00206 -0.00036 -0.00283
In4 -0.00396 0.00178 0.00675
In5 0.00001 0.00302 -0.03379
In6 -0.00095 -0.00065 0.00010
In7 0.00024 0.00187 0.00899
In8 0.00075 -0.00130 -0.00382

Ni9 moved by 0.01500 -0.00002 0.00001
Si1 0.00015 -0.00221 0.00345
Si2 0.08495 0.00347 0.00210
Si3 0.00216 0.00017 -0.00018
Si4 -0.00052 0.00138 0.00018
Si5 0.00042 0.00008 0.00159
Si6 -0.00161 -0.00075 -0.00095
Si7 0.08325 -0.00082 0.00025
Si8 -0.00061 0.00148 -0.00299
Si9 0.00035 0.00140 -0.00177
Si10 0.00163 -0.00098 0.00008
Si11 -0.00164 0.00119 0.00231
Si12 -0.00083 -0.00124 -0.00318
Ni1 -0.00024 0.00006 -0.00029
Ni2 -0.00968 -0.00088 -0.00105
Ni3 -0.00016 0.00004 -0.00099
Ni4 -0.00018 -0.00075 0.00061
Ni5 0.00225 0.00020 -0.00121
Ni6 0.00013 -0.00058 0.00097
Ni7 -0.01081 -0.00009 0.00117
Ni8 0.00039 0.00098 0.00123
Ni9 -0.12154 -0.00132 -0.00130
Ni10 -0.03148 -0.00092 -0.00016
Ni11 -0.00093 -0.00122 0.00218
Ni12 0.00335 0.00067 -0.00133
In1 0.00051 -0.00118 -0.00033
In2 -0.00001 0.00185 0.00053
In3 0.00326 -0.00119 -0.00356
In4 -0.00339 0.00128 0.00408
In5 0.00019 -0.00155 -0.01032
In6 -0.00062 0.00009 -0.00044
In7 0.00012 0.00232 0.00959
In8 0.00116 -0.00099 -0.00025

Ni9 moved by -0.01500 0.00002 -0.00001
Si1 0.00026 -0.00216 0.00344
Si2 -0.08573 0.00135 0.00072
Si3 -0.00197 0.00028 -0.00077
Si4 -0.00034 0.00140 0.00019
Si5 0.00032 0.00009 0.00162
Si6 0.00217 -0.00078 -0.00087
Si7 -0.08245 -0.00327 -0.00084
Si8 -0.00067 0.00142 -0.00294
Si9 0.00032 0.00142 -0.00179
Si10 -0.00181 -0.00075 -0.00020
Si11 0.00254 0.00112 0.00225
Si12 -0.00079 -0.00118 -0.00314
Ni1 -0.00022 0.00008 -0.00026
Ni2 0.01055 -0.00090 -0.00099
Ni3 -0.00022 0.00001 -0.00105
Ni4 0.00002 -0.00074 0.00063
Ni5 -0.00278 0.00019 -0.00121
Ni6 0.00000 -0.00060 0.00096
Ni7 0.00998 -0.00016 0.00085
Ni8 0.00033 0.00098 0.00121
Ni9 0.12153 0.00097 0.00239
Ni10 0.03194 0.00132 -0.00003
Ni11 -0.00093 -0.00120 0.00212
Ni12 -0.00189 0.00058 -0.00162
In1 -0.00018 -0.00116 -0.00042
In2 -0.00012 0.00184 0.00056
In3 0.00342 -0.00132 -0.00383
In4 -0.00342 0.00125 0.00426
In5 0.00007 -0.00156 -0.01027
In6 -0.00080 0.00017 -0.00038
In7 -0.00029 0.00217 0.00956
In8 0.00115 -0.00086 -0.00013

Ni9 moved by -0.00006 0.01500 0.00000
Si1 0.00018 -0.00212 0.00323
Si2 0.00027 0.03147 0.01596
Si3 0.00008 0.01216 -0.01915
Si4 -0.00040 0.00125 0.00000
Si5 0.00035 0.00027 0.00197
Si6 0.00024 0.00120 0.00022
Si7 0.00137 0.02979 0.01602
Si8 -0.00065 0.00153 -0.00300
Si9 0.00036 0.00128 -0.00195
Si10 -0.00008 0.01145 -0.02036
Si11 0.00041 0.00338 0.00334
Si12 -0.00081 -0.00116 -0.00281
Ni1 -0.00023 0.00027 -0.00021
Ni2 0.00043 0.00571 0.00762
Ni3 -0.00016 0.00017 -0.00085
Ni4 -0.00008 -0.00091 0.00059
Ni5 -0.00023 -0.00009 -0.00323
Ni6 0.00006 -0.00094 0.00055
Ni7 -0.00043 0.00711 0.01026
Ni8 0.00036 0.00098 0.00131
Ni9 -0.00102 -0.30541 -0.01464
Ni10 -0.00024 0.20290 0.00752
Ni11 -0.00094 -0.00128 0.00208
Ni12 0.00059 -0.00007 -0.00356
In1 0.00020 -0.00074 0.00011
In2 -0.00005 0.00164 0.00011
In3 0.00331 -0.00128 -0.00317
In4 -0.00336 0.00132 0.00418
In5 0.00005 -0.00139 -0.01050
In6 -0.00077 0.00020 -0.00099
In7 -0.00001 0.00247 0.00995
In8 0.00121 -0.00117 -0.00061

Ni9 moved by 0.00006 -0.01500 0.00000
Si1 0.00023 -0.00225 0.00365
Si2 -0.00110 -0.03004 -0.01446
Si3 0.00011 -0.01180 0.01954
Si4 -0.00046 0.00152 0.00037
Si5 0.00039 -0.00011 0.00124
Si6 0.00032 -0.00268 -0.00203
Si7 -0.00051 -0.03052 -0.01531
Si8 -0.00063 0.00137 -0.00293
Si9 0.00031 0.00153 -0.00162
Si10 -0.00011 -0.01313 0.01892
Si11 0.00048 -0.00111 0.00116
Si12 -0.00080 -0.00126 -0.00352
Ni1 -0.00023 -0.00013 -0.00035
Ni2 0.00045 -0.00717 -0.00881
Ni3 -0.00022 -0.00012 -0.00120
Ni4 -0.00007 -0.00057 0.00064
Ni5 -0.00031 0.00051 0.00069
Ni6 0.00007 -0.00024 0.00138
Ni7 -0.00041 -0.00767 -0.00913
Ni8 0.00036 0.00098 0.00114
Ni9 0.00098 0.30515 0.01575
Ni10 0.00072 -0.20250 -0.00762
Ni11 -0.00092 -0.00115 0.00222
Ni12 0.00088 0.00127 0.00070
In1 0.00013 -0.00162 -0.00091
In2 -0.00008 0.00208 0.00096
In3 0.00338 -0.00123 -0.00420
In4 -0.00345 0.00120 0.00417
In5 0.00020 -0.00172 -0.01008
In6 -0.00067 0.00004 0.00019
In7 -0.00015 0.00204 0.00923
In8 0.00110 -0.00068 0.00022

Ni9 moved by -0.00067 -0.00068 0.01497
Si1 0.00019 -0.00220 0.00291
Si2 -0.00348 0.01738 0.01375
Si3 0.00003 -0.02314 0.04733
Si4 -0.00041 0.00131 -0.00020
Si5 0.00038 0.00010 0.00093
Si6 0.00034 0.00069 -0.00358
Si7 -0.00211 0.01674 0.01393
Si8 -0.00068 0.00143 -0.00280
Si9 0.00032 0.00136 -0.00187
Si10 -0.00009 -0.02284 0.04417
Si11 0.00037 0.00262 -0.00039
Si12 -0.00072 -0.00121 -0.00286
Ni1 -0.00025 -0.00017 0.00050
Ni2 0.00081 0.01254 0.02066
Ni3 -0.00018 0.00025 -0.00068
Ni4 -0.00005 -0.00077 0.00044
Ni5 -0.00029 0.00047 0.00679
Ni6 0.00001 -0.00081 0.00146
Ni7 -0.00013 0.01294 0.02148
Ni8 0.00039 0.00106 0.00091
Ni9 0.00366 -0.00140 -0.13919
Ni10 0.00145 -0.01459 -0.03307
Ni11 -0.00089 -0.00121 0.00212
Ni12 0.00065 0.00040 0.00725
In1 0.00019 -0.00147 0.00013
In2 -0.00007 0.00154 0.00081
In3 0.00341 -0.00145 -0.00353
In4 -0.00337 0.00131 0.00427
In5 0.00010 -0.00154 -0.01015
In6 -0.00078 0.00006 -0.00003
In7 -0.00010 0.00164 0.00920
In8 0.00132 -0.00104 -0.00069

Ni9 moved by 0.00067 0.00068 -0.01497
Si1 0.00022 -0.00217 0.00395
Si2 0.00244 -0.01613 -0.01342
Si3 0.00018 0.02139 -0.04452
Si4 -0.00045 0.00148 0.00059
Si5 0.00035 0.00006 0.00232
Si6 0.00022 -0.00220 0.00186
Si7 0.00318 -0.01733 -0.01206
Si8 -0.00060 0.00148 -0.00314
Si9 0.00035 0.00145 -0.00171
Si10 -0.00012 0.02329 -0.04794
Si11 0.00054 -0.00035 0.00484
Si12 -0.00089 -0.00120 -0.00347
Ni1 -0.00021 0.00033 -0.00106
Ni2 0.00009 -0.01314 -0.02116
Ni3 -0.00020 -0.00020 -0.00138
Ni4 -0.00010 -0.00073 0.00081
Ni5 -0.00025 0.00001 -0.00934
Ni6 0.00011 -0.00036 0.00041
Ni7 -0.00073 -0.01439 -0.02104
Ni8 0.00034 0.00090 0.00153
Ni9 -0.00369 0.00120 0.14040
Ni10 -0.00098 0.01496 0.03283
Ni11 -0.00097 -0.00122 0.00221
Ni12 0.00081 0.00076 -0.01013
In1 0.00014 -0.00086 -0.00090
In2 -0.00005 0.00215 0.00027
In3 0.00325 -0.00105 -0.00386
In4 -0.00344 0.00121 0.00408
In5 0.00015 -0.00157 -0.01044
In6 -0.00064 0.00018 -0.00078
In7 -0.00006 0.00286 0.00996
In8 0.00098 -0.00081 0.00030

Ni10 moved by 0.01500 -0.00002 0.00001
Si1 0.00023 -0.00219 0.00346
Si2 0.05714 0.00025 0.00040
Si3 0.00723 0.00021 -0.00060
Si4 -0.00030 0.00140 0.00018
Si5 0.00063 0.00008 0.00162
Si6 0.00202 -0.00080 -0.00101
Si7 0.05510 0.00308 -0.00085
Si8 -0.00064 0.00145 -0.00296
Si9 0.00030 0.00141 -0.00181
Si10 0.00638 -0.00084 -0.00016
Si11 0.00259 0.00117 0.00246
Si12 -0.00085 -0.00118 -0.00315
Ni1 -0.00037 0.00009 -0.00025
Ni2 -0.01328 -0.00081 -0.00095
Ni3 -0.00016 0.00003 -0.00102
Ni4 0.00003 -0.00075 0.00059
Ni5 -0.00090 0.00022 -0.00114
Ni6 0.00020 -0.00059 0.00101
Ni7 -0.01378 -0.00026 0.00137
Ni8 0.00034 0.00097 0.00125
Ni9 -0.03173 -0.00099 0.00038
Ni10 -0.07017 -0.00177 0.00124
Ni11 -0.00092 -0.00120 0.00211
Ni12 0.00062 0.00049 -0.00157
In1 -0.00053 -0.00119 -0.00038
In2 0.00049 0.00186 0.00056
In3 0.00333 -0.00122 -0.00368
In4 -0.00336 0.00122 0.00429
In5 0.00012 -0.00161 -0.01021
In6 -0.00021 0.00000 -0.00045
In7 -0.00067 0.00232 0.00949
In8 0.00112 -0.00085 -0.00021

Ni10 moved by -0.01500 0.00002 -0.00001
Si1 0.00018 -0.00219 0.00341
Si2 -0.05800 -0.00220 0.00170
Si3 -0.00705 0.00017 -0.00025
Si4 -0.00055 0.00139 0.00018
Si5 0.00011 0.00008 0.00155
Si6 -0.00145 -0.00076 -0.00106
Si7 -0.05418 -0.00061 0.00099
Si8 -0.00064 0.00145 -0.00297
Si9 0.00037 0.00141 -0.00175
Si10 -0.00656 -0.00082 -0.00007
Si11 -0.00169 0.00113 0.00230
Si12 -0.00076 -0.00123 -0.00316
Ni1 -0.00009 0.00005 -0.00028
Ni2 0.01415 -0.00086 -0.00120
Ni3 -0.00022 0.00002 -0.00103
Ni4 -0.00018 -0.00074 0.00063
Ni5 0.00037 0.00030 -0.00121
Ni6 -0.00007 -0.00059 0.00097
Ni7 0.01296 -0.00010 0.00075
Ni8 0.00038 0.00098 0.00118
Ni9 0.03170 0.00073 0.00084
Ni10 0.07058 0.00232 -0.00146
Ni11 -0.00094 -0.00122 0.00218
Ni12 0.00084 0.00062 -0.00148
In1 0.00086 -0.00118 -0.00036
In2 -0.00061 0.00185 0.00055
In3 0.00334 -0.00128 -0.00370
In4 -0.00344 0.00131 0.00405
In5 0.00013 -0.00149 -0.01038
In6 -0.00120 0.00024 -0.00039
In7 0.00050 0.00221 0.00964
In8 0.00119 -0.00100 -0.00017

Ni10 moved by -0.00006 0.01500 0.00000
Si1 0.00021 -0.00216 0.00342
Si2 0.00091 0.02691 -0.00899
Si3 0.00003 0.01243 0.01088
Si4 -0.00045 0.00136 0.00040
Si5 0.00037 0.00022 0.00110
Si6 0.00029 0.00122 -0.00068
Si7 0.00219 0.02580 -0.00984
Si8 -0.00065 0.00126 -0.00307
Si9 0.00032 0.00150 -0.00168
Si10 -0.00014 0.00985 0.00770
Si11 0.00031 0.00241 0.00336
Si12 -0.00080 -0.00117 -0.00301
Ni1 -0.00022 -0.00021 -0.00010
Ni2 0.00036 0.00537 -0.02378
Ni3 -0.00022 0.00015 -0.00085
Ni4 -0.00007 -0.00064 0.00053
Ni5 -0.00025 0.00244 -0.00065
Ni6 0.00006 -0.00027 0.00086
Ni7 -0.00052 0.00602 -0.02250
Ni8 0.00038 0.00106 0.00070
Ni9 -0.00076 0.20256 -0.00517
Ni10 -0.00191 -0.29846 0.04916
Ni11 -0.00094 -0.00118 0.00222
Ni12 0.00085 0.00315 -0.00046
In1 0.00013 -0.00147 0.00016
In2 -0.00006 0.00207 0.00074
In3 0.00332 -0.00124 -0.00428
In4 -0.00343 0.00134 0.00425
In5 0.00016 -0.00187 -0.01026
In6 -0.00058 0.00014 -0.00037
In7 -0.00014 0.00218 0.01013
In8 0.00122 -0.00076 0.00007

Ni10 moved by 0.00006 -0.01500 0.00000
Si1 0.00020 -0.00222 0.00346
Si2 -0.00174 -0.02677 0.01046
Si3 0.00016 -0.01180 -0.01052
Si4 -0.00041 0.00142 -0.00005
Si5 0.00037 -0.00007 0.00207
Si6 0.00027 -0.00271 -0.00133
Si7 -0.00131 -0.02531 0.01060
Si8 -0.00063 0.00164 -0.00286
Si9 0.00035 0.00132 -0.00188
Si10 -0.00005 -0.01173 -0.00898
Si11 0.00058 -0.00014 0.00135
Si12 -0.00081 -0.00125 -0.00330
Ni1 -0.00024 0.00036 -0.00043
Ni2 0.00052 -0.00707 0.02265
Ni3 -0.00016 -0.00010 -0.00120
Ni4 -0.00009 -0.00084 0.00068
Ni5 -0.00028 -0.00202 -0.00173
Ni6 0.00007 -0.00092 0.00111
Ni7 -0.00033 -0.00633 0.02365
Ni8 0.00034 0.00088 0.00173
Ni9 0.00071 -0.20284 0.00626
Ni10 0.00237 0.29889 -0.04942
Ni11 -0.00092 -0.00124 0.00207
Ni12 0.00061 -0.00195 -0.00258
In1 0.00019 -0.00089 -0.00093
In2 -0.00007 0.00165 0.00037
In3 0.00335 -0.00126 -0.00309
In4 -0.00337 0.00119 0.00408
In5 0.00009 -0.00124 -0.01032
In6 -0.00084 0.00010 -0.00045
In7 -0.00002 0.00233 0.00901
In8 0.00109 -0.00110 -0.00047

Ni10 moved by -0.00067 -0.00068 0.01497
Si1 0.00021 -0.00211 0.00314
Si2 -0.00396 -0.01173 0.01499
Si3 -0.00022 0.01181 0.02262
Si4 -0.00042 0.00156 -0.00025
Si5 0.00037 -0.00019 0.00231
Si6 0.00016 -0.00181 0.00651
Si7 -0.00307 -0.01176 0.01493
Si8 -0.00063 0.00154 -0.00241
Si9 0.00031 0.00138 -0.00180
Si10 -0.00029 0.00698 0.01802
Si11 0.00020 0.00096 0.00876
Si12 -0.00073 -0.00135 -0.00373
Ni1 -0.00026 0.00018 -0.00023
Ni2 0.00123 -0.03017 0.05168
Ni3 -0.00017 -0.00046 -0.00131
Ni4 -0.00010 -0.00048 0.00046
Ni5 -0.00022 -0.00129 0.00215
Ni6 0.00008 -0.00019 0.00219
Ni7 0.00028 -0.02601 0.05121
Ni8 0.00041 0.00070 0.00199
Ni9 0.00139 -0.00168 -0.03170
Ni10 0.00495 0.06295 -0.16105
Ni11 -0.00097 -0.00108 0.00216
Ni12 0.00064 -0.00080 0.00213
In1 0.00023 0.00054 -0.00169
In2 -0.00010 0.00127 0.00064
In3 0.00324 -0.00111 -0.00302
In4 -0.00307 0.00117 0.00330
In5 0.00012 -0.00118 -0.00996
In6 -0.00089 -0.00007 0.00067
In7 0.00012 0.00352 0.00810
In8 0.00117 -0.00110 -0.00081

Ni10 moved by 0.00067 0.00068 -0.01497
Si1 0.00020 -0.00227 0.00375
Si2 0.00296 0.01222 -0.01441
Si3 0.00039 -0.01002 -0.02129
Si4 -0.00044 0.00122 0.00058
Si5 0.00037 0.00033 0.00083
Si6 0.00040 0.00023 -0.00861
Si7 0.00411 0.01197 -0.01329
Si8 -0.00065 0.00136 -0.00349
Si9 0.00036 0.00144 -0.00176
Si10 0.00012 -0.00989 -0.02017
Si11 0.00070 0.00136 -0.00397
Si12 -0.00088 -0.00107 -0.00256
Ni1 -0.00020 -0.00004 -0.00027
Ni2 -0.00031 0.02657 -0.05056
Ni3 -0.00021 0.00050 -0.00076
Ni4 -0.00006 -0.00098 0.00073
Ni5 -0.00032 0.00168 -0.00442
Ni6 0.00005 -0.00100 -0.00017
Ni7 -0.00117 0.02753 -0.05242
Ni8 0.00031 0.00124 0.00041
Ni9 -0.00143 0.00140 0.03300
Ni10 -0.00448 -0.06263 0.16056
Ni11 -0.00089 -0.00133 0.00214
Ni12 0.00082 0.00204 -0.00525
In1 0.00010 -0.00290 0.00097
In2 -0.00002 0.00247 0.00052
In3 0.00343 -0.00141 -0.00436
In4 -0.00373 0.00138 0.00503
In5 0.00013 -0.00193 -0.01062
In6 -0.00051 0.00029 -0.00155
In7 -0.00029 0.00101 0.01101
In8 0.00115 -0.00077 0.00040

Ni11 moved by 0.01500 -0.00002 0.00001
Si1 0.00081 -0.00208 0.00332
Si2 -0.00041 0.00047 0.00021
Si3 0.00009 0.00017 -0.00025
Si4 -0.00039 0.00135 0.00019
Si5 0.00003 0.00013 0.00158
Si6 0.00032 -0.00071 -0.00101
Si7 0.00043 -0.00007 0.00095
Si8 0.00102 0.00150 -0.00309
Si9 0.07723 0.00044 -0.00294
Si10 -0.00006 -0.00088 -0.00026
Si11 0.00046 0.00110 0.00241
Si12 -0.00135 -0.00114 -0.00384
Ni1 0.00011 0.00005 -0.00030
Ni2 0.00039 -0.00086 -0.00088
Ni3 0.00277 -0.00001 -0.00099
Ni4 -0.00036 -0.00069 0.00053
Ni5 -0.00019 0.00018 -0.00117
Ni6 0.00057 -0.00058 0.00104
Ni7 -0.00049 -0.00017 0.00078
Ni8 0.05597 0.00344 -0.00019
Ni9 -0.00002 -0.00014 0.00062
Ni10 0.00024 0.00019 -0.00013
Ni11 -0.15146 -0.00345 0.00382
Ni12 0.00090 0.00059 -0.00170
In1 0.00016 -0.00118 -0.00040
In2 0.00011 0.00182 0.00055
In3 0.00331 -0.00111 -0.00375
In4 -0.00387 0.00170 0.00442
In5 0.01374 -0.00124 -0.00853
In6 -0.00048 0.00001 -0.00051
In7 -0.00008 0.00224 0.00971
In8 0.00048 -0.00108 -0.00018

Ni11 moved by -0.01500 0.00002 -0.00001
Si1 -0.00040 -0.00232 0.00358
Si2 -0.00040 0.00048 0.00030
Si3 0.00009 0.00020 -0.00028
Si4 -0.00047 0.00141 0.00017
Si5 0.00071 0.00006 0.00161
Si6 0.00024 -0.00078 -0.00089
Si7 0.00043 -0.00020 0.00073
Si8 -0.00230 0.00156 -0.00290
Si9 -0.07660 -0.00068 -0.00375
Si10 -0.00013 -0.00077 -0.00028
Si11 0.00044 0.00117 0.00222
Si12 -0.00026 -0.00092 -0.00264
Ni1 -0.00057 0.00012 -0.00025
Ni2 0.00048 -0.00087 -0.00088
Ni3 -0.00314 0.00005 -0.00100
Ni4 0.00020 -0.00075 0.00067
Ni5 -0.00034 0.00021 -0.00126
Ni6 -0.00044 -0.00060 0.00092
Ni7 -0.00036 -0.00012 0.00095
Ni8 -0.05525 0.00122 0.00119
Ni9 -0.00002 -0.00011 0.00054
Ni10 0.00022 0.00021 -0.00005
Ni11 0.14960 0.00047 0.00440
Ni12 0.00056 0.00062 -0.00128
In1 0.00017 -0.00117 -0.00036
In2 -0.00023 0.00188 0.00052
In3 0.00335 -0.00139 -0.00361
In4 -0.00291 0.00080 0.00391
In5 -0.01347 -0.00146 -0.01125
In6 -0.00094 0.00024 -0.00030
In7 -0.00008 0.00226 0.00943
In8 0.00183 -0.00083 -0.00020

Ni11 moved by -0.00006 0.01500 0.00000
Si1 0.00020 -0.00177 0.00323
Si2 -0.00042 0.00057 0.00019
Si3 0.00008 0.00014 -0.00015
Si4 -0.00043 0.00150 0.00061
Si5 0.00036 0.00003 0.00123
Si6 0.00026 -0.00069 -0.00099
Si7 0.00040 -0.00021 0.00070
Si8 -0.00062 -0.00040 -0.00518
Si9 0.00065 0.02816 0.02040
Si10 -0.00007 -0.00074 -0.00020
Si11 0.00050 0.00101 0.00211
Si12 -0.00119 0.09619 0.00313
Ni1 -0.00018 -0.00028 -0.00046
Ni2 0.00046 -0.00093 -0.00080
Ni3 -0.00016 -0.00066 -0.00143
Ni4 -0.00015 0.00203 -0.00054
Ni5 -0.00026 0.00017 -0.00122
Ni6 0.00011 -0.00077 0.00101
Ni7 -0.00040 -0.00005 0.00102
Ni8 0.00125 0.04276 -0.02094
Ni9 -0.00003 -0.00019 0.00059
Ni10 0.00024 0.00023 0.00004
Ni11 -0.00246 -0.16803 -0.00532
Ni12 0.00072 0.00069 -0.00144
In1 0.00017 -0.00118 -0.00064
In2 -0.00007 0.00184 0.00033
In3 0.00344 -0.00120 -0.00376
In4 -0.00296 0.00034 0.00369
In5 0.00055 -0.00142 -0.00059
In6 -0.00066 0.00029 -0.00022
In7 -0.00008 0.00221 0.00952
In8 0.00071 0.00038 -0.00392

Ni11 moved by 0.00006 -0.01500 0.00000
Si1 0.00021 -0.00262 0.00367
Si2 -0.00040 0.00038 0.00033
Si3 0.00010 0.00022 -0.00037
Si4 -0.00043 0.00127 -0.00027
Si5 0.00037 0.00015 0.00195
Si6 0.00030 -0.00080 -0.00091
Si7 0.00045 -0.00005 0.00099
Si8 -0.00066 0.00349 -0.00110
Si9 0.00003 -0.02569 -0.02489
Si10 -0.00012 -0.00091 -0.00034
Si11 0.00041 0.00127 0.00251
Si12 -0.00042 -0.10141 -0.00903
Ni1 -0.00028 0.00042 -0.00007
Ni2 0.00042 -0.00081 -0.00095
Ni3 -0.00022 0.00070 -0.00057
Ni4 -0.00001 -0.00349 0.00169
Ni5 -0.00028 0.00023 -0.00121
Ni6 0.00002 -0.00041 0.00095
Ni7 -0.00045 -0.00023 0.00070
Ni8 -0.00054 -0.04074 0.02233
Ni9 -0.00001 -0.00006 0.00058
Ni10 0.00022 0.00017 -0.00022
Ni11 0.00058 0.16855 0.01121
Ni12 0.00074 0.00052 -0.00152
In1 0.00016 -0.00118 -0.00011
In2 -0.00006 0.00186 0.00075
In3 0.00324 -0.00131 -0.00362
In4 -0.00385 0.00219 0.00464
In5 -0.00030 -0.00173 -0.01987
In6 -0.00077 -0.00004 -0.00060
In7 -0.00008 0.00229 0.00961
In8 0.00162 -0.00223 0.00372

Ni11 moved by -0.00067 -0.00068 0.01497
Si1 0.00016 -0.00224 0.00407
Si2 -0.00038 0.00050 0.00045
Si3 0.00013 0.00016 -0.00013
Si4 -0.00041 0.00134 0.00051
Si5 0.00036 -0.00020 0.00105
Si6 0.00029 -0.00082 -0.00133
Si7 0.00043 -0.00023 0.00086
Si8 -0.00086 0.00513 0.00047
Si9 -0.00268 0.02633 0.02528
Si10 -0.00015 -0.00088 -0.00058
Si11 0.00016 0.00138 0.00237
Si12 -0.00087 -0.01100 -0.00367
Ni1 -0.00022 0.00139 -0.00008
Ni2 0.00042 -0.00085 -0.00064
Ni3 -0.00023 -0.00227 0.00751
Ni4 -0.00013 0.00045 0.00467
Ni5 -0.00027 0.00039 -0.00162
Ni6 0.00008 -0.00055 0.00018
Ni7 -0.00047 -0.00022 0.00056
Ni8 -0.00252 -0.02162 0.00182
Ni9 0.00001 -0.00019 0.00052
Ni10 0.00019 0.00027 -0.00008
Ni11 0.00539 -0.00192 -0.05761
Ni12 0.00054 0.00061 -0.00001
In1 0.00011 -0.00125 -0.00018
In2 -0.00003 0.00165 0.00043
In3 0.00300 -0.00066 -0.00548
In4 -0.00255 0.00065 0.00052
In5 0.00142 0.00539 0.00331
In6 -0.00090 0.00078 0.00046
In7 -0.00011 0.00247 0.00919
In8 0.00012 -0.00398 0.00719

Ni11 moved by 0.00067 0.00068 -0.01497
Si1 0.00025 -0.00222 0.00277
Si2 -0.00044 0.00044 0.00009
Si3 0.00006 0.00021 -0.00039
Si4 -0.00045 0.00141 -0.00013
Si5 0.00038 0.00038 0.00216
Si6 0.00027 -0.00068 -0.00056
Si7 0.00042 -0.00005 0.00083
Si8 -0.00042 -0.00143 -0.00761
Si9 0.00363 -0.02439 -0.02898
Si10 -0.00003 -0.00077 0.00003
Si11 0.00073 0.00092 0.00226
Si12 -0.00071 0.00874 -0.00309
Ni1 -0.00023 -0.00119 -0.00049
Ni2 0.00046 -0.00087 -0.00115
Ni3 -0.00015 0.00232 -0.00958
Ni4 -0.00002 -0.00205 -0.00353
Ni5 -0.00026 0.00001 -0.00081
Ni6 0.00005 -0.00063 0.00177
Ni7 -0.00038 -0.00007 0.00113
Ni8 0.00336 0.02384 0.00087
Ni9 -0.00005 -0.00006 0.00062
Ni10 0.00027 0.00012 -0.00010
Ni11 -0.00764 -0.00078 0.06266
Ni12 0.00093 0.00059 -0.00293
In1 0.00022 -0.00111 -0.00057
In2 -0.00009 0.00206 0.00065
In3 0.00366 -0.00184 -0.00188
In4 -0.00424 0.00193 0.00771
In5 -0.00123 -0.00813 -0.02347
In6 -0.00053 -0.00053 -0.00131
In7 -0.00005 0.00203 0.00992
In8 0.00225 0.00179 -0.00689

Ni12 moved by 0.01500 -0.00002 0.00001
Si1 0.00021 -0.00224 0.00342
Si2 0.00040 0.00046 0.00017
Si3 0.00000 0.00019 -0.00024
Si4 -0.00044 0.00140 0.00018
Si5 0.00043 0.00010 0.00157
Si6 0.00081 -0.00071 -0.00092
Si7 0.00227 -0.00007 0.00064
Si8 -0.00063 0.00154 -0.00292
Si9 0.00033 0.00135 -0.00182
Si10 0.07800 0.00114 0.00167
Si11 -0.00035 0.00086 0.00185
Si12 -0.00073 -0.00123 -0.00304
Ni1 -0.00028 0.00007 -0.00027
Ni2 0.00089 -0.00083 -0.00093
Ni3 -0.00014 0.00005 -0.00097
Ni4 -0.00008 -0.00076 0.00057
Ni5 -0.00094 0.00021 -0.00116
Ni6 0.00004 -0.00059 0.00099
Ni7 0.05630 -0.00034 0.00082
Ni8 0.00032 0.00088 0.00116
Ni9 0.00260 -0.00027 0.00060
Ni10 0.00012 0.00030 -0.00016
Ni11 -0.00076 -0.00122 0.00196
Ni12 -0.15126 -0.00113 -0.00351
In1 0.00007 -0.00120 -0.00040
In2 -0.00002 0.00187 0.00051
In3 0.00285 -0.00083 -0.00347
In4 -0.00348 0.00142 0.00411
In5 0.00013 -0.00152 -0.01021
In6 -0.00142 0.00006 -0.00031
In7 0.01339 0.00210 0.01039
In8 0.00139 -0.00107 -0.00030

Ni12 moved by -0.01500 0.00002 -0.00001
Si1 0.00021 -0.00213 0.00346
Si2 -0.00121 0.00052 0.00034
Si3 0.00019 0.00019 -0.00029
Si4 -0.00042 0.00137 0.00018
Si5 0.00030 0.00007 0.00161
Si6 -0.00025 -0.00078 -0.00099
Si7 -0.00142 -0.00036 0.00108
Si8 -0.00065 0.00136 -0.00302
Si9 0.00034 0.00147 -0.00175
Si10 -0.07816 0.00033 0.00085
Si11 0.00125 0.00104 0.00294
Si12 -0.00088 -0.00119 -0.00328
Ni1 -0.00018 0.00007 -0.00028
Ni2 -0.00001 -0.00094 -0.00081
Ni3 -0.00024 -0.00001 -0.00108
Ni4 -0.00008 -0.00071 0.00066
Ni5 0.00041 0.00019 -0.00128
Ni6 0.00009 -0.00060 0.00097
Ni7 -0.05715 -0.00268 0.00238
Ni8 0.00040 0.00108 0.00128
Ni9 -0.00264 0.00000 0.00052
Ni10 0.00034 0.00007 0.00002
Ni11 -0.00110 -0.00120 0.00234
Ni12 0.15274 0.00288 -0.00336
In1 0.00026 -0.00116 -0.00036
In2 -0.00010 0.00184 0.00057
In3 0.00380 -0.00166 -0.00391
In4 -0.00331 0.00109 0.00420
In5 0.00012 -0.00158 -0.01037
In6 0.00001 0.00024 -0.00051
In7 -0.01357 0.00199 0.00797
In8 0.00092 -0.00079 -0.00008

Ni12 moved by -0.00006 0.01500 0.00000
Si1 0.00020 -0.00219 0.00352
Si2 -0.00038 0.00119 -0.00040
Si3 0.00007 -0.00008 -0.00013
Si4 -0.00043 0.00138 0.00024
Si5 0.00040 0.00003 0.00151
Si6 0.00031 -0.00060 -0.00102
Si7 0.00043 -0.00186 -0.00088
Si8 -0.00067 0.00142 -0.00319
Si9 0.00036 0.00150 -0.00174
Si10 0.00014 0.02693 0.02317
Si11 0.00017 0.10015 0.00786
Si12 -0.00078 -0.00130 -0.00326
Ni1 -0.00025 0.00002 -0.00024
Ni2 0.00048 -0.00091 -0.00045
Ni3 -0.00021 -0.00006 -0.00101
Ni4 -0.00006 -0.00059 0.00067
Ni5 -0.00023 0.00034 -0.00109
Ni6 0.00007 -0.00058 0.00103
Ni7 0.00060 0.04247 -0.02078
Ni8 0.00040 0.00105 0.00140
Ni9 0.00001 -0.00079 0.00036
Ni10 0.00017 0.00274 -0.00137
Ni11 -0.00095 -0.00112 0.00215
Ni12 -0.00082 -0.16999 -0.01091
In1 0.00016 -0.00119 -0.00030
In2 -0.00006 0.00192 0.00067
In3 0.00371 -0.00211 -0.00426
In4 -0.00332 0.00127 0.00416
In5 0.00014 -0.00167 -0.01031
In6 -0.00110 0.00134 -0.00415
In7 0.00025 0.00200 0.01873
In8 0.00118 -0.00072 0.00002

Ni12 moved by 0.00006 -0.01500 0.00000
Si1 0.00021 -0.00219 0.00335
Si2 -0.00043 -0.00023 0.00089
Si3 0.00011 0.00044 -0.00039
Si4 -0.00043 0.00139 0.00012
Si5 0.00034 0.00014 0.00168
Si6 0.00025 -0.00090 -0.00088
Si7 0.00042 0.00139 0.00294
Si8 -0.00061 0.00148 -0.00275
Si9 0.00031 0.00131 -0.00182
Si10 -0.00033 -0.02821 -0.02277
Si11 0.00073 -0.09516 -0.00375
Si12 -0.00084 -0.00111 -0.00306
Ni1 -0.00021 0.00012 -0.00031
Ni2 0.00040 -0.00083 -0.00131
Ni3 -0.00017 0.00010 -0.00103
Ni4 -0.00010 -0.00088 0.00056
Ni5 -0.00031 0.00006 -0.00133
Ni6 0.00006 -0.00061 0.00093
Ni7 -0.00145 -0.04284 0.02355
Ni8 0.00033 0.00090 0.00106
Ni9 -0.00005 0.00054 0.00077
Ni10 0.00029 -0.00235 0.00125
Ni11 -0.00091 -0.00130 0.00213
Ni12 0.00231 0.16837 0.00635
In1 0.00017 -0.00116 -0.00046
In2 -0.00006 0.00179 0.00042
In3 0.00297 -0.00041 -0.00312
In4 -0.00349 0.00125 0.00418
In5 0.00011 -0.00144 -0.01026
In6 -0.00034 -0.00110 0.00316
In7 -0.00041 0.00254 0.00030
In8 0.00112 -0.00114 -0.00041

Ni12 moved by -0.00067 -0.00068 0.01497
Si1 0.00025 -0.00200 0.00372
Si2 -0.00042 0.00014 0.00055
Si3 0.00012 0.00027 -0.00103
Si4 -0.00043 0.00140 0.00054
Si5 0.00039 0.00012 0.00172
Si6 0.00022 -0.00111 -0.00151
Si7 0.00024 0.00277 0.00648
Si8 -0.00067 0.00125 -0.00300
Si9 0.00027 0.00139 -0.00213
Si10 -0.00348 0.02511 0.02645
Si11 0.00036 -0.00915 0.00267
Si12 -0.00111 -0.00113 -0.00312
Ni1 -0.00024 0.00023 -0.00053
Ni2 0.00040 0.00018 0.00026
Ni3 -0.00014 -0.00013 -0.00123
Ni4 -0.00013 -0.00065 0.00068
Ni5 -0.00023 0.00029 -0.00016
Ni6 0.00005 -0.00061 0.00100
Ni7 -0.00357 -0.02287 0.00060
Ni8 0.00032 0.00093 0.00123
Ni9 0.00000 -0.00224 0.00920
Ni10 0.00019 0.00120 0.00376
Ni11 -0.00115 -0.00117 0.00359
Ni12 0.00772 -0.00013 -0.06322
In1 0.00022 -0.00092 -0.00066
In2 -0.00010 0.00189 0.00026
In3 0.00421 -0.00194 -0.00709
In4 -0.00373 0.00181 0.00244
In5 0.00008 -0.00138 -0.01068
In6 -0.00180 -0.00213 0.00567
In7 0.00115 0.00884 0.02288
In8 0.00100 -0.00029 0.00070

Ni12 moved by 0.00067 0.00068 -0.01497
Si1 0.00017 -0.00238 0.00315
Si2 -0.00039 0.00089 0.00003
Si3 0.00006 0.00011 0.00046
Si4 -0.00042 0.00138 -0.00019
Si5 0.00034 0.00005 0.00143
Si6 0.00035 -0.00040 -0.00044
Si7 0.00063 -0.00387 -0.00352
Si8 -0.00061 0.00167 -0.00295
Si9 0.00040 0.00142 -0.00142
Si10 0.00302 -0.02587 -0.02688
Si11 0.00051 0.01129 0.00243
Si12 -0.00048 -0.00131 -0.00321
Ni1 -0.00022 -0.00010 0.00002
Ni2 0.00047 -0.00195 -0.00198
Ni3 -0.00024 0.00017 -0.00079
Ni4 -0.00003 -0.00081 0.00055
Ni5 -0.00031 0.00011 -0.00221
Ni6 0.00008 -0.00057 0.00098
Ni7 0.00261 0.02234 0.00086
Ni8 0.00040 0.00102 0.00124
Ni9 -0.00004 0.00195 -0.00803
Ni10 0.00027 -0.00068 -0.00384
Ni11 -0.00071 -0.00123 0.00067
Ni12 -0.00587 0.00165 0.05941
In1 0.00010 -0.00142 -0.00010
In2 -0.00002 0.00182 0.00083
In3 0.00246 -0.00064 -0.00019
In4 -0.00306 0.00071 0.00587
In5 0.00016 -0.00173 -0.00986
In6 0.00032 0.00268 -0.00712
In7 -0.00124 -0.00470 -0.00418
In8 0.00131 -0.00157 -0.00105

In1 moved by 0.01500 -0.00002 0.00001
Si1 0.00079 -0.00219 0.00345
Si2 -0.00016 0.00046 0.00025
Si3 0.00238 0.00018 -0.00016
Si4 -0.00098 0.00135 0.00025
Si5 -0.00255 0.00000 0.00139
Si6 0.01804 -0.00026 -0.00168
Si7 0.00071 -0.00009 0.00081
Si8 -0.00045 0.00145 -0.00296
Si9 0.00023 0.00138 -0.00180
Si10 -0.00006 -0.00083 -0.00026
Si11 0.00056 0.00110 0.00226
Si12 -0.00078 -0.00121 -0.00312
Ni1 0.00184 0.00000 -0.00030
Ni2 -0.00413 -0.00078 -0.00084
Ni3 0.00003 0.00003 -0.00100
Ni4 -0.00028 -0.00073 0.00057
Ni5 0.01970 0.00002 -0.00160
Ni6 -0.00116 -0.00069 0.00074
Ni7 -0.00050 -0.00015 0.00083
Ni8 0.00043 0.00101 0.00127
Ni9 0.00033 -0.00009 0.00062
Ni10 -0.00046 0.00017 -0.00006
Ni11 -0.00093 -0.00121 0.00209
Ni12 0.00063 0.00060 -0.00143
In1 -0.06227 -0.00155 0.00057
In2 0.02857 0.00211 0.00096
In3 0.00340 -0.00123 -0.00366
In4 -0.00345 0.00122 0.00413
In5 0.00017 -0.00157 -0.01022
In6 -0.00067 0.00010 -0.00038
In7 -0.00011 0.00230 0.00948
In8 0.00113 -0.00089 -0.00021

In1 moved by -0.01500 0.00002 -0.00001
Si1 -0.00037 -0.00218 0.00344
Si2 -0.00065 0.00050 0.00027
Si3 -0.00220 0.00014 -0.00025
Si4 0.00012 0.00142 0.00014
Si5 0.00329 0.00012 0.00155
Si6 -0.01747 -0.00069 -0.00110
Si7 0.00014 -0.00018 0.00087
Si8 -0.00083 0.00145 -0.00298
Si9 0.00044 0.00143 -0.00176
Si10 -0.00012 -0.00081 -0.00027
Si11 0.00034 0.00116 0.00235
Si12 -0.00083 -0.00120 -0.00319
Ni1 -0.00229 0.00012 -0.00021
Ni2 0.00500 -0.00097 -0.00081
Ni3 -0.00041 0.00002 -0.00104
Ni4 0.00012 -0.00075 0.00065
Ni5 -0.02023 -0.00026 -0.00214
Ni6 0.00129 -0.00049 0.00111
Ni7 -0.00034 -0.00013 0.00089
Ni8 0.00029 0.00094 0.00119
Ni9 -0.00037 -0.00017 0.00054
Ni10 0.00092 0.00023 -0.00011
Ni11 -0.00093 -0.00121 0.00219
Ni12 0.00083 0.00061 -0.00154
In1 0.06259 0.00026 0.00037
In2 -0.02870 0.00075 0.00067
In3 0.00328 -0.00128 -0.00372
In4 -0.00336 0.00130 0.00420
In5 0.00008 -0.00154 -0.01035
In6 -0.00076 0.00015 -0.00043
In7 -0.00005 0.00220 0.00964
In8 0.00118 -0.00096 -0.00018

In1 moved by -0.00006 0.01500 0.00000
Si1 0.00022 -0.00295 0.00439
Si2 -0.00038 -0.00035 0.00027
Si3 0.00015 0.00621 0.00155
Si4 -0.00044 0.00227 -0.00201
Si5 0.00008 0.00261 0.01524
Si6 0.00051 0.01260 -0.01498
Si7 0.00044 -0.00012 0.00080
Si8 -0.00063 0.00144 -0.00261
Si9 0.00034 0.00152 -0.00163
Si10 -0.00009 -0.00070 -0.00050
Si11 0.00041 0.00097 0.00212
Si12 -0.00079 -0.00121 -0.00315
Ni1 -0.00018 0.00124 -0.00188
Ni2 0.00054 0.00008 -0.00500
Ni3 -0.00023 0.00013 -0.00158
Ni4 -0.00010 -0.00030 0.00002
Ni5 -0.00019 0.00137 0.00453
Ni6 0.00000 0.00217 0.00300
Ni7 -0.00041 -0.00021 0.00127
Ni8 0.00038 0.00078 0.00060
Ni9 -0.00003 0.00030 0.00029
Ni10 0.00023 -0.00008 0.00162
Ni11 -0.00093 -0.00121 0.00207
Ni12 0.00071 0.00059 -0.00123
In1 -0.00062 -0.08791 0.00747
In2 0.00059 0.06092 -0.00998
In3 0.00327 -0.00122 -0.00359
In4 -0.00333 0.00117 0.00415
In5 0.00012 -0.00154 -0.01011
In6 -0.00074 0.00034 -0.00023
In7 -0.00006 0.00207 0.00944
In8 0.00115 -0.00097 -0.00037

In1 moved by 0.00006 -0.01500 0.00000
Si1 0.00020 -0.00142 0.00247
Si2 -0.00043 0.00129 0.00026
Si3 0.00003 -0.00581 -0.00210
Si4 -0.00042 0.00050 0.00238
Si5 0.00066 -0.00260 -0.01175
Si6 0.00005 -0.01405 0.01271
Si7 0.00041 -0.00013 0.00088
Si8 -0.00065 0.00146 -0.00333
Si9 0.00033 0.00129 -0.00194
Si10 -0.00010 -0.00095 -0.00004
Si11 0.00049 0.00130 0.00249
Si12 -0.00082 -0.00120 -0.00316
Ni1 -0.00028 -0.00112 0.00140
Ni2 0.00034 -0.00191 0.00334
Ni3 -0.00015 -0.00008 -0.00045
Ni4 -0.00006 -0.00118 0.00120
Ni5 -0.00034 -0.00082 -0.00729
Ni6 0.00013 -0.00334 -0.00086
Ni7 -0.00043 -0.00007 0.00044
Ni8 0.00034 0.00118 0.00185
Ni9 -0.00001 -0.00058 0.00087
Ni10 0.00024 0.00050 -0.00180
Ni11 -0.00092 -0.00121 0.00221
Ni12 0.00075 0.00062 -0.00173
In1 0.00089 0.08609 -0.00904
In2 -0.00067 -0.05770 0.01193
In3 0.00341 -0.00129 -0.00379
In4 -0.00348 0.00135 0.00418
In5 0.00013 -0.00156 -0.01046
In6 -0.00069 -0.00009 -0.00058
In7 -0.00010 0.00243 0.00970
In8 0.00116 -0.00088 -0.00001

In1 moved by -0.00067 -0.00068 0.01497
Si1 0.00019 -0.00195 0.00273
Si2 -0.00049 0.00030 0.00342
Si3 0.00007 0.00083 0.00769
Si4 -0.00048 0.00036 0.00112
Si5 0.00029 0.01478 0.03396
Si6 -0.00086 -0.01529 0.01023
Si7 0.00040 -0.00033 0.00099
Si8 -0.00067 0.00128 -0.00286
Si9 0.00033 0.00155 -0.00189
Si10 -0.00008 -0.00088 -0.00043
Si11 0.00055 0.00103 0.00232
Si12 -0.00077 -0.00095 -0.00311
Ni1 -0.00027 0.00030 0.00423
Ni2 0.00054 -0.00720 0.03026
Ni3 -0.00020 0.00063 -0.00086
Ni4 -0.00009 -0.00131 0.00143
Ni5 -0.00074 0.01236 0.02114
Ni6 0.00010 -0.00453 0.01133
Ni7 -0.00039 -0.00031 0.00119
Ni8 0.00036 0.00091 0.00090
Ni9 0.00001 0.00036 0.00113
Ni10 0.00026 0.00076 -0.00148
Ni11 -0.00095 -0.00148 0.00232
Ni12 0.00072 0.00068 -0.00178
In1 0.00310 0.01061 -0.12260
In2 -0.00122 -0.01231 -0.00057
In3 0.00333 -0.00122 -0.00364
In4 -0.00351 0.00132 0.00429
In5 0.00010 -0.00167 -0.01027
In6 -0.00075 -0.00012 -0.00048
In7 -0.00007 0.00238 0.00955
In8 0.00121 -0.00090 -0.00026

In1 moved by 0.00067 0.00068 -0.01497
Si1 0.00022 -0.00241 0.00417
Si2 -0.00032 0.00066 -0.00297
Si3 0.00012 -0.00050 -0.00837
Si4 -0.00038 0.00236 -0.00065
Si5 0.00045 -0.01364 -0.02893
Si6 0.00150 0.01427 -0.01249
Si7 0.00046 0.00007 0.00066
Si8 -0.00061 0.00161 -0.00309
Si9 0.00034 0.00126 -0.00167
Si10 -0.00010 -0.00076 -0.00012
Si11 0.00036 0.00125 0.00230
Si12 -0.00084 -0.00145 -0.00320
Ni1 -0.00019 -0.00022 -0.00485
Ni2 0.00032 0.00600 -0.03472
Ni3 -0.00018 -0.00058 -0.00117
Ni4 -0.00007 -0.00017 -0.00022
Ni5 0.00031 -0.01252 -0.02426
Ni6 0.00003 0.00293 -0.00855
Ni7 -0.00045 0.00003 0.00055
Ni8 0.00036 0.00104 0.00157
Ni9 -0.00006 -0.00062 0.00003
Ni10 0.00021 -0.00035 0.00129
Ni11 -0.00091 -0.00095 0.00195
Ni12 0.00074 0.00052 -0.00119
In1 -0.00290 -0.01384 0.12339
In2 0.00105 0.01600 0.00138
In3 0.00334 -0.00129 -0.00374
In4 -0.00330 0.00120 0.00404
In5 0.00015 -0.00143 -0.01029
In6 -0.00067 0.00037 -0.00033
In7 -0.00009 0.00212 0.00959
In8 0.00110 -0.00095 -0.00012

In2 moved by 0.01500 -0.00002 0.00001
Si1 -0.00005 -0.00214 0.00340
Si2 -0.00007 0.00046 0.00025
Si3 0.00072 0.00015 -0.00028
Si4 -0.00343 0.00142 0.00009
Si5 0.01034 0.00013 0.00147
Si6 -0.00222 -0.00084 -0.00108
Si7 0.00043 -0.00014 0.00085
Si8 -0.00058 0.00142 -0.00299
Si9 0.00053 0.00144 -0.00178
Si10 -0.00023 -0.00083 -0.00029
Si11 0.00045 0.00115 0.00233
Si12 -0.00101 -0.00119 -0.00319
Ni1 -0.00036 0.00008 -0.00018
Ni2 0.00066 -0.00083 -0.00083
Ni3 -0.00100 0.00000 -0.00103
Ni4 0.00050 -0.00073 0.00067
Ni5 0.00038 0.00017 -0.00130
Ni6 0.02643 -0.00002 0.00246
Ni7 -0.00034 -0.00015 0.00091
Ni8 0.00037 0.00097 0.00121
Ni9 0.00003 -0.00012 0.00057
Ni10 0.00079 0.00021 -0.00010
Ni11 -0.00076 -0.00121 0.00218
Ni12 0.00077 0.00061 -0.00152
In1 0.02880 -0.00006 -0.00048
In2 -0.06160 0.00016 -0.00055
In3 0.00328 -0.00131 -0.00370
In4 -0.00333 0.00132 0.00420
In5 0.00009 -0.00157 -0.01034
In6 -0.00072 0.00016 -0.00042
In7 -0.00005 0.00221 0.00963
In8 0.00119 -0.00092 -0.00019

In2 moved by -0.01500 0.00002 -0.00001
Si1 0.00046 -0.00222 0.00348
Si2 -0.00074 0.00048 0.00028
Si3 -0.00053 0.00023 -0.00027
Si4 0.00257 0.00134 0.00018
Si5 -0.00961 -0.00034 0.00228
Si6 0.00277 -0.00056 -0.00047
Si7 0.00043 -0.00012 0.00083
Si8 -0.00070 0.00147 -0.00293
Si9 0.00014 0.00138 -0.00178
Si10 0.00004 -0.00082 -0.00024
Si11 0.00045 0.00112 0.00228
Si12 -0.00060 -0.00122 -0.00313
Ni1 -0.00010 0.00013 -0.00048
Ni2 0.00021 -0.00091 -0.00101
Ni3 0.00062 0.00004 -0.00103
Ni4 -0.00066 -0.00075 0.00055
Ni5 -0.00092 0.00017 -0.00100
Ni6 -0.02630 -0.00043 0.00128
Ni7 -0.00050 -0.00013 0.00081
Ni8 0.00035 0.00098 0.00124
Ni9 -0.00007 -0.00015 0.00059
Ni10 -0.00032 0.00020 -0.00007
Ni11 -0.00110 -0.00120 0.00211
Ni12 0.00069 0.00061 -0.00144
In1 -0.02847 -0.00141 -0.00085
In2 0.06149 0.00218 -0.00034
In3 0.00339 -0.00120 -0.00368
In4 -0.00348 0.00120 0.00413
In5 0.00016 -0.00153 -0.01023
In6 -0.00070 0.00009 -0.00039
In7 -0.00011 0.00229 0.00950
In8 0.00112 -0.00093 -0.00020

In2 moved by -0.00006 0.01500 0.00000
Si1 0.00017 -0.00145 0.00326
Si2 -0.00042 0.00108 0.00086
Si3 0.00006 0.00018 -0.00116
Si4 -0.00039 -0.00393 0.00002
Si5 0.00070 0.01155 -0.00583
Si6 -0.00001 0.00555 0.01926
Si7 0.00044 -0.00009 0.00097
Si8 -0.00071 0.00158 -0.00296
Si9 0.00034 0.00104 -0.00151
Si10 -0.00009 -0.00098 -0.00036
Si11 0.00051 0.00120 0.00235
Si12 -0.00080 -0.00111 -0.00284
Ni1 -0.00027 -0.00031 -0.00255
Ni2 0.00042 -0.00077 -0.00202
Ni3 -0.00016 -0.00001 0.00033
Ni4 -0.00006 -0.00024 -0.00076
Ni5 -0.00024 0.00309 -0.00429
Ni6 0.00022 0.00453 0.01038
Ni7 -0.00044 -0.00006 0.00066
Ni8 0.00038 0.00113 0.00156
Ni9 -0.00001 -0.00035 0.00027
Ni10 0.00024 0.00041 -0.00070
Ni11 -0.00096 -0.00122 0.00194
Ni12 0.00075 0.00067 -0.00144
In1 0.00078 0.05837 -0.01232
In2 -0.00088 -0.07986 -0.00209
In3 0.00340 -0.00121 -0.00372
In4 -0.00353 0.00130 0.00420
In5 0.00009 -0.00154 -0.01049
In6 -0.00066 -0.00001 -0.00045
In7 -0.00010 0.00242 0.00965
In8 0.00122 -0.00096 -0.00020

In2 moved by 0.00006 -0.01500 0.00000
Si1 0.00024 -0.00294 0.00363
Si2 -0.00039 -0.00012 -0.00031
Si3 0.00013 0.00019 0.00062
Si4 -0.00047 0.00677 0.00021
Si5 0.00002 -0.01137 0.00931
Si6 0.00058 -0.00693 -0.02163
Si7 0.00042 -0.00017 0.00071
Si8 -0.00057 0.00132 -0.00297
Si9 0.00033 0.00178 -0.00205
Si10 -0.00010 -0.00067 -0.00019
Si11 0.00040 0.00106 0.00227
Si12 -0.00081 -0.00130 -0.00349
Ni1 -0.00019 0.00042 0.00188
Ni2 0.00046 -0.00099 0.00020
Ni3 -0.00023 0.00003 -0.00239
Ni4 -0.00010 -0.00122 0.00199
Ni5 -0.00030 -0.00278 0.00162
Ni6 -0.00010 -0.00596 -0.00818
Ni7 -0.00041 -0.00022 0.00107
Ni8 0.00035 0.00082 0.00088
Ni9 -0.00003 0.00010 0.00090
Ni10 0.00023 -0.00001 0.00049
Ni11 -0.00090 -0.00120 0.00235
Ni12 0.00071 0.00054 -0.00153
In1 -0.00050 -0.06025 0.01062
In2 0.00082 0.08329 0.00460
In3 0.00327 -0.00129 -0.00366
In4 -0.00328 0.00121 0.00414
In5 0.00016 -0.00156 -0.01007
In6 -0.00077 0.00026 -0.00035
In7 -0.00006 0.00208 0.00949
In8 0.00108 -0.00089 -0.00018

In2 moved by -0.00067 -0.00068 0.01497
Si1 0.00020 -0.00221 0.00642
Si2 -0.00041 0.00074 0.00217
Si3 0.00010 0.00080 0.00577
Si4 -0.00034 0.00051 0.03159
Si5 -0.00032 -0.01218 0.00757
Si6 0.00006 0.01982 0.03622
Si7 0.00041 -0.00015 0.00053
Si8 -0.00068 0.00140 -0.00292
Si9 0.00034 0.00166 -0.00165
Si10 -0.00009 -0.00086 -0.00032
Si11 0.00047 0.00099 0.00263
Si12 -0.00076 -0.00128 -0.00339
Ni1 -0.00012 -0.00037 -0.00149
Ni2 0.00040 -0.00174 0.00089
Ni3 -0.00020 0.00014 -0.00149
Ni4 -0.00007 -0.00078 0.00038
Ni5 -0.00032 -0.00856 0.01631
Ni6 -0.00072 0.01423 0.02980
Ni7 -0.00044 0.00013 0.00107
Ni8 0.00043 0.00107 0.00130
Ni9 -0.00004 -0.00054 0.00085
Ni10 0.00021 0.00038 -0.00001
Ni11 -0.00092 -0.00142 0.00204
Ni12 0.00070 0.00073 -0.00176
In1 -0.00099 -0.01480 -0.00119
In2 0.00275 0.00240 -0.13080
In3 0.00326 -0.00137 -0.00360
In4 -0.00334 0.00129 0.00413
In5 0.00014 -0.00153 -0.01009
In6 -0.00065 0.00015 -0.00030
In7 -0.00010 0.00235 0.00958
In8 0.00108 -0.00102 -0.00022

In2 moved by 0.00067 0.00068 -0.01497
Si1 0.00021 -0.00215 0.00047
Si2 -0.00040 0.00024 -0.00166
Si3 0.00009 -0.00045 -0.00639
Si4 -0.00051 0.00227 -0.02980
Si5 0.00100 0.01187 -0.00415
Si6 0.00050 -0.02257 -0.04020
Si7 0.00044 -0.00012 0.00115
Si8 -0.00060 0.00149 -0.00296
Si9 0.00033 0.00116 -0.00188
Si10 -0.00009 -0.00079 -0.00023
Si11 0.00044 0.00128 0.00201
Si12 -0.00084 -0.00113 -0.00293
Ni1 -0.00033 0.00052 0.00091
Ni2 0.00048 -0.00002 -0.00272
Ni3 -0.00018 -0.00009 -0.00061
Ni4 -0.00009 -0.00071 0.00081
Ni5 -0.00022 0.00966 -0.02013
Ni6 0.00072 -0.01474 -0.02672
Ni7 -0.00040 -0.00042 0.00066
Ni8 0.00030 0.00088 0.00108
Ni9 0.00000 0.00028 0.00032
Ni10 0.00025 0.00003 -0.00021
Ni11 -0.00094 -0.00100 0.00225
Ni12 0.00076 0.00049 -0.00120
In1 0.00136 0.01246 0.00072
In2 -0.00274 0.00161 0.13258
In3 0.00341 -0.00113 -0.00378
In4 -0.00346 0.00123 0.00421
In5 0.00011 -0.00157 -0.01048
In6 -0.00078 0.00009 -0.00051
In7 -0.00006 0.00215 0.00955
In8 0.00123 -0.00083 -0.00017

In3 moved by 0.01500 -0.00002 0.00001
Si1 0.00021 -0.00213 0.00343
Si2 -0.00040 0.00037 0.00020
Si3 0.00005 0.00016 -0.00041
Si4 -0.00043 0.00136 0.00026
Si5 0.00039 0.00013 0.00163
Si6 0.00030 -0.00067 -0.00093
Si7 0.00054 0.00006 0.00088
Si8 -0.00071 0.00120 -0.00323
Si9 0.00035 0.00155 -0.00203
Si10 -0.00029 -0.00089 -0.00046
Si11 0.00101 0.00104 0.00202
Si12 -0.00090 -0.00091 -0.00298
Ni1 -0.00023 0.00003 -0.00044
Ni2 0.00047 -0.00084 -0.00049
Ni3 -0.00019 0.00014 -0.00091
Ni4 -0.00003 -0.00082 0.00096
Ni5 -0.00027 0.00024 -0.00121
Ni6 0.00007 -0.00064 0.00097
Ni7 -0.00024 0.00036 0.00134
Ni8 0.00035 0.00130 0.00253
Ni9 -0.00010 -0.00016 0.00066
Ni10 0.00023 0.00018 -0.00018
Ni11 -0.00094 -0.00111 0.00184
Ni12 0.00026 0.00097 -0.00064
In1 0.00022 -0.00124 -0.00039
In2 -0.00012 0.00192 0.00047
In3 -0.02444 0.00781 -0.01345
In4 0.02027 -0.00421 0.00695
In5 0.00055 -0.00188 -0.00972
In6 0.00576 -0.00543 0.01051
In7 -0.00159 0.00214 0.00746
In8 -0.00013 -0.00003 -0.00462

In3 moved by -0.01500 0.00002 -0.00001
Si1 0.00021 -0.00225 0.00346
Si2 -0.00042 0.00057 0.00032
Si3 0.00014 0.00020 -0.00011
Si4 -0.00043 0.00142 0.00010
Si5 0.00035 0.00004 0.00158
Si6 0.00026 -0.00082 -0.00098
Si7 0.00031 -0.00033 0.00081
Si8 -0.00057 0.00171 -0.00273
Si9 0.00032 0.00126 -0.00156
Si10 0.00010 -0.00074 -0.00004
Si11 -0.00013 0.00123 0.00260
Si12 -0.00068 -0.00153 -0.00336
Ni1 -0.00022 0.00011 -0.00013
Ni2 0.00040 -0.00090 -0.00125
Ni3 -0.00019 -0.00010 -0.00112
Ni4 -0.00013 -0.00065 0.00028
Ni5 -0.00026 0.00017 -0.00122
Ni6 0.00006 -0.00055 0.00098
Ni7 -0.00060 -0.00064 0.00034
Ni8 0.00037 0.00065 -0.00002
Ni9 0.00006 -0.00009 0.00050
Ni10 0.00024 0.00021 0.00000
Ni11 -0.00090 -0.00131 0.00249
Ni12 0.00121 0.00023 -0.00239
In1 0.00011 -0.00111 -0.00037
In2 -0.00001 0.00179 0.00062
In3 0.03139 -0.01062 0.00623
In4 -0.02732 0.00725 0.00084
In5 -0.00033 -0.00119 -0.01098
In6 -0.00731 0.00552 -0.01083
In7 0.00152 0.00232 0.01173
In8 0.00246 -0.00184 0.00421

In3 moved by -0.00006 0.01500 0.00000
Si1 0.00015 -0.00211 0.00352
Si2 -0.00041 0.00043 0.00034
Si3 0.00011 0.00028 -0.00004
Si4 -0.00039 0.00138 0.00019
Si5 0.00042 -0.00001 0.00166
Si6 0.00028 -0.00083 -0.00067
Si7 0.00053 -0.00026 0.00088
Si8 -0.00070 0.00134 -0.00309
Si9 0.00039 0.00129 -0.00209
Si10 -0.00010 -0.00077 -0.00016
Si11 0.00085 0.00157 0.00243
Si12 -0.00099 -0.00102 -0.00247
Ni1 -0.00026 0.00007 -0.00016
Ni2 0.00042 -0.00071 -0.00148
Ni3 -0.00019 0.00012 -0.00090
Ni4 -0.00005 -0.00069 0.00042
Ni5 -0.00026 0.00015 -0.00126
Ni6 0.00007 -0.00070 0.00067
Ni7 0.00019 -0.00018 0.00069
Ni8 0.00028 0.00115 0.00032
Ni9 0.00005 -0.00016 0.00039
Ni10 0.00026 0.00022 0.00007
Ni11 -0.00080 -0.00116 0.00274
Ni12 0.00115 -0.00024 -0.00217
In1 0.00019 -0.00114 -0.00034
In2 -0.00012 0.00190 0.00042
In3 0.01274 -0.06473 0.00601
In4 -0.00947 0.05776 -0.00095
In5 0.00028 -0.00143 -0.01211
In6 -0.00507 0.00883 -0.01740
In7 0.00025 0.00151 0.01490
In8 0.00022 -0.00186 0.00963

In3 moved by 0.00006 -0.01500 0.00000
Si1 0.00026 -0.00227 0.00336
Si2 -0.00040 0.00051 0.00018
Si3 0.00007 0.00008 -0.00048
Si4 -0.00047 0.00139 0.00017
Si5 0.00032 0.00017 0.00153
Si6 0.00028 -0.00066 -0.00123
Si7 0.00033 0.00000 0.00081
Si8 -0.00058 0.00157 -0.00285
Si9 0.00029 0.00152 -0.00146
Si10 -0.00009 -0.00088 -0.00038
Si11 0.00003 0.00069 0.00220
Si12 -0.00062 -0.00141 -0.00388
Ni1 -0.00019 0.00008 -0.00040
Ni2 0.00046 -0.00102 -0.00027
Ni3 -0.00019 -0.00007 -0.00113
Ni4 -0.00011 -0.00079 0.00079
Ni5 -0.00027 0.00025 -0.00117
Ni6 0.00006 -0.00049 0.00130
Ni7 -0.00103 -0.00011 0.00104
Ni8 0.00044 0.00079 0.00210
Ni9 -0.00009 -0.00012 0.00078
Ni10 0.00020 0.00020 -0.00024
Ni11 -0.00107 -0.00127 0.00155
Ni12 0.00032 0.00145 -0.00082
In1 0.00014 -0.00122 -0.00041
In2 0.00000 0.00181 0.00066
In3 -0.00576 0.06196 -0.01285
In4 0.00218 -0.05496 0.00840
In5 -0.00004 -0.00169 -0.00845
In6 0.00381 -0.00858 0.01690
In7 -0.00040 0.00293 0.00425
In8 0.00211 0.00010 -0.00998

In3 moved by -0.00067 -0.00068 0.01497
Si1 0.00027 -0.00225 0.00337
Si2 -0.00037 0.00063 -0.00015
Si3 0.00004 0.00006 -0.00031
Si4 -0.00043 0.00134 0.00015
Si5 0.00038 0.00014 0.00153
Si6 0.00029 -0.00083 -0.00080
Si7 0.00055 -0.00017 0.00010
Si8 -0.00046 0.00174 -0.00224
Si9 0.00009 0.00130 -0.00132
Si10 0.00001 -0.00044 0.00130
Si11 0.00096 0.00062 0.00252
Si12 0.00015 -0.00205 -0.00315
Ni1 -0.00021 0.00010 -0.00023
Ni2 0.00046 -0.00088 -0.00100
Ni3 -0.00021 -0.00008 -0.00102
Ni4 -0.00002 -0.00070 -0.00019
Ni5 -0.00020 0.00022 -0.00112
Ni6 0.00001 -0.00056 0.00112
Ni7 -0.00030 -0.00028 -0.00178
Ni8 0.00066 0.00018 0.00035
Ni9 0.00011 0.00039 0.00079
Ni10 0.00024 -0.00039 0.00054
Ni11 -0.00100 -0.00128 0.00033
Ni12 0.00097 0.00007 -0.00499
In1 0.00019 -0.00107 -0.00032
In2 -0.00007 0.00182 0.00064
In3 -0.00592 0.01087 -0.04892
In4 -0.00108 -0.00590 -0.00204
In5 0.00058 -0.00299 -0.00825
In6 0.00860 -0.01405 0.01901
In7 -0.00289 0.01048 0.02583
In8 -0.00142 0.00399 0.02026

In3 moved by 0.00067 0.00068 -0.01497
Si1 0.00014 -0.00213 0.00351
Si2 -0.00044 0.00031 0.00066
Si3 0.00014 0.00030 -0.00021
Si4 -0.00044 0.00144 0.00021
Si5 0.00036 0.00003 0.00165
Si6 0.00027 -0.00066 -0.00109
Si7 0.00030 -0.00010 0.00159
Si8 -0.00082 0.00116 -0.00371
Si9 0.00059 0.00150 -0.00225
Si10 -0.00019 -0.00121 -0.00183
Si11 -0.00005 0.00163 0.00218
Si12 -0.00177 -0.00034 -0.00310
Ni1 -0.00025 0.00004 -0.00032
Ni2 0.00041 -0.00086 -0.00074
Ni3 -0.00017 0.00013 -0.00101
Ni4 -0.00014 -0.00078 0.00140
Ni5 -0.00034 0.00019 -0.00133
Ni6 0.00011 -0.00063 0.00082
Ni7 -0.00053 -0.00001 0.00346
Ni8 0.00007 0.00177 0.00207
Ni9 -0.00015 -0.00064 0.00039
Ni10 0.00023 0.00080 -0.00074
Ni11 -0.00085 -0.00113 0.00397
Ni12 0.00053 0.00115 0.00196
In1 0.00014 -0.00128 -0.00043
In2 -0.00005 0.00189 0.00044
In3 0.01200 -0.01277 0.04099
In4 -0.00566 0.00842 0.01072
In5 -0.00035 -0.00009 -0.01240
In6 -0.00961 0.01371 -0.01935
In7 0.00257 -0.00563 -0.00587
In8 0.00395 -0.00622 -0.02165

In4 moved by 0.01500 -0.00002 0.00001
Si1 0.00018 -0.00226 0.00339
Si2 -0.00041 0.00063 0.00020
Si3 0.00010 0.00016 -0.00019
Si4 -0.00046 0.00140 -0.00001
Si5 0.00033 0.00009 0.00150
Si6 0.00028 -0.00076 -0.00101
Si7 0.00036 -0.00042 0.00063
Si8 -0.00056 0.00165 -0.00300
Si9 0.00020 0.00131 -0.00208
Si10 -0.00009 -0.00068 -0.00041
Si11 0.00036 0.00152 0.00252
Si12 -0.00032 -0.00128 -0.00340
Ni1 -0.00018 0.00009 0.00009
Ni2 0.00044 -0.00097 -0.00100
Ni3 -0.00025 -0.00006 -0.00093
Ni4 -0.00008 -0.00068 0.00053
Ni5 -0.00024 0.00016 -0.00114
Ni6 0.00011 -0.00053 0.00110
Ni7 -0.00043 0.00019 0.00207
Ni8 0.00051 0.00144 0.00185
Ni9 0.00000 -0.00007 0.00062
Ni10 0.00027 0.00017 0.00024
Ni11 -0.00141 -0.00076 0.00302
Ni12 0.00064 0.00069 -0.00184
In1 0.00012 -0.00110 -0.00048
In2 0.00001 0.00173 0.00060
In3 0.02726 -0.00731 -0.00033
In4 -0.03101 0.01076 -0.00563
In5 -0.00143 -0.00168 -0.01264
In6 -0.00216 0.00107 -0.00475
In7 0.00040 0.00186 0.01012
In8 0.00747 -0.00635 0.01036

In4 moved by -0.01500 0.00002 -0.00001
Si1 0.00023 -0.00212 0.00349
Si2 -0.00040 0.00031 0.00032
Si3 0.00009 0.00020 -0.00034
Si4 -0.00040 0.00137 0.00037
Si5 0.00041 0.00008 0.00170
Si6 0.00027 -0.00074 -0.00090
Si7 0.00049 0.00015 0.00107
Si8 -0.00071 0.00126 -0.00295
Si9 0.00048 0.00150 -0.00152
Si10 -0.00010 -0.00097 -0.00011
Si11 0.00052 0.00077 0.00210
Si12 -0.00127 -0.00114 -0.00294
Ni1 -0.00028 0.00005 -0.00066
Ni2 0.00043 -0.00077 -0.00075
Ni3 -0.00013 0.00010 -0.00109
Ni4 -0.00008 -0.00079 0.00070
Ni5 -0.00029 0.00025 -0.00129
Ni6 0.00002 -0.00066 0.00085
Ni7 -0.00041 -0.00047 -0.00039
Ni8 0.00021 0.00050 0.00065
Ni9 -0.00004 -0.00017 0.00055
Ni10 0.00019 0.00023 -0.00043
Ni11 -0.00046 -0.00165 0.00133
Ni12 0.00081 0.00052 -0.00117
In1 0.00021 -0.00125 -0.00028
In2 -0.00013 0.00198 0.00049
In3 -0.02034 0.00428 -0.00653
In4 0.02393 -0.00791 0.01379
In5 0.00158 -0.00137 -0.00799
In6 0.00072 -0.00080 0.00398
In7 -0.00053 0.00261 0.00915
In8 -0.00504 0.00465 -0.01121

In4 moved by -0.00006 0.01500 0.00000
Si1 0.00023 -0.00224 0.00341
Si2 -0.00044 0.00042 0.00026
Si3 0.00012 0.00023 -0.00040
Si4 -0.00044 0.00145 0.00026
Si5 0.00035 0.00009 0.00166
Si6 0.00027 -0.00071 -0.00122
Si7 0.00040 -0.00012 0.00078
Si8 -0.00048 0.00141 -0.00284
Si9 0.00034 0.00158 -0.00133
Si10 -0.00001 -0.00088 -0.00032
Si11 0.00012 0.00111 0.00277
Si12 -0.00047 -0.00092 -0.00327
Ni1 -0.00021 0.00009 -0.00063
Ni2 0.00044 -0.00094 -0.00046
Ni3 -0.00008 -0.00002 -0.00132
Ni4 -0.00015 -0.00078 0.00089
Ni5 -0.00027 0.00022 -0.00121
Ni6 0.00001 -0.00048 0.00110
Ni7 -0.00050 0.00003 -0.00029
Ni8 0.00100 0.00092 0.00067
Ni9 0.00000 -0.00007 0.00063
Ni10 0.00019 0.00028 -0.00019
Ni11 -0.00048 -0.00214 0.00149
Ni12 0.00089 0.00062 -0.00092
In1 0.00012 -0.00127 -0.00032
In2 0.00000 0.00190 0.00058
In3 -0.00218 0.05496 -0.00815
In4 0.00582 -0.06232 0.01338
In5 0.00051 -0.00235 -0.00490
In6 -0.00170 -0.00074 0.00962
In7 0.00011 0.00248 0.00777
In8 -0.00350 0.00818 -0.01749

In4 moved by 0.00006 -0.01500 0.00000
Si1 0.00019 -0.00214 0.00347
Si2 -0.00037 0.00053 0.00027
Si3 0.00007 0.00014 -0.00012
Si4 -0.00042 0.00133 0.00010
Si5 0.00039 0.00007 0.00154
Si6 0.00028 -0.00078 -0.00069
Si7 0.00045 -0.00016 0.00091
Si8 -0.00080 0.00149 -0.00311
Si9 0.00033 0.00124 -0.00223
Si10 -0.00018 -0.00077 -0.00022
Si11 0.00078 0.00118 0.00187
Si12 -0.00113 -0.00148 -0.00306
Ni1 -0.00025 0.00005 0.00008
Ni2 0.00044 -0.00080 -0.00129
Ni3 -0.00030 0.00006 -0.00071
Ni4 0.00000 -0.00070 0.00033
Ni5 -0.00027 0.00019 -0.00123
Ni6 0.00012 -0.00071 0.00085
Ni7 -0.00034 -0.00030 0.00203
Ni8 -0.00028 0.00104 0.00176
Ni9 -0.00003 -0.00020 0.00053
Ni10 0.00028 0.00014 0.00002
Ni11 -0.00138 -0.00028 0.00282
Ni12 0.00057 0.00060 -0.00205
In1 0.00020 -0.00109 -0.00043
In2 -0.00012 0.00181 0.00052
In3 0.00934 -0.05776 0.00166
In4 -0.01293 0.06508 -0.00558
In5 -0.00027 -0.00069 -0.01568
In6 0.00026 0.00090 -0.01047
In7 -0.00026 0.00204 0.01135
In8 0.00564 -0.01004 0.01678

In4 moved by -0.00067 -0.00068 0.01497
Si1 0.00020 -0.00198 0.00305
Si2 -0.00037 0.00031 0.00029
Si3 0.00010 0.00018 -0.00023
Si4 -0.00049 0.00140 0.00022
Si5 0.00043 0.00015 0.00170
Si6 0.00030 -0.00083 -0.00081
Si7 0.00056 0.00019 0.00135
Si8 -0.00060 0.00123 -0.00373
Si9 0.00046 0.00179 -0.00013
Si10 -0.00033 -0.00101 0.00010
Si11 0.00137 0.00035 0.00229
Si12 -0.00033 -0.00170 -0.00277
Ni1 -0.00021 0.00011 -0.00001
Ni2 0.00047 -0.00078 -0.00095
Ni3 -0.00009 0.00038 -0.00092
Ni4 -0.00004 -0.00126 0.00109
Ni5 -0.00029 0.00015 -0.00129
Ni6 0.00007 -0.00064 0.00082
Ni7 -0.00008 -0.00101 0.00013
Ni8 0.00053 0.00092 -0.00138
Ni9 -0.00011 -0.00013 0.00067
Ni10 0.00035 0.00028 -0.00095
Ni11 -0.00069 -0.00166 -0.00144
Ni12 0.00068 0.00059 -0.00322
In1 0.00013 -0.00120 -0.00025
In2 -0.00003 0.00189 0.00050
In3 0.00555 -0.00818 -0.01023
In4 -0.01196 0.01283 -0.04082
In5 -0.00276 0.00634 0.00535
In6 -0.00342 0.00531 0.02126
In7 0.00037 0.00079 0.01171
In8 0.01025 -0.01483 0.01862

In4 moved by 0.00067 0.00068 -0.01497
Si1 0.00021 -0.00239 0.00383
Si2 -0.00044 0.00063 0.00022
Si3 0.00009 0.00018 -0.00031
Si4 -0.00037 0.00138 0.00014
Si5 0.00031 0.00002 0.00149
Si6 0.00026 -0.00066 -0.00108
Si7 0.00030 -0.00046 0.00035
Si8 -0.00067 0.00167 -0.00221
Si9 0.00021 0.00102 -0.00344
Si10 0.00014 -0.00063 -0.00063
Si11 -0.00046 0.00189 0.00226
Si12 -0.00129 -0.00070 -0.00363
Ni1 -0.00025 0.00003 -0.00054
Ni2 0.00041 -0.00095 -0.00081
Ni3 -0.00029 -0.00033 -0.00112
Ni4 -0.00012 -0.00023 0.00015
Ni5 -0.00025 0.00025 -0.00114
Ni6 0.00006 -0.00055 0.00114
Ni7 -0.00077 0.00073 0.00163
Ni8 0.00018 0.00103 0.00387
Ni9 0.00007 -0.00014 0.00049
Ni10 0.00012 0.00012 0.00079
Ni11 -0.00120 -0.00077 0.00579
Ni12 0.00078 0.00062 0.00024
In1 0.00020 -0.00116 -0.00050
In2 -0.00009 0.00182 0.00058
In3 0.00106 0.00568 0.00251
In4 0.00574 -0.01093 0.04971
In5 0.00317 -0.00979 -0.02675
In6 0.00178 -0.00466 -0.02105
In7 -0.00051 0.00369 0.00751
In8 -0.00836 0.01357 -0.01948

In5 moved by 0.01500 -0.00002 0.00001
Si1 0.00059 -0.00215 0.00338
Si2 -0.00042 0.00044 0.00027
Si3 0.00009 0.00018 -0.00027
Si4 -0.00042 0.00138 0.00012
Si5 0.00031 0.00010 0.00156
Si6 0.00029 -0.00074 -0.00095
Si7 0.00047 -0.00009 0.00081
Si8 0.00018 0.00140 -0.00318
Si9 0.00305 0.00147 -0.00175
Si10 -0.00008 -0.00079 -0.00012
Si11 0.00060 0.00097 0.00230
Si12 0.01499 -0.00162 -0.00380
Ni1 -0.00030 0.00008 -0.00027
Ni2 0.00047 -0.00086 -0.00078
Ni3 0.00018 0.00011 -0.00097
Ni4 -0.00069 -0.00082 0.00084
Ni5 -0.00025 0.00020 -0.00120
Ni6 0.00012 -0.00058 0.00100
Ni7 -0.00043 -0.00019 0.00054
Ni8 -0.00338 0.00107 0.00121
Ni9 0.00004 -0.00020 0.00056
Ni10 0.00023 0.00024 -0.00010
Ni11 0.01266 -0.00091 0.00365
Ni12 0.00074 0.00062 -0.00152
In1 0.00021 -0.00118 -0.00040
In2 -0.00010 0.00182 0.00055
In3 0.00379 -0.00110 -0.00318
In4 -0.00490 0.00165 0.00110
In5 -0.05137 0.00153 -0.01203
In6 -0.00020 0.00046 -0.00015
In7 -0.00027 0.00216 0.00958
In8 0.02381 -0.00467 0.00319

In5 moved by -0.01500 0.00002 -0.00001
Si1 -0.00018 -0.00222 0.00349
Si2 -0.00039 0.00051 0.00025
Si3 0.00010 0.00018 -0.00026
Si4 -0.00044 0.00139 0.00024
Si5 0.00042 0.00007 0.00164
Si6 0.00027 -0.00076 -0.00094
Si7 0.00038 -0.00018 0.00086
Si8 -0.00145 0.00152 -0.00273
Si9 -0.00238 0.00128 -0.00173
Si10 -0.00011 -0.00086 -0.00041
Si11 0.00030 0.00130 0.00231
Si12 -0.01659 -0.00027 -0.00333
Ni1 -0.00015 0.00006 -0.00028
Ni2 0.00040 -0.00088 -0.00097
Ni3 -0.00055 -0.00007 -0.00107
Ni4 0.00053 -0.00065 0.00037
Ni5 -0.00028 0.00020 -0.00124
Ni6 0.00001 -0.00062 0.00095
Ni7 -0.00041 -0.00009 0.00117
Ni8 0.00410 0.00084 0.00131
Ni9 -0.00008 -0.00005 0.00062
Ni10 0.00024 0.00016 -0.00008
Ni11 -0.01455 -0.00189 -0.00026
Ni12 0.00073 0.00060 -0.00144
In1 0.00012 -0.00117 -0.00035
In2 -0.00003 0.00189 0.00053
In3 0.00290 -0.00142 -0.00417
In4 -0.00189 0.00088 0.00714
In5 0.05156 -0.00417 -0.00745
In6 -0.00124 -0.00023 -0.00064
In7 0.00013 0.00235 0.00956
In8 -0.02147 0.00230 -0.00309

In5 moved by -0.00006 0.01500 0.00000
Si1 0.00018 -0.00253 0.00352
Si2 -0.00036 0.00057 0.00001
Si3 0.00007 0.00021 -0.00035
Si4 -0.00044 0.00152 0.00003
Si5 0.00038 0.00000 0.00183
Si6 0.00031 -0.00077 -0.00098
Si7 0.00043 -0.00021 0.00071
Si8 -0.00052 0.00139 -0.00292
Si9 0.00028 0.00635 -0.00078
Si10 -0.00008 -0.00081 -0.00019
Si11 0.00024 0.00126 0.00185
Si12 0.00020 0.01069 -0.01809
Ni1 -0.00017 0.00039 0.00008
Ni2 0.00044 -0.00092 -0.00091
Ni3 -0.00010 -0.00008 -0.00170
Ni4 -0.00003 -0.00065 0.00188
Ni5 -0.00028 0.00021 -0.00109
Ni6 0.00005 -0.00063 0.00092
Ni7 -0.00044 0.00011 0.00112
Ni8 0.00071 0.00228 -0.00341
Ni9 -0.00002 0.00004 0.00061
Ni10 0.00017 -0.00011 0.00027
Ni11 -0.00089 -0.00098 0.00883
Ni12 0.00076 0.00049 -0.00131
In1 0.00015 -0.00117 -0.00049
In2 -0.00008 0.00186 0.00056
In3 0.00299 -0.00112 -0.00515
In4 -0.00359 0.00039 0.01224
In5 0.00294 -0.07120 0.00145
In6 -0.00078 0.00058 0.00002
In7 -0.00012 0.00227 0.00951
In8 -0.00237 0.05057 -0.00806

In5 moved by 0.00006 -0.01500 0.00000
Si1 0.00024 -0.00183 0.00335
Si2 -0.00045 0.00038 0.00051
Si3 0.00012 0.00015 -0.00017
Si4 -0.00042 0.00126 0.00034
Si5 0.00036 0.00017 0.00135
Si6 0.00025 -0.00072 -0.00092
Si7 0.00043 -0.00006 0.00097
Si8 -0.00076 0.00150 -0.00300
Si9 0.00040 -0.00352 -0.00285
Si10 -0.00011 -0.00084 -0.00034
Si11 0.00067 0.00101 0.00278
Si12 -0.00181 -0.01300 0.01142
Ni1 -0.00028 -0.00025 -0.00064
Ni2 0.00044 -0.00082 -0.00084
Ni3 -0.00027 0.00011 -0.00033
Ni4 -0.00012 -0.00080 -0.00066
Ni5 -0.00025 0.00019 -0.00135
Ni6 0.00008 -0.00056 0.00104
Ni7 -0.00040 -0.00040 0.00059
Ni8 0.00001 -0.00040 0.00597
Ni9 -0.00002 -0.00030 0.00056
Ni10 0.00029 0.00052 -0.00045
Ni11 -0.00098 -0.00128 -0.00472
Ni12 0.00070 0.00072 -0.00165
In1 0.00018 -0.00118 -0.00025
In2 -0.00004 0.00185 0.00052
In3 0.00368 -0.00138 -0.00223
In4 -0.00327 0.00205 -0.00386
In5 -0.00302 0.06826 -0.02246
In6 -0.00065 -0.00034 -0.00082
In7 -0.00003 0.00224 0.00961
In8 0.00506 -0.05273 0.00853

In5 moved by -0.00067 -0.00068 0.01497
Si1 0.00022 -0.00213 0.00330
Si2 -0.00045 0.00045 0.00026
Si3 0.00009 0.00018 -0.00022
Si4 -0.00044 0.00131 0.00005
Si5 0.00039 0.00002 0.00127
Si6 0.00022 -0.00069 -0.00089
Si7 0.00041 -0.00005 0.00066
Si8 -0.00075 0.00120 0.00130
Si9 0.00056 0.00215 0.00693
Si10 -0.00007 -0.00075 -0.00016
Si11 0.00069 0.00084 0.00219
Si12 -0.00090 -0.01543 0.00934
Ni1 -0.00024 -0.00009 0.00070
Ni2 0.00045 -0.00094 -0.00091
Ni3 -0.00021 0.00016 -0.00145
Ni4 -0.00006 -0.00018 -0.00068
Ni5 -0.00022 0.00018 -0.00129
Ni6 0.00010 -0.00036 0.00115
Ni7 -0.00056 -0.00006 0.00142
Ni8 0.00031 -0.00370 0.02466
Ni9 -0.00005 -0.00034 0.00072
Ni10 0.00032 0.00025 0.00022
Ni11 -0.00018 0.00818 0.01535
Ni12 0.00081 0.00059 -0.00190
In1 0.00023 -0.00101 -0.00034
In2 -0.00011 0.00165 0.00073
In3 0.00398 -0.00309 -0.00159
In4 -0.00576 0.00682 0.02057
In5 0.00011 0.01302 -0.08940
In6 -0.00041 -0.00028 -0.00004
In7 -0.00011 0.00226 0.00973
In8 0.00163 -0.01016 -0.00166

In5 moved by 0.00067 0.00068 -0.01497
Si1 0.00019 -0.00224 0.00354
Si2 -0.00036 0.00050 0.00026
Si3 0.00010 0.00018 -0.00029
Si4 -0.00042 0.00146 0.00030
Si5 0.00035 0.00015 0.00193
Si6 0.00034 -0.00081 -0.00101
Si7 0.00044 -0.00022 0.00105
Si8 -0.00053 0.00171 -0.00733
Si9 0.00012 0.00062 -0.01064
Si10 -0.00012 -0.00090 -0.00038
Si11 0.00022 0.00145 0.00246
Si12 -0.00066 0.01355 -0.01597
Ni1 -0.00021 0.00023 -0.00121
Ni2 0.00043 -0.00080 -0.00084
Ni3 -0.00016 -0.00012 -0.00060
Ni4 -0.00010 -0.00129 0.00190
Ni5 -0.00031 0.00022 -0.00116
Ni6 0.00002 -0.00083 0.00078
Ni7 -0.00029 -0.00023 0.00027
Ni8 0.00041 0.00606 -0.02444
Ni9 0.00001 0.00008 0.00045
Ni10 0.00015 0.00016 -0.00042
Ni11 -0.00168 -0.01101 -0.01164
Ni12 0.00065 0.00063 -0.00107
In1 0.00010 -0.00135 -0.00040
In2 -0.00001 0.00207 0.00036
In3 0.00274 0.00058 -0.00573
In4 -0.00126 -0.00396 -0.01136
In5 0.00024 -0.01689 0.07163
In6 -0.00103 0.00048 -0.00075
In7 -0.00004 0.00225 0.00944
In8 0.00066 0.00827 0.00090

In6 moved by 0.01500 -0.00002 0.00001
Si1 0.00023 -0.00224 0.00355
Si2 -0.00038 0.00043 0.00029
Si3 0.00000 0.00024 -0.00016
Si4 -0.00041 0.00140 0.00015
Si5 0.00036 0.00007 0.00169
Si6 0.00020 -0.00076 -0.00095
Si7 0.00068 -0.00031 0.00102
Si8 -0.00065 0.00154 -0.00324
Si9 0.00042 0.00128 -0.00193
Si10 0.00000 -0.00090 -0.00005
Si11 0.00016 0.00105 0.00243
Si12 -0.00101 -0.00122 -0.00284
Ni1 -0.00026 0.00006 -0.00036
Ni2 0.00050 -0.00093 -0.00086
Ni3 -0.00023 0.00014 -0.00084
Ni4 -0.00008 -0.00071 0.00063
Ni5 -0.00016 0.00015 -0.00135
Ni6 0.00008 -0.00064 0.00081
Ni7 -0.00121 -0.00024 0.00125
Ni8 0.00042 0.00096 0.00147
Ni9 0.00007 -0.00018 0.00051
Ni10 0.00072 0.00034 -0.00025
Ni11 -0.00070 -0.00115 0.00198
Ni12 0.00002 0.00022 -0.00261
In1 0.00021 -0.00120 -0.00042
In2 -0.00007 0.00191 0.00061
In3 0.00993 -0.00560 0.00537
In4 -0.00491 0.00028 0.00147
In5 0.00063 -0.00162 -0.00996
In6 -0.02807 0.01044 -0.00836
In7 0.02257 -0.00159 0.01123
In8 0.00094 -0.00121 -0.00027

In6 moved by -0.01500 0.00002 -0.00001
Si1 0.00018 -0.00213 0.00333
Si2 -0.00043 0.00052 0.00023
Si3 0.00019 0.00013 -0.00036
Si4 -0.00045 0.00137 0.00021
Si5 0.00037 0.00010 0.00151
Si6 0.00036 -0.00073 -0.00095
Si7 0.00017 0.00004 0.00065
Si8 -0.00062 0.00136 -0.00270
Si9 0.00026 0.00154 -0.00164
Si10 -0.00019 -0.00077 -0.00046
Si11 0.00073 0.00121 0.00197
Si12 -0.00060 -0.00118 -0.00347
Ni1 -0.00020 0.00008 -0.00020
Ni2 0.00037 -0.00080 -0.00089
Ni3 -0.00015 -0.00009 -0.00120
Ni4 -0.00008 -0.00077 0.00060
Ni5 -0.00037 0.00024 -0.00109
Ni6 0.00004 -0.00055 0.00115
Ni7 0.00037 -0.00002 0.00056
Ni8 0.00030 0.00100 0.00099
Ni9 -0.00011 -0.00008 0.00066
Ni10 -0.00026 0.00007 0.00007
Ni11 -0.00116 -0.00126 0.00233
Ni12 0.00145 0.00100 -0.00041
In1 0.00012 -0.00115 -0.00034
In2 -0.00005 0.00180 0.00047
In3 -0.00315 0.00327 -0.01311
In4 -0.00202 0.00223 0.00689
In5 -0.00041 -0.00149 -0.01062
In6 0.02661 -0.00970 0.00747
In7 -0.02269 0.00544 0.00849
In8 0.00140 -0.00065 -0.00014

In6 moved by -0.00006 0.01500 0.00000
Si1 0.00023 -0.00218 0.00351
Si2 -0.00037 0.00066 0.00020
Si3 0.00013 0.00007 -0.00034
Si4 -0.00041 0.00135 0.00026
Si5 0.00033 0.00002 0.00173
Si6 0.00029 -0.00060 -0.00088
Si7 0.00037 0.00000 0.00103
Si8 -0.00052 0.00153 -0.00275
Si9 0.00017 0.00146 -0.00211
Si10 -0.00011 -0.00042 -0.00047
Si11 -0.00141 0.00609 0.02068
Si12 -0.00059 -0.00123 -0.00380
Ni1 -0.00020 0.00015 -0.00037
Ni2 0.00039 -0.00097 -0.00106
Ni3 -0.00019 -0.00018 -0.00118
Ni4 -0.00006 -0.00060 0.00048
Ni5 -0.00032 0.00021 -0.00122
Ni6 0.00005 -0.00057 0.00099
Ni7 -0.00078 -0.00054 0.00114
Ni8 0.00048 0.00121 0.00202
Ni9 -0.00006 -0.00005 0.00053
Ni10 0.00011 0.00022 -0.00027
Ni11 -0.00105 -0.00105 0.00280
Ni12 0.00065 0.00182 -0.00379
In1 0.00014 -0.00096 -0.00061
In2 -0.00003 0.00172 0.00057
In3 -0.00222 0.00742 -0.01765
In4 -0.00245 0.00051 0.00915
In5 0.00046 -0.00110 -0.01062
In6 0.00930 -0.06665 -0.00074
In7 -0.00330 0.05346 0.00292
In8 0.00094 -0.00080 -0.00016

In6 moved by 0.00006 -0.01500 0.00000
Si1 0.00018 -0.00220 0.00337
Si2 -0.00044 0.00026 0.00032
Si3 0.00005 0.00029 -0.00018
Si4 -0.00045 0.00143 0.00010
Si5 0.00040 0.00015 0.00145
Si6 0.00026 -0.00090 -0.00101
Si7 0.00048 -0.00026 0.00064
Si8 -0.00076 0.00138 -0.00319
Si9 0.00050 0.00136 -0.00146
Si10 -0.00007 -0.00124 -0.00007
Si11 0.00228 -0.00401 -0.01581
Si12 -0.00101 -0.00119 -0.00251
Ni1 -0.00026 -0.00001 -0.00018
Ni2 0.00048 -0.00075 -0.00071
Ni3 -0.00019 0.00023 -0.00086
Ni4 -0.00010 -0.00088 0.00075
Ni5 -0.00021 0.00019 -0.00121
Ni6 0.00008 -0.00062 0.00097
Ni7 -0.00006 0.00024 0.00057
Ni8 0.00024 0.00075 0.00044
Ni9 0.00002 -0.00020 0.00065
Ni10 0.00035 0.00018 0.00010
Ni11 -0.00081 -0.00138 0.00148
Ni12 0.00082 -0.00062 0.00091
In1 0.00019 -0.00139 -0.00014
In2 -0.00010 0.00199 0.00051
In3 0.00875 -0.00998 0.00993
In4 -0.00433 0.00212 -0.00087
In5 -0.00023 -0.00202 -0.00994
In6 -0.01091 0.06748 -0.00104
In7 0.00345 -0.04938 0.01722
In8 0.00140 -0.00103 -0.00023

In6 moved by -0.00067 -0.00068 0.01497
Si1 0.00020 -0.00216 0.00346
Si2 -0.00040 0.00047 -0.00002
Si3 0.00012 0.00010 -0.00018
Si4 -0.00033 0.00138 0.00000
Si5 0.00034 -0.00026 0.00162
Si6 0.00033 -0.00085 -0.00092
Si7 0.00037 0.00037 0.00145
Si8 -0.00059 0.00145 -0.00194
Si9 0.00017 0.00152 -0.00190
Si10 -0.00009 -0.00003 0.00490
Si11 -0.00105 0.01945 0.03726
Si12 -0.00079 -0.00165 -0.00391
Ni1 -0.00029 0.00017 -0.00024
Ni2 0.00039 -0.00061 -0.00082
Ni3 -0.00019 -0.00029 -0.00153
Ni4 -0.00013 -0.00045 0.00006
Ni5 -0.00031 0.00038 -0.00116
Ni6 0.00003 -0.00049 0.00115
Ni7 -0.00011 -0.00070 0.00452
Ni8 0.00035 0.00102 0.00070
Ni9 -0.00005 -0.00072 0.00094
Ni10 0.00019 0.00023 0.00105
Ni11 -0.00104 -0.00104 0.00305
Ni12 0.00085 -0.00325 0.00523
In1 0.00019 -0.00101 -0.00044
In2 -0.00008 0.00181 0.00064
In3 0.01370 -0.01822 0.01516
In4 -0.00763 0.01114 0.02496
In5 0.00031 -0.00115 -0.00990
In6 -0.00761 0.00237 -0.08851
In7 0.00202 -0.00818 0.00793
In8 0.00115 -0.00080 -0.00261

In6 moved by 0.00067 0.00068 -0.01497
Si1 0.00021 -0.00222 0.00342
Si2 -0.00041 0.00049 0.00054
Si3 0.00006 0.00026 -0.00034
Si4 -0.00053 0.00139 0.00035
Si5 0.00040 0.00042 0.00158
Si6 0.00023 -0.00065 -0.00099
Si7 0.00049 -0.00067 0.00027
Si8 -0.00068 0.00145 -0.00399
Si9 0.00050 0.00129 -0.00170
Si10 -0.00010 -0.00161 -0.00536
Si11 0.00190 -0.01612 -0.03067
Si12 -0.00082 -0.00075 -0.00240
Ni1 -0.00017 -0.00003 -0.00031
Ni2 0.00049 -0.00113 -0.00093
Ni3 -0.00019 0.00034 -0.00051
Ni4 -0.00003 -0.00103 0.00115
Ni5 -0.00022 0.00002 -0.00129
Ni6 0.00010 -0.00070 0.00081
Ni7 -0.00073 0.00042 -0.00276
Ni8 0.00036 0.00094 0.00173
Ni9 0.00001 0.00046 0.00023
Ni10 0.00028 0.00017 -0.00120
Ni11 -0.00082 -0.00139 0.00132
Ni12 0.00059 0.00413 -0.00754
In1 0.00014 -0.00135 -0.00032
In2 -0.00004 0.00190 0.00045
In3 -0.00745 0.01632 -0.02303
In4 0.00104 -0.00904 -0.01765
In5 -0.00010 -0.00196 -0.01068
In6 0.00656 -0.00303 0.08676
In7 -0.00223 0.01268 0.01088
In8 0.00117 -0.00105 0.00219

In7 moved by 0.01500 -0.00002 0.00001
Si1 0.00021 -0.00218 0.00340
Si2 0.00000 0.00056 0.00025
Si3 -0.00001 0.00015 -0.00026
Si4 -0.00044 0.00142 0.00020
Si5 0.00038 0.00011 0.00156
Si6 0.00042 -0.00073 -0.00098
Si7 0.00112 -0.00025 0.00064
Si8 -0.00056 0.00147 -0.00297
Si9 0.00030 0.00144 -0.00163
Si10 0.00267 -0.00071 -0.00028
Si11 0.01614 0.00036 0.00228
Si12 -0.00060 -0.00136 -0.00317
Ni1 -0.00023 0.00002 -0.00020
Ni2 0.00037 -0.00085 -0.00093
Ni3 -0.00012 -0.00006 -0.00109
Ni4 -0.00011 -0.00070 0.00061
Ni5 -0.00040 0.00018 -0.00113
Ni6 0.00002 -0.00059 0.00104
Ni7 -0.00398 0.00000 0.00075
Ni8 0.00038 0.00093 0.00092
Ni9 0.00018 -0.00005 0.00057
Ni10 -0.00035 0.00014 0.00009
Ni11 -0.00093 -0.00121 0.00211
Ni12 0.01422 0.00119 0.00078
In1 0.00013 -0.00116 -0.00037
In2 -0.00003 0.00184 0.00052
In3 0.00177 -0.00093 -0.00643
In4 -0.00295 0.00145 0.00463
In5 -0.00009 -0.00160 -0.01034
In6 0.02191 -0.00296 0.00235
In7 -0.05112 0.00472 0.00707
In8 0.00167 -0.00062 -0.00001

In7 moved by -0.01500 0.00002 -0.00001
Si1 0.00021 -0.00219 0.00348
Si2 -0.00081 0.00039 0.00026
Si3 0.00020 0.00021 -0.00027
Si4 -0.00042 0.00136 0.00017
Si5 0.00035 0.00007 0.00164
Si6 0.00013 -0.00076 -0.00092
Si7 -0.00027 -0.00003 0.00104
Si8 -0.00071 0.00143 -0.00296
Si9 0.00037 0.00138 -0.00193
Si10 -0.00286 -0.00087 -0.00034
Si11 -0.01524 0.00138 0.00313
Si12 -0.00101 -0.00106 -0.00315
Ni1 -0.00023 0.00012 -0.00036
Ni2 0.00050 -0.00088 -0.00083
Ni3 -0.00027 0.00010 -0.00095
Ni4 -0.00005 -0.00078 0.00061
Ni5 -0.00013 0.00022 -0.00131
Ni6 0.00011 -0.00060 0.00091
Ni7 0.00313 -0.00024 0.00089
Ni8 0.00033 0.00103 0.00154
Ni9 -0.00023 -0.00020 0.00059
Ni10 0.00081 0.00026 -0.00025
Ni11 -0.00093 -0.00121 0.00217
Ni12 -0.01274 0.00040 -0.00285
In1 0.00020 -0.00120 -0.00038
In2 -0.00009 0.00188 0.00056
In3 0.00488 -0.00158 -0.00085
In4 -0.00388 0.00108 0.00368
In5 0.00031 -0.00151 -0.01024
In6 -0.02336 0.00373 -0.00365
In7 0.05103 -0.00069 0.01097
In8 0.00066 -0.00122 -0.00040

In7 moved by -0.00006 0.01500 0.00000
Si1 0.00023 -0.00222 0.00339
Si2 -0.00043 0.00034 0.00046
Si3 0.00003 0.00024 -0.00051
Si4 -0.00042 0.00144 0.00011
Si5 0.00038 0.00005 0.00154
Si6 0.00030 -0.00094 -0.00125
Si7 0.00050 -0.00037 0.00092
Si8 -0.00067 0.00150 -0.00329
Si9 0.00037 0.00146 -0.00177
Si10 -0.00011 0.00420 0.00071
Si11 0.00151 0.01304 -0.01266
Si12 -0.00104 -0.00109 -0.00368
Ni1 -0.00026 0.00013 -0.00030
Ni2 0.00051 -0.00081 -0.00053
Ni3 -0.00021 0.00007 -0.00097
Ni4 -0.00013 -0.00092 0.00094
Ni5 -0.00021 0.00021 -0.00092
Ni6 0.00006 -0.00064 0.00101
Ni7 -0.00004 0.00139 -0.00422
Ni8 0.00036 0.00107 0.00161
Ni9 0.00005 0.00009 -0.00002
Ni10 0.00028 0.00011 0.00116
Ni11 -0.00094 -0.00125 0.00236
Ni12 0.00073 0.00026 0.00537
In1 0.00021 -0.00135 -0.00025
In2 -0.00010 0.00202 0.00065
In3 0.00328 -0.00193 0.00433
In4 -0.00378 0.00148 0.00271
In5 0.00002 -0.00154 -0.01028
In6 -0.00444 0.05169 -0.00913
In7 0.00290 -0.06725 0.02225
In8 0.00106 -0.00047 0.00026

In7 moved by 0.00006 -0.01500 0.00000
Si1 0.00018 -0.00215 0.00349
Si2 -0.00038 0.00059 0.00005
Si3 0.00015 0.00012 0.00000
Si4 -0.00044 0.00134 0.00025
Si5 0.00036 0.00012 0.00165
Si6 0.00026 -0.00055 -0.00064
Si7 0.00036 0.00013 0.00076
Si8 -0.00060 0.00141 -0.00264
Si9 0.00030 0.00136 -0.00179
Si10 -0.00008 -0.00586 -0.00118
Si11 -0.00061 -0.01088 0.01761
Si12 -0.00057 -0.00133 -0.00265
Ni1 -0.00019 0.00001 -0.00026
Ni2 0.00036 -0.00092 -0.00124
Ni3 -0.00017 -0.00003 -0.00107
Ni4 -0.00003 -0.00056 0.00028
Ni5 -0.00032 0.00019 -0.00152
Ni6 0.00007 -0.00056 0.00095
Ni7 -0.00080 -0.00161 0.00584
Ni8 0.00036 0.00089 0.00085
Ni9 -0.00010 -0.00034 0.00119
Ni10 0.00018 0.00027 -0.00135
Ni11 -0.00092 -0.00117 0.00193
Ni12 0.00074 0.00080 -0.00817
In1 0.00012 -0.00100 -0.00050
In2 -0.00002 0.00169 0.00043
In3 0.00345 -0.00051 -0.01176
In4 -0.00303 0.00104 0.00562
In5 0.00021 -0.00157 -0.01028
In6 0.00265 -0.05114 0.00747
In7 -0.00275 0.07160 -0.00267
In8 0.00126 -0.00138 -0.00066

In7 moved by -0.00067 -0.00068 0.01497
Si1 0.00018 -0.00234 0.00334
Si2 -0.00038 0.00026 0.00100
Si3 0.00009 0.00033 -0.00005
Si4 -0.00043 0.00146 0.00012
Si5 0.00033 0.00016 0.00160
Si6 0.00033 -0.00084 -0.00110
Si7 0.00036 -0.00036 0.00411
Si8 -0.00064 0.00153 -0.00315
Si9 0.00036 0.00146 -0.00172
Si10 0.00005 -0.00015 0.00828
Si11 0.00008 -0.01317 0.01555
Si12 -0.00065 -0.00144 -0.00326
Ni1 -0.00023 -0.00008 -0.00017
Ni2 0.00047 -0.00098 -0.00024
Ni3 -0.00021 -0.00004 -0.00084
Ni4 0.00001 -0.00069 0.00094
Ni5 -0.00031 0.00032 -0.00155
Ni6 0.00009 -0.00058 0.00088
Ni7 -0.00047 -0.00562 0.02712
Ni8 0.00021 0.00103 0.00179
Ni9 -0.00002 0.00022 0.00026
Ni10 0.00019 0.00077 -0.00159
Ni11 -0.00079 -0.00126 0.00178
Ni12 0.00133 0.01000 0.01242
In1 0.00008 -0.00130 -0.00042
In2 0.00001 0.00193 0.00056
In3 0.00138 0.00390 0.01164
In4 -0.00295 -0.00054 0.00622
In5 0.00014 -0.00160 -0.01016
In6 -0.00020 -0.00916 -0.00171
In7 0.00014 0.01809 -0.07179
In8 0.00145 -0.00131 0.00014

In7 moved by 0.00067 0.00068 -0.01497
Si1 0.00024 -0.00203 0.00354
Si2 -0.00043 0.00069 -0.00044
Si3 0.00010 0.00003 -0.00046
Si4 -0.00043 0.00132 0.00023
Si5 0.00040 0.00001 0.00159
Si6 0.00023 -0.00066 -0.00081
Si7 0.00049 0.00009 -0.00236
Si8 -0.00064 0.00138 -0.00281
Si9 0.00032 0.00136 -0.00184
Si10 -0.00024 -0.00147 -0.00868
Si11 0.00077 0.01494 -0.01061
Si12 -0.00097 -0.00099 -0.00309
Ni1 -0.00023 0.00022 -0.00037
Ni2 0.00041 -0.00076 -0.00155
Ni3 -0.00017 0.00008 -0.00119
Ni4 -0.00017 -0.00079 0.00031
Ni5 -0.00022 0.00009 -0.00089
Ni6 0.00004 -0.00060 0.00108
Ni7 -0.00037 0.00491 -0.02317
Ni8 0.00051 0.00093 0.00069
Ni9 -0.00002 -0.00048 0.00093
Ni10 0.00028 -0.00037 0.00141
Ni11 -0.00107 -0.00117 0.00252
Ni12 0.00011 -0.00840 -0.01480
In1 0.00024 -0.00105 -0.00035
In2 -0.00013 0.00178 0.00052
In3 0.00550 -0.00675 -0.01987
In4 -0.00391 0.00307 0.00206
In5 0.00009 -0.00151 -0.01045
In6 -0.00121 0.00944 0.00128
In7 -0.00039 -0.01281 0.08815
In8 0.00087 -0.00050 -0.00054

In8 moved by 0.01500 -0.00002 0.00001
Si1 0.00023 -0.00216 0.00351
Si2 -0.00041 0.00044 0.00027
Si3 0.00011 0.00020 -0.00027
Si4 -0.00057 0.00139 0.00036
Si5 0.00043 0.00007 0.00165
Si6 0.00024 -0.00078 -0.00093
Si7 0.00041 -0.00008 0.00063
Si8 -0.00043 0.00124 -0.00280
Si9 0.00040 0.00132 -0.00148
Si10 -0.00004 -0.00091 -0.00035
Si11 0.00026 0.00107 0.00255
Si12 -0.00108 -0.00120 -0.00294
Ni1 -0.00015 -0.00001 -0.00041
Ni2 0.00041 -0.00089 -0.00092
Ni3 -0.00014 -0.00003 -0.00112
Ni4 0.00045 -0.00060 0.00042
Ni5 -0.00031 0.00022 -0.00122
Ni6 0.00009 -0.00061 0.00094
Ni7 -0.00034 -0.00014 0.00101
Ni8 -0.00043 0.00082 0.00154
Ni9 -0.00002 -0.00007 0.00076
Ni10 0.00020 0.00026 -0.00007
Ni11 -0.00161 -0.00168 0.00106
Ni12 0.00096 0.00064 -0.00163
In1 0.00014 -0.00118 -0.00033
In2 -0.00003 0.00192 0.00048
In3 0.00210 -0.00220 -0.00648
In4 0.00280 -0.00339 0.01376
In5 0.02274 -0.00492 -0.00924
In6 -0.00096 -0.00011 -0.00042
In7 0.00044 0.00216 0.00988
In8 -0.02591 0.00921 -0.00818

In8 moved by -0.01500 0.00002 -0.00001
Si1 0.00018 -0.00222 0.00336
Si2 -0.00040 0.00051 0.00025
Si3 0.00007 0.00016 -0.00025
Si4 -0.00029 0.00138 0.00000
Si5 0.00031 0.00011 0.00154
Si6 0.00032 -0.00071 -0.00097
Si7 0.00045 -0.00018 0.00105
Si8 -0.00085 0.00166 -0.00312
Si9 0.00027 0.00152 -0.00210
Si10 -0.00015 -0.00074 -0.00017
Si11 0.00064 0.00120 0.00206
Si12 -0.00052 -0.00121 -0.00318
Ni1 -0.00031 0.00016 -0.00014
Ni2 0.00046 -0.00085 -0.00084
Ni3 -0.00025 0.00007 -0.00092
Ni4 -0.00060 -0.00087 0.00081
Ni5 -0.00023 0.00018 -0.00121
Ni6 0.00004 -0.00058 0.00102
Ni7 -0.00050 -0.00014 0.00069
Ni8 0.00114 0.00111 0.00082
Ni9 -0.00002 -0.00018 0.00041
Ni10 0.00027 0.00013 -0.00010
Ni11 -0.00026 -0.00075 0.00329
Ni12 0.00049 0.00057 -0.00134
In1 0.00018 -0.00118 -0.00043
In2 -0.00010 0.00178 0.00061
In3 0.00470 -0.00030 -0.00092
In4 -0.00971 0.00575 -0.00508
In5 -0.02254 0.00245 -0.01192
In6 -0.00050 0.00035 -0.00037
In7 -0.00057 0.00235 0.00927
In8 0.02827 -0.01154 0.00789

In8 moved by -0.00006 0.01500 0.00000
Si1 0.00025 -0.00181 0.00355
Si2 -0.00041 0.00040 0.00045
Si3 0.00014 0.00013 -0.00015
Si4 -0.00043 0.00127 0.00015
Si5 0.00038 0.00015 0.00145
Si6 0.00026 -0.00068 -0.00080
Si7 0.00048 -0.00002 0.00088
Si8 -0.00071 0.00143 -0.00296
Si9 0.00034 0.00174 -0.00206
Si10 -0.00025 -0.00074 -0.00059
Si11 0.00062 0.00119 0.00169
Si12 -0.00267 0.00378 0.01421
Ni1 -0.00027 -0.00012 -0.00046
Ni2 0.00042 -0.00077 -0.00102
Ni3 -0.00025 0.00037 -0.00091
Ni4 -0.00016 -0.00082 0.00028
Ni5 -0.00027 0.00023 -0.00126
Ni6 0.00009 -0.00057 0.00106
Ni7 -0.00026 -0.00012 0.00170
Ni8 0.00007 0.00073 0.00162
Ni9 -0.00009 -0.00037 0.00045
Ni10 0.00031 0.00037 -0.00024
Ni11 -0.00105 0.00010 -0.00073
Ni12 0.00059 0.00082 -0.00083
In1 0.00020 -0.00122 -0.00035
In2 -0.00006 0.00182 0.00045
In3 0.00423 -0.00228 0.00145
In4 -0.00883 0.01038 -0.00975
In5 -0.00356 0.05031 -0.01784
In6 -0.00100 0.00023 -0.00028
In7 0.00023 0.00271 0.00919
In8 0.01167 -0.06862 0.00165

In8 moved by 0.00006 -0.01500 0.00000
Si1 0.00017 -0.00254 0.00332
Si2 -0.00040 0.00055 0.00007
Si3 0.00005 0.00023 -0.00037
Si4 -0.00043 0.00150 0.00022
Si5 0.00036 0.00002 0.00174
Si6 0.00030 -0.00081 -0.00110
Si7 0.00037 -0.00025 0.00080
Si8 -0.00057 0.00146 -0.00296
Si9 0.00033 0.00109 -0.00150
Si10 0.00007 -0.00091 0.00006
Si11 0.00027 0.00108 0.00292
Si12 0.00109 -0.00601 -0.02080
Ni1 -0.00019 0.00026 -0.00010
Ni2 0.00045 -0.00097 -0.00073
Ni3 -0.00013 -0.00034 -0.00113
Ni4 0.00000 -0.00064 0.00093
Ni5 -0.00026 0.00017 -0.00117
Ni6 0.00004 -0.00062 0.00090
Ni7 -0.00058 -0.00017 0.00000
Ni8 0.00065 0.00122 0.00084
Ni9 0.00004 0.00012 0.00072
Ni10 0.00015 0.00003 0.00006
Ni11 -0.00082 -0.00251 0.00492
Ni12 0.00087 0.00040 -0.00213
In1 0.00013 -0.00113 -0.00040
In2 -0.00007 0.00189 0.00063
In3 0.00242 -0.00034 -0.00879
In4 0.00218 -0.00782 0.01844
In5 0.00346 -0.05300 -0.00372
In6 -0.00044 0.00000 -0.00051
In7 -0.00037 0.00180 0.00993
In8 -0.00915 0.06623 -0.00108

In8 moved by -0.00067 -0.00068 0.01497
Si1 0.00024 -0.00204 0.00317
Si2 -0.00041 0.00033 0.00034
Si3 0.00011 0.00032 -0.00037
Si4 -0.00046 0.00136 0.00019
Si5 0.00043 0.00004 0.00162
Si6 0.00026 -0.00062 -0.00093
Si7 0.00045 -0.00020 0.00184
Si8 -0.00065 0.00175 -0.00196
Si9 0.00035 0.00219 0.00330
Si10 -0.00017 -0.00072 -0.00036
Si11 0.00047 0.00073 0.00157
Si12 -0.00228 0.01545 0.02805
Ni1 -0.00022 0.00022 -0.00028
Ni2 0.00044 -0.00083 -0.00073
Ni3 -0.00027 -0.00065 -0.00071
Ni4 -0.00009 -0.00053 0.00196
Ni5 -0.00032 0.00017 -0.00119
Ni6 0.00007 -0.00050 0.00098
Ni7 -0.00046 -0.00003 0.00044
Ni8 0.00073 0.00044 0.00485
Ni9 -0.00008 -0.00054 0.00006
Ni10 0.00021 0.00046 -0.00067
Ni11 -0.00088 -0.00489 0.00883
Ni12 0.00061 0.00081 -0.00067
In1 0.00015 -0.00135 -0.00046
In2 -0.00006 0.00184 0.00053
In3 -0.00116 0.00880 0.01791
In4 0.00752 -0.01631 0.02339
In5 0.00242 -0.01198 -0.01138
In6 -0.00076 0.00016 -0.00279
In7 0.00009 0.00270 0.00994
In8 -0.00627 0.00341 -0.08645

In8 moved by 0.00067 0.00068 -0.01497
Si1 0.00017 -0.00235 0.00371
Si2 -0.00040 0.00062 0.00018
Si3 0.00008 0.00003 -0.00014
Si4 -0.00040 0.00141 0.00016
Si5 0.00031 0.00012 0.00158
Si6 0.00030 -0.00088 -0.00098
Si7 0.00040 -0.00006 -0.00016
Si8 -0.00062 0.00118 -0.00402
Si9 0.00032 0.00062 -0.00695
Si10 -0.00002 -0.00092 -0.00013
Si11 0.00044 0.00153 0.00304
Si12 0.00073 -0.01887 -0.03625
Ni1 -0.00023 -0.00007 -0.00027
Ni2 0.00043 -0.00091 -0.00102
Ni3 -0.00011 0.00069 -0.00132
Ni4 -0.00007 -0.00094 -0.00077
Ni5 -0.00022 0.00023 -0.00124
Ni6 0.00005 -0.00068 0.00099
Ni7 -0.00038 -0.00026 0.00129
Ni8 0.00000 0.00151 -0.00243
Ni9 0.00004 0.00027 0.00111
Ni10 0.00026 -0.00006 0.00050
Ni11 -0.00095 0.00283 -0.00526
Ni12 0.00085 0.00041 -0.00238
In1 0.00018 -0.00100 -0.00030
In2 -0.00006 0.00187 0.00056
In3 0.00761 -0.01091 -0.02428
In4 -0.01389 0.01823 -0.01456
In5 -0.00212 0.00888 -0.00887
In6 -0.00067 0.00008 0.00202
In7 -0.00023 0.00181 0.00920
In8 0.00819 -0.00441 0.08697
```

### The stretched cell

Its vectors, as rows in Å, are:

```
 3.7538  -0.0025  -0.0089
-0.0175   4.7248  -0.0021
-1.2985  -1.2521  27.6126
```

It returned this stress in GPa, positive in tension:

```
 1.1737   0.0123  -0.0040
 0.0123   1.1840  -0.0085
-0.0040  -0.0085   1.1413
```

So its pressure is -1.1667 GPa from the relaxed cell's 0.0004, at a volume +1.20% from it. The largest force left on an atom is 6.4 meV/Å. Its displaced cells returned these forces in eV/Å, with the shifts in Å:

```
at rest
Si1 0.00007 0.00136 -0.00250
Si2 0.00012 0.00054 0.00025
Si3 0.00001 0.00013 -0.00075
Si4 0.00004 -0.00081 -0.00022
Si5 -0.00022 -0.00022 0.00092
Si6 -0.00024 0.00021 -0.00074
Si7 0.00018 -0.00092 0.00045
Si8 -0.00001 -0.00140 0.00110
Si9 0.00013 -0.00097 -0.00049
Si10 -0.00032 0.00063 0.00090
Si11 -0.00032 -0.00118 0.00260
Si12 0.00023 0.00165 -0.00230
Ni1 -0.00009 0.00033 -0.00045
Ni2 -0.00004 0.00015 0.00108
Ni3 -0.00023 -0.00001 0.00150
Ni4 -0.00025 0.00070 -0.00067
Ni5 0.00002 0.00021 -0.00126
Ni6 0.00022 0.00003 0.00303
Ni7 0.00004 -0.00030 -0.00087
Ni8 -0.00058 -0.00008 0.00033
Ni9 0.00021 -0.00071 -0.00048
Ni10 0.00041 0.00059 0.00051
Ni11 -0.00023 0.00085 0.00065
Ni12 0.00018 -0.00004 -0.00159
In1 -0.00015 0.00112 -0.00156
In2 0.00021 -0.00117 -0.00055
In3 0.00255 0.00067 -0.00205
In4 -0.00270 -0.00101 0.00158
In5 -0.00125 -0.00189 -0.00527
In6 -0.00124 0.00120 0.00444
In7 0.00138 0.00051 0.00625
In8 0.00187 -0.00017 -0.00384

Si1 moved by 0.01500 -0.00001 -0.00004
Si1 -0.21490 -0.00013 -0.00321
Si2 0.00017 0.00054 0.00027
Si3 -0.00006 0.00013 -0.00075
Si4 0.00634 -0.00077 -0.00036
Si5 0.00347 -0.00016 0.00078
Si6 -0.00020 0.00024 -0.00070
Si7 0.00024 -0.00092 0.00048
Si8 0.01968 -0.00128 0.00113
Si9 0.00057 -0.00096 -0.00052
Si10 -0.00033 0.00063 0.00089
Si11 -0.00036 -0.00119 0.00258
Si12 0.00136 0.00163 -0.00233
Ni1 0.04034 0.00026 -0.00159
Ni2 0.00026 0.00013 0.00110
Ni3 0.05613 0.00263 0.00293
Ni4 0.08198 -0.00064 0.00006
Ni5 0.00019 0.00022 -0.00126
Ni6 0.00109 0.00004 0.00303
Ni7 -0.00005 -0.00027 -0.00093
Ni8 0.00150 -0.00004 0.00027
Ni9 0.00016 -0.00074 -0.00050
Ni10 0.00043 0.00059 0.00051
Ni11 0.00034 0.00085 0.00059
Ni12 0.00018 -0.00005 -0.00156
In1 0.00043 0.00113 -0.00155
In2 0.00000 -0.00121 -0.00055
In3 0.00257 0.00062 -0.00199
In4 -0.00274 -0.00099 0.00159
In5 -0.00087 -0.00191 -0.00524
In6 -0.00121 0.00122 0.00443
In7 0.00139 0.00052 0.00621
In8 0.00189 -0.00013 -0.00382

Si1 moved by -0.01500 0.00001 0.00004
Si1 0.21503 0.00349 -0.00291
Si2 0.00007 0.00054 0.00023
Si3 0.00007 0.00013 -0.00075
Si4 -0.00626 -0.00089 -0.00023
Si5 -0.00390 -0.00018 0.00105
Si6 -0.00027 0.00019 -0.00078
Si7 0.00012 -0.00091 0.00044
Si8 -0.01971 -0.00159 0.00128
Si9 -0.00031 -0.00097 -0.00041
Si10 -0.00030 0.00062 0.00092
Si11 -0.00029 -0.00116 0.00261
Si12 -0.00089 0.00168 -0.00229
Ni1 -0.04054 0.00055 -0.00237
Ni2 -0.00035 0.00017 0.00106
Ni3 -0.05656 0.00039 0.00178
Ni4 -0.08249 -0.00172 0.00117
Ni5 -0.00015 0.00020 -0.00127
Ni6 -0.00065 -0.00004 0.00290
Ni7 0.00013 -0.00033 -0.00081
Ni8 -0.00267 -0.00008 0.00040
Ni9 0.00027 -0.00069 -0.00046
Ni10 0.00038 0.00058 0.00051
Ni11 -0.00080 0.00083 0.00063
Ni12 0.00018 -0.00003 -0.00163
In1 -0.00072 0.00111 -0.00157
In2 0.00042 -0.00115 -0.00051
In3 0.00253 0.00072 -0.00211
In4 -0.00266 -0.00103 0.00157
In5 -0.00164 -0.00189 -0.00529
In6 -0.00126 0.00118 0.00444
In7 0.00138 0.00050 0.00628
In8 0.00185 -0.00020 -0.00386

Si1 moved by -0.00006 0.01500 -0.00001
Si1 -0.00097 -0.08827 0.01882
Si2 0.00009 0.00067 0.00033
Si3 0.00001 0.00021 -0.00055
Si4 -0.00001 0.00925 -0.00097
Si5 -0.00027 0.00168 -0.00528
Si6 -0.00020 0.00026 -0.00035
Si7 0.00015 -0.00102 0.00031
Si8 0.00006 0.01983 0.00145
Si9 0.00017 -0.00299 -0.00079
Si10 -0.00031 0.00068 0.00073
Si11 -0.00039 -0.00113 0.00249
Si12 0.00020 0.00148 -0.00216
Ni1 -0.00012 0.00440 -0.00048
Ni2 -0.00005 0.00023 0.00131
Ni3 0.00059 0.02528 0.01074
Ni4 0.00008 0.03190 -0.01679
Ni5 0.00004 0.00026 -0.00252
Ni6 0.00023 -0.00313 -0.00547
Ni7 0.00007 -0.00041 -0.00051
Ni8 -0.00067 0.00036 0.00069
Ni9 0.00020 -0.00064 -0.00048
Ni10 0.00042 0.00061 0.00062
Ni11 -0.00018 0.00134 0.00076
Ni12 0.00014 -0.00004 -0.00144
In1 -0.00015 0.00036 -0.00137
In2 0.00024 -0.00045 -0.00059
In3 0.00259 0.00080 -0.00202
In4 -0.00274 -0.00113 0.00178
In5 -0.00127 -0.00235 -0.00515
In6 -0.00125 0.00120 0.00450
In7 0.00140 0.00048 0.00601
In8 0.00189 0.00030 -0.00364

Si1 moved by 0.00006 -0.01500 0.00001
Si1 0.00107 0.09078 -0.02619
Si2 0.00016 0.00041 0.00015
Si3 0.00000 0.00004 -0.00094
Si4 0.00009 -0.01085 0.00030
Si5 -0.00017 -0.00222 0.00705
Si6 -0.00027 0.00017 -0.00114
Si7 0.00021 -0.00082 0.00061
Si8 -0.00007 -0.02254 0.00169
Si9 0.00009 0.00100 -0.00020
Si10 -0.00032 0.00058 0.00108
Si11 -0.00026 -0.00121 0.00270
Si12 0.00026 0.00185 -0.00238
Ni1 -0.00005 -0.00363 -0.00032
Ni2 -0.00003 0.00007 0.00088
Ni3 -0.00104 -0.02466 -0.00706
Ni4 -0.00058 -0.03099 0.01626
Ni5 0.00000 0.00017 -0.00003
Ni6 0.00022 0.00316 0.01160
Ni7 0.00001 -0.00020 -0.00124
Ni8 -0.00050 -0.00055 0.00002
Ni9 0.00023 -0.00080 -0.00046
Ni10 0.00039 0.00057 0.00040
Ni11 -0.00029 0.00041 0.00048
Ni12 0.00022 -0.00002 -0.00174
In1 -0.00014 0.00185 -0.00176
In2 0.00018 -0.00188 -0.00048
In3 0.00251 0.00055 -0.00209
In4 -0.00267 -0.00089 0.00137
In5 -0.00123 -0.00143 -0.00539
In6 -0.00122 0.00120 0.00437
In7 0.00137 0.00053 0.00648
In8 0.00185 -0.00062 -0.00402

Si1 moved by -0.00070 -0.00068 0.01497
Si1 0.00997 0.02771 -0.08951
Si2 0.00015 0.00047 0.00096
Si3 -0.00001 0.00007 -0.00003
Si4 -0.00019 -0.00182 -0.00599
Si5 -0.00036 -0.00980 0.02337
Si6 -0.00019 0.00041 -0.00049
Si7 0.00015 -0.00102 0.00047
Si8 -0.00116 -0.00080 0.00780
Si9 0.00021 -0.00034 0.01121
Si10 -0.00029 0.00071 0.00097
Si11 -0.00035 -0.00107 0.00259
Si12 0.00023 0.00077 -0.00105
Ni1 -0.00164 -0.00284 0.02454
Ni2 -0.00008 0.00032 -0.00056
Ni3 -0.00253 0.00649 0.01293
Ni4 -0.00467 -0.01581 0.01623
Ni5 0.00000 -0.00017 -0.00257
Ni6 0.00019 -0.00204 -0.00368
Ni7 0.00002 -0.00029 -0.00093
Ni8 -0.00055 -0.00159 0.00438
Ni9 0.00020 -0.00093 -0.00100
Ni10 0.00043 0.00057 0.00026
Ni11 -0.00035 0.00068 0.00125
Ni12 0.00017 0.00004 -0.00138
In1 -0.00017 0.00210 -0.00229
In2 0.00019 -0.00139 0.00233
In3 0.00261 0.00066 -0.00205
In4 -0.00275 -0.00101 0.00120
In5 -0.00133 -0.00172 -0.00537
In6 -0.00116 0.00135 0.00448
In7 0.00135 0.00041 0.00608
In8 0.00193 -0.00010 -0.00413

Si1 moved by 0.00070 0.00068 -0.01497
Si1 -0.00969 -0.02541 0.08674
Si2 0.00009 0.00061 -0.00049
Si3 0.00003 0.00019 -0.00147
Si4 0.00029 0.00032 0.00580
Si5 -0.00009 0.00984 -0.02253
Si6 -0.00029 0.00001 -0.00099
Si7 0.00021 -0.00081 0.00047
Si8 0.00114 -0.00202 -0.00534
Si9 0.00005 -0.00161 -0.01208
Si10 -0.00034 0.00055 0.00084
Si11 -0.00028 -0.00128 0.00260
Si12 0.00023 0.00250 -0.00351
Ni1 0.00176 0.00370 -0.02670
Ni2 0.00000 -0.00003 0.00278
Ni3 0.00190 -0.00638 -0.01007
Ni4 0.00388 0.01691 -0.01780
Ni5 0.00004 0.00061 0.00002
Ni6 0.00026 0.00201 0.00950
Ni7 0.00006 -0.00032 -0.00082
Ni8 -0.00062 0.00141 -0.00372
Ni9 0.00023 -0.00050 0.00005
Ni10 0.00038 0.00061 0.00076
Ni11 -0.00011 0.00105 0.00002
Ni12 0.00019 -0.00011 -0.00180
In1 -0.00013 0.00011 -0.00083
In2 0.00024 -0.00096 -0.00346
In3 0.00249 0.00069 -0.00203
In4 -0.00265 -0.00101 0.00196
In5 -0.00118 -0.00207 -0.00515
In6 -0.00131 0.00105 0.00439
In7 0.00141 0.00060 0.00639
In8 0.00181 -0.00024 -0.00356

Si2 moved by 0.01500 -0.00001 -0.00004
Si1 0.00012 0.00132 -0.00247
Si2 -0.20665 -0.00150 0.00236
Si3 0.00515 0.00019 -0.00072
Si4 -0.00004 -0.00078 -0.00020
Si5 0.00009 -0.00020 0.00098
Si6 0.00306 0.00027 -0.00065
Si7 0.02005 -0.00071 0.00018
Si8 0.00000 -0.00135 0.00114
Si9 0.00011 -0.00096 -0.00048
Si10 0.00050 0.00062 0.00080
Si11 0.00069 -0.00112 0.00255
Si12 0.00022 0.00161 -0.00231
Ni1 0.00017 0.00031 -0.00048
Ni2 0.03683 0.00008 0.00185
Ni3 -0.00020 -0.00005 0.00146
Ni4 -0.00025 0.00073 -0.00069
Ni5 0.00176 0.00026 -0.00137
Ni6 0.00011 0.00005 0.00301
Ni7 0.00133 -0.00034 -0.00089
Ni8 -0.00062 -0.00006 0.00030
Ni9 0.08087 -0.00177 -0.00131
Ni10 0.05433 0.00331 -0.00119
Ni11 -0.00024 0.00085 0.00067
Ni12 0.00098 0.00000 -0.00155
In1 0.00007 0.00113 -0.00160
In2 0.00054 -0.00118 -0.00055
In3 0.00253 0.00068 -0.00203
In4 -0.00269 -0.00105 0.00161
In5 -0.00127 -0.00186 -0.00529
In6 -0.00120 0.00123 0.00443
In7 0.00179 0.00048 0.00627
In8 0.00186 -0.00016 -0.00382

Si2 moved by -0.01500 0.00001 0.00004
Si1 0.00001 0.00139 -0.00254
Si2 0.20691 0.00309 -0.00051
Si3 -0.00514 0.00005 -0.00065
Si4 0.00013 -0.00083 -0.00023
Si5 -0.00053 -0.00023 0.00086
Si6 -0.00354 0.00021 -0.00085
Si7 -0.01969 -0.00108 0.00054
Si8 -0.00002 -0.00145 0.00106
Si9 0.00016 -0.00098 -0.00049
Si10 -0.00113 0.00064 0.00096
Si11 -0.00134 -0.00123 0.00268
Si12 0.00024 0.00170 -0.00229
Ni1 -0.00034 0.00035 -0.00042
Ni2 -0.03693 0.00045 0.00311
Ni3 -0.00026 0.00002 0.00154
Ni4 -0.00025 0.00068 -0.00066
Ni5 -0.00172 0.00014 -0.00100
Ni6 0.00033 0.00002 0.00306
Ni7 -0.00125 -0.00030 -0.00084
Ni8 -0.00054 -0.00009 0.00036
Ni9 -0.08047 -0.00335 -0.00219
Ni10 -0.05349 0.00076 0.00050
Ni11 -0.00023 0.00087 0.00063
Ni12 -0.00062 -0.00004 -0.00159
In1 -0.00037 0.00109 -0.00147
In2 -0.00011 -0.00116 -0.00057
In3 0.00256 0.00067 -0.00207
In4 -0.00272 -0.00097 0.00155
In5 -0.00124 -0.00193 -0.00526
In6 -0.00127 0.00117 0.00444
In7 0.00097 0.00054 0.00621
In8 0.00188 -0.00017 -0.00385

Si2 moved by -0.00006 0.01500 -0.00001
Si1 0.00006 0.00149 -0.00256
Si2 -0.00155 -0.08619 -0.02791
Si3 -0.00008 0.01037 0.00057
Si4 0.00004 -0.00085 -0.00054
Si5 -0.00022 -0.00034 0.00026
Si6 -0.00015 0.00374 0.00599
Si7 0.00035 0.01917 0.00676
Si8 -0.00004 -0.00159 0.00132
Si9 0.00019 -0.00096 -0.00053
Si10 -0.00031 -0.00122 0.00052
Si11 -0.00034 -0.00134 0.00358
Si12 0.00014 0.00165 -0.00226
Ni1 -0.00001 0.00032 -0.00056
Ni2 0.00003 0.00242 -0.00048
Ni3 -0.00023 0.00022 0.00172
Ni4 -0.00029 0.00064 -0.00109
Ni5 0.00007 -0.00213 0.00659
Ni6 0.00026 -0.00019 0.00473
Ni7 -0.00001 -0.00026 -0.00028
Ni8 -0.00061 -0.00011 0.00014
Ni9 0.00079 0.02823 0.01588
Ni10 0.00130 0.02630 -0.00947
Ni11 -0.00020 0.00095 0.00073
Ni12 0.00013 0.00065 -0.00188
In1 -0.00016 0.00031 -0.00180
In2 0.00019 -0.00056 -0.00025
In3 0.00245 0.00056 -0.00191
In4 -0.00256 -0.00095 0.00146
In5 -0.00125 -0.00185 -0.00532
In6 -0.00130 0.00145 0.00450
In7 0.00142 0.00031 0.00607
In8 0.00189 -0.00025 -0.00395

Si2 moved by 0.00006 -0.01500 0.00001
Si1 0.00007 0.00123 -0.00243
Si2 0.00176 0.08773 0.03048
Si3 0.00009 -0.01012 -0.00199
Si4 0.00004 -0.00077 0.00010
Si5 -0.00021 -0.00011 0.00157
Si6 -0.00031 -0.00341 -0.00746
Si7 0.00001 -0.02151 -0.00663
Si8 0.00002 -0.00122 0.00086
Si9 0.00008 -0.00099 -0.00045
Si10 -0.00033 0.00245 0.00140
Si11 -0.00032 -0.00099 0.00165
Si12 0.00032 0.00165 -0.00232
Ni1 -0.00017 0.00034 -0.00035
Ni2 -0.00012 -0.00212 0.00259
Ni3 -0.00023 -0.00025 0.00128
Ni4 -0.00021 0.00077 -0.00025
Ni5 -0.00003 0.00246 -0.00903
Ni6 0.00018 0.00026 0.00134
Ni7 0.00009 -0.00034 -0.00152
Ni8 -0.00055 -0.00004 0.00053
Ni9 -0.00036 -0.03011 -0.01760
Ni10 -0.00046 -0.02442 0.00978
Ni11 -0.00027 0.00076 0.00057
Ni12 0.00023 -0.00073 -0.00132
In1 -0.00014 0.00191 -0.00134
In2 0.00023 -0.00176 -0.00084
In3 0.00265 0.00079 -0.00218
In4 -0.00284 -0.00107 0.00171
In5 -0.00126 -0.00194 -0.00524
In6 -0.00117 0.00093 0.00436
In7 0.00135 0.00072 0.00645
In8 0.00186 -0.00009 -0.00373

Si2 moved by -0.00070 -0.00068 0.01497
Si1 0.00008 0.00144 -0.00175
Si2 0.01107 -0.02476 -0.09086
Si3 -0.00039 0.00165 -0.00946
Si4 0.00000 -0.00087 -0.00020
Si5 -0.00024 -0.00034 0.00049
Si6 -0.00025 0.01036 0.02157
Si7 -0.00102 0.00573 0.00845
Si8 -0.00001 -0.00153 0.00093
Si9 0.00015 -0.00092 -0.00046
Si10 -0.00029 0.00102 0.01270
Si11 -0.00034 -0.00156 0.00422
Si12 0.00014 0.00177 -0.00237
Ni1 -0.00008 0.00054 -0.00109
Ni2 -0.00235 0.00464 0.02604
Ni3 -0.00023 0.00031 0.00150
Ni4 -0.00024 0.00055 -0.00083
Ni5 -0.00025 0.00079 -0.00444
Ni6 0.00021 -0.00033 0.00216
Ni7 0.00012 -0.00097 0.00205
Ni8 -0.00057 -0.00018 0.00028
Ni9 -0.00320 0.01158 0.01267
Ni10 -0.00271 -0.00912 0.01479
Ni11 -0.00028 0.00078 0.00070
Ni12 0.00010 -0.00061 -0.00126
In1 -0.00016 0.00116 0.00151
In2 0.00019 -0.00067 0.00138
In3 0.00249 0.00080 -0.00237
In4 -0.00270 -0.00110 0.00171
In5 -0.00125 -0.00213 -0.00539
In6 -0.00122 0.00111 0.00412
In7 0.00135 0.00079 0.00691
In8 0.00188 0.00006 -0.00371

Si2 moved by 0.00070 0.00068 -0.01497
Si1 0.00005 0.00127 -0.00322
Si2 -0.01095 0.02549 0.08897
Si3 0.00039 -0.00125 0.00769
Si4 0.00008 -0.00074 -0.00024
Si5 -0.00019 -0.00013 0.00131
Si6 -0.00023 -0.00957 -0.02232
Si7 0.00139 -0.00788 -0.00775
Si8 -0.00001 -0.00127 0.00123
Si9 0.00012 -0.00102 -0.00051
Si10 -0.00035 0.00026 -0.01095
Si11 -0.00031 -0.00071 0.00095
Si12 0.00032 0.00154 -0.00222
Ni1 -0.00009 0.00012 0.00017
Ni2 0.00196 -0.00404 -0.02271
Ni3 -0.00023 -0.00033 0.00151
Ni4 -0.00027 0.00085 -0.00052
Ni5 0.00027 -0.00067 0.00264
Ni6 0.00024 0.00039 0.00393
Ni7 -0.00002 0.00038 -0.00382
Ni8 -0.00059 0.00002 0.00039
Ni9 0.00386 -0.01318 -0.01336
Ni10 0.00373 0.01055 -0.01379
Ni11 -0.00018 0.00093 0.00059
Ni12 0.00026 0.00051 -0.00192
In1 -0.00014 0.00107 -0.00454
In2 0.00023 -0.00166 -0.00242
In3 0.00260 0.00056 -0.00171
In4 -0.00270 -0.00092 0.00144
In5 -0.00126 -0.00166 -0.00515
In6 -0.00125 0.00128 0.00475
In7 0.00141 0.00021 0.00556
In8 0.00187 -0.00040 -0.00398

Si3 moved by 0.01500 -0.00001 -0.00004
Si1 0.00000 0.00136 -0.00252
Si2 0.00526 0.00050 0.00018
Si3 -0.10854 -0.00162 -0.00266
Si4 0.00010 -0.00082 -0.00025
Si5 -0.00072 -0.00021 0.00095
Si6 0.03649 0.00050 -0.00093
Si7 0.00142 -0.00089 0.00049
Si8 -0.00001 -0.00140 0.00111
Si9 0.00019 -0.00098 -0.00050
Si10 -0.00052 0.00061 0.00094
Si11 -0.00022 -0.00122 0.00260
Si12 0.00019 0.00168 -0.00232
Ni1 0.00000 0.00034 -0.00043
Ni2 -0.00579 0.00007 0.00103
Ni3 -0.00022 0.00000 0.00151
Ni4 -0.00035 0.00068 -0.00068
Ni5 0.05743 0.00180 0.00052
Ni6 0.00091 0.00003 0.00300
Ni7 0.00178 -0.00030 -0.00080
Ni8 -0.00064 -0.00007 0.00030
Ni9 0.00245 -0.00077 -0.00027
Ni10 0.00766 0.00058 0.00058
Ni11 -0.00023 0.00084 0.00070
Ni12 0.00005 -0.00005 -0.00159
In1 0.00212 0.00120 -0.00152
In2 0.00078 -0.00122 -0.00050
In3 0.00252 0.00068 -0.00208
In4 -0.00270 -0.00098 0.00159
In5 -0.00125 -0.00192 -0.00531
In6 -0.00133 0.00122 0.00448
In7 0.00126 0.00048 0.00623
In8 0.00189 -0.00012 -0.00383

Si3 moved by -0.01500 0.00001 0.00004
Si1 0.00014 0.00135 -0.00247
Si2 -0.00502 0.00066 0.00045
Si3 0.10854 0.00116 -0.00351
Si4 -0.00002 -0.00080 -0.00020
Si5 0.00028 -0.00022 0.00089
Si6 -0.03699 -0.00180 0.00072
Si7 -0.00106 -0.00094 0.00037
Si8 -0.00001 -0.00140 0.00110
Si9 0.00007 -0.00097 -0.00048
Si10 -0.00011 0.00061 0.00093
Si11 -0.00042 -0.00113 0.00259
Si12 0.00027 0.00163 -0.00228
Ni1 -0.00017 0.00033 -0.00046
Ni2 0.00569 0.00049 0.00120
Ni3 -0.00024 -0.00003 0.00149
Ni4 -0.00016 0.00073 -0.00068
Ni5 -0.05736 0.00072 -0.00043
Ni6 -0.00047 0.00003 0.00305
Ni7 -0.00170 -0.00031 -0.00085
Ni8 -0.00053 -0.00008 0.00037
Ni9 -0.00202 -0.00072 -0.00035
Ni10 -0.00685 0.00063 0.00060
Ni11 -0.00023 0.00087 0.00060
Ni12 0.00031 -0.00002 -0.00160
In1 -0.00241 0.00112 -0.00164
In2 -0.00036 -0.00116 -0.00056
In3 0.00257 0.00066 -0.00202
In4 -0.00270 -0.00104 0.00156
In5 -0.00126 -0.00187 -0.00523
In6 -0.00114 0.00117 0.00440
In7 0.00151 0.00054 0.00626
In8 0.00185 -0.00021 -0.00385

Si3 moved by -0.00006 0.01500 -0.00001
Si1 0.00006 0.00144 -0.00256
Si2 0.00019 0.01080 0.00213
Si3 -0.00108 -0.16874 0.00094
Si4 0.00005 -0.00049 -0.00013
Si5 -0.00022 -0.00049 0.00211
Si6 0.00074 0.02213 -0.01860
Si7 0.00017 -0.00257 0.00086
Si8 -0.00001 -0.00136 0.00111
Si9 0.00011 -0.00096 -0.00041
Si10 -0.00034 0.00418 -0.00077
Si11 -0.00032 -0.00096 0.00274
Si12 0.00027 0.00170 -0.00238
Ni1 -0.00012 0.00058 -0.00041
Ni2 -0.00034 0.08237 0.00248
Ni3 -0.00021 -0.00014 0.00127
Ni4 -0.00025 0.00064 -0.00040
Ni5 0.00044 0.02215 0.02006
Ni6 0.00023 0.00044 0.00265
Ni7 0.00009 0.00091 -0.00036
Ni8 -0.00059 -0.00013 0.00038
Ni9 0.00013 0.01082 -0.02116
Ni10 0.00043 0.01203 0.01071
Ni11 -0.00024 0.00082 0.00057
Ni12 0.00016 -0.00029 -0.00153
In1 -0.00014 0.00693 -0.00059
In2 0.00018 -0.00118 0.00006
In3 0.00249 0.00074 -0.00213
In4 -0.00268 -0.00098 0.00157
In5 -0.00126 -0.00185 -0.00526
In6 -0.00118 0.00115 0.00435
In7 0.00137 0.00053 0.00641
In8 0.00188 -0.00023 -0.00374

Si3 moved by 0.00006 -0.01500 0.00001
Si1 0.00007 0.00127 -0.00244
Si2 0.00006 -0.00969 -0.00172
Si3 0.00110 0.17067 -0.00300
Si4 0.00004 -0.00112 -0.00030
Si5 -0.00022 0.00003 -0.00027
Si6 -0.00123 -0.02197 0.01767
Si7 0.00019 0.00073 0.00014
Si8 -0.00001 -0.00143 0.00109
Si9 0.00015 -0.00098 -0.00056
Si10 -0.00029 -0.00295 0.00256
Si11 -0.00032 -0.00138 0.00245
Si12 0.00020 0.00160 -0.00222
Ni1 -0.00005 0.00009 -0.00052
Ni2 0.00027 -0.08341 0.00038
Ni3 -0.00025 0.00011 0.00173
Ni4 -0.00026 0.00076 -0.00096
Ni5 -0.00041 -0.02154 -0.02193
Ni6 0.00021 -0.00038 0.00345
Ni7 -0.00001 -0.00152 -0.00132
Ni8 -0.00058 -0.00002 0.00027
Ni9 0.00030 -0.01222 0.01945
Ni10 0.00038 -0.01111 -0.01040
Ni11 -0.00022 0.00089 0.00072
Ni12 0.00020 0.00022 -0.00165
In1 -0.00016 -0.00473 -0.00245
In2 0.00024 -0.00115 -0.00117
In3 0.00261 0.00061 -0.00196
In4 -0.00273 -0.00105 0.00158
In5 -0.00125 -0.00194 -0.00529
In6 -0.00129 0.00124 0.00452
In7 0.00140 0.00049 0.00608
In8 0.00186 -0.00011 -0.00394

Si3 moved by -0.00070 -0.00068 0.01497
Si1 0.00007 0.00156 -0.00177
Si2 -0.00018 0.00140 -0.00833
Si3 0.00550 0.00939 -0.14102
Si4 0.00000 -0.00061 0.00020
Si5 -0.00023 0.00025 0.00328
Si6 -0.00294 -0.01562 0.01390
Si7 0.00004 -0.00118 0.01280
Si8 0.00000 -0.00150 0.00132
Si9 0.00015 -0.00092 -0.00020
Si10 -0.00020 -0.00086 0.01177
Si11 -0.00034 -0.00067 0.00407
Si12 0.00017 0.00164 -0.00225
Ni1 -0.00003 0.00052 -0.00205
Ni2 0.00034 -0.00260 0.00748
Ni3 -0.00025 -0.00042 0.00099
Ni4 -0.00024 0.00100 -0.00105
Ni5 -0.00247 0.01753 0.02554
Ni6 0.00021 -0.00050 0.00222
Ni7 0.00000 -0.00037 0.00094
Ni8 -0.00061 0.00023 -0.00026
Ni9 0.00041 -0.01813 0.04128
Ni10 -0.00002 0.00904 0.02002
Ni11 -0.00021 0.00093 0.00079
Ni12 0.00022 0.00017 -0.00227
In1 -0.00021 0.00263 0.00630
In2 0.00020 -0.00201 0.00517
In3 0.00237 0.00091 -0.00204
In4 -0.00262 -0.00117 0.00164
In5 -0.00126 -0.00198 -0.00535
In6 -0.00113 0.00107 0.00448
In7 0.00137 0.00033 0.00635
In8 0.00188 -0.00009 -0.00395

Si3 moved by 0.00070 0.00068 -0.01497
Si1 0.00006 0.00117 -0.00324
Si2 0.00042 -0.00023 0.00888
Si3 -0.00500 -0.00992 0.14444
Si4 0.00008 -0.00099 -0.00060
Si5 -0.00022 -0.00073 -0.00141
Si6 0.00230 0.01538 -0.01539
Si7 0.00032 -0.00070 -0.01197
Si8 -0.00002 -0.00131 0.00088
Si9 0.00011 -0.00103 -0.00077
Si10 -0.00043 0.00213 -0.01019
Si11 -0.00030 -0.00165 0.00115
Si12 0.00030 0.00168 -0.00235
Ni1 -0.00014 0.00016 0.00114
Ni2 -0.00043 0.00292 -0.00565
Ni3 -0.00021 0.00038 0.00199
Ni4 -0.00027 0.00040 -0.00029
Ni5 0.00225 -0.01648 -0.02770
Ni6 0.00023 0.00058 0.00384
Ni7 0.00009 -0.00023 -0.00266
Ni8 -0.00056 -0.00038 0.00091
Ni9 -0.00003 0.01858 -0.04552
Ni10 0.00083 -0.00909 -0.02078
Ni11 -0.00025 0.00077 0.00051
Ni12 0.00014 -0.00027 -0.00091
In1 -0.00009 -0.00031 -0.00931
In2 0.00022 -0.00038 -0.00611
In3 0.00272 0.00044 -0.00206
In4 -0.00278 -0.00085 0.00151
In5 -0.00125 -0.00181 -0.00519
In6 -0.00134 0.00131 0.00439
In7 0.00140 0.00068 0.00617
In8 0.00186 -0.00025 -0.00372

Si4 moved by 0.01500 -0.00001 -0.00004
Si1 0.00637 0.00135 -0.00249
Si2 0.00004 0.00054 0.00020
Si3 0.00007 0.00013 -0.00078
Si4 -0.09149 -0.00214 0.00229
Si5 0.03383 -0.00014 0.00077
Si6 -0.00034 0.00020 -0.00075
Si7 0.00013 -0.00093 0.00046
Si8 0.00139 -0.00139 0.00113
Si9 -0.00025 -0.00099 -0.00054
Si10 -0.00027 0.00062 0.00092
Si11 -0.00035 -0.00120 0.00259
Si12 0.00030 0.00166 -0.00223
Ni1 -0.00327 0.00028 -0.00047
Ni2 -0.00019 0.00013 0.00111
Ni3 0.00566 -0.00006 0.00134
Ni4 0.00385 0.00068 -0.00087
Ni5 0.00066 0.00022 -0.00123
Ni6 0.04517 0.00141 0.00113
Ni7 0.00002 -0.00029 -0.00092
Ni8 0.00081 -0.00007 0.00023
Ni9 0.00012 -0.00070 -0.00046
Ni10 0.00053 0.00058 0.00051
Ni11 -0.00023 0.00085 0.00066
Ni12 0.00017 -0.00004 -0.00158
In1 -0.00069 0.00113 -0.00163
In2 -0.00252 -0.00120 -0.00048
In3 0.00255 0.00072 -0.00205
In4 -0.00271 -0.00103 0.00154
In5 -0.00126 -0.00189 -0.00526
In6 -0.00122 0.00122 0.00450
In7 0.00139 0.00051 0.00622
In8 0.00173 -0.00017 -0.00385

Si4 moved by -0.01500 0.00001 0.00004
Si1 -0.00623 0.00142 -0.00263
Si2 0.00021 0.00054 0.00029
Si3 -0.00006 0.00013 -0.00071
Si4 0.09158 0.00007 0.00124
Si5 -0.03430 -0.00180 0.00002
Si6 -0.00013 0.00022 -0.00074
Si7 0.00023 -0.00090 0.00045
Si8 -0.00142 -0.00141 0.00113
Si9 0.00052 -0.00096 -0.00048
Si10 -0.00037 0.00063 0.00089
Si11 -0.00029 -0.00115 0.00260
Si12 0.00016 0.00166 -0.00236
Ni1 0.00309 0.00051 -0.00053
Ni2 0.00011 0.00016 0.00104
Ni3 -0.00612 0.00008 0.00151
Ni4 -0.00435 0.00066 -0.00074
Ni5 -0.00063 0.00021 -0.00129
Ni6 -0.04470 0.00050 0.00261
Ni7 0.00006 -0.00031 -0.00083
Ni8 -0.00198 -0.00007 0.00034
Ni9 0.00030 -0.00073 -0.00049
Ni10 0.00029 0.00059 0.00051
Ni11 -0.00023 0.00085 0.00063
Ni12 0.00019 -0.00004 -0.00161
In1 0.00039 0.00113 -0.00153
In2 0.00294 -0.00124 -0.00044
In3 0.00255 0.00063 -0.00205
In4 -0.00269 -0.00098 0.00162
In5 -0.00125 -0.00189 -0.00528
In6 -0.00125 0.00118 0.00437
In7 0.00138 0.00050 0.00627
In8 0.00201 -0.00017 -0.00383

Si4 moved by -0.00006 0.01500 -0.00001
Si1 0.00011 0.01142 -0.00305
Si2 0.00014 0.00050 0.00018
Si3 -0.00001 0.00044 -0.00054
Si4 -0.00081 -0.15609 0.00376
Si5 0.00055 0.02256 0.01551
Si6 -0.00022 -0.00030 -0.00171
Si7 0.00019 -0.00079 0.00050
Si8 0.00001 -0.00282 0.00061
Si9 0.00008 0.00247 -0.00093
Si10 -0.00032 0.00056 0.00092
Si11 -0.00029 -0.00119 0.00251
Si12 0.00024 0.00159 -0.00172
Ni1 -0.00043 0.08311 -0.00179
Ni2 -0.00005 0.00012 0.00081
Ni3 -0.00022 0.00997 -0.00822
Ni4 -0.00026 0.01100 0.01362
Ni5 0.00000 0.00036 -0.00075
Ni6 0.00057 0.02063 -0.01403
Ni7 0.00003 -0.00027 -0.00094
Ni8 -0.00057 0.00095 -0.00072
Ni9 0.00021 -0.00084 -0.00057
Ni10 0.00040 0.00055 0.00066
Ni11 -0.00026 0.00096 0.00060
Ni12 0.00020 -0.00004 -0.00159
In1 -0.00017 0.00193 -0.00243
In2 0.00025 -0.00614 -0.00170
In3 0.00250 0.00070 -0.00208
In4 -0.00269 -0.00099 0.00159
In5 -0.00124 -0.00178 -0.00533
In6 -0.00121 0.00115 0.00439
In7 0.00140 0.00055 0.00630
In8 0.00188 -0.00027 -0.00386

Si4 moved by 0.00006 -0.01500 0.00001
Si1 0.00003 -0.00868 -0.00184
Si2 0.00010 0.00058 0.00031
Si3 0.00002 -0.00018 -0.00095
Si4 0.00091 0.15506 -0.00404
Si5 -0.00100 -0.02330 -0.01434
Si6 -0.00025 0.00071 0.00020
Si7 0.00017 -0.00104 0.00041
Si8 -0.00003 0.00000 0.00156
Si9 0.00018 -0.00442 0.00001
Si10 -0.00031 0.00069 0.00087
Si11 -0.00035 -0.00116 0.00269
Si12 0.00023 0.00171 -0.00287
Ni1 0.00026 -0.08272 0.00051
Ni2 -0.00003 0.00016 0.00135
Ni3 -0.00024 -0.01014 0.01173
Ni4 -0.00024 -0.00953 -0.01438
Ni5 0.00004 0.00008 -0.00177
Ni6 -0.00014 -0.02043 0.01962
Ni7 0.00006 -0.00034 -0.00079
Ni8 -0.00059 -0.00110 0.00132
Ni9 0.00022 -0.00059 -0.00038
Ni10 0.00041 0.00062 0.00036
Ni11 -0.00021 0.00074 0.00069
Ni12 0.00016 -0.00003 -0.00159
In1 -0.00012 0.00030 -0.00069
In2 0.00018 0.00373 0.00078
In3 0.00260 0.00065 -0.00202
In4 -0.00271 -0.00103 0.00157
In5 -0.00127 -0.00200 -0.00520
In6 -0.00126 0.00124 0.00449
In7 0.00137 0.00046 0.00618
In8 0.00186 -0.00007 -0.00382

Si4 moved by -0.00070 -0.00068 0.01497
Si1 -0.00031 0.00027 -0.00848
Si2 0.00014 0.00023 0.00026
Si3 -0.00002 0.00020 -0.00034
Si4 0.00442 0.00980 -0.12771
Si5 -0.00146 0.01439 0.01029
Si6 -0.00017 -0.00029 0.00071
Si7 0.00019 -0.00102 0.00060
Si8 -0.00015 -0.00189 0.01232
Si9 0.00018 -0.00077 0.00941
Si10 -0.00033 0.00069 0.00107
Si11 -0.00026 -0.00108 0.00234
Si12 0.00030 0.00214 -0.00118
Ni1 -0.00006 -0.00712 -0.00034
Ni2 -0.00004 0.00010 -0.00051
Ni3 -0.00026 -0.01006 0.01770
Ni4 -0.00066 0.01303 0.03235
Ni5 -0.00001 0.00052 -0.00388
Ni6 -0.00242 -0.01765 0.02723
Ni7 0.00005 -0.00052 -0.00105
Ni8 -0.00061 0.00044 0.00311
Ni9 0.00021 -0.00090 -0.00088
Ni10 0.00041 0.00084 0.00009
Ni11 -0.00023 0.00139 0.00108
Ni12 0.00018 0.00002 -0.00131
In1 -0.00009 -0.00097 -0.00087
In2 0.00039 -0.00094 0.02739
In3 0.00262 0.00080 -0.00207
In4 -0.00292 -0.00103 0.00164
In5 -0.00129 -0.00209 -0.00539
In6 -0.00121 0.00119 0.00418
In7 0.00140 0.00044 0.00606
In8 0.00203 -0.00016 -0.00383

Si4 moved by 0.00070 0.00068 -0.01497
Si1 0.00044 0.00246 0.00332
Si2 0.00010 0.00086 0.00024
Si3 0.00003 0.00006 -0.00114
Si4 -0.00474 -0.01207 0.12398
Si5 0.00112 -0.01526 -0.00839
Si6 -0.00030 0.00072 -0.00219
Si7 0.00017 -0.00081 0.00031
Si8 0.00012 -0.00090 -0.01005
Si9 0.00008 -0.00118 -0.01018
Si10 -0.00030 0.00056 0.00074
Si11 -0.00038 -0.00128 0.00283
Si12 0.00017 0.00117 -0.00344
Ni1 -0.00010 0.00774 -0.00019
Ni2 -0.00004 0.00021 0.00262
Ni3 -0.00019 0.00880 -0.01282
Ni4 0.00016 -0.01018 -0.03117
Ni5 0.00005 -0.00012 0.00142
Ni6 0.00315 0.01857 -0.02174
Ni7 0.00003 -0.00009 -0.00067
Ni8 -0.00055 -0.00062 -0.00247
Ni9 0.00021 -0.00054 -0.00008
Ni10 0.00041 0.00034 0.00094
Ni11 -0.00023 0.00034 0.00019
Ni12 0.00018 -0.00009 -0.00189
In1 -0.00021 0.00328 -0.00230
In2 0.00003 -0.00142 -0.02952
In3 0.00248 0.00054 -0.00202
In4 -0.00248 -0.00098 0.00152
In5 -0.00121 -0.00170 -0.00515
In6 -0.00126 0.00121 0.00470
In7 0.00137 0.00058 0.00642
In8 0.00171 -0.00018 -0.00383

Si5 moved by 0.01500 -0.00001 -0.00004
Si1 0.00375 0.00134 -0.00250
Si2 0.00043 0.00053 0.00025
Si3 -0.00049 0.00014 -0.00078
Si4 0.03412 0.00074 0.00060
Si5 -0.10755 -0.00102 -0.00044
Si6 0.00306 0.00027 -0.00074
Si7 0.00031 -0.00090 0.00044
Si8 0.00106 -0.00137 0.00106
Si9 -0.00005 -0.00100 -0.00046
Si10 -0.00042 0.00063 0.00091
Si11 -0.00027 -0.00116 0.00260
Si12 0.00063 0.00158 -0.00234
Ni1 0.05740 -0.00031 0.00022
Ni2 0.00055 0.00018 0.00120
Ni3 0.00179 0.00006 0.00157
Ni4 -0.00108 0.00066 -0.00070
Ni5 -0.00146 0.00020 -0.00127
Ni6 0.00109 -0.00022 0.00317
Ni7 0.00011 -0.00034 -0.00091
Ni8 -0.00037 -0.00007 0.00033
Ni9 0.00024 -0.00072 -0.00048
Ni10 0.00066 0.00058 0.00054
Ni11 -0.00054 0.00085 0.00063
Ni12 0.00023 -0.00002 -0.00159
In1 -0.00258 0.00087 -0.00163
In2 0.00880 -0.00082 -0.00082
In3 0.00256 0.00071 -0.00203
In4 -0.00273 -0.00103 0.00162
In5 -0.00131 -0.00188 -0.00527
In6 -0.00123 0.00117 0.00442
In7 0.00138 0.00052 0.00622
In8 0.00190 -0.00016 -0.00380

Si5 moved by -0.01500 0.00001 0.00004
Si1 -0.00362 0.00139 -0.00247
Si2 -0.00019 0.00053 0.00027
Si3 0.00051 0.00014 -0.00071
Si4 -0.03401 -0.00096 -0.00004
Si5 0.10710 0.00166 -0.00154
Si6 -0.00353 0.00016 -0.00077
Si7 0.00005 -0.00093 0.00047
Si8 -0.00109 -0.00143 0.00112
Si9 0.00031 -0.00096 -0.00050
Si10 -0.00021 0.00063 0.00090
Si11 -0.00037 -0.00119 0.00259
Si12 -0.00017 0.00173 -0.00228
Ni1 -0.05760 -0.00149 0.00166
Ni2 -0.00063 0.00009 0.00091
Ni3 -0.00225 -0.00012 0.00140
Ni4 0.00058 0.00072 -0.00064
Ni5 0.00150 0.00021 -0.00128
Ni6 -0.00064 0.00025 0.00317
Ni7 -0.00002 -0.00027 -0.00083
Ni8 -0.00079 -0.00009 0.00036
Ni9 0.00018 -0.00071 -0.00049
Ni10 0.00015 0.00060 0.00048
Ni11 0.00008 0.00086 0.00065
Ni12 0.00013 -0.00005 -0.00159
In1 0.00228 0.00135 -0.00131
In2 -0.00838 -0.00139 -0.00057
In3 0.00253 0.00063 -0.00206
In4 -0.00267 -0.00099 0.00153
In5 -0.00120 -0.00192 -0.00528
In6 -0.00124 0.00123 0.00445
In7 0.00138 0.00049 0.00627
In8 0.00184 -0.00018 -0.00388

Si5 moved by -0.00006 0.01500 -0.00001
Si1 0.00005 0.00335 -0.01215
Si2 0.00013 0.00042 0.00013
Si3 0.00001 -0.00012 -0.00026
Si4 0.00080 0.02225 0.01607
Si5 -0.00126 -0.15807 0.00662
Si6 -0.00028 0.00166 0.00048
Si7 0.00019 -0.00113 0.00065
Si8 0.00002 -0.00172 0.00056
Si9 0.00012 -0.00113 -0.00093
Si10 -0.00032 0.00070 0.00122
Si11 -0.00036 -0.00107 0.00276
Si12 0.00019 0.00170 -0.00186
Ni1 0.00034 0.02645 -0.01375
Ni2 -0.00003 0.00054 0.00014
Ni3 -0.00023 0.00202 0.00377
Ni4 -0.00024 0.00257 -0.00206
Ni5 0.00003 -0.00037 -0.00273
Ni6 -0.00005 0.08992 0.00265
Ni7 0.00004 -0.00030 -0.00154
Ni8 -0.00062 -0.00020 0.00076
Ni9 0.00020 -0.00051 -0.00041
Ni10 0.00040 0.00071 0.00026
Ni11 -0.00020 0.00082 0.00030
Ni12 0.00019 -0.00007 -0.00150
In1 -0.00015 0.00309 0.01068
In2 0.00033 0.00933 -0.01070
In3 0.00259 0.00057 -0.00204
In4 -0.00269 -0.00097 0.00159
In5 -0.00124 -0.00191 -0.00529
In6 -0.00123 0.00115 0.00408
In7 0.00140 0.00045 0.00632
In8 0.00185 -0.00014 -0.00382

Si5 moved by 0.00006 -0.01500 0.00001
Si1 0.00009 -0.00055 0.00736
Si2 0.00011 0.00065 0.00035
Si3 0.00000 0.00040 -0.00122
Si4 -0.00071 -0.02360 -0.01581
Si5 0.00080 0.15541 -0.00546
Si6 -0.00019 -0.00124 -0.00201
Si7 0.00017 -0.00070 0.00026
Si8 -0.00005 -0.00105 0.00166
Si9 0.00014 -0.00082 -0.00004
Si10 -0.00031 0.00055 0.00059
Si11 -0.00028 -0.00127 0.00243
Si12 0.00027 0.00161 -0.00275
Ni1 -0.00050 -0.02588 0.01341
Ni2 -0.00005 -0.00025 0.00201
Ni3 -0.00023 -0.00202 -0.00082
Ni4 -0.00027 -0.00116 0.00076
Ni5 0.00001 0.00079 0.00023
Ni6 0.00047 -0.08805 0.00315
Ni7 0.00004 -0.00031 -0.00020
Ni8 -0.00055 0.00004 -0.00011
Ni9 0.00023 -0.00093 -0.00055
Ni10 0.00041 0.00046 0.00078
Ni11 -0.00026 0.00088 0.00099
Ni12 0.00017 0.00000 -0.00169
In1 -0.00015 -0.00069 -0.01404
In2 0.00009 -0.01174 0.00934
In3 0.00251 0.00077 -0.00206
In4 -0.00271 -0.00105 0.00156
In5 -0.00127 -0.00188 -0.00525
In6 -0.00123 0.00124 0.00479
In7 0.00137 0.00057 0.00617
In8 0.00189 -0.00019 -0.00385

Si5 moved by -0.00070 -0.00068 0.01497
Si1 -0.00019 -0.00513 0.02108
Si2 0.00017 -0.00011 -0.00017
Si3 0.00006 0.00133 0.00165
Si4 -0.00124 0.01330 0.00903
Si5 0.00541 0.01356 -0.08756
Si6 -0.00038 0.00024 0.00300
Si7 0.00023 -0.00071 0.00032
Si8 -0.00009 -0.00159 0.00229
Si9 0.00012 -0.00154 -0.00044
Si10 -0.00037 0.00062 0.00104
Si11 -0.00025 -0.00097 0.00235
Si12 0.00026 0.00172 -0.00141
Ni1 -0.00350 -0.01510 0.02178
Ni2 -0.00006 0.00046 -0.00146
Ni3 -0.00034 -0.00013 0.00876
Ni4 -0.00016 -0.00097 -0.00388
Ni5 0.00009 -0.00057 -0.00895
Ni6 0.00010 -0.00938 0.00164
Ni7 0.00002 -0.00066 -0.00074
Ni8 -0.00050 0.00157 0.00272
Ni9 0.00019 -0.00038 -0.00116
Ni10 0.00042 0.00011 0.00120
Ni11 -0.00025 0.00053 0.00022
Ni12 0.00017 -0.00012 -0.00157
In1 -0.00003 0.01213 0.02532
In2 -0.00048 -0.00778 0.00405
In3 0.00266 0.00078 -0.00209
In4 -0.00288 -0.00099 0.00160
In5 -0.00127 -0.00168 -0.00552
In6 -0.00119 0.00132 0.00453
In7 0.00136 0.00043 0.00629
In8 0.00193 -0.00029 -0.00390

Si5 moved by 0.00070 0.00068 -0.01497
Si1 0.00033 0.00734 -0.02513
Si2 0.00007 0.00119 0.00069
Si3 -0.00005 -0.00107 -0.00311
Si4 0.00122 -0.01434 -0.00957
Si5 -0.00548 -0.01273 0.09003
Si6 -0.00009 0.00021 -0.00467
Si7 0.00013 -0.00111 0.00060
Si8 0.00006 -0.00117 0.00003
Si9 0.00014 -0.00041 -0.00053
Si10 -0.00026 0.00063 0.00076
Si11 -0.00039 -0.00136 0.00283
Si12 0.00021 0.00158 -0.00322
Ni1 0.00301 0.01510 -0.02239
Ni2 -0.00002 -0.00017 0.00363
Ni3 -0.00012 0.00004 -0.00582
Ni4 -0.00035 0.00240 0.00261
Ni5 -0.00005 0.00100 0.00642
Ni6 0.00034 0.00925 0.00443
Ni7 0.00006 0.00005 -0.00101
Ni8 -0.00066 -0.00171 -0.00206
Ni9 0.00023 -0.00105 0.00018
Ni10 0.00039 0.00105 -0.00017
Ni11 -0.00021 0.00119 0.00113
Ni12 0.00019 0.00004 -0.00162
In1 -0.00028 -0.01065 -0.03010
In2 0.00095 0.00567 -0.00522
In3 0.00243 0.00057 -0.00200
In4 -0.00252 -0.00103 0.00154
In5 -0.00124 -0.00210 -0.00502
In6 -0.00128 0.00107 0.00435
In7 0.00141 0.00058 0.00619
In8 0.00181 -0.00006 -0.00378

Si6 moved by 0.01500 -0.00001 -0.00004
Si1 0.00010 0.00138 -0.00246
Si2 0.00342 0.00062 0.00033
Si3 0.03676 0.00206 -0.00226
Si4 -0.00006 -0.00078 -0.00016
Si5 0.00307 -0.00028 0.00093
Si6 -0.13426 -0.00019 0.00188
Si7 0.00122 -0.00091 0.00040
Si8 0.00000 -0.00142 0.00108
Si9 0.00007 -0.00094 -0.00046
Si10 -0.00035 0.00061 0.00086
Si11 -0.00072 -0.00117 0.00268
Si12 0.00028 0.00163 -0.00231
Ni1 -0.00073 0.00030 -0.00050
Ni2 0.07830 -0.00063 0.00015
Ni3 0.00012 -0.00004 0.00143
Ni4 -0.00006 0.00070 -0.00065
Ni5 -0.00140 -0.00029 -0.00132
Ni6 -0.00132 0.00014 0.00318
Ni7 0.00008 -0.00035 -0.00090
Ni8 -0.00051 -0.00006 0.00034
Ni9 -0.00162 -0.00077 -0.00051
Ni10 0.00205 0.00057 0.00052
Ni11 -0.00018 0.00085 0.00065
Ni12 0.00065 0.00000 -0.00163
In1 0.01622 0.00106 -0.00151
In2 -0.00181 -0.00142 -0.00093
In3 0.00255 0.00068 -0.00204
In4 -0.00269 -0.00103 0.00159
In5 -0.00125 -0.00188 -0.00531
In6 -0.00130 0.00120 0.00447
In7 0.00152 0.00052 0.00629
In8 0.00184 -0.00017 -0.00386

Si6 moved by -0.01500 0.00001 0.00004
Si1 0.00004 0.00132 -0.00256
Si2 -0.00318 0.00047 0.00015
Si3 -0.03672 -0.00025 -0.00053
Si4 0.00015 -0.00082 -0.00027
Si5 -0.00352 -0.00021 0.00093
Si6 0.13379 0.00301 0.00032
Si7 -0.00087 -0.00091 0.00052
Si8 -0.00002 -0.00138 0.00112
Si9 0.00019 -0.00100 -0.00051
Si10 -0.00029 0.00065 0.00093
Si11 0.00008 -0.00119 0.00253
Si12 0.00018 0.00169 -0.00228
Ni1 0.00056 0.00035 -0.00039
Ni2 -0.07842 -0.00204 -0.00090
Ni3 -0.00058 0.00000 0.00156
Ni4 -0.00045 0.00071 -0.00069
Ni5 0.00144 0.00034 -0.00125
Ni6 0.00176 -0.00004 0.00295
Ni7 0.00000 -0.00026 -0.00087
Ni8 -0.00066 -0.00009 0.00031
Ni9 0.00205 -0.00069 -0.00045
Ni10 -0.00123 0.00056 0.00054
Ni11 -0.00029 0.00087 0.00063
Ni12 -0.00029 -0.00006 -0.00156
In1 -0.01651 0.00065 -0.00090
In2 0.00224 -0.00096 -0.00043
In3 0.00254 0.00067 -0.00205
In4 -0.00271 -0.00099 0.00157
In5 -0.00126 -0.00191 -0.00524
In6 -0.00117 0.00120 0.00441
In7 0.00125 0.00048 0.00621
In8 0.00190 -0.00016 -0.00382

Si6 moved by -0.00006 0.01500 -0.00001
Si1 0.00010 0.00140 -0.00230
Si2 0.00016 0.00416 0.01031
Si3 0.00101 0.02227 -0.01557
Si4 0.00003 -0.00130 -0.00073
Si5 -0.00018 0.00121 0.00103
Si6 -0.00151 -0.17252 -0.02102
Si7 0.00019 -0.00144 0.00029
Si8 0.00005 -0.00139 0.00081
Si9 0.00011 -0.00106 -0.00079
Si10 -0.00033 0.00098 0.00170
Si11 -0.00033 -0.00143 0.00265
Si12 0.00021 0.00151 -0.00243
Ni1 -0.00009 0.00019 0.00070
Ni2 0.00037 0.03006 0.02455
Ni3 -0.00022 -0.00005 0.00183
Ni4 -0.00027 0.00071 -0.00073
Ni5 -0.00027 0.09593 -0.00633
Ni6 0.00018 -0.00025 0.00202
Ni7 0.00005 -0.00066 -0.00184
Ni8 -0.00061 -0.00020 0.00103
Ni9 0.00024 0.00126 0.00102
Ni10 0.00038 0.00251 -0.00042
Ni11 -0.00021 0.00090 0.00056
Ni12 0.00020 0.00011 -0.00195
In1 -0.00007 0.01359 -0.01447
In2 0.00017 0.00424 0.01910
In3 0.00262 0.00057 -0.00207
In4 -0.00274 -0.00095 0.00151
In5 -0.00125 -0.00190 -0.00520
In6 -0.00126 0.00136 0.00435
In7 0.00140 0.00030 0.00612
In8 0.00185 -0.00012 -0.00374

Si6 moved by 0.00006 -0.01500 0.00001
Si1 0.00004 0.00131 -0.00271
Si2 0.00008 -0.00298 -0.00997
Si3 -0.00098 -0.02183 0.01340
Si4 0.00005 -0.00029 0.00033
Si5 -0.00026 -0.00169 0.00087
Si6 0.00102 0.16994 0.02041
Si7 0.00017 -0.00035 0.00067
Si8 -0.00007 -0.00141 0.00139
Si9 0.00015 -0.00088 -0.00018
Si10 -0.00031 0.00028 0.00011
Si11 -0.00031 -0.00093 0.00254
Si12 0.00026 0.00180 -0.00218
Ni1 -0.00008 0.00048 -0.00162
Ni2 -0.00045 -0.02994 -0.02307
Ni3 -0.00023 0.00001 0.00115
Ni4 -0.00023 0.00069 -0.00061
Ni5 0.00028 -0.09253 0.00367
Ni6 0.00026 0.00034 0.00398
Ni7 0.00003 0.00006 0.00015
Ni8 -0.00056 0.00005 -0.00036
Ni9 0.00018 -0.00270 -0.00207
Ni10 0.00043 -0.00135 0.00147
Ni11 -0.00026 0.00081 0.00073
Ni12 0.00015 -0.00019 -0.00125
In1 -0.00022 -0.01129 0.01173
In2 0.00025 -0.00675 -0.01981
In3 0.00248 0.00078 -0.00203
In4 -0.00266 -0.00108 0.00164
In5 -0.00126 -0.00189 -0.00535
In6 -0.00121 0.00104 0.00453
In7 0.00136 0.00072 0.00637
In8 0.00189 -0.00021 -0.00394

Si6 moved by -0.00070 -0.00068 0.01497
Si1 0.00010 0.00175 -0.00226
Si2 0.00011 0.00682 0.02165
Si3 -0.00249 -0.01863 0.01375
Si4 0.00004 -0.00173 0.00118
Si5 -0.00036 0.00093 0.00488
Si6 0.00648 -0.01276 -0.10578
Si7 0.00018 -0.00037 0.00209
Si8 0.00005 -0.00142 0.00079
Si9 0.00008 -0.00112 -0.00057
Si10 -0.00031 0.00089 0.00168
Si11 -0.00029 -0.00104 0.00193
Si12 0.00024 0.00171 -0.00187
Ni1 -0.00004 0.00071 0.00018
Ni2 -0.00332 0.01616 0.01967
Ni3 -0.00023 0.00050 0.00227
Ni4 -0.00025 0.00029 -0.00079
Ni5 0.00011 0.00358 -0.00202
Ni6 0.00028 -0.00117 -0.00596
Ni7 0.00010 -0.00164 0.00090
Ni8 -0.00061 0.00020 0.00055
Ni9 0.00027 0.00043 -0.00315
Ni10 0.00038 0.00079 0.00777
Ni11 -0.00028 0.00082 0.00024
Ni12 0.00019 -0.00014 -0.00212
In1 -0.00120 -0.01226 0.00876
In2 0.00019 0.01748 0.03482
In3 0.00253 0.00092 -0.00194
In4 -0.00271 -0.00122 0.00172
In5 -0.00126 -0.00191 -0.00519
In6 -0.00118 0.00122 0.00436
In7 0.00136 0.00022 0.00615
In8 0.00183 -0.00001 -0.00369

Si6 moved by 0.00070 0.00068 -0.01497
Si1 0.00003 0.00096 -0.00277
Si2 0.00011 -0.00630 -0.02194
Si3 0.00267 0.01966 -0.01521
Si4 0.00004 0.00013 -0.00168
Si5 -0.00009 -0.00143 -0.00289
Si6 -0.00729 0.01305 0.10250
Si7 0.00017 -0.00137 -0.00130
Si8 -0.00007 -0.00138 0.00142
Si9 0.00018 -0.00083 -0.00040
Si10 -0.00032 0.00036 0.00009
Si11 -0.00035 -0.00131 0.00325
Si12 0.00023 0.00159 -0.00273
Ni1 -0.00013 -0.00004 -0.00107
Ni2 0.00351 -0.01639 -0.01759
Ni3 -0.00023 -0.00054 0.00073
Ni4 -0.00026 0.00112 -0.00056
Ni5 -0.00007 -0.00351 -0.00024
Ni6 0.00017 0.00129 0.01207
Ni7 -0.00001 0.00104 -0.00260
Ni8 -0.00055 -0.00036 0.00011
Ni9 0.00017 -0.00186 0.00209
Ni10 0.00043 0.00040 -0.00667
Ni11 -0.00019 0.00090 0.00106
Ni12 0.00017 0.00007 -0.00103
In1 0.00082 0.01405 -0.01159
In2 0.00024 -0.01869 -0.03385
In3 0.00256 0.00043 -0.00213
In4 -0.00269 -0.00080 0.00142
In5 -0.00125 -0.00187 -0.00535
In6 -0.00130 0.00119 0.00452
In7 0.00141 0.00079 0.00634
In8 0.00191 -0.00033 -0.00401

Si7 moved by 0.01500 -0.00001 -0.00004
Si1 0.00013 0.00133 -0.00253
Si2 0.01999 0.00074 0.00006
Si3 0.00125 0.00013 -0.00084
Si4 -0.00001 -0.00080 -0.00021
Si5 -0.00009 -0.00022 0.00097
Si6 0.00081 0.00022 -0.00072
Si7 -0.20693 -0.00362 0.00149
Si8 0.00001 -0.00136 0.00119
Si9 0.00012 -0.00095 -0.00046
Si10 0.00391 0.00066 0.00081
Si11 0.00342 -0.00122 0.00257
Si12 0.00019 0.00162 -0.00235
Ni1 -0.00005 0.00033 -0.00048
Ni2 0.00094 0.00015 0.00117
Ni3 -0.00019 -0.00003 0.00146
Ni4 -0.00025 0.00071 -0.00068
Ni5 0.00087 0.00020 -0.00126
Ni6 0.00027 0.00003 0.00304
Ni7 0.04386 -0.00062 -0.00346
Ni8 -0.00063 -0.00006 0.00023
Ni9 0.07813 0.00200 0.00138
Ni10 0.05054 0.00059 0.00052
Ni11 -0.00023 0.00082 0.00064
Ni12 0.00202 -0.00003 -0.00172
In1 0.00012 0.00113 -0.00157
In2 0.00022 -0.00117 -0.00055
In3 0.00261 0.00076 -0.00190
In4 -0.00274 -0.00104 0.00168
In5 -0.00123 -0.00188 -0.00530
In6 -0.00101 0.00118 0.00440
In7 0.00208 0.00054 0.00622
In8 0.00187 -0.00015 -0.00381

Si7 moved by -0.01500 0.00001 0.00004
Si1 0.00001 0.00138 -0.00248
Si2 -0.01975 0.00031 0.00063
Si3 -0.00123 0.00013 -0.00062
Si4 0.00009 -0.00082 -0.00023
Si5 -0.00035 -0.00023 0.00086
Si6 -0.00128 0.00019 -0.00082
Si7 0.20726 0.00128 -0.00177
Si8 -0.00004 -0.00144 0.00101
Si9 0.00014 -0.00099 -0.00051
Si10 -0.00455 0.00062 0.00091
Si11 -0.00406 -0.00120 0.00262
Si12 0.00027 0.00169 -0.00225
Ni1 -0.00012 0.00034 -0.00043
Ni2 -0.00103 0.00018 0.00101
Ni3 -0.00027 0.00001 0.00155
Ni4 -0.00026 0.00069 -0.00067
Ni5 -0.00083 0.00020 -0.00129
Ni6 0.00017 0.00004 0.00303
Ni7 -0.04376 -0.00027 -0.00133
Ni8 -0.00054 -0.00009 0.00043
Ni9 -0.07766 0.00015 0.00017
Ni10 -0.04977 -0.00213 0.00223
Ni11 -0.00023 0.00089 0.00065
Ni12 -0.00166 -0.00004 -0.00154
In1 -0.00042 0.00110 -0.00153
In2 0.00021 -0.00118 -0.00054
In3 0.00249 0.00058 -0.00220
In4 -0.00266 -0.00098 0.00149
In5 -0.00128 -0.00191 -0.00526
In6 -0.00146 0.00121 0.00449
In7 0.00069 0.00048 0.00625
In8 0.00187 -0.00018 -0.00386

Si7 moved by -0.00006 0.01500 -0.00001
Si1 0.00006 0.00126 -0.00261
Si2 0.00026 0.02113 0.00842
Si3 0.00003 -0.00152 -0.00114
Si4 0.00002 -0.00068 -0.00033
Si5 -0.00020 -0.00044 0.00110
Si6 -0.00024 -0.00033 -0.00032
Si7 -0.00161 -0.08627 -0.02591
Si8 0.00000 -0.00126 0.00095
Si9 0.00009 -0.00095 -0.00040
Si10 -0.00049 0.01124 0.00244
Si11 -0.00022 0.00249 0.00852
Si12 0.00032 0.00166 -0.00250
Ni1 -0.00014 0.00040 -0.00048
Ni2 -0.00011 -0.00002 0.00167
Ni3 -0.00024 -0.00013 0.00134
Ni4 -0.00022 0.00071 -0.00038
Ni5 0.00001 0.00079 -0.00164
Ni6 0.00018 0.00019 0.00283
Ni7 0.00009 0.00150 -0.00195
Ni8 -0.00051 -0.00011 0.00046
Ni9 0.00091 0.02792 0.01701
Ni10 0.00146 0.02406 -0.00855
Ni11 -0.00022 0.00078 0.00062
Ni12 0.00028 -0.00152 0.00138
In1 -0.00013 0.00112 -0.00175
In2 0.00023 -0.00115 -0.00054
In3 0.00269 0.00060 -0.00200
In4 -0.00290 -0.00107 0.00183
In5 -0.00124 -0.00191 -0.00510
In6 -0.00135 0.00129 0.00491
In7 0.00134 0.00034 0.00603
In8 0.00187 -0.00013 -0.00395

Si7 moved by 0.00006 -0.01500 0.00001
Si1 0.00007 0.00146 -0.00238
Si2 -0.00002 -0.01955 -0.00709
Si3 -0.00001 0.00178 -0.00049
Si4 0.00005 -0.00093 -0.00012
Si5 -0.00023 -0.00002 0.00072
Si6 -0.00023 0.00076 -0.00127
Si7 0.00199 0.08395 0.02487
Si8 -0.00003 -0.00154 0.00124
Si9 0.00017 -0.00100 -0.00058
Si10 -0.00014 -0.00999 -0.00070
Si11 -0.00042 -0.00473 -0.00340
Si12 0.00014 0.00164 -0.00209
Ni1 -0.00003 0.00026 -0.00041
Ni2 0.00003 0.00030 0.00055
Ni3 -0.00022 0.00009 0.00166
Ni4 -0.00029 0.00070 -0.00096
Ni5 0.00003 -0.00035 -0.00085
Ni6 0.00027 -0.00012 0.00326
Ni7 -0.00001 -0.00208 0.00029
Ni8 -0.00065 -0.00005 0.00020
Ni9 -0.00048 -0.02898 -0.01720
Ni10 -0.00066 -0.02351 0.01025
Ni11 -0.00025 0.00094 0.00067
Ni12 0.00008 0.00158 -0.00477
In1 -0.00017 0.00110 -0.00138
In2 0.00020 -0.00118 -0.00054
In3 0.00240 0.00075 -0.00210
In4 -0.00249 -0.00096 0.00134
In5 -0.00128 -0.00188 -0.00545
In6 -0.00112 0.00108 0.00396
In7 0.00143 0.00069 0.00650
In8 0.00187 -0.00021 -0.00373

Si7 moved by -0.00070 -0.00068 0.01497
Si1 0.00008 0.00122 -0.00249
Si2 -0.00099 0.00648 0.00845
Si3 0.00003 0.00056 0.01171
Si4 0.00004 -0.00077 -0.00007
Si5 -0.00024 -0.00003 0.00075
Si6 -0.00034 -0.00001 0.00086
Si7 0.01143 -0.02229 -0.09693
Si8 0.00006 -0.00126 0.00058
Si9 0.00014 -0.00094 -0.00055
Si10 -0.00063 0.00183 -0.00609
Si11 -0.00020 0.00704 0.02353
Si12 0.00026 0.00177 -0.00243
Ni1 -0.00003 0.00037 -0.00035
Ni2 -0.00001 -0.00055 0.00337
Ni3 -0.00025 -0.00001 0.00165
Ni4 -0.00026 0.00059 -0.00011
Ni5 -0.00003 -0.00035 -0.00122
Ni6 0.00023 -0.00006 0.00272
Ni7 -0.00236 0.00512 0.02383
Ni8 -0.00070 0.00002 0.00041
Ni9 -0.00337 0.01228 0.01195
Ni10 -0.00285 -0.00960 0.01403
Ni11 -0.00017 0.00067 0.00050
Ni12 -0.00003 -0.00164 0.00293
In1 -0.00019 0.00110 -0.00146
In2 0.00022 -0.00106 -0.00085
In3 0.00268 0.00071 -0.00275
In4 -0.00302 -0.00105 0.00209
In5 -0.00126 -0.00200 -0.00577
In6 -0.00124 0.00132 0.00517
In7 0.00122 0.00062 0.00946
In8 0.00176 -0.00007 -0.00290

Si7 moved by 0.00070 0.00068 -0.01497
Si1 0.00005 0.00150 -0.00248
Si2 0.00121 -0.00503 -0.00766
Si3 -0.00002 -0.00032 -0.01313
Si4 0.00003 -0.00084 -0.00037
Si5 -0.00020 -0.00044 0.00104
Si6 -0.00013 0.00032 -0.00246
Si7 -0.01098 0.02051 0.10069
Si8 -0.00008 -0.00155 0.00159
Si9 0.00012 -0.00101 -0.00043
Si10 0.00000 -0.00064 0.00821
Si11 -0.00044 -0.00980 -0.01909
Si12 0.00020 0.00154 -0.00217
Ni1 -0.00014 0.00029 -0.00054
Ni2 -0.00007 0.00081 -0.00117
Ni3 -0.00022 -0.00001 0.00136
Ni4 -0.00025 0.00081 -0.00124
Ni5 0.00007 0.00084 -0.00125
Ni6 0.00022 0.00013 0.00336
Ni7 0.00279 -0.00603 -0.02671
Ni8 -0.00046 -0.00018 0.00026
Ni9 0.00356 -0.01355 -0.01316
Ni10 0.00348 0.01050 -0.01303
Ni11 -0.00030 0.00105 0.00081
Ni12 0.00039 0.00211 -0.00729
In1 -0.00011 0.00114 -0.00168
In2 0.00021 -0.00126 -0.00024
In3 0.00240 0.00066 -0.00136
In4 -0.00238 -0.00099 0.00106
In5 -0.00124 -0.00179 -0.00478
In6 -0.00123 0.00107 0.00368
In7 0.00155 0.00040 0.00296
In8 0.00198 -0.00026 -0.00478

Si8 moved by 0.01500 -0.00001 -0.00004
Si1 0.01976 0.00143 -0.00283
Si2 0.00013 0.00051 0.00025
Si3 0.00001 0.00013 -0.00074
Si4 0.00145 -0.00077 -0.00032
Si5 0.00085 -0.00018 0.00090
Si6 -0.00022 0.00027 -0.00068
Si7 0.00020 -0.00090 0.00053
Si8 -0.21220 -0.00385 0.00389
Si9 0.00413 -0.00099 -0.00048
Si10 -0.00030 0.00067 0.00097
Si11 -0.00037 -0.00123 0.00252
Si12 0.00408 0.00160 -0.00221
Ni1 0.00159 0.00035 -0.00029
Ni2 0.00011 0.00012 0.00108
Ni3 0.08274 -0.00095 0.00072
Ni4 0.04941 0.00389 -0.00260
Ni5 0.00005 0.00022 -0.00127
Ni6 0.00119 0.00004 0.00303
Ni7 -0.00006 -0.00027 -0.00095
Ni8 0.04325 -0.00013 0.00042
Ni9 0.00023 -0.00073 -0.00051
Ni10 0.00043 0.00059 0.00050
Ni11 0.00142 0.00089 0.00056
Ni12 0.00017 -0.00008 -0.00162
In1 0.00005 0.00113 -0.00157
In2 0.00029 -0.00123 -0.00057
In3 0.00249 0.00064 -0.00191
In4 -0.00266 -0.00090 0.00167
In5 -0.00046 -0.00183 -0.00532
In6 -0.00122 0.00127 0.00448
In7 0.00144 0.00050 0.00622
In8 0.00204 -0.00019 -0.00388

Si8 moved by -0.01500 0.00001 0.00004
Si1 -0.01963 0.00118 -0.00235
Si2 0.00011 0.00057 0.00025
Si3 0.00000 0.00013 -0.00076
Si4 -0.00137 -0.00083 -0.00014
Si5 -0.00129 -0.00026 0.00096
Si6 -0.00025 0.00015 -0.00080
Si7 0.00016 -0.00093 0.00038
Si8 0.21221 0.00166 -0.00039
Si9 -0.00387 -0.00100 -0.00039
Si10 -0.00033 0.00058 0.00084
Si11 -0.00027 -0.00112 0.00268
Si12 -0.00361 0.00178 -0.00236
Ni1 -0.00176 0.00034 -0.00064
Ni2 -0.00019 0.00017 0.00110
Ni3 -0.08325 -0.00274 -0.00045
Ni4 -0.04986 0.00031 -0.00040
Ni5 -0.00001 0.00022 -0.00126
Ni6 -0.00075 0.00001 0.00307
Ni7 0.00014 -0.00034 -0.00079
Ni8 -0.04444 0.00028 0.00333
Ni9 0.00020 -0.00070 -0.00044
Ni10 0.00039 0.00059 0.00052
Ni11 -0.00189 0.00082 0.00076
Ni12 0.00019 0.00000 -0.00157
In1 -0.00035 0.00110 -0.00155
In2 0.00014 -0.00111 -0.00053
In3 0.00261 0.00071 -0.00220
In4 -0.00275 -0.00112 0.00149
In5 -0.00205 -0.00197 -0.00521
In6 -0.00124 0.00112 0.00439
In7 0.00133 0.00052 0.00627
In8 0.00171 -0.00014 -0.00382

Si8 moved by -0.00006 0.01500 -0.00001
Si1 0.00017 0.02251 -0.00141
Si2 0.00017 0.00035 0.00011
Si3 0.00000 0.00017 -0.00084
Si4 0.00004 -0.00224 -0.00079
Si5 -0.00020 -0.00056 0.00068
Si6 -0.00026 0.00022 -0.00078
Si7 0.00022 -0.00078 0.00061
Si8 -0.00211 -0.08888 -0.02124
Si9 -0.00007 0.00987 0.00093
Si10 -0.00033 0.00059 0.00103
Si11 -0.00021 -0.00119 0.00247
Si12 0.00035 0.00534 0.00449
Ni1 -0.00008 0.00056 0.00024
Ni2 -0.00004 0.00018 0.00111
Ni3 0.00043 0.02900 0.02080
Ni4 0.00105 0.02514 -0.00969
Ni5 0.00001 0.00019 -0.00105
Ni6 0.00020 0.00039 0.00401
Ni7 0.00002 -0.00027 -0.00095
Ni8 -0.00047 0.00155 -0.00074
Ni9 0.00023 -0.00067 -0.00049
Ni10 0.00040 0.00043 0.00051
Ni11 -0.00024 -0.00117 0.00374
Ni12 0.00025 -0.00005 -0.00172
In1 -0.00015 0.00107 -0.00172
In2 0.00019 -0.00100 -0.00055
In3 0.00238 0.00052 -0.00191
In4 -0.00259 -0.00101 0.00148
In5 -0.00127 -0.00185 -0.00559
In6 -0.00119 0.00119 0.00437
In7 0.00139 0.00060 0.00646
In8 0.00169 -0.00020 -0.00356

Si8 moved by 0.00006 -0.01500 0.00001
Si1 -0.00003 -0.01986 -0.00456
Si2 0.00007 0.00073 0.00039
Si3 0.00001 0.00010 -0.00065
Si4 0.00004 0.00059 0.00034
Si5 -0.00025 0.00011 0.00113
Si6 -0.00021 0.00020 -0.00073
Si7 0.00014 -0.00106 0.00030
Si8 0.00206 0.08604 0.02562
Si9 0.00033 -0.01183 -0.00174
Si10 -0.00030 0.00066 0.00077
Si11 -0.00044 -0.00116 0.00273
Si12 0.00012 -0.00209 -0.00894
Ni1 -0.00010 0.00012 -0.00123
Ni2 -0.00004 0.00013 0.00106
Ni3 -0.00090 -0.02944 -0.01857
Ni4 -0.00152 -0.02306 0.00770
Ni5 0.00003 0.00025 -0.00147
Ni6 0.00024 -0.00032 0.00208
Ni7 0.00006 -0.00034 -0.00078
Ni8 -0.00070 -0.00172 0.00130
Ni9 0.00020 -0.00077 -0.00046
Ni10 0.00041 0.00075 0.00051
Ni11 -0.00022 0.00279 -0.00235
Ni12 0.00012 -0.00002 -0.00147
In1 -0.00015 0.00116 -0.00137
In2 0.00023 -0.00132 -0.00053
In3 0.00272 0.00083 -0.00220
In4 -0.00282 -0.00101 0.00167
In5 -0.00124 -0.00194 -0.00495
In6 -0.00128 0.00121 0.00451
In7 0.00138 0.00041 0.00602
In8 0.00205 -0.00012 -0.00413

Si8 moved by -0.00070 -0.00068 0.01497
Si1 -0.00092 0.00029 0.00388
Si2 0.00016 0.00077 0.00010
Si3 0.00001 0.00014 -0.00053
Si4 0.00001 -0.00121 0.01095
Si5 -0.00030 -0.00076 0.00204
Si6 -0.00026 -0.00009 -0.00107
Si7 0.00027 -0.00106 -0.00006
Si8 0.01191 -0.02092 -0.09930
Si9 -0.00029 0.00010 -0.00800
Si10 -0.00036 0.00084 0.00096
Si11 -0.00028 -0.00113 0.00241
Si12 0.00042 0.01099 0.02025
Ni1 -0.00020 0.00172 0.00279
Ni2 -0.00007 0.00003 0.00141
Ni3 -0.00371 0.01520 0.01616
Ni4 -0.00351 -0.00837 0.01171
Ni5 0.00007 0.00034 -0.00168
Ni6 0.00015 0.00054 0.00308
Ni7 -0.00001 -0.00001 -0.00094
Ni8 -0.00366 0.00490 0.02626
Ni9 0.00022 -0.00075 -0.00029
Ni10 0.00040 0.00041 0.00124
Ni11 -0.00030 -0.00128 0.00518
Ni12 0.00019 -0.00031 -0.00182
In1 -0.00015 0.00149 -0.00140
In2 0.00020 -0.00115 -0.00058
In3 0.00217 0.00056 -0.00121
In4 -0.00261 -0.00087 0.00091
In5 -0.00141 -0.00186 -0.00093
In6 -0.00140 0.00148 0.00541
In7 0.00141 0.00025 0.00570
In8 0.00186 -0.00025 -0.00264

Si8 moved by 0.00070 0.00068 -0.01497
Si1 0.00107 0.00246 -0.00912
Si2 0.00008 0.00030 0.00037
Si3 0.00000 0.00013 -0.00097
Si4 0.00008 -0.00041 -0.01144
Si5 -0.00014 0.00031 -0.00020
Si6 -0.00022 0.00050 -0.00041
Si7 0.00009 -0.00076 0.00099
Si8 -0.01202 0.01773 0.09862
Si9 0.00055 -0.00200 0.00670
Si10 -0.00027 0.00041 0.00084
Si11 -0.00037 -0.00122 0.00278
Si12 0.00004 -0.00717 -0.02400
Ni1 0.00004 -0.00107 -0.00372
Ni2 -0.00001 0.00026 0.00077
Ni3 0.00350 -0.01541 -0.01290
Ni4 0.00319 0.01004 -0.01303
Ni5 -0.00003 0.00010 -0.00084
Ni6 0.00030 -0.00045 0.00295
Ni7 0.00009 -0.00059 -0.00080
Ni8 0.00213 -0.00479 -0.02445
Ni9 0.00021 -0.00068 -0.00065
Ni10 0.00041 0.00077 -0.00023
Ni11 -0.00016 0.00247 -0.00280
Ni12 0.00017 0.00023 -0.00138
In1 -0.00015 0.00074 -0.00170
In2 0.00023 -0.00118 -0.00055
In3 0.00291 0.00081 -0.00286
In4 -0.00279 -0.00117 0.00226
In5 -0.00110 -0.00195 -0.00948
In6 -0.00108 0.00091 0.00348
In7 0.00136 0.00077 0.00678
In8 0.00189 -0.00008 -0.00502

Si9 moved by 0.01500 -0.00001 -0.00004
Si1 0.00051 0.00140 -0.00245
Si2 0.00010 0.00060 0.00026
Si3 0.00007 0.00011 -0.00072
Si4 -0.00034 -0.00086 -0.00019
Si5 -0.00040 -0.00023 0.00089
Si6 -0.00029 0.00019 -0.00080
Si7 0.00017 -0.00096 0.00046
Si8 0.00399 -0.00156 0.00092
Si9 -0.12469 -0.00241 -0.00276
Si10 -0.00038 0.00059 0.00086
Si11 -0.00028 -0.00108 0.00273
Si12 0.03727 0.00165 -0.00192
Ni1 0.00202 0.00037 -0.00040
Ni2 -0.00004 0.00017 0.00105
Ni3 0.00243 0.00002 0.00173
Ni4 0.00586 0.00069 -0.00054
Ni5 -0.00006 0.00019 -0.00124
Ni6 0.00038 0.00003 0.00309
Ni7 0.00008 -0.00038 -0.00085
Ni8 -0.00518 -0.00019 0.00046
Ni9 0.00023 -0.00068 -0.00046
Ni10 0.00036 0.00057 0.00050
Ni11 0.07467 0.00256 0.00205
Ni12 0.00019 -0.00001 -0.00167
In1 -0.00025 0.00113 -0.00158
In2 0.00036 -0.00116 -0.00055
In3 0.00258 0.00071 -0.00227
In4 -0.00280 -0.00098 0.00162
In5 0.00136 -0.00192 -0.00503
In6 -0.00120 0.00108 0.00431
In7 0.00135 0.00054 0.00630
In8 0.00195 -0.00018 -0.00382

Si9 moved by -0.01500 0.00001 0.00004
Si1 -0.00037 0.00131 -0.00260
Si2 0.00015 0.00048 0.00023
Si3 -0.00005 0.00015 -0.00077
Si4 0.00043 -0.00075 -0.00021
Si5 -0.00004 -0.00022 0.00093
Si6 -0.00018 0.00023 -0.00069
Si7 0.00019 -0.00087 0.00045
Si8 -0.00401 -0.00118 0.00137
Si9 0.12494 -0.00080 -0.00321
Si10 -0.00025 0.00066 0.00094
Si11 -0.00037 -0.00127 0.00246
Si12 -0.03682 -0.00009 -0.00137
Ni1 -0.00219 0.00031 -0.00040
Ni2 -0.00005 0.00013 0.00111
Ni3 -0.00288 -0.00011 0.00155
Ni4 -0.00636 0.00076 -0.00066
Ni5 0.00010 0.00024 -0.00128
Ni6 0.00006 0.00004 0.00299
Ni7 0.00000 -0.00023 -0.00089
Ni8 0.00400 0.00032 0.00026
Ni9 0.00020 -0.00075 -0.00049
Ni10 0.00045 0.00060 0.00052
Ni11 -0.07510 0.00177 0.00225
Ni12 0.00016 -0.00007 -0.00152
In1 -0.00005 0.00111 -0.00154
In2 0.00006 -0.00118 -0.00054
In3 0.00252 0.00064 -0.00182
In4 -0.00260 -0.00104 0.00153
In5 -0.00386 -0.00182 -0.00553
In6 -0.00128 0.00132 0.00457
In7 0.00142 0.00047 0.00619
In8 0.00178 -0.00016 -0.00383

Si9 moved by -0.00006 0.01500 -0.00001
Si1 0.00007 -0.00065 -0.00191
Si2 0.00013 0.00055 0.00030
Si3 0.00000 0.00014 -0.00069
Si4 0.00003 0.00263 0.00011
Si5 -0.00024 -0.00038 0.00035
Si6 -0.00021 0.00012 -0.00090
Si7 0.00020 -0.00089 0.00049
Si8 -0.00001 0.00947 0.00258
Si9 -0.00032 -0.17397 -0.00192
Si10 -0.00034 0.00068 0.00084
Si11 -0.00029 -0.00132 0.00256
Si12 0.00084 0.02402 -0.02191
Ni1 -0.00008 0.00082 -0.00021
Ni2 -0.00004 0.00012 0.00109
Ni3 -0.00038 0.01171 -0.01860
Ni4 -0.00018 0.01220 0.00895
Ni5 0.00000 0.00019 -0.00120
Ni6 0.00020 0.00034 0.00347
Ni7 0.00003 -0.00035 -0.00085
Ni8 -0.00076 0.08314 0.00089
Ni9 0.00021 -0.00083 -0.00052
Ni10 0.00041 0.00068 0.00049
Ni11 -0.00010 0.02752 0.02676
Ni12 0.00015 0.00004 -0.00163
In1 -0.00017 0.00125 -0.00142
In2 0.00023 -0.00155 -0.00034
In3 0.00267 0.00059 -0.00212
In4 -0.00277 -0.00088 0.00194
In5 -0.00123 0.00267 -0.00436
In6 -0.00129 0.00127 0.00451
In7 0.00140 0.00053 0.00627
In8 0.00183 0.00011 -0.00306

Si9 moved by 0.00006 -0.01500 0.00001
Si1 0.00006 0.00335 -0.00299
Si2 0.00011 0.00053 0.00020
Si3 0.00001 0.00012 -0.00080
Si4 0.00005 -0.00426 -0.00060
Si5 -0.00020 -0.00007 0.00149
Si6 -0.00027 0.00030 -0.00059
Si7 0.00016 -0.00094 0.00042
Si8 -0.00001 -0.01223 -0.00052
Si9 0.00059 0.17373 0.00034
Si10 -0.00029 0.00057 0.00097
Si11 -0.00036 -0.00102 0.00263
Si12 -0.00038 -0.02094 0.01793
Ni1 -0.00009 -0.00016 -0.00064
Ni2 -0.00004 0.00017 0.00107
Ni3 -0.00008 -0.01170 0.02084
Ni4 -0.00033 -0.01100 -0.01097
Ni5 0.00004 0.00024 -0.00133
Ni6 0.00024 -0.00028 0.00260
Ni7 0.00005 -0.00026 -0.00089
Ni8 -0.00039 -0.08473 0.00040
Ni9 0.00022 -0.00060 -0.00044
Ni10 0.00041 0.00048 0.00054
Ni11 -0.00037 -0.02567 -0.02475
Ni12 0.00021 -0.00011 -0.00157
In1 -0.00013 0.00098 -0.00170
In2 0.00019 -0.00080 -0.00076
In3 0.00242 0.00076 -0.00196
In4 -0.00263 -0.00114 0.00122
In5 -0.00128 -0.00646 -0.00609
In6 -0.00118 0.00112 0.00438
In7 0.00137 0.00048 0.00622
In8 0.00190 -0.00047 -0.00464

Si9 moved by -0.00070 -0.00068 0.01497
Si1 0.00002 0.00114 0.00907
Si2 0.00012 0.00049 0.00026
Si3 -0.00001 0.00021 -0.00046
Si4 0.00005 -0.00142 0.00942
Si5 -0.00019 -0.00065 0.00097
Si6 -0.00021 -0.00009 -0.00083
Si7 0.00020 -0.00083 0.00039
Si8 -0.00026 -0.00051 -0.00620
Si9 0.00617 0.00540 -0.13667
Si10 -0.00032 0.00061 0.00099
Si11 -0.00023 -0.00129 0.00249
Si12 -0.00201 -0.01519 0.01328
Ni1 -0.00017 0.00015 0.00217
Ni2 -0.00005 0.00020 0.00090
Ni3 -0.00009 -0.01516 0.04342
Ni4 -0.00050 0.00861 0.01564
Ni5 0.00004 0.00021 -0.00105
Ni6 0.00019 0.00064 0.00376
Ni7 0.00011 -0.00028 -0.00065
Ni8 -0.00013 -0.00347 0.00432
Ni9 0.00023 -0.00087 -0.00065
Ni10 0.00037 0.00068 0.00043
Ni11 -0.00380 0.02163 0.02703
Ni12 0.00012 -0.00006 -0.00181
In1 -0.00016 0.00125 -0.00170
In2 0.00020 -0.00089 -0.00046
In3 0.00222 0.00043 -0.00147
In4 -0.00293 -0.00064 0.00322
In5 -0.00140 -0.00116 0.00303
In6 -0.00120 0.00086 0.00403
In7 0.00147 0.00052 0.00621
In8 0.00214 -0.00052 0.00091

Si9 moved by 0.00070 0.00068 -0.01497
Si1 0.00011 0.00154 -0.01413
Si2 0.00012 0.00058 0.00022
Si3 0.00002 0.00006 -0.00103
Si4 0.00003 -0.00018 -0.01009
Si5 -0.00025 0.00022 0.00086
Si6 -0.00026 0.00051 -0.00066
Si7 0.00016 -0.00100 0.00051
Si8 0.00024 -0.00220 0.00849
Si9 -0.00541 -0.00805 0.14064
Si10 -0.00031 0.00064 0.00082
Si11 -0.00041 -0.00106 0.00270
Si12 0.00231 0.01787 -0.01786
Ni1 0.00000 0.00049 -0.00304
Ni2 -0.00003 0.00010 0.00126
Ni3 -0.00042 0.01690 -0.04362
Ni4 -0.00001 -0.00835 -0.01872
Ni5 0.00000 0.00022 -0.00147
Ni6 0.00025 -0.00056 0.00231
Ni7 -0.00003 -0.00033 -0.00107
Ni8 -0.00105 0.00338 -0.00392
Ni9 0.00019 -0.00057 -0.00030
Ni10 0.00044 0.00050 0.00060
Ni11 0.00305 -0.01936 -0.02564
Ni12 0.00024 -0.00001 -0.00140
In1 -0.00014 0.00098 -0.00142
In2 0.00023 -0.00145 -0.00063
In3 0.00287 0.00093 -0.00261
In4 -0.00245 -0.00140 -0.00005
In5 -0.00111 -0.00258 -0.01348
In6 -0.00127 0.00152 0.00485
In7 0.00130 0.00050 0.00629
In8 0.00159 0.00017 -0.00844

Si10 moved by 0.01500 -0.00001 -0.00004
Si1 0.00005 0.00137 -0.00248
Si2 0.00094 0.00056 0.00031
Si3 -0.00020 0.00011 -0.00070
Si4 0.00009 -0.00081 -0.00023
Si5 -0.00033 -0.00023 0.00086
Si6 -0.00027 0.00020 -0.00074
Si7 0.00441 -0.00112 0.00030
Si8 0.00001 -0.00142 0.00105
Si9 0.00007 -0.00100 -0.00049
Si10 -0.12615 0.00055 0.00361
Si11 0.03727 0.00048 0.00172
Si12 0.00028 0.00171 -0.00222
Ni1 -0.00003 0.00035 -0.00044
Ni2 0.00172 0.00014 0.00099
Ni3 -0.00028 0.00002 0.00153
Ni4 -0.00026 0.00070 -0.00068
Ni5 0.00011 0.00024 -0.00132
Ni6 0.00016 0.00004 0.00305
Ni7 -0.00499 -0.00070 -0.00079
Ni8 -0.00057 -0.00015 0.00035
Ni9 0.00213 -0.00068 -0.00057
Ni10 0.00694 0.00058 0.00048
Ni11 -0.00019 0.00088 0.00056
Ni12 0.07588 -0.00099 -0.00315
In1 -0.00013 0.00112 -0.00156
In2 0.00011 -0.00117 -0.00056
In3 0.00240 0.00066 -0.00202
In4 -0.00268 -0.00092 0.00137
In5 -0.00125 -0.00187 -0.00520
In6 -0.00115 0.00120 0.00439
In7 0.00403 0.00044 0.00643
In8 0.00188 -0.00029 -0.00389

Si10 moved by -0.01500 0.00001 0.00004
Si1 0.00008 0.00135 -0.00252
Si2 -0.00070 0.00052 0.00023
Si3 0.00021 0.00017 -0.00085
Si4 -0.00001 -0.00080 -0.00021
Si5 -0.00011 -0.00022 0.00098
Si6 -0.00021 0.00022 -0.00074
Si7 -0.00405 -0.00078 0.00052
Si8 -0.00003 -0.00138 0.00115
Si9 0.00020 -0.00095 -0.00048
Si10 0.12552 0.00203 0.00317
Si11 -0.03790 -0.00107 0.00212
Si12 0.00019 0.00160 -0.00238
Ni1 -0.00014 0.00032 -0.00047
Ni2 -0.00180 0.00016 0.00109
Ni3 -0.00018 -0.00005 0.00147
Ni4 -0.00025 0.00070 -0.00067
Ni5 -0.00007 0.00019 -0.00121
Ni6 0.00028 0.00003 0.00302
Ni7 0.00509 -0.00026 -0.00100
Ni8 -0.00060 -0.00001 0.00031
Ni9 -0.00171 -0.00068 -0.00068
Ni10 -0.00613 0.00056 0.00041
Ni11 -0.00027 0.00083 0.00073
Ni12 -0.07554 -0.00174 -0.00300
In1 -0.00017 0.00111 -0.00156
In2 0.00032 -0.00117 -0.00054
In3 0.00269 0.00068 -0.00208
In4 -0.00273 -0.00110 0.00178
In5 -0.00126 -0.00191 -0.00535
In6 -0.00131 0.00121 0.00446
In7 -0.00126 0.00051 0.00607
In8 0.00186 -0.00005 -0.00378

Si10 moved by -0.00006 0.01500 -0.00001
Si1 0.00008 0.00141 -0.00242
Si2 0.00011 -0.00128 0.00049
Si3 0.00000 0.00371 -0.00208
Si4 0.00004 -0.00087 -0.00016
Si5 -0.00022 -0.00014 0.00092
Si6 -0.00025 0.00055 -0.00047
Si7 0.00019 0.00969 0.00224
Si8 0.00003 -0.00143 0.00132
Si9 0.00010 -0.00092 -0.00050
Si10 -0.00070 -0.17617 0.00554
Si11 0.00020 0.02141 -0.01756
Si12 0.00029 0.00146 -0.00242
Ni1 -0.00008 0.00028 -0.00055
Ni2 -0.00005 0.00128 0.00137
Ni3 -0.00021 -0.00012 0.00144
Ni4 -0.00028 0.00081 -0.00087
Ni5 -0.00001 -0.00021 -0.00152
Ni6 0.00022 0.00008 0.00313
Ni7 -0.00013 0.08656 -0.00114
Ni8 -0.00062 -0.00009 0.00042
Ni9 0.00007 0.01081 -0.02109
Ni10 0.00043 0.01081 0.00868
Ni11 -0.00025 0.00093 0.00060
Ni12 0.00026 0.02701 0.02392
In1 -0.00016 0.00122 -0.00163
In2 0.00021 -0.00131 -0.00058
In3 0.00249 0.00066 -0.00168
In4 -0.00254 -0.00101 0.00139
In5 -0.00124 -0.00188 -0.00520
In6 -0.00125 0.00161 0.00530
In7 0.00140 0.00519 0.00694
In8 0.00185 -0.00006 -0.00382

Si10 moved by 0.00006 -0.01500 0.00001
Si1 0.00006 0.00131 -0.00258
Si2 0.00013 0.00238 -0.00009
Si3 0.00001 -0.00342 0.00060
Si4 0.00005 -0.00074 -0.00028
Si5 -0.00022 -0.00030 0.00092
Si6 -0.00022 -0.00015 -0.00102
Si7 0.00016 -0.01155 -0.00121
Si8 -0.00005 -0.00137 0.00089
Si9 0.00016 -0.00103 -0.00047
Si10 0.00006 0.17510 -0.00302
Si11 -0.00084 -0.02353 0.02214
Si12 0.00018 0.00184 -0.00219
Ni1 -0.00009 0.00038 -0.00036
Ni2 -0.00003 -0.00099 0.00075
Ni3 -0.00025 0.00009 0.00155
Ni4 -0.00023 0.00059 -0.00048
Ni5 0.00005 0.00064 -0.00102
Ni6 0.00022 -0.00001 0.00294
Ni7 0.00020 -0.08512 -0.00124
Ni8 -0.00055 -0.00006 0.00025
Ni9 0.00036 -0.01224 0.02089
Ni10 0.00039 -0.00944 -0.00703
Ni11 -0.00022 0.00078 0.00070
Ni12 0.00011 -0.02728 -0.02785
In1 -0.00014 0.00101 -0.00149
In2 0.00022 -0.00103 -0.00052
In3 0.00260 0.00069 -0.00242
In4 -0.00285 -0.00101 0.00175
In5 -0.00128 -0.00191 -0.00535
In6 -0.00121 0.00081 0.00361
In7 0.00137 -0.00417 0.00547
In8 0.00189 -0.00027 -0.00386

Si10 moved by -0.00070 -0.00068 0.01497
Si1 0.00006 0.00118 -0.00245
Si2 0.00003 0.00021 0.01209
Si3 0.00004 -0.00170 0.01035
Si4 0.00006 -0.00078 -0.00006
Si5 -0.00021 0.00009 0.00107
Si6 -0.00026 0.00097 0.00006
Si7 -0.00009 0.00012 -0.00675
Si8 0.00005 -0.00127 0.00116
Si9 0.00010 -0.00104 -0.00041
Si10 0.00527 0.01327 -0.13960
Si11 -0.00252 -0.01805 0.01850
Si12 0.00034 0.00147 -0.00257
Ni1 -0.00006 0.00026 -0.00067
Ni2 -0.00007 0.00024 0.00322
Ni3 -0.00022 -0.00008 0.00131
Ni4 -0.00030 0.00074 -0.00077
Ni5 0.00002 0.00019 -0.00156
Ni6 0.00023 -0.00004 0.00304
Ni7 0.00048 -0.00384 0.00276
Ni8 -0.00051 -0.00009 0.00041
Ni9 0.00038 -0.01999 0.04460
Ni10 0.00007 0.00775 0.01844
Ni11 -0.00025 0.00086 0.00054
Ni12 -0.00311 0.02039 0.02425
In1 -0.00015 0.00090 -0.00174
In2 0.00020 -0.00124 -0.00060
In3 0.00231 0.00077 -0.00052
In4 -0.00289 -0.00103 0.00209
In5 -0.00121 -0.00182 -0.00521
In6 -0.00099 0.00091 0.00906
In7 0.00130 0.00111 0.01418
In8 0.00190 -0.00049 -0.00428

Si10 moved by 0.00070 0.00068 -0.01497
Si1 0.00008 0.00153 -0.00255
Si2 0.00021 0.00091 -0.01148
Si3 -0.00003 0.00193 -0.01158
Si4 0.00003 -0.00083 -0.00038
Si5 -0.00023 -0.00054 0.00076
Si6 -0.00021 -0.00058 -0.00157
Si7 0.00045 -0.00206 0.00757
Si8 -0.00007 -0.00153 0.00104
Si9 0.00017 -0.00090 -0.00057
Si10 -0.00640 -0.01112 0.13641
Si11 0.00204 0.01636 -0.01332
Si12 0.00012 0.00183 -0.00204
Ni1 -0.00011 0.00041 -0.00023
Ni2 -0.00002 0.00005 -0.00109
Ni3 -0.00024 0.00005 0.00168
Ni4 -0.00020 0.00066 -0.00058
Ni5 0.00002 0.00028 -0.00098
Ni6 0.00022 0.00011 0.00303
Ni7 -0.00039 0.00311 -0.00421
Ni8 -0.00066 -0.00006 0.00023
Ni9 0.00009 0.01672 -0.04232
Ni10 0.00075 -0.00551 -0.01579
Ni11 -0.00021 0.00085 0.00077
Ni12 0.00375 -0.02101 -0.02750
In1 -0.00015 0.00133 -0.00141
In2 0.00023 -0.00110 -0.00051
In3 0.00276 0.00060 -0.00360
In4 -0.00250 -0.00101 0.00105
In5 -0.00131 -0.00198 -0.00534
In6 -0.00147 0.00150 -0.00032
In7 0.00147 -0.00017 -0.00177
In8 0.00184 0.00016 -0.00340

Si11 moved by 0.01500 -0.00001 -0.00004
Si1 0.00003 0.00128 -0.00254
Si2 0.00114 0.00054 0.00027
Si3 0.00010 0.00012 -0.00076
Si4 0.00001 -0.00077 -0.00016
Si5 -0.00017 -0.00026 0.00098
Si6 -0.00064 0.00020 -0.00075
Si7 0.00392 -0.00082 0.00073
Si8 -0.00006 -0.00128 0.00115
Si9 0.00018 -0.00094 -0.00039
Si10 0.03726 0.00052 0.00110
Si11 -0.12968 -0.00317 -0.00030
Si12 0.00015 0.00157 -0.00246
Ni1 -0.00002 0.00037 -0.00049
Ni2 -0.00010 0.00016 0.00101
Ni3 -0.00024 -0.00011 0.00151
Ni4 -0.00024 0.00076 -0.00070
Ni5 0.00049 0.00023 -0.00128
Ni6 0.00026 0.00000 0.00296
Ni7 0.07234 0.00230 0.00159
Ni8 -0.00038 -0.00010 0.00034
Ni9 -0.00186 -0.00071 -0.00058
Ni10 0.00244 0.00052 0.00041
Ni11 -0.00029 0.00091 0.00041
Ni12 -0.00013 -0.00007 -0.00171
In1 -0.00004 0.00109 -0.00149
In2 0.00020 -0.00113 -0.00054
In3 0.00281 0.00089 -0.00149
In4 -0.00275 -0.00115 0.00226
In5 -0.00107 -0.00205 -0.00508
In6 -0.00129 -0.00030 0.00329
In7 0.01588 0.00150 0.00637
In8 0.00175 -0.00011 -0.00367

Si11 moved by -0.01500 0.00001 0.00004
Si1 0.00010 0.00142 -0.00246
Si2 -0.00090 0.00055 0.00021
Si3 -0.00009 0.00013 -0.00073
Si4 0.00007 -0.00084 -0.00029
Si5 -0.00027 -0.00018 0.00084
Si6 0.00016 0.00022 -0.00076
Si7 -0.00356 -0.00101 0.00024
Si8 0.00004 -0.00151 0.00105
Si9 0.00008 -0.00101 -0.00058
Si10 -0.03791 -0.00087 0.00212
Si11 0.12900 -0.00124 0.00180
Si12 0.00031 0.00174 -0.00214
Ni1 -0.00015 0.00029 -0.00040
Ni2 0.00002 0.00013 0.00119
Ni3 -0.00022 0.00008 0.00149
Ni4 -0.00026 0.00065 -0.00064
Ni5 -0.00045 0.00019 -0.00123
Ni6 0.00018 0.00006 0.00312
Ni7 -0.07218 -0.00016 -0.00055
Ni8 -0.00079 -0.00006 0.00033
Ni9 0.00228 -0.00069 -0.00038
Ni10 -0.00163 0.00069 0.00056
Ni11 -0.00017 0.00080 0.00087
Ni12 0.00049 0.00034 -0.00151
In1 -0.00026 0.00115 -0.00163
In2 0.00023 -0.00122 -0.00055
In3 0.00229 0.00047 -0.00262
In4 -0.00263 -0.00089 0.00088
In5 -0.00144 -0.00174 -0.00545
In6 -0.00117 0.00270 0.00578
In7 -0.01313 0.00002 0.00546
In8 0.00199 -0.00023 -0.00401

Si11 moved by -0.00006 0.01500 -0.00001
Si1 0.00005 0.00140 -0.00240
Si2 0.00017 0.00034 -0.00019
Si3 -0.00004 0.00034 -0.00025
Si4 0.00002 -0.00082 -0.00012
Si5 -0.00021 -0.00013 0.00112
Si6 -0.00022 -0.00004 -0.00063
Si7 0.00018 0.00265 0.00916
Si8 -0.00007 -0.00142 0.00114
Si9 0.00022 -0.00112 -0.00061
Si10 0.00029 0.02302 -0.01493
Si11 -0.00094 -0.16437 -0.00909
Si12 0.00012 0.00213 -0.00208
Ni1 -0.00008 0.00040 -0.00076
Ni2 0.00000 -0.00014 0.00045
Ni3 -0.00024 0.00002 0.00141
Ni4 -0.00025 0.00057 -0.00065
Ni5 0.00002 0.00032 -0.00166
Ni6 0.00023 -0.00001 0.00287
Ni7 0.00072 0.02775 0.02171
Ni8 -0.00061 -0.00004 0.00042
Ni9 0.00023 0.00157 0.00121
Ni10 0.00042 0.00183 0.00033
Ni11 -0.00026 0.00072 0.00072
Ni12 0.00020 0.09018 -0.00682
In1 -0.00017 0.00092 -0.00166
In2 0.00021 -0.00107 -0.00072
In3 0.00259 0.00106 -0.00251
In4 -0.00250 -0.00102 0.00096
In5 -0.00136 -0.00186 -0.00570
In6 -0.00138 0.00560 0.01989
In7 0.00081 0.01134 -0.00657
In8 0.00183 -0.00012 -0.00403

Si11 moved by 0.00006 -0.01500 0.00001
Si1 0.00008 0.00131 -0.00261
Si2 0.00007 0.00069 0.00067
Si3 0.00005 -0.00008 -0.00124
Si4 0.00006 -0.00079 -0.00031
Si5 -0.00024 -0.00032 0.00072
Si6 -0.00025 0.00046 -0.00087
Si7 0.00018 -0.00457 -0.00802
Si8 0.00004 -0.00138 0.00106
Si9 0.00004 -0.00082 -0.00037
Si10 -0.00094 -0.02192 0.01746
Si11 0.00030 0.16471 0.01275
Si12 0.00034 0.00118 -0.00252
Ni1 -0.00009 0.00027 -0.00014
Ni2 -0.00008 0.00043 0.00169
Ni3 -0.00022 -0.00004 0.00159
Ni4 -0.00025 0.00083 -0.00069
Ni5 0.00002 0.00012 -0.00086
Ni6 0.00021 0.00008 0.00319
Ni7 -0.00063 -0.02818 -0.02282
Ni8 -0.00056 -0.00011 0.00025
Ni9 0.00020 -0.00299 -0.00207
Ni10 0.00039 -0.00065 0.00066
Ni11 -0.00020 0.00099 0.00058
Ni12 0.00016 -0.09296 0.00426
In1 -0.00013 0.00131 -0.00146
In2 0.00021 -0.00127 -0.00038
In3 0.00250 0.00031 -0.00161
In4 -0.00291 -0.00101 0.00220
In5 -0.00115 -0.00193 -0.00484
In6 -0.00106 -0.00311 -0.01130
In7 0.00193 -0.01031 0.01871
In8 0.00191 -0.00022 -0.00366

Si11 moved by -0.00070 -0.00068 0.01497
Si1 0.00006 0.00125 -0.00252
Si2 0.00001 0.00148 0.00200
Si3 0.00001 0.00027 0.00072
Si4 0.00003 -0.00090 -0.00048
Si5 -0.00022 -0.00006 0.00067
Si6 -0.00014 0.00027 -0.00141
Si7 0.00004 0.00512 0.02205
Si8 -0.00009 -0.00153 0.00089
Si9 0.00026 -0.00100 -0.00059
Si10 -0.00238 -0.02060 0.01664
Si11 0.00465 -0.00462 -0.10142
Si12 0.00009 0.00188 -0.00115
Ni1 -0.00009 0.00003 -0.00020
Ni2 0.00005 -0.00133 0.00247
Ni3 -0.00026 0.00036 0.00172
Ni4 -0.00022 0.00064 -0.00079
Ni5 -0.00002 0.00016 -0.00213
Ni6 0.00022 -0.00010 0.00299
Ni7 -0.00209 0.01488 0.01832
Ni8 -0.00056 0.00000 -0.00053
Ni9 0.00032 0.00026 -0.00297
Ni10 0.00038 0.00150 0.00654
Ni11 -0.00014 0.00057 0.00066
Ni12 -0.00023 0.00160 -0.00011
In1 -0.00018 0.00092 -0.00149
In2 0.00023 -0.00110 -0.00030
In3 0.00243 0.00083 -0.00259
In4 -0.00272 -0.00052 0.00181
In5 -0.00124 -0.00232 -0.00582
In6 -0.00078 0.01638 0.03355
In7 0.00045 -0.01367 0.01783
In8 0.00211 -0.00067 -0.00434

Si11 moved by 0.00070 0.00068 -0.01497
Si1 0.00008 0.00146 -0.00249
Si2 0.00023 -0.00046 -0.00139
Si3 0.00000 0.00000 -0.00217
Si4 0.00004 -0.00072 0.00004
Si5 -0.00022 -0.00038 0.00115
Si6 -0.00033 0.00015 -0.00009
Si7 0.00033 -0.00647 -0.02031
Si8 0.00006 -0.00127 0.00128
Si9 0.00000 -0.00094 -0.00039
Si10 0.00158 0.02110 -0.01487
Si11 -0.00499 0.00232 0.10820
Si12 0.00037 0.00144 -0.00344
Ni1 -0.00008 0.00063 -0.00069
Ni2 -0.00012 0.00162 -0.00033
Ni3 -0.00020 -0.00038 0.00128
Ni4 -0.00028 0.00075 -0.00053
Ni5 0.00005 0.00028 -0.00043
Ni6 0.00022 0.00016 0.00306
Ni7 0.00192 -0.01499 -0.01996
Ni8 -0.00061 -0.00014 0.00118
Ni9 0.00009 -0.00173 0.00210
Ni10 0.00043 -0.00032 -0.00558
Ni11 -0.00032 0.00113 0.00064
Ni12 0.00061 -0.00138 -0.00350
In1 -0.00012 0.00130 -0.00162
In2 0.00020 -0.00123 -0.00081
In3 0.00267 0.00054 -0.00157
In4 -0.00271 -0.00152 0.00140
In5 -0.00127 -0.00150 -0.00476
In6 -0.00163 -0.01498 -0.02657
In7 0.00236 0.01518 -0.00553
In8 0.00163 0.00035 -0.00331

Si12 moved by 0.01500 -0.00001 -0.00004
Si1 0.00119 0.00133 -0.00245
Si2 0.00011 0.00045 0.00015
Si3 -0.00003 0.00016 -0.00081
Si4 0.00011 -0.00081 -0.00016
Si5 0.00018 -0.00026 0.00096
Si6 -0.00019 0.00019 -0.00074
Si7 0.00014 -0.00083 0.00049
Si8 0.00384 -0.00129 0.00139
Si9 0.03718 0.00060 -0.00160
Si10 -0.00027 0.00068 0.00102
Si11 -0.00040 -0.00129 0.00245
Si12 -0.12886 0.00176 -0.00168
Ni1 -0.00009 0.00035 -0.00056
Ni2 0.00002 0.00014 0.00111
Ni3 -0.00218 -0.00012 0.00131
Ni4 0.00198 0.00062 -0.00079
Ni5 -0.00001 0.00026 -0.00125
Ni6 -0.00008 0.00005 0.00303
Ni7 0.00025 -0.00030 -0.00087
Ni8 0.07147 -0.00013 0.00000
Ni9 0.00022 -0.00075 -0.00046
Ni10 0.00038 0.00061 0.00051
Ni11 -0.00037 0.00040 0.00054
Ni12 0.00017 0.00000 -0.00186
In1 -0.00012 0.00111 -0.00152
In2 0.00001 -0.00116 -0.00053
In3 0.00246 0.00067 -0.00130
In4 -0.00252 -0.00088 0.00213
In5 0.01338 -0.00144 -0.00431
In6 -0.00137 0.00128 0.00460
In7 0.00160 0.00033 0.00639
In8 0.00178 -0.00173 -0.00522

Si12 moved by -0.01500 0.00001 0.00004
Si1 -0.00105 0.00138 -0.00254
Si2 0.00013 0.00063 0.00034
Si3 0.00004 0.00010 -0.00068
Si4 -0.00003 -0.00082 -0.00029
Si5 -0.00062 -0.00018 0.00088
Si6 -0.00029 0.00023 -0.00075
Si7 0.00022 -0.00100 0.00043
Si8 -0.00386 -0.00152 0.00076
Si9 -0.03690 -0.00096 -0.00076
Si10 -0.00036 0.00057 0.00079
Si11 -0.00024 -0.00107 0.00275
Si12 0.12937 0.00366 0.00074
Ni1 -0.00008 0.00031 -0.00037
Ni2 -0.00010 0.00016 0.00105
Ni3 0.00172 0.00007 0.00171
Ni4 -0.00248 0.00075 -0.00051
Ni5 0.00004 0.00017 -0.00127
Ni6 0.00052 0.00002 0.00305
Ni7 -0.00017 -0.00031 -0.00088
Ni8 -0.07272 -0.00279 -0.00213
Ni9 0.00020 -0.00068 -0.00050
Ni10 0.00043 0.00057 0.00051
Ni11 -0.00009 0.00097 0.00077
Ni12 0.00019 -0.00007 -0.00132
In1 -0.00018 0.00113 -0.00160
In2 0.00041 -0.00119 -0.00056
In3 0.00262 0.00068 -0.00279
In4 -0.00288 -0.00115 0.00104
In5 -0.01587 -0.00286 -0.00557
In6 -0.00110 0.00111 0.00427
In7 0.00117 0.00069 0.00609
In8 0.00196 0.00140 -0.00264

Si12 moved by -0.00006 0.01500 -0.00001
Si1 0.00004 0.00118 -0.00338
Si2 0.00008 0.00054 0.00036
Si3 0.00003 0.00018 -0.00076
Si4 0.00004 -0.00086 0.00026
Si5 -0.00030 -0.00018 0.00099
Si6 -0.00027 0.00006 -0.00068
Si7 0.00014 -0.00091 0.00056
Si8 -0.00009 0.00237 0.01021
Si9 0.00085 0.02158 -0.01637
Si10 -0.00026 0.00044 0.00072
Si11 -0.00040 -0.00070 0.00284
Si12 -0.00038 -0.16606 -0.01289
Ni1 -0.00004 0.00034 -0.00055
Ni2 -0.00003 0.00019 0.00082
Ni3 -0.00026 0.00236 0.00329
Ni4 -0.00021 0.00185 -0.00115
Ni5 0.00004 0.00031 -0.00125
Ni6 0.00029 0.00000 0.00264
Ni7 0.00005 -0.00032 -0.00067
Ni8 0.00017 0.02813 0.02159
Ni9 0.00020 -0.00068 -0.00050
Ni10 0.00039 0.00063 0.00038
Ni11 -0.00023 0.09498 -0.00469
Ni12 0.00015 -0.00014 -0.00162
In1 -0.00015 0.00114 -0.00130
In2 0.00023 -0.00108 -0.00060
In3 0.00269 0.00089 -0.00273
In4 -0.00263 -0.00082 0.00115
In5 -0.00194 0.00880 -0.01817
In6 -0.00125 0.00120 0.00421
In7 0.00128 0.00055 0.00595
In8 0.00178 0.00406 0.01133

Si12 moved by 0.00006 -0.01500 0.00001
Si1 0.00010 0.00155 -0.00162
Si2 0.00017 0.00054 0.00014
Si3 -0.00002 0.00008 -0.00073
Si4 0.00004 -0.00074 -0.00070
Si5 -0.00015 -0.00027 0.00085
Si6 -0.00021 0.00035 -0.00080
Si7 0.00022 -0.00092 0.00035
Si8 0.00007 -0.00507 -0.00829
Si9 -0.00057 -0.02338 0.01466
Si10 -0.00037 0.00082 0.00109
Si11 -0.00024 -0.00165 0.00236
Si12 0.00083 0.16666 0.00979
Ni1 -0.00013 0.00030 -0.00035
Ni2 -0.00005 0.00010 0.00135
Ni3 -0.00020 -0.00240 -0.00036
Ni4 -0.00029 -0.00043 -0.00015
Ni5 0.00000 0.00012 -0.00129
Ni6 0.00015 0.00006 0.00341
Ni7 0.00004 -0.00029 -0.00107
Ni8 -0.00135 -0.02848 -0.02156
Ni9 0.00022 -0.00075 -0.00045
Ni10 0.00042 0.00054 0.00064
Ni11 -0.00023 -0.09050 0.00547
Ni12 0.00021 0.00007 -0.00158
In1 -0.00015 0.00109 -0.00181
In2 0.00020 -0.00126 -0.00049
In3 0.00241 0.00047 -0.00137
In4 -0.00277 -0.00122 0.00203
In5 -0.00054 -0.01260 0.00801
In6 -0.00122 0.00120 0.00467
In7 0.00148 0.00047 0.00654
In8 0.00193 -0.00448 -0.01873

Si12 moved by -0.00070 -0.00068 0.01497
Si1 0.00001 0.00149 -0.00129
Si2 0.00011 0.00057 0.00017
Si3 -0.00002 0.00005 -0.00070
Si4 0.00010 -0.00023 0.00090
Si5 -0.00026 0.00022 0.00184
Si6 -0.00025 0.00009 -0.00032
Si7 0.00013 -0.00112 0.00032
Si8 -0.00006 0.00490 0.02268
Si9 -0.00181 -0.02153 0.01489
Si10 -0.00024 0.00051 0.00064
Si11 -0.00047 -0.00097 0.00374
Si12 0.00473 -0.00212 -0.10583
Ni1 -0.00008 -0.00152 0.00120
Ni2 -0.00003 0.00000 0.00104
Ni3 -0.00015 0.00135 -0.00095
Ni4 -0.00026 0.00149 0.00516
Ni5 0.00003 0.00011 -0.00152
Ni6 0.00024 -0.00039 0.00221
Ni7 0.00010 -0.00025 -0.00143
Ni8 -0.00243 0.01448 0.01852
Ni9 0.00021 -0.00035 -0.00021
Ni10 0.00041 0.00063 0.00019
Ni11 -0.00072 0.00240 0.00196
Ni12 0.00029 -0.00023 -0.00156
In1 -0.00012 0.00111 -0.00159
In2 0.00019 -0.00085 -0.00069
In3 0.00249 0.00146 -0.00185
In4 -0.00273 -0.00110 0.00131
In5 -0.00203 -0.01615 0.00624
In6 -0.00096 0.00060 0.00387
In7 0.00140 0.00010 0.00573
In8 0.00219 0.01526 0.02530

Si12 moved by 0.00070 0.00068 -0.01497
Si1 0.00013 0.00126 -0.00383
Si2 0.00013 0.00051 0.00032
Si3 0.00003 0.00022 -0.00079
Si4 -0.00002 -0.00139 -0.00137
Si5 -0.00018 -0.00068 0.00001
Si6 -0.00022 0.00032 -0.00116
Si7 0.00023 -0.00071 0.00062
Si8 0.00002 -0.00818 -0.02132
Si9 0.00224 0.02031 -0.01586
Si10 -0.00039 0.00073 0.00116
Si11 -0.00017 -0.00138 0.00146
Si12 -0.00457 0.00550 0.09983
Ni1 -0.00009 0.00221 -0.00208
Ni2 -0.00005 0.00029 0.00113
Ni3 -0.00031 -0.00138 0.00388
Ni4 -0.00025 -0.00007 -0.00645
Ni5 0.00000 0.00033 -0.00102
Ni6 0.00020 0.00046 0.00384
Ni7 -0.00002 -0.00036 -0.00031
Ni8 0.00151 -0.01515 -0.01793
Ni9 0.00022 -0.00108 -0.00075
Ni10 0.00040 0.00055 0.00080
Ni11 0.00024 -0.00099 -0.00027
Ni12 0.00007 0.00017 -0.00163
In1 -0.00017 0.00112 -0.00152
In2 0.00024 -0.00149 -0.00041
In3 0.00264 -0.00009 -0.00230
In4 -0.00269 -0.00094 0.00191
In5 -0.00052 0.01184 -0.01656
In6 -0.00151 0.00179 0.00498
In7 0.00137 0.00092 0.00679
In8 0.00150 -0.01463 -0.03118

Ni1 moved by 0.01500 -0.00001 -0.00004
Si1 0.04052 0.00139 -0.00096
Si2 0.00037 0.00062 0.00028
Si3 0.00009 0.00009 -0.00069
Si4 -0.00314 -0.00132 -0.00041
Si5 0.05731 0.00173 -0.00092
Si6 -0.00088 0.00021 -0.00072
Si7 0.00021 -0.00096 0.00051
Si8 0.00166 -0.00138 0.00102
Si9 0.00223 -0.00096 -0.00050
Si10 -0.00026 0.00063 0.00093
Si11 -0.00025 -0.00117 0.00259
Si12 0.00023 0.00170 -0.00232
Ni1 -0.10830 -0.00061 0.00071
Ni2 0.00037 0.00012 0.00096
Ni3 -0.01377 -0.00026 0.00111
Ni4 -0.01177 0.00071 -0.00066
Ni5 0.00052 0.00023 -0.00129
Ni6 0.03226 -0.00022 0.00265
Ni7 0.00004 -0.00028 -0.00085
Ni8 -0.00077 -0.00016 0.00036
Ni9 0.00022 -0.00072 -0.00050
Ni10 0.00026 0.00060 0.00047
Ni11 0.00014 0.00089 0.00069
Ni12 0.00014 -0.00005 -0.00162
In1 0.00180 0.00116 -0.00151
In2 0.00013 -0.00124 -0.00041
In3 0.00254 0.00066 -0.00204
In4 -0.00267 -0.00100 0.00160
In5 -0.00132 -0.00187 -0.00529
In6 -0.00125 0.00121 0.00440
In7 0.00138 0.00048 0.00627
In8 0.00194 -0.00021 -0.00385

Ni1 moved by -0.01500 0.00001 0.00004
Si1 -0.04036 0.00116 -0.00125
Si2 -0.00013 0.00046 0.00023
Si3 -0.00008 0.00016 -0.00080
Si4 0.00323 -0.00051 -0.00012
Si5 -0.05771 0.00043 0.00023
Si6 0.00041 0.00023 -0.00075
Si7 0.00014 -0.00086 0.00040
Si8 -0.00168 -0.00141 0.00112
Si9 -0.00198 -0.00099 -0.00052
Si10 -0.00037 0.00062 0.00088
Si11 -0.00039 -0.00118 0.00260
Si12 0.00024 0.00162 -0.00233
Ni1 0.10805 0.00082 -0.00008
Ni2 -0.00045 0.00017 0.00120
Ni3 0.01332 -0.00001 0.00144
Ni4 0.01128 0.00078 -0.00083
Ni5 -0.00049 0.00020 -0.00127
Ni6 -0.03183 -0.00125 0.00222
Ni7 0.00004 -0.00033 -0.00088
Ni8 -0.00040 0.00000 0.00039
Ni9 0.00020 -0.00072 -0.00046
Ni10 0.00055 0.00058 0.00053
Ni11 -0.00061 0.00081 0.00064
Ni12 0.00022 -0.00002 -0.00158
In1 -0.00210 0.00106 -0.00157
In2 0.00030 -0.00117 -0.00054
In3 0.00256 0.00069 -0.00206
In4 -0.00274 -0.00102 0.00156
In5 -0.00119 -0.00193 -0.00526
In6 -0.00121 0.00117 0.00447
In7 0.00139 0.00055 0.00623
In8 0.00179 -0.00012 -0.00383

Ni1 moved by -0.00006 0.01500 -0.00001
Si1 -0.00023 0.00530 -0.00578
Si2 0.00010 0.00053 0.00046
Si3 0.00001 0.00037 -0.00055
Si4 -0.00002 0.08216 -0.00373
Si5 0.00014 0.02600 -0.01323
Si6 -0.00026 0.00007 -0.00038
Si7 0.00018 -0.00084 0.00049
Si8 -0.00001 -0.00117 0.00258
Si9 0.00015 -0.00049 -0.00063
Si10 -0.00030 0.00058 0.00082
Si11 -0.00028 -0.00111 0.00230
Si12 0.00025 0.00169 -0.00415
Ni1 -0.00051 -0.15428 -0.00549
Ni2 -0.00005 0.00019 0.00093
Ni3 -0.00012 0.00878 0.03270
Ni4 -0.00023 0.00994 -0.02154
Ni5 0.00002 0.00053 -0.00165
Ni6 0.00067 0.02365 0.01772
Ni7 0.00004 -0.00034 -0.00064
Ni8 -0.00057 -0.00200 0.00057
Ni9 0.00021 -0.00051 -0.00068
Ni10 0.00042 0.00032 0.00060
Ni11 -0.00024 0.00051 0.00181
Ni12 0.00018 -0.00009 -0.00147
In1 -0.00020 0.00220 -0.00123
In2 0.00019 -0.00155 -0.00094
In3 0.00253 0.00065 -0.00199
In4 -0.00268 -0.00096 0.00163
In5 -0.00125 -0.00155 -0.00542
In6 -0.00127 0.00127 0.00456
In7 0.00133 0.00059 0.00612
In8 0.00180 -0.00043 -0.00378

Ni1 moved by 0.00006 -0.01500 0.00001
Si1 0.00037 -0.00272 0.00045
Si2 0.00014 0.00055 0.00004
Si3 0.00000 -0.00012 -0.00094
Si4 0.00009 -0.08368 0.00366
Si5 -0.00058 -0.02633 0.01462
Si6 -0.00022 0.00036 -0.00111
Si7 0.00018 -0.00099 0.00041
Si8 -0.00001 -0.00161 -0.00024
Si9 0.00011 -0.00147 -0.00033
Si10 -0.00033 0.00067 0.00097
Si11 -0.00036 -0.00124 0.00289
Si12 0.00022 0.00165 -0.00042
Ni1 0.00035 0.15514 0.00459
Ni2 -0.00003 0.00010 0.00126
Ni3 -0.00034 -0.00890 -0.02923
Ni4 -0.00027 -0.00868 0.02086
Ni5 0.00002 -0.00010 -0.00091
Ni6 -0.00023 -0.02363 -0.01253
Ni7 0.00004 -0.00027 -0.00108
Ni8 -0.00060 0.00183 0.00004
Ni9 0.00022 -0.00091 -0.00026
Ni10 0.00039 0.00085 0.00042
Ni11 -0.00022 0.00118 -0.00053
Ni12 0.00018 0.00001 -0.00172
In1 -0.00010 0.00006 -0.00189
In2 0.00023 -0.00081 -0.00011
In3 0.00256 0.00070 -0.00210
In4 -0.00273 -0.00105 0.00153
In5 -0.00126 -0.00224 -0.00512
In6 -0.00120 0.00113 0.00432
In7 0.00143 0.00042 0.00637
In8 0.00195 0.00008 -0.00391

Ni1 moved by -0.00070 -0.00068 0.01497
Si1 -0.00151 0.00094 0.02389
Si2 0.00008 0.00044 -0.00039
Si3 0.00002 0.00016 -0.00235
Si4 0.00022 -0.00571 -0.00032
Si5 -0.00347 -0.01453 0.02284
Si6 -0.00026 0.00136 -0.00007
Si7 0.00016 -0.00094 0.00053
Si8 0.00009 -0.00064 0.00446
Si9 0.00004 -0.00079 0.00221
Si10 -0.00031 0.00053 0.00069
Si11 -0.00037 -0.00149 0.00284
Si12 0.00014 0.00156 -0.00057
Ni1 0.00499 0.00208 -0.14444
Ni2 -0.00004 -0.00114 0.00520
Ni3 0.00040 0.02480 0.04902
Ni4 0.00027 -0.01602 0.03306
Ni5 0.00006 0.00007 0.00085
Ni6 -0.00111 0.01361 0.01105
Ni7 0.00005 -0.00010 -0.00096
Ni8 -0.00072 0.00013 -0.01069
Ni9 0.00022 -0.00062 0.00033
Ni10 0.00041 0.00076 0.00049
Ni11 -0.00024 0.00044 0.00076
Ni12 0.00016 -0.00003 -0.00172
In1 -0.00026 -0.00050 0.00263
In2 0.00033 -0.00361 -0.00179
In3 0.00224 0.00071 -0.00196
In4 -0.00220 -0.00123 0.00181
In5 -0.00124 -0.00145 -0.00439
In6 -0.00127 0.00116 0.00441
In7 0.00143 0.00050 0.00629
In8 0.00171 -0.00043 -0.00371

Ni1 moved by 0.00070 0.00068 -0.01497
Si1 0.00137 0.00145 -0.02765
Si2 0.00016 0.00066 0.00090
Si3 0.00000 0.00007 0.00086
Si4 -0.00014 0.00405 -0.00042
Si5 0.00334 0.01499 -0.02135
Si6 -0.00022 -0.00097 -0.00138
Si7 0.00020 -0.00088 0.00037
Si8 -0.00012 -0.00209 -0.00201
Si9 0.00022 -0.00117 -0.00304
Si10 -0.00033 0.00071 0.00112
Si11 -0.00028 -0.00086 0.00235
Si12 0.00032 0.00177 -0.00400
Ni1 -0.00534 -0.00182 0.13812
Ni2 -0.00004 0.00143 -0.00313
Ni3 -0.00083 -0.02334 -0.04365
Ni4 -0.00074 0.01608 -0.03247
Ni5 -0.00002 0.00038 -0.00336
Ni6 0.00165 -0.01365 -0.00473
Ni7 0.00003 -0.00051 -0.00072
Ni8 -0.00046 -0.00028 0.01117
Ni9 0.00021 -0.00081 -0.00125
Ni10 0.00040 0.00044 0.00051
Ni11 -0.00022 0.00118 0.00044
Ni12 0.00020 -0.00005 -0.00151
In1 -0.00003 0.00270 -0.00576
In2 0.00009 0.00115 0.00083
In3 0.00286 0.00062 -0.00212
In4 -0.00320 -0.00077 0.00137
In5 -0.00126 -0.00233 -0.00613
In6 -0.00120 0.00123 0.00447
In7 0.00134 0.00052 0.00618
In8 0.00203 0.00010 -0.00399

Ni2 moved by 0.01500 -0.00001 -0.00004
Si1 0.00037 0.00135 -0.00254
Si2 0.03702 0.00065 -0.00155
Si3 -0.00573 -0.00043 -0.00062
Si4 -0.00011 -0.00082 -0.00022
Si5 0.00037 -0.00021 0.00094
Si6 0.07815 0.00236 0.00090
Si7 0.00116 -0.00100 0.00056
Si8 0.00014 -0.00140 0.00107
Si9 0.00014 -0.00098 -0.00049
Si10 0.00145 0.00063 0.00098
Si11 -0.00038 -0.00115 0.00269
Si12 0.00029 0.00166 -0.00229
Ni1 0.00033 0.00032 -0.00042
Ni2 -0.13226 -0.00079 0.00004
Ni3 -0.00026 0.00000 0.00154
Ni4 -0.00033 0.00069 -0.00066
Ni5 0.04697 -0.00041 -0.00077
Ni6 -0.00027 0.00005 0.00303
Ni7 -0.00056 -0.00025 -0.00098
Ni8 -0.00058 -0.00010 0.00033
Ni9 -0.00975 -0.00073 -0.00043
Ni10 -0.01306 0.00035 0.00095
Ni11 -0.00026 0.00088 0.00063
Ni12 0.00063 0.00001 -0.00163
In1 -0.00454 0.00120 -0.00164
In2 0.00039 -0.00118 -0.00056
In3 0.00258 0.00067 -0.00203
In4 -0.00270 -0.00101 0.00158
In5 -0.00122 -0.00190 -0.00525
In6 -0.00116 0.00115 0.00438
In7 0.00133 0.00055 0.00628
In8 0.00184 -0.00018 -0.00384

Ni2 moved by -0.01500 0.00001 0.00004
Si1 -0.00024 0.00137 -0.00249
Si2 -0.03675 0.00023 -0.00060
Si3 0.00575 0.00033 -0.00080
Si4 0.00019 -0.00080 -0.00022
Si5 -0.00081 -0.00024 0.00092
Si6 -0.07857 0.00111 0.00043
Si7 -0.00080 -0.00086 0.00043
Si8 -0.00016 -0.00140 0.00113
Si9 0.00012 -0.00097 -0.00048
Si10 -0.00208 0.00064 0.00087
Si11 -0.00027 -0.00123 0.00252
Si12 0.00017 0.00165 -0.00230
Ni1 -0.00050 0.00033 -0.00045
Ni2 0.13206 0.00103 -0.00029
Ni3 -0.00021 -0.00002 0.00147
Ni4 -0.00018 0.00071 -0.00068
Ni5 -0.04693 -0.00152 -0.00023
Ni6 0.00071 0.00004 0.00304
Ni7 0.00064 -0.00034 -0.00081
Ni8 -0.00059 -0.00005 0.00031
Ni9 0.01018 -0.00062 -0.00035
Ni10 0.01388 0.00058 0.00053
Ni11 -0.00021 0.00083 0.00066
Ni12 -0.00027 -0.00006 -0.00158
In1 0.00424 0.00110 -0.00158
In2 0.00003 -0.00117 -0.00054
In3 0.00252 0.00068 -0.00208
In4 -0.00270 -0.00101 0.00158
In5 -0.00129 -0.00190 -0.00530
In6 -0.00131 0.00124 0.00449
In7 0.00143 0.00046 0.00620
In8 0.00190 -0.00015 -0.00383

Ni2 moved by -0.00006 0.01500 -0.00001
Si1 0.00005 0.00144 -0.00233
Si2 -0.00018 0.00279 0.00481
Si3 -0.00014 0.08359 -0.00009
Si4 0.00003 -0.00083 -0.00027
Si5 -0.00017 0.00016 0.00126
Si6 0.00024 0.03026 0.01724
Si7 0.00016 -0.00108 -0.00030
Si8 -0.00004 -0.00138 0.00098
Si9 0.00015 -0.00100 -0.00043
Si10 -0.00033 0.00177 0.00106
Si11 -0.00031 -0.00147 0.00112
Si12 0.00022 0.00170 -0.00245
Ni1 -0.00012 0.00037 -0.00175
Ni2 -0.00052 -0.16333 0.01868
Ni3 -0.00021 0.00000 0.00153
Ni4 -0.00024 0.00088 -0.00080
Ni5 0.00029 0.03463 -0.01965
Ni6 0.00021 0.00042 0.00374
Ni7 0.00010 -0.00169 -0.00071
Ni8 -0.00057 -0.00017 0.00064
Ni9 0.00031 0.00530 0.01193
Ni10 0.00040 0.00640 -0.02659
Ni11 -0.00024 0.00081 0.00067
Ni12 0.00022 -0.00003 -0.00065
In1 -0.00008 0.00221 -0.00763
In2 0.00025 -0.00116 -0.00130
In3 0.00257 0.00082 -0.00207
In4 -0.00277 -0.00110 0.00165
In5 -0.00124 -0.00194 -0.00535
In6 -0.00127 0.00106 0.00467
In7 0.00140 0.00062 0.00622
In8 0.00183 -0.00006 -0.00385

Ni2 moved by 0.00006 -0.01500 0.00001
Si1 0.00009 0.00128 -0.00269
Si2 0.00043 -0.00175 -0.00405
Si3 0.00013 -0.08221 -0.00204
Si4 0.00006 -0.00079 -0.00016
Si5 -0.00027 -0.00063 0.00058
Si6 -0.00071 -0.02974 -0.01816
Si7 0.00020 -0.00076 0.00108
Si8 0.00002 -0.00143 0.00122
Si9 0.00011 -0.00095 -0.00053
Si10 -0.00030 -0.00051 0.00076
Si11 -0.00033 -0.00090 0.00410
Si12 0.00024 0.00161 -0.00215
Ni1 -0.00006 0.00029 0.00083
Ni2 0.00045 0.16280 -0.01674
Ni3 -0.00025 -0.00004 0.00147
Ni4 -0.00027 0.00053 -0.00055
Ni5 -0.00024 -0.03433 0.01815
Ni6 0.00023 -0.00035 0.00236
Ni7 -0.00002 0.00111 -0.00099
Ni8 -0.00060 0.00002 0.00000
Ni9 0.00012 -0.00693 -0.01340
Ni10 0.00041 -0.00536 0.02725
Ni11 -0.00022 0.00090 0.00063
Ni12 0.00014 -0.00002 -0.00258
In1 -0.00022 0.00012 0.00440
In2 0.00018 -0.00120 0.00028
In3 0.00253 0.00052 -0.00203
In4 -0.00263 -0.00092 0.00151
In5 -0.00126 -0.00186 -0.00520
In6 -0.00120 0.00134 0.00420
In7 0.00137 0.00039 0.00626
In8 0.00191 -0.00027 -0.00383

Ni2 moved by -0.00070 -0.00068 0.01497
Si1 0.00007 0.00156 -0.00418
Si2 -0.00203 -0.00121 0.02384
Si3 0.00021 -0.00259 0.00597
Si4 0.00008 -0.00108 -0.00180
Si5 -0.00012 -0.00121 -0.00170
Si6 -0.00350 0.02289 0.01821
Si7 0.00022 -0.00036 0.00267
Si8 -0.00003 -0.00138 0.00143
Si9 0.00010 -0.00096 -0.00066
Si10 -0.00044 0.00089 0.00300
Si11 -0.00041 -0.00177 0.00405
Si12 0.00026 0.00140 -0.00234
Ni1 -0.00021 0.00016 0.00382
Ni2 0.00615 0.02500 -0.14025
Ni3 -0.00022 -0.00012 0.00182
Ni4 -0.00025 0.00091 -0.00040
Ni5 -0.00259 -0.02285 -0.00495
Ni6 0.00022 0.00037 0.00181
Ni7 -0.00003 -0.00033 -0.01001
Ni8 -0.00054 -0.00011 -0.00003
Ni9 0.00073 0.00632 0.01869
Ni10 0.00126 -0.02097 0.04820
Ni11 -0.00027 0.00090 0.00104
Ni12 0.00009 0.00032 -0.00052
In1 0.00013 -0.00285 0.02929
In2 0.00028 -0.00211 0.00128
In3 0.00297 0.00012 -0.00224
In4 -0.00290 -0.00064 0.00153
In5 -0.00120 -0.00198 -0.00530
In6 -0.00125 0.00108 0.00468
In7 0.00135 0.00080 0.00690
In8 0.00188 -0.00022 -0.00385

Ni2 moved by 0.00070 0.00068 -0.01497
Si1 0.00006 0.00114 -0.00084
Si2 0.00256 0.00205 -0.02436
Si3 -0.00020 0.00276 -0.00715
Si4 0.00000 -0.00054 0.00135
Si5 -0.00033 0.00071 0.00349
Si6 0.00275 -0.02187 -0.01963
Si7 0.00014 -0.00150 -0.00199
Si8 0.00000 -0.00142 0.00078
Si9 0.00016 -0.00099 -0.00029
Si10 -0.00019 0.00037 -0.00132
Si11 -0.00024 -0.00056 0.00118
Si12 0.00020 0.00193 -0.00224
Ni1 0.00004 0.00049 -0.00460
Ni2 -0.00602 -0.02508 0.14492
Ni3 -0.00024 0.00011 0.00118
Ni4 -0.00025 0.00048 -0.00096
Ni5 0.00248 0.02307 0.00214
Ni6 0.00022 -0.00025 0.00417
Ni7 0.00012 -0.00023 0.00854
Ni8 -0.00063 -0.00005 0.00061
Ni9 -0.00033 -0.00871 -0.02090
Ni10 -0.00050 0.02365 -0.04992
Ni11 -0.00019 0.00081 0.00026
Ni12 0.00027 -0.00030 -0.00266
In1 -0.00040 0.00469 -0.03000
In2 0.00014 -0.00019 -0.00218
In3 0.00211 0.00123 -0.00189
In4 -0.00248 -0.00139 0.00163
In5 -0.00131 -0.00183 -0.00523
In6 -0.00122 0.00130 0.00418
In7 0.00142 0.00019 0.00555
In8 0.00187 -0.00009 -0.00383

Ni3 moved by 0.01500 -0.00001 -0.00004
Si1 0.05640 0.00094 -0.00281
Si2 0.00015 0.00053 0.00024
Si3 0.00002 0.00016 -0.00076
Si4 0.00593 -0.00079 0.00014
Si5 0.00180 -0.00021 0.00096
Si6 0.00011 0.00021 -0.00072
Si7 0.00022 -0.00092 0.00044
Si8 0.08302 0.00136 0.00254
Si9 0.00278 -0.00103 -0.00049
Si10 -0.00037 0.00065 0.00091
Si11 -0.00033 -0.00118 0.00256
Si12 -0.00171 0.00158 -0.00227
Ni1 -0.01363 0.00035 -0.00043
Ni2 -0.00007 0.00016 0.00108
Ni3 -0.09440 -0.00161 -0.00001
Ni4 -0.03166 -0.00013 -0.00063
Ni5 -0.00004 0.00020 -0.00126
Ni6 -0.00092 -0.00002 0.00297
Ni7 0.00004 -0.00031 -0.00089
Ni8 -0.01148 0.00005 0.00032
Ni9 0.00025 -0.00069 -0.00047
Ni10 0.00044 0.00056 0.00053
Ni11 0.00273 0.00083 0.00069
Ni12 0.00023 -0.00006 -0.00156
In1 0.00006 0.00108 -0.00157
In2 -0.00054 -0.00112 -0.00063
In3 0.00254 0.00074 -0.00203
In4 -0.00276 -0.00096 0.00169
In5 -0.00090 -0.00184 -0.00528
In6 -0.00124 0.00119 0.00444
In7 0.00145 0.00049 0.00622
In8 0.00189 -0.00022 -0.00394

Ni3 moved by -0.01500 0.00001 0.00004
Si1 -0.05631 -0.00104 -0.00369
Si2 0.00009 0.00054 0.00024
Si3 -0.00001 0.00011 -0.00073
Si4 -0.00585 -0.00089 -0.00028
Si5 -0.00224 -0.00022 0.00103
Si6 -0.00058 0.00020 -0.00075
Si7 0.00014 -0.00090 0.00047
Si8 -0.08299 -0.00045 0.00196
Si9 -0.00253 -0.00083 -0.00087
Si10 -0.00027 0.00060 0.00089
Si11 -0.00031 -0.00117 0.00263
Si12 0.00218 0.00167 -0.00225
Ni1 0.01345 0.00039 -0.00013
Ni2 -0.00002 0.00013 0.00107
Ni3 0.09395 0.00065 0.00211
Ni4 0.03116 0.00152 -0.00070
Ni5 0.00008 0.00023 -0.00127
Ni6 0.00136 0.00014 0.00302
Ni7 0.00004 -0.00029 -0.00084
Ni8 0.01029 -0.00025 0.00003
Ni9 0.00018 -0.00074 -0.00048
Ni10 0.00038 0.00062 0.00049
Ni11 -0.00319 0.00083 0.00059
Ni12 0.00013 -0.00002 -0.00163
In1 -0.00035 0.00115 -0.00156
In2 0.00096 -0.00119 -0.00050
In3 0.00256 0.00061 -0.00207
In4 -0.00265 -0.00107 0.00147
In5 -0.00162 -0.00196 -0.00526
In6 -0.00122 0.00120 0.00443
In7 0.00131 0.00052 0.00628
In8 0.00186 -0.00011 -0.00372

Ni3 moved by -0.00006 0.01500 -0.00001
Si1 0.00101 0.02597 0.00472
Si2 0.00009 0.00077 0.00058
Si3 0.00002 0.00001 -0.00115
Si4 -0.00007 0.00929 -0.00960
Si5 -0.00014 0.00180 0.00096
Si6 -0.00025 0.00018 -0.00022
Si7 0.00016 -0.00103 0.00045
Si8 0.00063 0.02805 0.01835
Si9 0.00016 0.01068 -0.01557
Si10 -0.00028 0.00052 0.00083
Si11 -0.00041 -0.00114 0.00296
Si12 0.00015 0.00403 -0.00079
Ni1 -0.00010 0.00915 0.02370
Ni2 -0.00003 0.00017 0.00096
Ni3 -0.00129 -0.29328 -0.04036
Ni4 -0.00070 0.19565 0.00627
Ni5 0.00002 0.00051 -0.00087
Ni6 0.00022 0.00172 0.00325
Ni7 0.00002 -0.00033 -0.00070
Ni8 -0.00051 0.00746 0.01077
Ni9 0.00023 -0.00060 -0.00025
Ni10 0.00039 0.00079 -0.00004
Ni11 -0.00026 0.00020 -0.00156
Ni12 0.00020 -0.00009 -0.00178
In1 -0.00016 0.00120 -0.00091
In2 0.00020 -0.00119 -0.00040
In3 0.00268 0.00071 -0.00218
In4 -0.00272 -0.00100 0.00192
In5 -0.00120 -0.00188 -0.00527
In6 -0.00118 0.00099 0.00424
In7 0.00134 0.00057 0.00626
In8 0.00179 0.00013 -0.00457

Ni3 moved by 0.00006 -0.01500 0.00001
Si1 -0.00088 -0.02397 -0.01056
Si2 0.00016 0.00030 -0.00008
Si3 -0.00001 0.00026 -0.00034
Si4 0.00015 -0.01081 0.00840
Si5 -0.00030 -0.00224 0.00095
Si6 -0.00022 0.00024 -0.00126
Si7 0.00020 -0.00080 0.00046
Si8 -0.00066 -0.03039 -0.01506
Si9 0.00011 -0.01273 0.01551
Si10 -0.00035 0.00073 0.00097
Si11 -0.00023 -0.00121 0.00223
Si12 0.00032 -0.00072 -0.00372
Ni1 -0.00007 -0.00852 -0.02528
Ni2 -0.00005 0.00013 0.00120
Ni3 0.00086 0.29301 0.04308
Ni4 0.00017 -0.19397 -0.00760
Ni5 0.00002 -0.00008 -0.00167
Ni6 0.00022 -0.00166 0.00275
Ni7 0.00006 -0.00028 -0.00103
Ni8 -0.00065 -0.00738 -0.00955
Ni9 0.00019 -0.00082 -0.00071
Ni10 0.00042 0.00038 0.00107
Ni11 -0.00021 0.00154 0.00274
Ni12 0.00016 0.00002 -0.00141
In1 -0.00014 0.00102 -0.00220
In2 0.00022 -0.00113 -0.00068
In3 0.00243 0.00064 -0.00192
In4 -0.00269 -0.00102 0.00123
In5 -0.00131 -0.00194 -0.00528
In6 -0.00129 0.00141 0.00464
In7 0.00143 0.00045 0.00624
In8 0.00195 -0.00044 -0.00311

Ni3 moved by -0.00070 -0.00068 0.01497
Si1 -0.00193 0.00896 0.00908
Si2 0.00008 0.00074 0.00022
Si3 0.00001 -0.00009 -0.00123
Si4 -0.00029 -0.01057 0.01411
Si5 -0.00021 0.00195 0.00841
Si6 -0.00032 0.00054 0.00003
Si7 0.00013 -0.00107 0.00059
Si8 -0.00344 0.01708 0.01571
Si9 0.00020 -0.02217 0.04438
Si10 -0.00029 0.00057 0.00072
Si11 -0.00030 -0.00127 0.00280
Si12 0.00012 0.00337 -0.00462
Ni1 0.00051 0.02988 0.04495
Ni2 0.00000 0.00018 0.00139
Ni3 0.00285 -0.02776 -0.13933
Ni4 0.00116 -0.01484 -0.03029
Ni5 0.00002 0.00019 -0.00072
Ni6 0.00029 -0.00017 0.00524
Ni7 0.00005 -0.00026 -0.00062
Ni8 -0.00003 0.01480 0.02335
Ni9 0.00023 -0.00057 -0.00018
Ni10 0.00040 0.00080 0.00016
Ni11 -0.00035 0.00049 0.00905
Ni12 0.00021 0.00000 -0.00160
In1 -0.00014 0.00051 -0.00147
In2 0.00024 0.00011 -0.00082
In3 0.00276 0.00078 -0.00221
In4 -0.00269 -0.00125 0.00163
In5 -0.00126 -0.00247 -0.00583
In6 -0.00118 0.00099 0.00403
In7 0.00132 0.00058 0.00667
In8 0.00184 -0.00005 -0.00360

Ni3 moved by 0.00070 0.00068 -0.01497
Si1 0.00224 -0.00645 -0.01404
Si2 0.00016 0.00033 0.00025
Si3 0.00000 0.00036 -0.00025
Si4 0.00037 0.01027 -0.01631
Si5 -0.00022 -0.00245 -0.00638
Si6 -0.00016 -0.00015 -0.00148
Si7 0.00023 -0.00076 0.00032
Si8 0.00316 -0.01949 -0.01365
Si9 0.00010 0.01823 -0.04228
Si10 -0.00035 0.00068 0.00109
Si11 -0.00033 -0.00108 0.00240
Si12 0.00034 -0.00006 0.00019
Ni1 -0.00072 -0.03118 -0.04830
Ni2 -0.00008 0.00012 0.00074
Ni3 -0.00326 0.02896 0.14218
Ni4 -0.00166 0.01632 0.02904
Ni5 0.00002 0.00024 -0.00188
Ni6 0.00015 0.00023 0.00060
Ni7 0.00003 -0.00036 -0.00110
Ni8 -0.00112 -0.01380 -0.02137
Ni9 0.00020 -0.00084 -0.00076
Ni10 0.00041 0.00037 0.00087
Ni11 -0.00012 0.00128 -0.00782
Ni12 0.00015 -0.00007 -0.00162
In1 -0.00016 0.00169 -0.00169
In2 0.00018 -0.00243 -0.00027
In3 0.00235 0.00057 -0.00190
In4 -0.00271 -0.00079 0.00153
In5 -0.00125 -0.00133 -0.00473
In6 -0.00128 0.00140 0.00485
In7 0.00144 0.00044 0.00583
In8 0.00190 -0.00026 -0.00408

Ni4 moved by 0.01500 -0.00001 -0.00004
Si1 0.08231 0.00384 -0.00403
Si2 0.00012 0.00050 0.00026
Si3 -0.00009 0.00014 -0.00074
Si4 0.00414 -0.00080 -0.00035
Si5 -0.00105 -0.00023 0.00094
Si6 -0.00004 0.00019 -0.00073
Si7 0.00018 -0.00088 0.00045
Si8 0.04960 -0.00118 0.00082
Si9 0.00624 -0.00092 -0.00062
Si10 -0.00032 0.00060 0.00085
Si11 -0.00031 -0.00118 0.00262
Si12 0.00246 0.00170 -0.00227
Ni1 -0.01162 0.00031 -0.00038
Ni2 -0.00011 0.00016 0.00108
Ni3 -0.03165 -0.00073 0.00148
Ni4 -0.08932 -0.00129 0.00112
Ni5 0.00018 0.00023 -0.00130
Ni6 0.00232 0.00006 0.00297
Ni7 0.00009 -0.00032 -0.00083
Ni8 -0.01428 -0.00010 0.00042
Ni9 0.00012 -0.00073 -0.00047
Ni10 0.00050 0.00061 0.00049
Ni11 -0.00059 0.00087 0.00064
Ni12 0.00019 -0.00002 -0.00162
In1 -0.00033 0.00110 -0.00157
In2 0.00076 -0.00117 -0.00051
In3 0.00258 0.00068 -0.00201
In4 -0.00268 -0.00108 0.00163
In5 -0.00187 -0.00185 -0.00522
In6 -0.00125 0.00119 0.00438
In7 0.00138 0.00049 0.00631
In8 0.00234 -0.00021 -0.00381

Ni4 moved by -0.01500 0.00001 0.00004
Si1 -0.08217 0.00254 -0.00320
Si2 0.00012 0.00058 0.00024
Si3 0.00010 0.00013 -0.00076
Si4 -0.00406 -0.00073 0.00025
Si5 0.00061 -0.00026 0.00081
Si6 -0.00043 0.00023 -0.00077
Si7 0.00018 -0.00095 0.00046
Si8 -0.04969 -0.00412 0.00279
Si9 -0.00598 -0.00106 -0.00062
Si10 -0.00031 0.00065 0.00095
Si11 -0.00033 -0.00118 0.00256
Si12 -0.00200 0.00161 -0.00245
Ni1 0.01144 0.00027 -0.00018
Ni2 0.00003 0.00013 0.00108
Ni3 0.03117 0.00066 0.00151
Ni4 0.08894 0.00148 -0.00156
Ni5 -0.00014 0.00020 -0.00120
Ni6 -0.00188 0.00000 0.00309
Ni7 -0.00001 -0.00029 -0.00090
Ni8 0.01308 0.00004 -0.00017
Ni9 0.00031 -0.00070 -0.00049
Ni10 0.00031 0.00057 0.00054
Ni11 0.00012 0.00093 0.00073
Ni12 0.00017 -0.00006 -0.00156
In1 0.00004 0.00115 -0.00156
In2 -0.00033 -0.00119 -0.00060
In3 0.00252 0.00066 -0.00208
In4 -0.00272 -0.00094 0.00153
In5 -0.00065 -0.00196 -0.00528
In6 -0.00122 0.00121 0.00450
In7 0.00138 0.00053 0.00618
In8 0.00140 -0.00012 -0.00384

Ni4 moved by -0.00006 0.01500 -0.00001
Si1 0.00028 0.03311 -0.01798
Si2 0.00015 0.00047 0.00010
Si3 -0.00001 0.00007 -0.00045
Si4 0.00007 0.00939 0.01144
Si5 -0.00025 0.00164 -0.00074
Si6 -0.00024 0.00022 -0.00116
Si7 0.00019 -0.00091 0.00034
Si8 0.00158 0.02237 -0.00651
Si9 0.00010 0.01073 0.00894
Si10 -0.00032 0.00073 0.00095
Si11 -0.00027 -0.00131 0.00253
Si12 0.00016 0.00280 -0.00150
Ni1 -0.00011 0.00974 -0.01644
Ni2 -0.00005 0.00033 0.00131
Ni3 -0.00082 0.19464 -0.00536
Ni4 -0.00138 -0.29351 0.04527
Ni5 0.00002 -0.00013 -0.00115
Ni6 0.00024 -0.00013 0.00494
Ni7 0.00006 -0.00015 -0.00116
Ni8 -0.00072 0.00650 -0.02340
Ni9 0.00020 -0.00085 -0.00052
Ni10 0.00041 0.00057 0.00092
Ni11 -0.00020 0.00350 0.00206
Ni12 0.00017 0.00006 -0.00151
In1 -0.00013 0.00153 -0.00213
In2 0.00021 -0.00072 -0.00055
In3 0.00249 0.00070 -0.00197
In4 -0.00269 -0.00107 0.00106
In5 -0.00133 -0.00190 -0.00472
In6 -0.00124 0.00138 0.00473
In7 0.00140 0.00036 0.00629
In8 0.00200 -0.00016 -0.00363

Ni4 moved by 0.00006 -0.01500 0.00001
Si1 -0.00016 -0.02978 0.01194
Si2 0.00010 0.00061 0.00039
Si3 0.00002 0.00019 -0.00105
Si4 0.00001 -0.01114 -0.01272
Si5 -0.00019 -0.00208 0.00247
Si6 -0.00023 0.00019 -0.00033
Si7 0.00017 -0.00092 0.00056
Si8 -0.00163 -0.02584 0.00960
Si9 0.00016 -0.01247 -0.00908
Si10 -0.00032 0.00052 0.00086
Si11 -0.00038 -0.00104 0.00265
Si12 0.00031 0.00052 -0.00315
Ni1 -0.00006 -0.00889 0.01491
Ni2 -0.00003 -0.00002 0.00086
Ni3 0.00038 -0.19497 0.00827
Ni4 0.00090 0.29495 -0.04634
Ni5 0.00002 0.00056 -0.00136
Ni6 0.00020 0.00025 0.00123
Ni7 0.00002 -0.00046 -0.00057
Ni8 -0.00045 -0.00667 0.02464
Ni9 0.00022 -0.00059 -0.00044
Ni10 0.00040 0.00060 0.00012
Ni11 -0.00026 -0.00176 -0.00073
Ni12 0.00019 -0.00013 -0.00168
In1 -0.00017 0.00070 -0.00097
In2 0.00021 -0.00162 -0.00055
In3 0.00261 0.00064 -0.00212
In4 -0.00271 -0.00095 0.00208
In5 -0.00118 -0.00191 -0.00581
In6 -0.00123 0.00102 0.00416
In7 0.00136 0.00066 0.00620
In8 0.00173 -0.00016 -0.00404

Ni4 moved by -0.00070 -0.00068 0.01497
Si1 -0.00421 -0.01634 0.01447
Si2 0.00010 0.00012 0.00008
Si3 0.00001 0.00042 -0.00114
Si4 -0.00014 0.01193 0.03042
Si5 -0.00022 -0.00170 -0.00241
Si6 -0.00022 0.00015 -0.00087
Si7 0.00018 -0.00062 0.00103
Si8 -0.00359 -0.01143 0.01344
Si9 -0.00005 0.00909 0.01757
Si10 -0.00032 0.00043 0.00080
Si11 -0.00035 -0.00115 0.00244
Si12 0.00000 0.00108 0.00334
Ni1 0.00059 -0.02049 0.03113
Ni2 -0.00002 0.00003 0.00133
Ni3 0.00125 -0.00190 -0.02759
Ni4 0.00496 0.05994 -0.14624
Ni5 -0.00002 0.00038 -0.00036
Ni6 0.00014 0.00123 0.00958
Ni7 0.00005 -0.00065 -0.00090
Ni8 0.00043 -0.02848 0.05227
Ni9 0.00022 -0.00070 -0.00064
Ni10 0.00038 0.00060 0.00011
Ni11 -0.00030 -0.00042 0.00443
Ni12 0.00016 0.00004 -0.00141
In1 -0.00017 0.00057 -0.00077
In2 0.00024 -0.00255 -0.00085
In3 0.00289 0.00062 -0.00286
In4 -0.00281 -0.00083 0.00204
In5 -0.00107 -0.00084 -0.00641
In6 -0.00123 0.00098 0.00384
In7 0.00138 0.00081 0.00666
In8 0.00175 -0.00031 -0.00253

Ni4 moved by 0.00070 0.00068 -0.01497
Si1 0.00461 0.01953 -0.01940
Si2 0.00014 0.00095 0.00042
Si3 0.00000 -0.00014 -0.00038
Si4 0.00022 -0.01514 -0.03330
Si5 -0.00022 0.00128 0.00408
Si6 -0.00025 0.00027 -0.00067
Si7 0.00018 -0.00120 -0.00013
Si8 0.00338 0.00824 -0.01123
Si9 0.00031 -0.00977 -0.01690
Si10 -0.00031 0.00083 0.00101
Si11 -0.00029 -0.00120 0.00271
Si12 0.00046 0.00218 -0.00813
Ni1 -0.00079 0.02266 -0.03392
Ni2 -0.00006 0.00030 0.00081
Ni3 -0.00171 0.00186 0.03050
Ni4 -0.00558 -0.05810 0.14470
Ni5 0.00006 0.00005 -0.00207
Ni6 0.00031 -0.00107 -0.00343
Ni7 0.00003 0.00004 -0.00081
Ni8 -0.00153 0.02651 -0.04875
Ni9 0.00021 -0.00074 -0.00034
Ni10 0.00044 0.00056 0.00095
Ni11 -0.00016 0.00212 -0.00298
Ni12 0.00020 -0.00011 -0.00178
In1 -0.00013 0.00169 -0.00234
In2 0.00019 0.00020 -0.00021
In3 0.00220 0.00070 -0.00122
In4 -0.00259 -0.00118 0.00112
In5 -0.00143 -0.00297 -0.00410
In6 -0.00125 0.00142 0.00505
In7 0.00139 0.00022 0.00583
In8 0.00197 -0.00001 -0.00508

Ni5 moved by 0.01500 -0.00001 -0.00004
Si1 0.00024 0.00139 -0.00252
Si2 0.00186 0.00066 0.00006
Si3 0.05738 -0.00049 -0.00177
Si4 0.00069 -0.00083 -0.00022
Si5 -0.00170 -0.00022 0.00091
Si6 -0.00166 0.00001 -0.00081
Si7 0.00103 -0.00094 0.00045
Si8 0.00002 -0.00141 0.00116
Si9 0.00005 -0.00100 -0.00047
Si10 -0.00023 0.00059 0.00091
Si11 0.00015 -0.00118 0.00260
Si12 0.00021 0.00168 -0.00228
Ni1 0.00042 0.00033 -0.00038
Ni2 0.04691 0.00177 0.00010
Ni3 -0.00029 -0.00001 0.00151
Ni4 -0.00009 0.00071 -0.00071
Ni5 -0.12790 -0.00117 0.00021
Ni6 0.00212 0.00001 0.00303
Ni7 0.00024 -0.00031 -0.00093
Ni8 -0.00052 -0.00007 0.00028
Ni9 0.00260 -0.00066 -0.00038
Ni10 -0.00018 0.00062 0.00049
Ni11 -0.00018 0.00086 0.00062
Ni12 -0.00044 0.00000 -0.00157
In1 0.01785 0.00153 -0.00078
In2 0.00085 -0.00116 -0.00057
In3 0.00256 0.00066 -0.00199
In4 -0.00270 -0.00100 0.00158
In5 -0.00124 -0.00191 -0.00521
In6 -0.00115 0.00117 0.00438
In7 0.00126 0.00055 0.00619
In8 0.00185 -0.00018 -0.00387

Ni5 moved by -0.01500 0.00001 0.00004
Si1 -0.00011 0.00134 -0.00250
Si2 -0.00162 0.00059 0.00040
Si3 -0.05742 -0.00164 -0.00234
Si4 -0.00060 -0.00079 -0.00022
Si5 0.00126 -0.00024 0.00087
Si6 0.00118 0.00067 -0.00083
Si7 -0.00067 -0.00092 0.00047
Si8 -0.00004 -0.00139 0.00105
Si9 0.00021 -0.00095 -0.00050
Si10 -0.00041 0.00064 0.00090
Si11 -0.00079 -0.00118 0.00262
Si12 0.00026 0.00163 -0.00231
Ni1 -0.00059 0.00033 -0.00049
Ni2 -0.04699 0.00084 0.00067
Ni3 -0.00017 -0.00001 0.00151
Ni4 -0.00041 0.00070 -0.00065
Ni5 0.12799 0.00066 0.00037
Ni6 -0.00168 0.00004 0.00310
Ni7 -0.00016 -0.00027 -0.00081
Ni8 -0.00065 -0.00008 0.00037
Ni9 -0.00218 -0.00075 -0.00053
Ni10 0.00099 0.00060 0.00048
Ni11 -0.00028 0.00085 0.00067
Ni12 0.00080 -0.00007 -0.00162
In1 -0.01814 0.00130 -0.00124
In2 -0.00043 -0.00121 -0.00056
In3 0.00253 0.00068 -0.00211
In4 -0.00271 -0.00102 0.00157
In5 -0.00127 -0.00188 -0.00533
In6 -0.00132 0.00122 0.00450
In7 0.00150 0.00047 0.00630
In8 0.00189 -0.00016 -0.00381

Ni5 moved by -0.00006 0.01500 -0.00001
Si1 0.00008 0.00141 -0.00290
Si2 0.00017 -0.00165 0.00080
Si3 0.00038 0.02181 0.01692
Si4 0.00004 -0.00067 0.00010
Si5 -0.00023 -0.00081 0.00010
Si6 -0.00045 0.09303 0.00708
Si7 0.00018 -0.00036 -0.00010
Si8 -0.00001 -0.00143 0.00122
Si9 0.00011 -0.00100 -0.00049
Si10 -0.00029 0.00020 0.00084
Si11 -0.00030 -0.00107 0.00254
Si12 0.00028 0.00175 -0.00241
Ni1 -0.00008 0.00064 -0.00057
Ni2 0.00031 0.03463 -0.02084
Ni3 -0.00025 0.00028 0.00150
Ni4 -0.00024 0.00036 -0.00052
Ni5 -0.00055 -0.15304 -0.00738
Ni6 0.00020 0.00130 0.00338
Ni7 0.00004 -0.00051 -0.00067
Ni8 -0.00058 0.00001 0.00018
Ni9 0.00022 -0.00099 -0.00028
Ni10 0.00036 0.00277 -0.00091
Ni11 -0.00024 0.00081 0.00085
Ni12 0.00020 0.00012 -0.00149
In1 -0.00009 0.00185 0.00991
In2 0.00019 0.00127 -0.00813
In3 0.00260 0.00063 -0.00205
In4 -0.00277 -0.00100 0.00157
In5 -0.00127 -0.00190 -0.00532
In6 -0.00127 0.00118 0.00459
In7 0.00137 0.00052 0.00634
In8 0.00189 -0.00013 -0.00387

Ni5 moved by 0.00006 -0.01500 0.00001
Si1 0.00006 0.00132 -0.00213
Si2 0.00007 0.00294 -0.00048
Si3 -0.00038 -0.02189 -0.01918
Si4 0.00004 -0.00095 -0.00055
Si5 -0.00021 0.00035 0.00172
Si6 0.00001 -0.09545 -0.00854
Si7 0.00018 -0.00151 0.00105
Si8 -0.00001 -0.00137 0.00098
Si9 0.00015 -0.00095 -0.00048
Si10 -0.00034 0.00105 0.00097
Si11 -0.00034 -0.00128 0.00265
Si12 0.00018 0.00156 -0.00220
Ni1 -0.00010 0.00001 -0.00029
Ni2 -0.00040 -0.03433 0.02200
Ni3 -0.00021 -0.00031 0.00152
Ni4 -0.00027 0.00105 -0.00083
Ni5 0.00057 0.15654 0.00634
Ni6 0.00024 -0.00125 0.00272
Ni7 0.00005 -0.00009 -0.00106
Ni8 -0.00059 -0.00016 0.00048
Ni9 0.00021 -0.00046 -0.00064
Ni10 0.00045 -0.00158 0.00183
Ni11 -0.00022 0.00090 0.00044
Ni12 0.00015 -0.00019 -0.00171
In1 -0.00021 0.00036 -0.01286
In2 0.00024 -0.00361 0.00731
In3 0.00250 0.00072 -0.00205
In4 -0.00263 -0.00103 0.00158
In5 -0.00124 -0.00190 -0.00523
In6 -0.00120 0.00122 0.00429
In7 0.00140 0.00049 0.00615
In8 0.00185 -0.00021 -0.00380

Ni5 moved by -0.00070 -0.00068 0.01497
Si1 0.00006 0.00012 -0.00386
Si2 -0.00015 0.00865 -0.00334
Si3 -0.00204 0.01961 0.02590
Si4 0.00004 -0.00033 -0.00293
Si5 -0.00016 -0.00166 -0.00686
Si6 -0.00020 -0.00884 -0.00236
Si7 0.00016 -0.00137 0.00045
Si8 -0.00002 -0.00120 0.00069
Si9 0.00015 -0.00091 -0.00028
Si10 -0.00038 0.00039 0.00063
Si11 -0.00037 -0.00158 0.00176
Si12 0.00024 0.00166 -0.00254
Ni1 -0.00011 -0.00007 0.00167
Ni2 -0.00249 -0.02019 -0.00217
Ni3 -0.00022 0.00038 0.00214
Ni4 -0.00031 0.00083 0.00016
Ni5 0.00568 0.00046 -0.06821
Ni6 0.00016 0.00212 0.01156
Ni7 0.00004 0.00094 0.00028
Ni8 -0.00060 -0.00080 0.00069
Ni9 0.00012 -0.00263 0.00711
Ni10 0.00045 0.00106 0.00361
Ni11 -0.00020 0.00089 0.00021
Ni12 0.00023 0.00009 -0.00048
In1 -0.00085 0.00615 0.01943
In2 0.00011 -0.00340 0.01591
In3 0.00254 0.00057 -0.00194
In4 -0.00262 -0.00095 0.00147
In5 -0.00126 -0.00177 -0.00524
In6 -0.00135 0.00123 0.00451
In7 0.00147 0.00074 0.00595
In8 0.00187 -0.00023 -0.00392

Ni5 moved by 0.00070 0.00068 -0.01497
Si1 0.00008 0.00261 -0.00120
Si2 0.00039 -0.00712 0.00309
Si3 0.00230 -0.02028 -0.02762
Si4 0.00004 -0.00133 0.00235
Si5 -0.00027 0.00125 0.00856
Si6 -0.00027 0.00962 0.00059
Si7 0.00020 -0.00054 0.00040
Si8 0.00000 -0.00161 0.00153
Si9 0.00011 -0.00104 -0.00070
Si10 -0.00026 0.00085 0.00123
Si11 -0.00027 -0.00077 0.00350
Si12 0.00022 0.00163 -0.00205
Ni1 -0.00006 0.00070 -0.00252
Ni2 0.00255 0.02068 0.00470
Ni3 -0.00024 -0.00039 0.00094
Ni4 -0.00020 0.00059 -0.00155
Ni5 -0.00594 0.00012 0.06479
Ni6 0.00027 -0.00212 -0.00512
Ni7 0.00004 -0.00152 -0.00206
Ni8 -0.00057 0.00064 -0.00003
Ni9 0.00030 0.00125 -0.00803
Ni10 0.00036 0.00001 -0.00271
Ni11 -0.00026 0.00083 0.00107
Ni12 0.00012 -0.00016 -0.00279
In1 0.00045 -0.00351 -0.02192
In2 0.00033 0.00061 -0.01584
In3 0.00255 0.00077 -0.00214
In4 -0.00278 -0.00108 0.00167
In5 -0.00125 -0.00202 -0.00529
In6 -0.00112 0.00116 0.00437
In7 0.00130 0.00027 0.00654
In8 0.00187 -0.00011 -0.00377

Ni6 moved by 0.01500 -0.00001 -0.00004
Si1 0.00094 0.00147 -0.00245
Si2 0.00001 0.00059 0.00024
Si3 0.00070 0.00014 -0.00071
Si4 0.04497 -0.00124 0.00024
Si5 0.00064 -0.00045 0.00088
Si6 -0.00178 0.00017 -0.00071
Si7 0.00023 -0.00096 0.00046
Si8 0.00096 -0.00144 0.00108
Si9 0.00029 -0.00099 -0.00051
Si10 -0.00037 0.00063 0.00091
Si11 -0.00028 -0.00116 0.00260
Si12 -0.00007 0.00173 -0.00228
Ni1 0.03196 0.00169 0.00021
Ni2 -0.00053 0.00013 0.00105
Ni3 -0.00137 0.00000 0.00154
Ni4 0.00184 0.00072 -0.00069
Ni5 0.00192 0.00020 -0.00127
Ni6 -0.10368 -0.00068 0.00231
Ni7 0.00006 -0.00030 -0.00081
Ni8 -0.00068 -0.00009 0.00031
Ni9 0.00027 -0.00072 -0.00050
Ni10 0.00052 0.00059 0.00052
Ni11 0.00027 0.00089 0.00068
Ni12 0.00016 -0.00002 -0.00162
In1 -0.00144 0.00112 -0.00157
In2 0.02373 -0.00127 -0.00098
In3 0.00254 0.00065 -0.00210
In4 -0.00266 -0.00102 0.00157
In5 -0.00121 -0.00189 -0.00526
In6 -0.00122 0.00120 0.00443
In7 0.00136 0.00050 0.00628
In8 0.00193 -0.00017 -0.00384

Ni6 moved by -0.01500 0.00001 0.00004
Si1 -0.00080 0.00141 -0.00250
Si2 0.00023 0.00051 0.00027
Si3 -0.00068 0.00012 -0.00077
Si4 -0.04492 -0.00234 0.00164
Si5 -0.00109 0.00017 0.00104
Si6 0.00130 0.00025 -0.00072
Si7 0.00013 -0.00088 0.00045
Si8 -0.00098 -0.00139 0.00114
Si9 -0.00003 -0.00096 -0.00045
Si10 -0.00026 0.00062 0.00090
Si11 -0.00036 -0.00119 0.00259
Si12 0.00053 0.00158 -0.00231
Ni1 -0.03213 0.00066 -0.00003
Ni2 0.00045 0.00017 0.00110
Ni3 0.00091 0.00002 0.00151
Ni4 -0.00235 0.00068 -0.00069
Ni5 -0.00188 0.00024 -0.00130
Ni6 0.10418 0.00114 0.00169
Ni7 0.00002 -0.00031 -0.00092
Ni8 -0.00049 -0.00005 0.00032
Ni9 0.00015 -0.00071 -0.00044
Ni10 0.00029 0.00059 0.00049
Ni11 -0.00073 0.00081 0.00060
Ni12 0.00019 -0.00005 -0.00158
In1 0.00114 0.00120 -0.00157
In2 -0.02331 -0.00166 -0.00159
In3 0.00256 0.00071 -0.00199
In4 -0.00274 -0.00100 0.00158
In5 -0.00130 -0.00189 -0.00528
In6 -0.00125 0.00120 0.00445
In7 0.00140 0.00051 0.00620
In8 0.00181 -0.00016 -0.00384

Ni6 moved by -0.00006 0.01500 -0.00001
Si1 0.00010 -0.00176 -0.00467
Si2 0.00013 0.00032 -0.00011
Si3 0.00001 0.00054 -0.00126
Si4 0.00030 0.01957 -0.01718
Si5 -0.00041 0.08792 -0.00420
Si6 -0.00014 -0.00008 -0.00199
Si7 0.00017 -0.00077 0.00037
Si8 0.00000 -0.00105 0.00160
Si9 0.00012 -0.00066 0.00014
Si10 -0.00031 0.00067 0.00083
Si11 -0.00035 -0.00122 0.00246
Si12 0.00025 0.00163 -0.00273
Ni1 0.00036 0.02397 0.01480
Ni2 -0.00003 0.00053 0.00139
Ni3 -0.00031 0.00169 0.00142
Ni4 -0.00023 0.00050 0.00047
Ni5 0.00001 0.00149 0.00089
Ni6 -0.00041 -0.13931 -0.00070
Ni7 0.00003 -0.00038 -0.00047
Ni8 -0.00054 -0.00040 -0.00048
Ni9 0.00022 -0.00108 -0.00074
Ni10 0.00040 0.00092 0.00092
Ni11 -0.00022 0.00069 0.00068
Ni12 0.00018 -0.00002 -0.00160
In1 -0.00024 0.00343 -0.00404
In2 0.00032 0.00358 0.01262
In3 0.00246 0.00055 -0.00200
In4 -0.00261 -0.00088 0.00159
In5 -0.00123 -0.00193 -0.00502
In6 -0.00127 0.00123 0.00453
In7 0.00139 0.00047 0.00626
In8 0.00186 -0.00015 -0.00378

Ni6 moved by 0.00006 -0.01500 0.00001
Si1 0.00004 0.00453 -0.00033
Si2 0.00011 0.00077 0.00064
Si3 0.00001 -0.00028 -0.00022
Si4 -0.00022 -0.02148 0.01722
Si5 -0.00002 -0.09005 0.00642
Si6 -0.00033 0.00051 0.00048
Si7 0.00018 -0.00107 0.00054
Si8 -0.00002 -0.00176 0.00058
Si9 0.00014 -0.00129 -0.00110
Si10 -0.00032 0.00058 0.00097
Si11 -0.00029 -0.00113 0.00273
Si12 0.00022 0.00169 -0.00187
Ni1 -0.00053 -0.02331 -0.01471
Ni2 -0.00005 -0.00024 0.00073
Ni3 -0.00015 -0.00169 0.00168
Ni4 -0.00028 0.00088 -0.00182
Ni5 0.00003 -0.00106 -0.00346
Ni6 0.00083 0.14126 0.00525
Ni7 0.00005 -0.00022 -0.00127
Ni8 -0.00062 0.00024 0.00112
Ni9 0.00021 -0.00034 -0.00021
Ni10 0.00041 0.00026 0.00008
Ni11 -0.00024 0.00102 0.00061
Ni12 0.00018 -0.00006 -0.00159
In1 -0.00006 -0.00121 0.00075
In2 0.00011 -0.00586 -0.01385
In3 0.00264 0.00080 -0.00209
In4 -0.00279 -0.00114 0.00156
In5 -0.00128 -0.00186 -0.00553
In6 -0.00120 0.00116 0.00434
In7 0.00137 0.00055 0.00624
In8 0.00188 -0.00019 -0.00391

Ni6 moved by -0.00070 -0.00068 0.01497
Si1 0.00007 -0.00694 -0.00930
Si2 0.00010 0.00227 -0.00052
Si3 -0.00006 -0.00031 -0.00152
Si4 -0.00293 -0.01906 0.02453
Si5 -0.00025 -0.00446 -0.00017
Si6 -0.00007 -0.00078 -0.00972
Si7 0.00018 -0.00115 0.00012
Si8 -0.00008 -0.00050 0.00123
Si9 0.00018 -0.00055 0.00024
Si10 -0.00030 0.00072 0.00092
Si11 -0.00040 -0.00133 0.00257
Si12 0.00023 0.00128 -0.00310
Ni1 -0.00141 0.01446 0.00737
Ni2 -0.00003 0.00081 -0.00004
Ni3 -0.00019 0.00013 0.00392
Ni4 -0.00040 0.00259 0.00583
Ni5 -0.00008 0.00051 0.00681
Ni6 0.00543 0.00388 -0.06129
Ni7 0.00003 0.00044 -0.00065
Ni8 -0.00063 -0.00196 0.00062
Ni9 0.00022 -0.00115 0.00006
Ni10 0.00042 0.00045 0.00165
Ni11 -0.00021 0.00091 -0.00014
Ni12 0.00018 0.00003 -0.00156
In1 -0.00019 0.00409 0.00601
In2 -0.00041 0.00642 0.02478
In3 0.00248 0.00032 -0.00189
In4 -0.00252 -0.00082 0.00148
In5 -0.00125 -0.00193 -0.00513
In6 -0.00138 0.00131 0.00466
In7 0.00143 0.00051 0.00621
In8 0.00184 -0.00018 -0.00397

Ni6 moved by 0.00070 0.00068 -0.01497
Si1 0.00007 0.00981 0.00446
Si2 0.00014 -0.00113 0.00106
Si3 0.00007 0.00053 0.00010
Si4 0.00272 0.01641 -0.02447
Si5 -0.00018 0.00405 0.00216
Si6 -0.00040 0.00116 0.00827
Si7 0.00018 -0.00071 0.00078
Si8 0.00005 -0.00239 0.00105
Si9 0.00009 -0.00140 -0.00120
Si10 -0.00034 0.00053 0.00089
Si11 -0.00024 -0.00101 0.00265
Si12 0.00023 0.00205 -0.00147
Ni1 0.00115 -0.01354 -0.00846
Ni2 -0.00006 -0.00053 0.00228
Ni3 -0.00027 -0.00022 -0.00075
Ni4 -0.00012 -0.00113 -0.00725
Ni5 0.00013 -0.00005 -0.00970
Ni6 -0.00473 -0.00291 0.06820
Ni7 0.00005 -0.00104 -0.00107
Ni8 -0.00054 0.00183 -0.00001
Ni9 0.00020 -0.00026 -0.00095
Ni10 0.00040 0.00072 -0.00068
Ni11 -0.00025 0.00080 0.00144
Ni12 0.00018 -0.00011 -0.00166
In1 -0.00012 -0.00163 -0.00968
In2 0.00096 -0.00923 -0.02682
In3 0.00261 0.00103 -0.00220
In4 -0.00287 -0.00121 0.00167
In5 -0.00126 -0.00188 -0.00541
In6 -0.00108 0.00108 0.00422
In7 0.00134 0.00051 0.00628
In8 0.00190 -0.00015 -0.00374

Ni7 moved by 0.01500 -0.00001 -0.00004
Si1 -0.00002 0.00139 -0.00253
Si2 0.00141 0.00051 0.00034
Si3 0.00175 0.00017 -0.00074
Si4 0.00002 -0.00082 -0.00021
Si5 -0.00015 -0.00022 0.00090
Si6 -0.00020 0.00022 -0.00070
Si7 0.04399 -0.00057 0.00136
Si8 -0.00011 -0.00142 0.00104
Si9 0.00017 -0.00099 -0.00042
Si10 -0.00537 0.00056 0.00109
Si11 0.07190 -0.00173 0.00261
Si12 0.00044 0.00166 -0.00224
Ni1 -0.00009 0.00033 -0.00044
Ni2 -0.00065 0.00020 0.00103
Ni3 -0.00023 -0.00003 0.00151
Ni4 -0.00020 0.00072 -0.00065
Ni5 0.00022 0.00020 -0.00125
Ni6 0.00024 0.00003 0.00302
Ni7 -0.14071 -0.00279 -0.00059
Ni8 -0.00041 -0.00014 0.00020
Ni9 -0.01000 -0.00081 -0.00069
Ni10 -0.01265 0.00059 0.00044
Ni11 -0.00030 0.00087 0.00058
Ni12 0.05429 0.00231 -0.00289
In1 -0.00022 0.00113 -0.00154
In2 0.00028 -0.00119 -0.00058
In3 0.00261 0.00119 -0.00193
In4 -0.00270 -0.00101 0.00191
In5 -0.00127 -0.00189 -0.00538
In6 -0.00207 0.00082 0.00455
In7 -0.00190 0.00078 0.00609
In8 0.00194 -0.00009 -0.00390

Ni7 moved by -0.01500 0.00001 0.00004
Si1 0.00016 0.00132 -0.00248
Si2 -0.00117 0.00060 0.00009
Si3 -0.00173 0.00007 -0.00081
Si4 0.00006 -0.00079 -0.00023
Si5 -0.00029 -0.00022 0.00094
Si6 -0.00027 0.00020 -0.00081
Si7 -0.04365 -0.00100 0.00250
Si8 0.00009 -0.00138 0.00115
Si9 0.00009 -0.00096 -0.00056
Si10 0.00471 0.00104 0.00073
Si11 -0.07263 -0.00347 -0.00014
Si12 0.00002 0.00165 -0.00237
Ni1 -0.00008 0.00033 -0.00046
Ni2 0.00056 0.00008 0.00118
Ni3 -0.00023 0.00000 0.00149
Ni4 -0.00031 0.00068 -0.00068
Ni5 -0.00018 0.00021 -0.00126
Ni6 0.00020 0.00004 0.00304
Ni7 0.14095 0.00169 0.00079
Ni8 -0.00076 -0.00001 0.00047
Ni9 0.01042 -0.00071 -0.00043
Ni10 0.01345 0.00080 0.00015
Ni11 -0.00016 0.00083 0.00071
Ni12 -0.05393 0.00025 -0.00186
In1 -0.00008 0.00111 -0.00156
In2 0.00014 -0.00115 -0.00050
In3 0.00249 0.00017 -0.00219
In4 -0.00270 -0.00102 0.00125
In5 -0.00124 -0.00191 -0.00517
In6 -0.00040 0.00157 0.00432
In7 0.00467 0.00020 0.00646
In8 0.00180 -0.00023 -0.00376

Ni7 moved by -0.00006 0.01500 -0.00001
Si1 0.00010 0.00125 -0.00249
Si2 0.00010 0.00059 -0.00038
Si3 0.00000 0.00135 -0.00076
Si4 0.00005 -0.00077 -0.00044
Si5 -0.00026 -0.00022 0.00056
Si6 -0.00028 -0.00014 -0.00212
Si7 -0.00014 0.00087 0.00602
Si8 0.00003 -0.00136 0.00139
Si9 0.00006 -0.00102 -0.00047
Si10 -0.00045 0.08557 0.00160
Si11 0.00069 0.02674 0.01859
Si12 0.00023 0.00164 -0.00225
Ni1 -0.00006 0.00030 -0.00025
Ni2 0.00001 -0.00127 0.00096
Ni3 -0.00024 -0.00004 0.00155
Ni4 -0.00027 0.00086 -0.00101
Ni5 0.00000 -0.00001 -0.00003
Ni6 0.00023 -0.00005 0.00377
Ni7 -0.00175 -0.16956 0.01463
Ni8 -0.00070 -0.00008 0.00028
Ni9 0.00029 0.00638 0.01302
Ni10 0.00037 0.00639 -0.02470
Ni11 -0.00025 0.00094 0.00059
Ni12 0.00097 0.04096 -0.02167
In1 -0.00016 0.00108 -0.00169
In2 0.00021 -0.00109 -0.00028
In3 0.00296 0.00059 -0.00219
In4 -0.00236 -0.00081 0.00079
In5 -0.00130 -0.00174 -0.00513
In6 -0.00137 0.00075 0.00377
In7 0.00149 0.00206 0.00203
In8 0.00181 -0.00014 -0.00370

Ni7 moved by 0.00006 -0.01500 0.00001
Si1 0.00004 0.00146 -0.00251
Si2 0.00015 0.00051 0.00098
Si3 0.00001 -0.00108 -0.00074
Si4 0.00003 -0.00084 -0.00001
Si5 -0.00018 -0.00022 0.00128
Si6 -0.00019 0.00057 0.00061
Si7 0.00050 -0.00272 -0.00528
Si8 -0.00005 -0.00144 0.00080
Si9 0.00021 -0.00092 -0.00051
Si10 -0.00016 -0.08612 0.00081
Si11 -0.00135 -0.02919 -0.01398
Si12 0.00023 0.00167 -0.00236
Ni1 -0.00011 0.00037 -0.00066
Ni2 -0.00009 0.00154 0.00117
Ni3 -0.00022 0.00001 0.00145
Ni4 -0.00024 0.00055 -0.00033
Ni5 0.00004 0.00041 -0.00247
Ni6 0.00021 0.00011 0.00230
Ni7 0.00183 0.17039 -0.01612
Ni8 -0.00047 -0.00007 0.00038
Ni9 0.00014 -0.00762 -0.01339
Ni10 0.00044 -0.00510 0.02602
Ni11 -0.00022 0.00077 0.00070
Ni12 -0.00061 -0.04082 0.01741
In1 -0.00014 0.00115 -0.00142
In2 0.00022 -0.00126 -0.00081
In3 0.00213 0.00079 -0.00192
In4 -0.00304 -0.00121 0.00236
In5 -0.00121 -0.00206 -0.00543
In6 -0.00109 0.00168 0.00504
In7 0.00128 -0.00111 0.01056
In8 0.00193 -0.00019 -0.00397

Ni7 moved by -0.00070 -0.00068 0.01497
Si1 0.00001 0.00172 -0.00252
Si2 0.00004 0.00119 0.00334
Si3 -0.00005 0.00055 0.00114
Si4 0.00000 -0.00088 -0.00042
Si5 -0.00026 -0.00089 0.00105
Si6 -0.00025 -0.00079 0.00099
Si7 -0.00303 -0.00197 0.02592
Si8 -0.00009 -0.00148 0.00103
Si9 0.00015 -0.00096 -0.00029
Si10 0.00004 -0.00315 0.00427
Si11 -0.00252 0.01947 0.02189
Si12 0.00022 0.00186 -0.00285
Ni1 -0.00008 0.00056 -0.00059
Ni2 -0.00013 0.00032 -0.00832
Ni3 -0.00025 0.00014 0.00173
Ni4 -0.00022 0.00040 -0.00073
Ni5 -0.00004 0.00038 -0.00014
Ni6 0.00027 0.00043 0.00324
Ni7 0.00568 0.02297 -0.14002
Ni8 -0.00076 0.00012 0.00096
Ni9 0.00091 0.00840 0.01978
Ni10 0.00141 -0.02249 0.05179
Ni11 -0.00025 0.00104 0.00063
Ni12 -0.00320 -0.02263 -0.00191
In1 -0.00017 0.00151 -0.00116
In2 0.00024 -0.00134 -0.00036
In3 0.00263 0.00082 -0.00428
In4 -0.00121 -0.00218 0.00065
In5 -0.00144 -0.00166 -0.00444
In6 -0.00084 0.00136 0.00759
In7 0.00148 -0.00344 0.02638
In8 0.00172 0.00061 -0.00434

Ni7 moved by 0.00070 0.00068 -0.01497
Si1 0.00012 0.00099 -0.00244
Si2 0.00020 -0.00005 -0.00263
Si3 0.00006 -0.00030 -0.00251
Si4 0.00008 -0.00073 -0.00005
Si5 -0.00018 0.00044 0.00081
Si6 -0.00022 0.00116 -0.00253
Si7 0.00307 0.00042 -0.02397
Si8 0.00006 -0.00131 0.00120
Si9 0.00011 -0.00100 -0.00071
Si10 -0.00068 0.00448 -0.00267
Si11 0.00212 -0.02238 -0.01690
Si12 0.00023 0.00146 -0.00174
Ni1 -0.00010 0.00012 -0.00034
Ni2 0.00004 -0.00007 0.01021
Ni3 -0.00021 -0.00019 0.00124
Ni4 -0.00029 0.00101 -0.00065
Ni5 0.00008 -0.00003 -0.00238
Ni6 0.00016 -0.00037 0.00284
Ni7 -0.00573 -0.02319 0.13518
Ni8 -0.00040 -0.00029 -0.00028
Ni9 -0.00046 -0.00884 -0.01945
Ni10 -0.00054 0.02217 -0.04794
Ni11 -0.00021 0.00068 0.00071
Ni12 0.00369 0.02265 -0.00100
In1 -0.00012 0.00074 -0.00190
In2 0.00018 -0.00101 -0.00071
In3 0.00244 0.00060 0.00028
In4 -0.00416 0.00015 0.00242
In5 -0.00107 -0.00211 -0.00607
In6 -0.00162 0.00094 0.00115
In7 0.00131 0.00482 -0.01577
In8 0.00203 -0.00097 -0.00340

Ni8 moved by 0.01500 -0.00001 -0.00004
Si1 0.00215 0.00127 -0.00232
Si2 0.00008 0.00051 0.00025
Si3 -0.00005 0.00013 -0.00077
Si4 0.00144 -0.00079 -0.00018
Si5 -0.00001 -0.00026 0.00101
Si6 -0.00016 0.00018 -0.00078
Si7 0.00013 -0.00085 0.00034
Si8 0.04386 -0.00124 -0.00126
Si9 -0.00445 -0.00138 -0.00027
Si10 -0.00030 0.00059 0.00098
Si11 -0.00011 -0.00120 0.00264
Si12 0.07238 0.00402 0.00047
Ni1 -0.00027 0.00034 -0.00059
Ni2 -0.00004 0.00016 0.00113
Ni3 -0.01111 0.00004 0.00156
Ni4 -0.01392 0.00046 -0.00025
Ni5 0.00008 0.00022 -0.00127
Ni6 0.00012 0.00007 0.00299
Ni7 0.00022 -0.00042 -0.00105
Ni8 -0.13992 -0.00208 -0.00130
Ni9 0.00025 -0.00071 -0.00046
Ni10 0.00039 0.00060 0.00052
Ni11 0.05253 0.00046 0.00096
Ni12 0.00014 0.00000 -0.00164
In1 -0.00008 0.00113 -0.00156
In2 0.00021 -0.00115 -0.00048
In3 0.00256 0.00072 -0.00178
In4 -0.00268 -0.00052 0.00175
In5 -0.00473 -0.00163 -0.00552
In6 -0.00117 0.00124 0.00439
In7 0.00140 0.00054 0.00615
In8 0.00106 -0.00047 -0.00367

Ni8 moved by -0.01500 0.00001 0.00004
Si1 -0.00202 0.00143 -0.00257
Si2 0.00016 0.00057 0.00025
Si3 0.00006 0.00014 -0.00072
Si4 -0.00136 -0.00083 -0.00023
Si5 -0.00043 -0.00019 0.00084
Si6 -0.00031 0.00024 -0.00072
Si7 0.00022 -0.00098 0.00058
Si8 -0.04384 -0.00180 0.00052
Si9 0.00473 -0.00086 -0.00072
Si10 -0.00033 0.00066 0.00083
Si11 -0.00053 -0.00115 0.00256
Si12 -0.07182 0.00211 -0.00235
Ni1 0.00010 0.00032 -0.00037
Ni2 -0.00005 0.00013 0.00104
Ni3 0.01066 0.00004 0.00162
Ni4 0.01344 0.00072 -0.00071
Ni5 -0.00004 0.00021 -0.00125
Ni6 0.00032 -0.00001 0.00308
Ni7 -0.00014 -0.00019 -0.00069
Ni8 0.13856 0.00231 0.00006
Ni9 0.00017 -0.00073 -0.00051
Ni10 0.00042 0.00057 0.00050
Ni11 -0.05300 -0.00133 0.00188
Ni12 0.00022 -0.00007 -0.00154
In1 -0.00022 0.00111 -0.00156
In2 0.00021 -0.00120 -0.00058
In3 0.00253 0.00064 -0.00233
In4 -0.00272 -0.00153 0.00141
In5 0.00222 -0.00212 -0.00513
In6 -0.00129 0.00115 0.00447
In7 0.00137 0.00048 0.00635
In8 0.00268 0.00015 -0.00402

Ni8 moved by -0.00006 0.01500 -0.00001
Si1 0.00008 0.00181 -0.00402
Si2 0.00014 0.00050 0.00015
Si3 0.00001 0.00007 -0.00044
Si4 0.00004 0.00021 0.00037
Si5 -0.00021 -0.00033 0.00255
Si6 -0.00022 0.00009 -0.00047
Si7 0.00020 -0.00095 0.00056
Si8 -0.00036 0.00022 0.00610
Si9 -0.00007 0.08358 -0.00043
Si10 -0.00039 0.00061 0.00089
Si11 -0.00034 -0.00115 0.00267
Si12 0.00136 0.03001 0.01416
Ni1 -0.00017 -0.00159 -0.00032
Ni2 -0.00006 0.00005 0.00105
Ni3 0.00000 0.00731 0.01586
Ni4 -0.00033 0.00723 -0.02812
Ni5 0.00002 0.00029 -0.00198
Ni6 0.00019 -0.00029 0.00112
Ni7 -0.00002 -0.00030 -0.00067
Ni8 -0.00233 -0.16868 0.01724
Ni9 0.00023 -0.00071 -0.00035
Ni10 0.00039 0.00069 0.00025
Ni11 0.00050 0.04066 -0.01847
Ni12 0.00009 0.00005 -0.00161
In1 -0.00012 0.00095 -0.00160
In2 0.00021 -0.00105 -0.00045
In3 0.00284 0.00092 -0.00275
In4 -0.00229 -0.00116 0.00150
In5 -0.00114 -0.00042 -0.00918
In6 -0.00129 0.00141 0.00453
In7 0.00136 0.00051 0.00629
In8 0.00171 -0.00054 -0.00441

Ni8 moved by 0.00006 -0.01500 0.00001
Si1 0.00006 0.00090 -0.00105
Si2 0.00010 0.00058 0.00035
Si3 0.00000 0.00019 -0.00105
Si4 0.00004 -0.00184 -0.00080
Si5 -0.00024 -0.00009 -0.00073
Si6 -0.00025 0.00033 -0.00102
Si7 0.00016 -0.00089 0.00036
Si8 0.00035 -0.00304 -0.00372
Si9 0.00030 -0.08430 -0.00114
Si10 -0.00025 0.00064 0.00093
Si11 -0.00030 -0.00121 0.00253
Si12 -0.00088 -0.02659 -0.01820
Ni1 0.00000 0.00224 -0.00056
Ni2 -0.00002 0.00024 0.00112
Ni3 -0.00046 -0.00754 -0.01345
Ni4 -0.00017 -0.00594 0.02641
Ni5 0.00002 0.00013 -0.00054
Ni6 0.00025 0.00035 0.00494
Ni7 0.00010 -0.00030 -0.00107
Ni8 0.00116 0.16773 -0.01680
Ni9 0.00020 -0.00072 -0.00060
Ni10 0.00043 0.00049 0.00077
Ni11 -0.00096 -0.03913 0.02086
Ni12 0.00027 -0.00012 -0.00159
In1 -0.00018 0.00129 -0.00152
In2 0.00022 -0.00130 -0.00065
In3 0.00225 0.00044 -0.00133
In4 -0.00309 -0.00089 0.00167
In5 -0.00137 -0.00333 -0.00147
In6 -0.00118 0.00098 0.00435
In7 0.00141 0.00051 0.00621
In8 0.00203 0.00019 -0.00321

Ni8 moved by -0.00070 -0.00068 0.01497
Si1 -0.00008 0.00170 0.00153
Si2 0.00009 0.00036 0.00016
Si3 -0.00003 0.00018 -0.00132
Si4 -0.00007 -0.00188 0.00243
Si5 -0.00024 0.00022 0.00323
Si6 -0.00023 0.00090 -0.00054
Si7 0.00008 -0.00079 0.00052
Si8 -0.00329 -0.00267 0.02566
Si9 0.00046 -0.00450 0.00370
Si10 -0.00029 0.00072 0.00102
Si11 -0.00032 -0.00110 0.00174
Si12 -0.00221 0.02216 0.01627
Ni1 -0.00011 0.00066 -0.01127
Ni2 -0.00004 0.00046 0.00081
Ni3 0.00047 0.00930 0.02295
Ni4 0.00076 -0.02275 0.04855
Ni5 -0.00003 0.00005 -0.00088
Ni6 0.00022 -0.00076 0.00345
Ni7 -0.00010 -0.00034 -0.00026
Ni8 0.00512 0.02439 -0.13772
Ni9 0.00021 -0.00066 -0.00081
Ni10 0.00043 0.00012 0.00112
Ni11 -0.00364 -0.02123 0.00066
Ni12 0.00018 0.00015 -0.00141
In1 -0.00013 0.00056 -0.00188
In2 0.00022 -0.00086 -0.00039
In3 0.00416 -0.00017 -0.00304
In4 -0.00260 -0.00131 -0.00078
In5 -0.00118 -0.00590 0.01605
In6 -0.00132 0.00195 0.00382
In7 0.00118 0.00080 0.00713
In8 0.00232 0.00025 -0.00047

Ni8 moved by 0.00070 0.00068 -0.01497
Si1 0.00022 0.00106 -0.00672
Si2 0.00015 0.00074 0.00028
Si3 0.00004 0.00007 -0.00013
Si4 0.00016 0.00026 -0.00301
Si5 -0.00020 -0.00067 -0.00144
Si6 -0.00024 -0.00049 -0.00102
Si7 0.00028 -0.00104 0.00036
Si8 0.00360 -0.00048 -0.02447
Si9 -0.00020 0.00258 -0.00452
Si10 -0.00034 0.00054 0.00083
Si11 -0.00031 -0.00126 0.00344
Si12 0.00244 -0.01828 -0.02065
Ni1 -0.00005 -0.00004 0.01057
Ni2 -0.00005 -0.00018 0.00141
Ni3 -0.00095 -0.01034 -0.02138
Ni4 -0.00133 0.02575 -0.05277
Ni5 0.00007 0.00036 -0.00165
Ni6 0.00023 0.00080 0.00271
Ni7 0.00018 -0.00025 -0.00149
Ni8 -0.00616 -0.02488 0.14171
Ni9 0.00021 -0.00077 -0.00012
Ni10 0.00039 0.00104 -0.00002
Ni11 0.00305 0.02281 0.00037
Ni12 0.00018 -0.00023 -0.00183
In1 -0.00017 0.00170 -0.00128
In2 0.00021 -0.00150 -0.00069
In3 0.00090 0.00153 -0.00096
In4 -0.00277 -0.00078 0.00383
In5 -0.00135 0.00176 -0.02473
In6 -0.00116 0.00047 0.00512
In7 0.00159 0.00021 0.00531
In8 0.00142 -0.00050 -0.00709

Ni9 moved by 0.01500 -0.00001 -0.00004
Si1 0.00001 0.00134 -0.00252
Si2 0.08082 0.00322 0.00160
Si3 0.00224 0.00014 -0.00072
Si4 -0.00005 -0.00081 -0.00022
Si5 -0.00019 -0.00023 0.00091
Si6 -0.00207 0.00021 -0.00073
Si7 0.07806 -0.00182 -0.00044
Si8 0.00000 -0.00139 0.00111
Si9 0.00014 -0.00098 -0.00046
Si10 0.00161 0.00049 0.00124
Si11 -0.00239 -0.00115 0.00259
Si12 0.00024 0.00164 -0.00231
Ni1 -0.00007 0.00033 -0.00045
Ni2 -0.01001 0.00015 0.00096
Ni3 -0.00020 0.00001 0.00152
Ni4 -0.00035 0.00069 -0.00067
Ni5 0.00241 0.00022 -0.00125
Ni6 0.00028 0.00004 0.00304
Ni7 -0.01016 -0.00028 -0.00057
Ni8 -0.00054 -0.00006 0.00033
Ni9 -0.11292 -0.00163 -0.00153
Ni10 -0.03070 -0.00029 0.00051
Ni11 -0.00024 0.00084 0.00065
Ni12 0.00274 0.00000 -0.00151
In1 0.00019 0.00112 -0.00153
In2 0.00028 -0.00117 -0.00057
In3 0.00249 0.00070 -0.00195
In4 -0.00271 -0.00093 0.00154
In5 -0.00120 -0.00191 -0.00532
In6 -0.00118 0.00116 0.00437
In7 0.00157 0.00056 0.00626
In8 0.00189 -0.00020 -0.00386

Ni9 moved by -0.01500 0.00001 0.00004
Si1 0.00012 0.00137 -0.00248
Si2 -0.08054 0.00158 0.00109
Si3 -0.00223 0.00021 -0.00118
Si4 0.00013 -0.00080 -0.00021
Si5 -0.00025 -0.00021 0.00094
Si6 0.00160 0.00017 -0.00068
Si7 -0.07775 -0.00366 -0.00082
Si8 -0.00003 -0.00142 0.00109
Si9 0.00012 -0.00097 -0.00050
Si10 -0.00223 0.00068 0.00096
Si11 0.00175 -0.00115 0.00254
Si12 0.00022 0.00166 -0.00229
Ni1 -0.00010 0.00033 -0.00045
Ni2 0.00992 0.00010 0.00094
Ni3 -0.00026 -0.00003 0.00148
Ni4 -0.00016 0.00071 -0.00067
Ni5 -0.00237 0.00019 -0.00126
Ni6 0.00016 0.00003 0.00302
Ni7 0.01025 -0.00029 -0.00088
Ni8 -0.00062 -0.00009 0.00032
Ni9 0.11336 0.00010 0.00051
Ni10 0.03151 0.00146 0.00050
Ni11 -0.00023 0.00087 0.00064
Ni12 -0.00238 -0.00003 -0.00167
In1 -0.00049 0.00113 -0.00158
In2 0.00015 -0.00119 -0.00052
In3 0.00261 0.00065 -0.00215
In4 -0.00270 -0.00109 0.00162
In5 -0.00131 -0.00189 -0.00524
In6 -0.00129 0.00124 0.00449
In7 0.00120 0.00045 0.00624
In8 0.00185 -0.00013 -0.00381

Ni9 moved by -0.00006 0.01500 -0.00001
Si1 0.00004 0.00144 -0.00272
Si2 0.00066 0.02995 0.01450
Si3 -0.00006 0.01165 -0.01819
Si4 0.00006 -0.00093 -0.00040
Si5 -0.00022 -0.00001 0.00128
Si6 -0.00026 0.00219 0.00054
Si7 0.00087 0.02731 0.01427
Si8 -0.00002 -0.00135 0.00106
Si9 0.00017 -0.00109 -0.00064
Si10 -0.00036 0.01214 -0.01741
Si11 -0.00032 0.00111 0.00364
Si12 0.00019 0.00168 -0.00193
Ni1 -0.00009 0.00053 -0.00034
Ni2 -0.00004 0.00639 0.00914
Ni3 -0.00020 0.00009 0.00164
Ni4 -0.00027 0.00057 -0.00066
Ni5 0.00005 -0.00004 -0.00327
Ni6 0.00021 -0.00034 0.00255
Ni7 0.00005 0.00656 0.00780
Ni8 -0.00057 -0.00007 0.00039
Ni9 -0.00046 -0.29259 -0.01461
Ni10 0.00001 0.19495 0.00766
Ni11 -0.00025 0.00081 0.00056
Ni12 0.00007 -0.00070 -0.00364
In1 -0.00012 0.00158 -0.00109
In2 0.00022 -0.00142 -0.00099
In3 0.00262 0.00069 -0.00157
In4 -0.00270 -0.00097 0.00158
In5 -0.00131 -0.00174 -0.00544
In6 -0.00132 0.00122 0.00379
In7 0.00144 0.00078 0.00653
In8 0.00191 -0.00041 -0.00404

Ni9 moved by 0.00006 -0.01500 0.00001
Si1 0.00009 0.00128 -0.00229
Si2 -0.00043 -0.02839 -0.01305
Si3 0.00008 -0.01139 0.01758
Si4 0.00003 -0.00068 -0.00003
Si5 -0.00021 -0.00044 0.00058
Si6 -0.00020 -0.00176 -0.00194
Si7 -0.00051 -0.02960 -0.01430
Si8 0.00000 -0.00145 0.00114
Si9 0.00010 -0.00086 -0.00034
Si10 -0.00028 -0.01092 0.01835
Si11 -0.00033 -0.00346 0.00143
Si12 0.00027 0.00162 -0.00267
Ni1 -0.00009 0.00014 -0.00056
Ni2 -0.00004 -0.00583 -0.00644
Ni3 -0.00026 -0.00013 0.00135
Ni4 -0.00024 0.00083 -0.00068
Ni5 -0.00001 0.00049 0.00065
Ni6 0.00023 0.00041 0.00349
Ni7 0.00003 -0.00743 -0.01009
Ni8 -0.00059 -0.00008 0.00027
Ni9 0.00088 0.29115 0.01359
Ni10 0.00081 -0.19378 -0.00657
Ni11 -0.00022 0.00089 0.00074
Ni12 0.00029 0.00061 0.00055
In1 -0.00018 0.00065 -0.00206
In2 0.00021 -0.00092 -0.00012
In3 0.00248 0.00066 -0.00252
In4 -0.00270 -0.00104 0.00159
In5 -0.00120 -0.00205 -0.00511
In6 -0.00116 0.00116 0.00509
In7 0.00133 0.00024 0.00600
In8 0.00183 0.00008 -0.00364

Ni9 moved by -0.00070 -0.00068 0.01497
Si1 0.00005 0.00134 -0.00302
Si2 -0.00334 0.01603 0.01332
Si3 0.00005 -0.02166 0.04414
Si4 0.00005 -0.00089 -0.00060
Si5 -0.00022 -0.00017 0.00026
Si6 -0.00018 0.00165 -0.00326
Si7 -0.00276 0.01467 0.01324
Si8 -0.00005 -0.00141 0.00128
Si9 0.00014 -0.00101 -0.00066
Si10 -0.00028 -0.01984 0.04267
Si11 -0.00032 0.00035 -0.00001
Si12 0.00025 0.00163 -0.00206
Ni1 -0.00010 0.00013 0.00033
Ni2 0.00046 0.01307 0.02170
Ni3 -0.00023 0.00021 0.00178
Ni4 -0.00024 0.00066 -0.00081
Ni5 0.00000 0.00045 0.00636
Ni6 0.00019 -0.00020 0.00351
Ni7 0.00044 0.01201 0.01833
Ni8 -0.00056 0.00005 -0.00002
Ni9 0.00423 -0.00153 -0.13247
Ni10 0.00170 -0.01389 -0.03114
Ni11 -0.00020 0.00085 0.00082
Ni12 0.00011 -0.00031 0.00692
In1 -0.00014 0.00077 -0.00109
In2 0.00020 -0.00141 -0.00039
In3 0.00260 0.00061 -0.00196
In4 -0.00264 -0.00100 0.00152
In5 -0.00127 -0.00188 -0.00499
In6 -0.00123 0.00104 0.00473
In7 0.00134 0.00001 0.00579
In8 0.00194 -0.00033 -0.00422

Ni9 moved by 0.00070 0.00068 -0.01497
Si1 0.00009 0.00137 -0.00200
Si2 0.00334 -0.01466 -0.01300
Si3 0.00000 0.01990 -0.04243
Si4 0.00003 -0.00071 0.00019
Si5 -0.00022 -0.00029 0.00163
Si6 -0.00029 -0.00125 0.00195
Si7 0.00335 -0.01681 -0.01217
Si8 0.00002 -0.00138 0.00092
Si9 0.00012 -0.00094 -0.00032
Si10 -0.00039 0.02309 -0.04397
Si11 -0.00031 -0.00271 0.00503
Si12 0.00021 0.00168 -0.00256
Ni1 -0.00007 0.00056 -0.00123
Ni2 -0.00052 -0.01168 -0.01834
Ni3 -0.00023 -0.00023 0.00120
Ni4 -0.00027 0.00073 -0.00051
Ni5 0.00003 0.00006 -0.00898
Ni6 0.00025 0.00029 0.00248
Ni7 -0.00038 -0.01373 -0.02126
Ni8 -0.00060 -0.00019 0.00067
Ni9 -0.00379 0.00016 0.13154
Ni10 -0.00089 0.01504 0.03211
Ni11 -0.00026 0.00085 0.00051
Ni12 0.00025 0.00019 -0.01004
In1 -0.00016 0.00148 -0.00204
In2 0.00022 -0.00095 -0.00071
In3 0.00249 0.00074 -0.00214
In4 -0.00277 -0.00102 0.00165
In5 -0.00124 -0.00192 -0.00558
In6 -0.00123 0.00134 0.00416
In7 0.00143 0.00100 0.00673
In8 0.00180 -0.00001 -0.00346

Ni10 moved by 0.01500 -0.00001 -0.00004
Si1 0.00009 0.00137 -0.00248
Si2 0.05402 0.00025 0.00032
Si3 0.00726 0.00017 -0.00104
Si4 0.00016 -0.00080 -0.00022
Si5 0.00003 -0.00023 0.00093
Si6 0.00140 0.00016 -0.00079
Si7 0.05036 0.00162 -0.00105
Si8 0.00001 -0.00140 0.00109
Si9 0.00008 -0.00097 -0.00052
Si10 0.00622 0.00064 0.00097
Si11 0.00172 -0.00113 0.00272
Si12 0.00021 0.00164 -0.00229
Ni1 -0.00023 0.00035 -0.00044
Ni2 -0.01352 0.00018 0.00105
Ni3 -0.00020 -0.00002 0.00150
Ni4 -0.00016 0.00071 -0.00069
Ni5 -0.00056 0.00023 -0.00121
Ni6 0.00033 0.00003 0.00305
Ni7 -0.01300 -0.00036 -0.00042
Ni8 -0.00060 -0.00010 0.00034
Ni9 -0.03089 -0.00137 -0.00057
Ni10 -0.06298 -0.00090 0.00169
Ni11 -0.00023 0.00087 0.00063
Ni12 0.00004 -0.00011 -0.00167
In1 -0.00081 0.00111 -0.00153
In2 0.00073 -0.00117 -0.00053
In3 0.00256 0.00067 -0.00201
In4 -0.00267 -0.00104 0.00165
In5 -0.00122 -0.00192 -0.00522
In6 -0.00080 0.00112 0.00440
In7 0.00081 0.00058 0.00621
In8 0.00183 -0.00014 -0.00388

Ni10 moved by -0.01500 0.00001 0.00004
Si1 0.00004 0.00134 -0.00254
Si2 -0.05382 -0.00193 0.00167
Si3 -0.00725 0.00012 -0.00076
Si4 -0.00008 -0.00080 -0.00023
Si5 -0.00047 -0.00023 0.00088
Si6 -0.00188 0.00019 -0.00086
Si7 -0.04996 -0.00089 0.00052
Si8 -0.00003 -0.00139 0.00111
Si9 0.00018 -0.00097 -0.00045
Si10 -0.00685 0.00060 0.00113
Si11 -0.00236 -0.00118 0.00261
Si12 0.00026 0.00167 -0.00230
Ni1 0.00006 0.00032 -0.00044
Ni2 0.01342 0.00018 0.00075
Ni3 -0.00026 0.00000 0.00150
Ni4 -0.00035 0.00069 -0.00064
Ni5 0.00060 0.00032 -0.00123
Ni6 0.00011 0.00004 0.00303
Ni7 0.01310 -0.00031 -0.00093
Ni8 -0.00057 -0.00006 0.00030
Ni9 0.03132 -0.00005 -0.00035
Ni10 0.06378 0.00226 -0.00072
Ni11 -0.00024 0.00083 0.00066
Ni12 0.00032 -0.00007 -0.00160
In1 0.00051 0.00112 -0.00157
In2 -0.00030 -0.00117 -0.00055
In3 0.00254 0.00068 -0.00209
In4 -0.00273 -0.00097 0.00150
In5 -0.00129 -0.00187 -0.00533
In6 -0.00167 0.00127 0.00444
In7 0.00196 0.00046 0.00627
In8 0.00191 -0.00020 -0.00379

Ni10 moved by -0.00006 0.01500 -0.00001
Si1 0.00007 0.00138 -0.00252
Si2 0.00119 0.02550 -0.00795
Si3 -0.00002 0.01183 0.00927
Si4 0.00003 -0.00084 0.00002
Si5 -0.00023 -0.00011 0.00044
Si6 -0.00024 0.00214 -0.00052
Si7 0.00135 0.02324 -0.00893
Si8 -0.00001 -0.00156 0.00092
Si9 0.00012 -0.00087 -0.00039
Si10 -0.00031 0.01064 0.00764
Si11 -0.00041 0.00006 0.00361
Si12 0.00025 0.00170 -0.00225
Ni1 -0.00008 0.00007 -0.00029
Ni2 -0.00015 0.00604 -0.02072
Ni3 -0.00026 0.00019 0.00172
Ni4 -0.00023 0.00069 -0.00066
Ni5 0.00003 0.00240 -0.00061
Ni6 0.00022 0.00036 0.00292
Ni7 -0.00007 0.00543 -0.02328
Ni8 -0.00057 0.00002 -0.00013
Ni9 -0.00043 0.19364 -0.00623
Ni10 -0.00101 -0.28428 0.04759
Ni11 -0.00023 0.00085 0.00070
Ni12 0.00027 0.00240 -0.00041
In1 -0.00016 0.00076 -0.00102
In2 0.00022 -0.00093 -0.00038
In3 0.00249 0.00073 -0.00264
In4 -0.00272 -0.00101 0.00168
In5 -0.00122 -0.00219 -0.00526
In6 -0.00110 0.00123 0.00447
In7 0.00132 0.00042 0.00680
In8 0.00188 0.00005 -0.00358

Ni10 moved by 0.00006 -0.01500 0.00001
Si1 0.00006 0.00133 -0.00248
Si2 -0.00096 -0.02522 0.00937
Si3 0.00003 -0.01131 -0.00992
Si4 0.00005 -0.00077 -0.00047
Si5 -0.00021 -0.00035 0.00137
Si6 -0.00023 -0.00172 -0.00108
Si7 -0.00098 -0.02433 0.00896
Si8 -0.00001 -0.00124 0.00130
Si9 0.00014 -0.00107 -0.00058
Si10 -0.00033 -0.00961 -0.00655
Si11 -0.00024 -0.00242 0.00167
Si12 0.00021 0.00161 -0.00234
Ni1 -0.00009 0.00060 -0.00059
Ni2 0.00007 -0.00572 0.02349
Ni3 -0.00020 -0.00022 0.00127
Ni4 -0.00027 0.00072 -0.00070
Ni5 0.00001 -0.00195 -0.00185
Ni6 0.00022 -0.00030 0.00317
Ni7 0.00015 -0.00606 0.02100
Ni8 -0.00060 -0.00018 0.00078
Ni9 0.00085 -0.19508 0.00520
Ni10 0.00183 0.28548 -0.04668
Ni11 -0.00023 0.00086 0.00060
Ni12 0.00009 -0.00249 -0.00284
In1 -0.00013 0.00146 -0.00212
In2 0.00021 -0.00140 -0.00070
In3 0.00260 0.00062 -0.00144
In4 -0.00269 -0.00100 0.00147
In5 -0.00128 -0.00160 -0.00529
In6 -0.00137 0.00115 0.00440
In7 0.00145 0.00060 0.00570
In8 0.00186 -0.00040 -0.00411

Ni10 moved by -0.00070 -0.00068 0.01497
Si1 0.00006 0.00146 -0.00274
Si2 -0.00338 -0.01048 0.01453
Si3 -0.00029 0.01084 0.02059
Si4 0.00004 -0.00065 -0.00067
Si5 -0.00020 -0.00051 0.00159
Si6 -0.00031 -0.00086 0.00632
Si7 -0.00297 -0.01120 0.01393
Si8 -0.00003 -0.00139 0.00185
Si9 0.00012 -0.00100 -0.00058
Si10 -0.00054 0.00743 0.01730
Si11 -0.00048 -0.00137 0.00868
Si12 0.00023 0.00152 -0.00259
Ni1 -0.00011 0.00044 -0.00044
Ni2 0.00094 -0.02787 0.05130
Ni3 -0.00021 -0.00058 0.00110
Ni4 -0.00028 0.00111 -0.00110
Ni5 0.00005 -0.00125 0.00188
Ni6 0.00024 0.00044 0.00426
Ni7 0.00088 -0.02500 0.04744
Ni8 -0.00057 -0.00034 0.00089
Ni9 0.00164 -0.00241 -0.03146
Ni10 0.00433 0.06047 -0.15176
Ni11 -0.00024 0.00103 0.00079
Ni12 0.00009 -0.00144 0.00178
In1 -0.00010 0.00282 -0.00279
In2 0.00017 -0.00172 -0.00040
In3 0.00242 0.00065 -0.00145
In4 -0.00234 -0.00094 0.00068
In5 -0.00127 -0.00158 -0.00479
In6 -0.00133 0.00120 0.00549
In7 0.00153 0.00159 0.00487
In8 0.00190 -0.00039 -0.00454

Ni10 moved by 0.00070 0.00068 -0.01497
Si1 0.00007 0.00125 -0.00225
Si2 0.00342 0.01112 -0.01395
Si3 0.00030 -0.00921 -0.02031
Si4 0.00004 -0.00095 0.00020
Si5 -0.00024 0.00003 0.00020
Si6 -0.00016 0.00120 -0.00800
Si7 0.00352 0.00982 -0.01308
Si8 0.00000 -0.00140 0.00037
Si9 0.00014 -0.00095 -0.00040
Si10 -0.00009 -0.00736 -0.01702
Si11 -0.00017 -0.00093 -0.00332
Si12 0.00023 0.00178 -0.00197
Ni1 -0.00006 0.00023 -0.00041
Ni2 -0.00096 0.02638 -0.04639
Ni3 -0.00025 0.00055 0.00188
Ni4 -0.00022 0.00031 -0.00028
Ni5 -0.00002 0.00168 -0.00425
Ni6 0.00020 -0.00037 0.00188
Ni7 -0.00085 0.02612 -0.05199
Ni8 -0.00059 0.00018 -0.00028
Ni9 -0.00122 0.00096 0.03062
Ni10 -0.00351 -0.05941 0.15248
Ni11 -0.00022 0.00069 0.00052
Ni12 0.00027 0.00139 -0.00511
In1 -0.00020 -0.00059 -0.00030
In2 0.00025 -0.00059 -0.00063
In3 0.00268 0.00068 -0.00265
In4 -0.00306 -0.00106 0.00246
In5 -0.00124 -0.00222 -0.00576
In6 -0.00112 0.00117 0.00332
In7 0.00123 -0.00055 0.00760
In8 0.00185 0.00005 -0.00315

Ni11 moved by 0.01500 -0.00001 -0.00004
Si1 0.00064 0.00139 -0.00259
Si2 0.00012 0.00057 0.00020
Si3 0.00001 0.00012 -0.00073
Si4 0.00004 -0.00084 -0.00022
Si5 -0.00053 -0.00019 0.00088
Si6 -0.00018 0.00023 -0.00078
Si7 0.00018 -0.00090 0.00052
Si8 0.00164 -0.00133 0.00107
Si9 0.07500 -0.00214 -0.00198
Si10 -0.00028 0.00061 0.00088
Si11 -0.00038 -0.00120 0.00269
Si12 0.00009 0.00178 -0.00287
Ni1 0.00029 0.00034 -0.00044
Ni2 -0.00007 0.00014 0.00105
Ni3 0.00273 -0.00002 0.00153
Ni4 -0.00061 0.00075 -0.00079
Ni5 0.00007 0.00020 -0.00123
Ni6 0.00072 0.00005 0.00308
Ni7 -0.00003 -0.00032 -0.00089
Ni8 0.05218 0.00216 -0.00116
Ni9 0.00021 -0.00073 -0.00045
Ni10 0.00041 0.00058 0.00050
Ni11 -0.14347 -0.00104 0.00297
Ni12 0.00035 -0.00005 -0.00173
In1 -0.00017 0.00114 -0.00158
In2 0.00040 -0.00122 -0.00053
In3 0.00250 0.00085 -0.00205
In4 -0.00297 -0.00065 0.00156
In5 0.00946 -0.00156 -0.00386
In6 -0.00098 0.00115 0.00440
In7 0.00140 0.00047 0.00629
In8 0.00123 -0.00035 -0.00376

Ni11 moved by -0.01500 0.00001 0.00004
Si1 -0.00050 0.00129 -0.00239
Si2 0.00013 0.00051 0.00030
Si3 0.00000 0.00014 -0.00076
Si4 0.00004 -0.00079 -0.00022
Si5 0.00009 -0.00025 0.00095
Si6 -0.00029 0.00019 -0.00070
Si7 0.00018 -0.00093 0.00039
Si8 -0.00167 -0.00131 0.00108
Si9 -0.07477 -0.00282 -0.00204
Si10 -0.00036 0.00064 0.00092
Si11 -0.00026 -0.00114 0.00251
Si12 0.00038 0.00188 -0.00188
Ni1 -0.00046 0.00036 -0.00045
Ni2 -0.00002 0.00015 0.00112
Ni3 -0.00319 0.00000 0.00152
Ni4 0.00010 0.00069 -0.00059
Ni5 -0.00003 0.00022 -0.00129
Ni6 -0.00028 0.00002 0.00299
Ni7 0.00011 -0.00029 -0.00085
Ni8 -0.05335 0.00027 0.00046
Ni9 0.00022 -0.00070 -0.00051
Ni10 0.00040 0.00059 0.00052
Ni11 0.14299 0.00236 0.00220
Ni12 0.00001 -0.00003 -0.00146
In1 -0.00013 0.00110 -0.00154
In2 0.00003 -0.00113 -0.00057
In3 0.00259 0.00050 -0.00202
In4 -0.00240 -0.00138 0.00158
In5 -0.01195 -0.00189 -0.00604
In6 -0.00149 0.00125 0.00447
In7 0.00137 0.00054 0.00620
In8 0.00251 -0.00005 -0.00391

Ni11 moved by -0.00006 0.01500 -0.00001
Si1 0.00007 0.00181 -0.00265
Si2 0.00011 0.00063 0.00018
Si3 -0.00001 0.00009 -0.00067
Si4 0.00004 -0.00070 0.00030
Si5 -0.00022 -0.00025 0.00058
Si6 -0.00025 0.00026 -0.00078
Si7 0.00014 -0.00100 0.00026
Si8 0.00001 -0.00328 -0.00103
Si9 0.00032 0.02545 0.02081
Si10 -0.00029 0.00070 0.00091
Si11 -0.00027 -0.00131 0.00231
Si12 0.00002 0.09306 0.00381
Ni1 -0.00005 0.00000 -0.00083
Ni2 -0.00002 0.00011 0.00113
Ni3 -0.00024 -0.00069 0.00109
Ni4 -0.00028 0.00334 -0.00186
Ni5 0.00003 0.00017 -0.00123
Ni6 0.00026 -0.00013 0.00308
Ni7 0.00007 -0.00022 -0.00068
Ni8 0.00009 0.03985 -0.02039
Ni9 0.00020 -0.00075 -0.00048
Ni10 0.00042 0.00058 0.00068
Ni11 -0.00154 -0.15731 -0.00658
Ni12 0.00019 0.00003 -0.00140
In1 -0.00015 0.00111 -0.00183
In2 0.00021 -0.00118 -0.00078
In3 0.00270 0.00078 -0.00202
In4 -0.00236 -0.00181 0.00111
In5 -0.00094 -0.00179 0.00286
In6 -0.00120 0.00134 0.00449
In7 0.00139 0.00049 0.00615
In8 0.00155 0.00063 -0.00655

Ni11 moved by 0.00006 -0.01500 0.00001
Si1 0.00006 0.00088 -0.00233
Si2 0.00013 0.00045 0.00032
Si3 0.00002 0.00017 -0.00082
Si4 0.00004 -0.00092 -0.00076
Si5 -0.00022 -0.00019 0.00124
Si6 -0.00023 0.00016 -0.00071
Si7 0.00021 -0.00084 0.00065
Si8 -0.00003 0.00068 0.00289
Si9 -0.00005 -0.02774 -0.02270
Si10 -0.00035 0.00055 0.00089
Si11 -0.00037 -0.00104 0.00288
Si12 0.00045 -0.09244 -0.00796
Ni1 -0.00012 0.00067 -0.00006
Ni2 -0.00006 0.00019 0.00103
Ni3 -0.00022 0.00065 0.00195
Ni4 -0.00022 -0.00192 0.00045
Ni5 0.00001 0.00025 -0.00129
Ni6 0.00018 0.00020 0.00299
Ni7 0.00002 -0.00039 -0.00106
Ni8 -0.00126 -0.03994 0.02005
Ni9 0.00023 -0.00067 -0.00048
Ni10 0.00039 0.00059 0.00034
Ni11 0.00105 0.16184 0.00941
Ni12 0.00017 -0.00010 -0.00178
In1 -0.00015 0.00113 -0.00128
In2 0.00022 -0.00118 -0.00031
In3 0.00240 0.00056 -0.00208
In4 -0.00304 -0.00020 0.00203
In5 -0.00157 -0.00204 -0.01330
In6 -0.00127 0.00106 0.00438
In7 0.00137 0.00053 0.00634
In8 0.00221 -0.00097 -0.00095

Ni11 moved by -0.00070 -0.00068 0.01497
Si1 0.00002 0.00143 -0.00188
Si2 0.00014 0.00061 0.00033
Si3 0.00006 0.00006 -0.00061
Si4 0.00005 -0.00086 0.00021
Si5 -0.00022 -0.00057 0.00047
Si6 -0.00023 0.00012 -0.00115
Si7 0.00018 -0.00094 0.00031
Si8 -0.00018 0.00211 0.00473
Si9 -0.00327 0.02310 0.02598
Si10 -0.00040 0.00057 0.00077
Si11 -0.00055 -0.00108 0.00261
Si12 0.00014 -0.00755 -0.00186
Ni1 -0.00008 0.00154 -0.00022
Ni2 -0.00005 0.00017 0.00146
Ni3 -0.00030 -0.00212 0.00984
Ni4 -0.00027 0.00191 0.00310
Ni5 -0.00001 0.00042 -0.00168
Ni6 0.00023 0.00008 0.00224
Ni7 -0.00002 -0.00036 -0.00093
Ni8 -0.00351 -0.02142 0.00061
Ni9 0.00022 -0.00080 -0.00034
Ni10 0.00039 0.00064 0.00064
Ni11 0.00660 0.00002 -0.05581
Ni12 0.00006 0.00011 -0.00064
In1 -0.00019 0.00107 -0.00135
In2 0.00024 -0.00137 -0.00067
In3 0.00219 0.00123 -0.00400
In4 -0.00193 -0.00168 -0.00149
In5 0.00000 0.00326 0.00610
In6 -0.00155 0.00180 0.00589
In7 0.00140 0.00071 0.00619
In8 0.00085 -0.00223 0.00116

Ni11 moved by 0.00070 0.00068 -0.01497
Si1 0.00011 0.00119 -0.00315
Si2 0.00010 0.00046 0.00020
Si3 -0.00004 0.00021 -0.00087
Si4 0.00003 -0.00077 -0.00063
Si5 -0.00022 0.00012 0.00137
Si6 -0.00024 0.00030 -0.00033
Si7 0.00018 -0.00090 0.00061
Si8 0.00015 -0.00413 -0.00369
Si9 0.00383 -0.02588 -0.02705
Si10 -0.00023 0.00068 0.00101
Si11 -0.00010 -0.00124 0.00259
Si12 0.00034 0.01097 -0.00312
Ni1 -0.00009 -0.00082 -0.00068
Ni2 -0.00003 0.00013 0.00068
Ni3 -0.00016 0.00210 -0.00688
Ni4 -0.00023 -0.00063 -0.00454
Ni5 0.00005 0.00001 -0.00084
Ni6 0.00021 0.00000 0.00382
Ni7 0.00010 -0.00025 -0.00082
Ni8 0.00247 0.02152 0.00024
Ni9 0.00021 -0.00063 -0.00065
Ni10 0.00042 0.00053 0.00038
Ni11 -0.00749 0.00143 0.05795
Ni12 0.00030 -0.00020 -0.00250
In1 -0.00011 0.00116 -0.00176
In2 0.00019 -0.00097 -0.00043
In3 0.00289 0.00014 -0.00010
In4 -0.00346 -0.00032 0.00453
In5 -0.00256 -0.00673 -0.01628
In6 -0.00092 0.00060 0.00297
In7 0.00137 0.00031 0.00627
In8 0.00294 0.00160 -0.00829

Ni12 moved by 0.01500 -0.00001 -0.00004
Si1 0.00007 0.00131 -0.00252
Si2 0.00092 0.00051 0.00020
Si3 -0.00013 0.00012 -0.00072
Si4 0.00003 -0.00078 -0.00022
Si5 -0.00017 -0.00021 0.00090
Si6 0.00024 0.00024 -0.00071
Si7 0.00202 -0.00090 0.00034
Si8 -0.00002 -0.00133 0.00112
Si9 0.00015 -0.00100 -0.00055
Si10 0.07541 0.00243 0.00244
Si11 -0.00064 -0.00138 0.00224
Si12 0.00023 0.00162 -0.00219
Ni1 -0.00013 0.00033 -0.00047
Ni2 0.00041 0.00017 0.00101
Ni3 -0.00018 0.00000 0.00154
Ni4 -0.00025 0.00069 -0.00069
Ni5 -0.00060 0.00024 -0.00123
Ni6 0.00021 0.00003 0.00303
Ni7 0.05414 -0.00061 -0.00102
Ni8 -0.00063 -0.00017 0.00032
Ni9 0.00278 -0.00082 -0.00048
Ni10 0.00026 0.00066 0.00043
Ni11 -0.00006 0.00087 0.00053
Ni12 -0.14456 -0.00162 -0.00298
In1 -0.00022 0.00110 -0.00156
In2 0.00025 -0.00115 -0.00055
In3 0.00222 0.00101 -0.00207
In4 -0.00276 -0.00081 0.00155
In5 -0.00124 -0.00187 -0.00526
In6 -0.00191 0.00109 0.00458
In7 0.01205 0.00047 0.00688
In8 0.00210 -0.00026 -0.00389

Ni12 moved by -0.01500 0.00001 0.00004
Si1 0.00007 0.00140 -0.00249
Si2 -0.00068 0.00060 0.00029
Si3 0.00014 0.00015 -0.00078
Si4 0.00005 -0.00083 -0.00023
Si5 -0.00027 -0.00024 0.00092
Si6 -0.00071 0.00018 -0.00078
Si7 -0.00166 -0.00110 0.00060
Si8 0.00000 -0.00146 0.00109
Si9 0.00012 -0.00094 -0.00042
Si10 -0.07602 0.00188 0.00232
Si11 -0.00001 -0.00133 0.00313
Si12 0.00024 0.00168 -0.00241
Ni1 -0.00005 0.00034 -0.00042
Ni2 -0.00049 0.00009 0.00116
Ni3 -0.00028 -0.00003 0.00146
Ni4 -0.00026 0.00071 -0.00065
Ni5 0.00064 0.00019 -0.00128
Ni6 0.00024 0.00003 0.00304
Ni7 -0.05407 -0.00262 0.00067
Ni8 -0.00054 0.00001 0.00033
Ni9 -0.00235 -0.00063 -0.00053
Ni10 0.00055 0.00049 0.00063
Ni11 -0.00041 0.00084 0.00076
Ni12 0.14493 0.00193 -0.00404
In1 -0.00008 0.00112 -0.00156
In2 0.00018 -0.00119 -0.00054
In3 0.00285 0.00035 -0.00202
In4 -0.00263 -0.00121 0.00159
In5 -0.00127 -0.00192 -0.00530
In6 -0.00056 0.00137 0.00428
In7 -0.00930 0.00019 0.00497
In8 0.00164 -0.00008 -0.00378

Ni12 moved by -0.00006 0.01500 -0.00001
Si1 0.00006 0.00135 -0.00243
Si2 0.00014 0.00123 -0.00029
Si3 -0.00001 -0.00012 -0.00053
Si4 0.00004 -0.00081 -0.00017
Si5 -0.00020 -0.00026 0.00083
Si6 -0.00021 0.00036 -0.00084
Si7 0.00018 -0.00258 -0.00130
Si8 -0.00005 -0.00141 0.00083
Si9 0.00016 -0.00090 -0.00050
Si10 -0.00016 0.02796 0.02335
Si11 -0.00046 0.09171 0.00796
Si12 0.00027 0.00155 -0.00250
Ni1 -0.00011 0.00028 -0.00044
Ni2 -0.00001 0.00014 0.00139
Ni3 -0.00025 -0.00007 0.00153
Ni4 -0.00023 0.00080 -0.00059
Ni5 0.00006 0.00037 -0.00112
Ni6 0.00024 0.00005 0.00311
Ni7 0.00085 0.04055 -0.02116
Ni8 -0.00054 0.00000 0.00052
Ni9 0.00021 -0.00137 -0.00078
Ni10 0.00038 0.00303 -0.00077
Ni11 -0.00024 0.00092 0.00080
Ni12 -0.00117 -0.16194 -0.01054
In1 -0.00015 0.00109 -0.00150
In2 0.00022 -0.00110 -0.00043
In3 0.00281 -0.00006 -0.00259
In4 -0.00257 -0.00094 0.00164
In5 -0.00123 -0.00197 -0.00535
In6 -0.00152 0.00189 0.00169
In7 0.00161 0.00025 0.01394
In8 0.00189 0.00000 -0.00374

Ni12 moved by 0.00006 -0.01500 0.00001
Si1 0.00008 0.00137 -0.00258
Si2 0.00010 -0.00014 0.00077
Si3 0.00002 0.00039 -0.00095
Si4 0.00004 -0.00080 -0.00027
Si5 -0.00024 -0.00019 0.00100
Si6 -0.00026 0.00005 -0.00065
Si7 0.00018 0.00054 0.00259
Si8 0.00003 -0.00138 0.00137
Si9 0.00010 -0.00105 -0.00046
Si10 -0.00049 -0.02634 -0.02063
Si11 -0.00019 -0.09145 -0.00330
Si12 0.00019 0.00176 -0.00210
Ni1 -0.00007 0.00038 -0.00045
Ni2 -0.00007 0.00015 0.00076
Ni3 -0.00021 0.00004 0.00147
Ni4 -0.00027 0.00061 -0.00075
Ni5 -0.00002 0.00006 -0.00139
Ni6 0.00020 0.00001 0.00296
Ni7 -0.00077 -0.04123 0.02042
Ni8 -0.00062 -0.00016 0.00014
Ni9 0.00021 -0.00006 -0.00021
Ni10 0.00043 -0.00186 0.00185
Ni11 -0.00022 0.00079 0.00048
Ni12 0.00156 0.15916 0.00583
In1 -0.00014 0.00114 -0.00162
In2 0.00021 -0.00124 -0.00066
In3 0.00229 0.00140 -0.00150
In4 -0.00283 -0.00107 0.00152
In5 -0.00128 -0.00182 -0.00520
In6 -0.00097 0.00050 0.00702
In7 0.00116 0.00079 -0.00154
In8 0.00185 -0.00034 -0.00394

Ni12 moved by -0.00070 -0.00068 0.01497
Si1 0.00011 0.00150 -0.00229
Si2 0.00010 0.00027 0.00062
Si3 0.00002 0.00022 -0.00146
Si4 0.00006 -0.00080 0.00006
Si5 -0.00023 -0.00013 0.00093
Si6 -0.00029 -0.00015 -0.00133
Si7 0.00002 0.00179 0.00642
Si8 -0.00004 -0.00152 0.00088
Si9 0.00005 -0.00100 -0.00068
Si10 -0.00403 0.02564 0.02698
Si11 -0.00041 -0.01089 0.00401
Si12 -0.00004 0.00162 -0.00227
Ni1 -0.00010 0.00046 -0.00053
Ni2 -0.00009 0.00109 0.00220
Ni3 -0.00020 -0.00020 0.00151
Ni4 -0.00028 0.00079 -0.00049
Ni5 0.00007 0.00031 -0.00007
Ni6 0.00020 0.00003 0.00310
Ni7 -0.00314 -0.02181 -0.00136
Ni8 -0.00063 -0.00009 0.00053
Ni9 0.00019 -0.00278 0.00793
Ni10 0.00039 0.00174 0.00413
Ni11 -0.00037 0.00105 0.00155
Ni12 0.00765 -0.00074 -0.06055
In1 -0.00009 0.00134 -0.00187
In2 0.00018 -0.00114 -0.00082
In3 0.00332 -0.00006 -0.00487
In4 -0.00303 -0.00052 -0.00027
In5 -0.00122 -0.00173 -0.00533
In6 -0.00228 -0.00016 0.00831
In7 0.00253 0.00547 0.01742
In8 0.00158 0.00039 -0.00240

Ni12 moved by 0.00070 0.00068 -0.01497
Si1 0.00003 0.00120 -0.00272
Si2 0.00014 0.00090 -0.00007
Si3 0.00000 0.00007 -0.00008
Si4 0.00003 -0.00081 -0.00052
Si5 -0.00021 -0.00032 0.00087
Si6 -0.00018 0.00056 -0.00021
Si7 0.00035 -0.00447 -0.00426
Si8 0.00001 -0.00126 0.00131
Si9 0.00020 -0.00094 -0.00027
Si10 0.00310 -0.02355 -0.02511
Si11 -0.00025 0.00844 0.00161
Si12 0.00051 0.00166 -0.00233
Ni1 -0.00007 0.00020 -0.00034
Ni2 0.00000 -0.00083 -0.00001
Ni3 -0.00027 0.00017 0.00151
Ni4 -0.00022 0.00063 -0.00086
Ni5 -0.00004 0.00011 -0.00239
Ni6 0.00024 0.00004 0.00300
Ni7 0.00309 0.02098 -0.00059
Ni8 -0.00053 -0.00007 0.00014
Ni9 0.00024 0.00132 -0.00887
Ni10 0.00042 -0.00045 -0.00300
Ni11 -0.00009 0.00067 -0.00031
Ni12 -0.00687 0.00096 0.05641
In1 -0.00020 0.00090 -0.00126
In2 0.00025 -0.00120 -0.00026
In3 0.00176 0.00138 0.00089
In4 -0.00235 -0.00152 0.00343
In5 -0.00129 -0.00206 -0.00518
In6 -0.00023 0.00281 0.00006
In7 0.00029 -0.00478 -0.00532
In8 0.00216 -0.00074 -0.00526

In1 moved by 0.01500 -0.00001 -0.00004
Si1 0.00064 0.00135 -0.00249
Si2 0.00034 0.00054 0.00025
Si3 0.00227 0.00012 -0.00066
Si4 -0.00050 -0.00084 -0.00017
Si5 -0.00265 -0.00029 0.00074
Si6 0.01613 0.00061 -0.00140
Si7 0.00045 -0.00090 0.00043
Si8 0.00019 -0.00140 0.00111
Si9 0.00003 -0.00099 -0.00050
Si10 -0.00030 0.00062 0.00091
Si11 -0.00021 -0.00120 0.00257
Si12 0.00026 0.00166 -0.00227
Ni1 0.00187 0.00028 -0.00046
Ni2 -0.00444 0.00021 0.00113
Ni3 -0.00002 -0.00002 0.00152
Ni4 -0.00044 0.00072 -0.00071
Ni5 0.01801 0.00002 -0.00172
Ni6 -0.00107 -0.00005 0.00287
Ni7 -0.00003 -0.00031 -0.00089
Ni8 -0.00052 -0.00005 0.00036
Ni9 0.00056 -0.00068 -0.00045
Ni10 -0.00025 0.00057 0.00053
Ni11 -0.00025 0.00086 0.00060
Ni12 0.00011 -0.00004 -0.00154
In1 -0.05794 0.00096 -0.00058
In2 0.02711 -0.00107 -0.00024
In3 0.00260 0.00070 -0.00202
In4 -0.00275 -0.00104 0.00155
In5 -0.00120 -0.00192 -0.00521
In6 -0.00118 0.00118 0.00443
In7 0.00134 0.00054 0.00617
In8 0.00184 -0.00014 -0.00384

In1 moved by -0.01500 0.00001 0.00004
Si1 -0.00051 0.00136 -0.00251
Si2 -0.00010 0.00055 0.00026
Si3 -0.00226 0.00010 -0.00073
Si4 0.00058 -0.00079 -0.00024
Si5 0.00221 -0.00020 0.00087
Si6 -0.01660 0.00030 -0.00091
Si7 -0.00009 -0.00094 0.00049
Si8 -0.00021 -0.00140 0.00109
Si9 0.00023 -0.00096 -0.00047
Si10 -0.00034 0.00064 0.00090
Si11 -0.00043 -0.00116 0.00262
Si12 0.00020 0.00166 -0.00232
Ni1 -0.00204 0.00036 -0.00039
Ni2 0.00435 0.00007 0.00114
Ni3 -0.00043 -0.00001 0.00149
Ni4 -0.00007 0.00068 -0.00065
Ni5 -0.01797 -0.00018 -0.00201
Ni6 0.00152 0.00013 0.00311
Ni7 0.00011 -0.00030 -0.00084
Ni8 -0.00065 -0.00010 0.00030
Ni9 -0.00013 -0.00075 -0.00051
Ni10 0.00106 0.00061 0.00050
Ni11 -0.00021 0.00085 0.00068
Ni12 0.00025 -0.00003 -0.00164
In1 0.05764 0.00228 -0.00101
In2 -0.02668 -0.00207 -0.00032
In3 0.00249 0.00065 -0.00208
In4 -0.00265 -0.00098 0.00160
In5 -0.00131 -0.00188 -0.00533
In6 -0.00129 0.00122 0.00444
In7 0.00142 0.00048 0.00631
In8 0.00190 -0.00019 -0.00384

In1 moved by -0.00006 0.01500 -0.00001
Si1 0.00008 0.00061 -0.00155
Si2 0.00014 -0.00026 0.00026
Si3 0.00005 0.00598 0.00098
Si4 0.00004 0.00001 -0.00231
Si5 -0.00042 0.00158 0.01252
Si6 -0.00011 0.01267 -0.01353
Si7 0.00019 -0.00090 0.00043
Si8 0.00000 -0.00144 0.00147
Si9 0.00014 -0.00084 -0.00035
Si10 -0.00031 0.00073 0.00069
Si11 -0.00035 -0.00137 0.00240
Si12 0.00022 0.00168 -0.00230
Ni1 -0.00005 0.00139 -0.00196
Ni2 0.00002 0.00115 -0.00261
Ni3 -0.00027 0.00008 0.00092
Ni4 -0.00027 0.00111 -0.00122
Ni5 0.00008 0.00102 0.00346
Ni6 0.00019 0.00236 0.00608
Ni7 0.00005 -0.00034 -0.00048
Ni8 -0.00058 -0.00025 -0.00025
Ni9 0.00020 -0.00026 -0.00081
Ni10 0.00041 0.00025 0.00221
Ni11 -0.00021 0.00084 0.00060
Ni12 0.00017 -0.00006 -0.00137
In1 -0.00065 -0.07945 0.00616
In2 0.00063 0.05444 -0.01069
In3 0.00256 0.00069 -0.00196
In4 -0.00270 -0.00107 0.00156
In5 -0.00126 -0.00195 -0.00508
In6 -0.00126 0.00137 0.00464
In7 0.00141 0.00038 0.00609
In8 0.00186 -0.00016 -0.00398

In1 moved by 0.00006 -0.01500 0.00001
Si1 0.00006 0.00210 -0.00348
Si2 0.00010 0.00133 0.00025
Si3 -0.00003 -0.00568 -0.00250
Si4 0.00005 -0.00162 0.00188
Si5 -0.00002 -0.00219 -0.01042
Si6 -0.00036 -0.01221 0.01169
Si7 0.00016 -0.00092 0.00047
Si8 -0.00002 -0.00135 0.00073
Si9 0.00012 -0.00111 -0.00063
Si10 -0.00032 0.00052 0.00111
Si11 -0.00029 -0.00098 0.00279
Si12 0.00024 0.00163 -0.00229
Ni1 -0.00012 -0.00074 0.00114
Ni2 -0.00010 -0.00094 0.00486
Ni3 -0.00019 -0.00010 0.00209
Ni4 -0.00023 0.00028 -0.00013
Ni5 -0.00004 -0.00045 -0.00628
Ni6 0.00025 -0.00228 0.00013
Ni7 0.00003 -0.00027 -0.00125
Ni8 -0.00059 0.00010 0.00091
Ni9 0.00022 -0.00119 -0.00015
Ni10 0.00041 0.00094 -0.00118
Ni11 -0.00025 0.00087 0.00069
Ni12 0.00019 -0.00001 -0.00181
In1 0.00031 0.08218 -0.01000
In2 -0.00017 -0.05723 0.01042
In3 0.00253 0.00065 -0.00214
In4 -0.00270 -0.00095 0.00159
In5 -0.00125 -0.00184 -0.00546
In6 -0.00121 0.00102 0.00423
In7 0.00136 0.00064 0.00640
In8 0.00188 -0.00018 -0.00370

In1 moved by -0.00070 -0.00068 0.01497
Si1 0.00005 0.00159 -0.00326
Si2 0.00005 0.00035 0.00323
Si3 -0.00002 0.00078 0.00695
Si4 0.00002 -0.00174 0.00060
Si5 -0.00017 0.01247 0.02950
Si6 -0.00126 -0.01321 0.00923
Si7 0.00015 -0.00110 0.00055
Si8 -0.00003 -0.00157 0.00122
Si9 0.00012 -0.00083 -0.00063
Si10 -0.00032 0.00055 0.00074
Si11 -0.00025 -0.00126 0.00267
Si12 0.00027 0.00191 -0.00232
Ni1 -0.00014 0.00059 0.00381
Ni2 0.00019 -0.00564 0.02936
Ni3 -0.00024 0.00062 0.00168
Ni4 -0.00025 0.00010 0.00010
Ni5 -0.00050 0.01129 0.01938
Ni6 0.00030 -0.00262 0.01098
Ni7 0.00005 -0.00044 -0.00051
Ni8 -0.00059 -0.00011 0.00006
Ni9 0.00022 -0.00026 0.00003
Ni10 0.00045 0.00116 -0.00079
Ni11 -0.00025 0.00058 0.00084
Ni12 0.00019 0.00002 -0.00190
In1 0.00249 0.01241 -0.11135
In2 -0.00103 -0.01482 -0.00138
In3 0.00252 0.00072 -0.00201
In4 -0.00276 -0.00098 0.00174
In5 -0.00127 -0.00199 -0.00531
In6 -0.00127 0.00094 0.00434
In7 0.00139 0.00065 0.00632
In8 0.00191 -0.00016 -0.00387

In1 moved by 0.00070 0.00068 -0.01497
Si1 0.00009 0.00114 -0.00173
Si2 0.00019 0.00074 -0.00279
Si3 0.00003 -0.00055 -0.00859
Si4 0.00006 0.00007 -0.00094
Si5 -0.00026 -0.01206 -0.02598
Si6 0.00087 0.01407 -0.01107
Si7 0.00021 -0.00073 0.00034
Si8 0.00001 -0.00123 0.00097
Si9 0.00014 -0.00111 -0.00035
Si10 -0.00031 0.00071 0.00105
Si11 -0.00039 -0.00109 0.00252
Si12 0.00019 0.00140 -0.00228
Ni1 -0.00003 0.00002 -0.00476
Ni2 -0.00029 0.00645 -0.02971
Ni3 -0.00022 -0.00065 0.00134
Ni4 -0.00026 0.00130 -0.00147
Ni5 0.00064 -0.01138 -0.02256
Ni6 0.00015 0.00236 -0.00423
Ni7 0.00003 -0.00017 -0.00120
Ni8 -0.00058 -0.00004 0.00062
Ni9 0.00020 -0.00118 -0.00100
Ni10 0.00036 0.00003 0.00180
Ni11 -0.00021 0.00112 0.00044
Ni12 0.00017 -0.00010 -0.00128
In1 -0.00292 -0.01099 0.10981
In2 0.00141 0.01246 0.00003
In3 0.00257 0.00063 -0.00208
In4 -0.00265 -0.00104 0.00141
In5 -0.00123 -0.00181 -0.00523
In6 -0.00119 0.00145 0.00453
In7 0.00138 0.00037 0.00617
In8 0.00183 -0.00018 -0.00381

In2 moved by 0.01500 -0.00001 -0.00004
Si1 -0.00014 0.00139 -0.00254
Si2 0.00045 0.00052 0.00025
Si3 0.00058 0.00011 -0.00076
Si4 -0.00269 -0.00079 -0.00028
Si5 0.00837 -0.00022 0.00085
Si6 -0.00226 0.00015 -0.00081
Si7 0.00019 -0.00090 0.00046
Si8 0.00007 -0.00142 0.00110
Si9 0.00028 -0.00095 -0.00049
Si10 -0.00042 0.00062 0.00088
Si11 -0.00034 -0.00118 0.00261
Si12 0.00003 0.00167 -0.00233
Ni1 -0.00017 0.00035 -0.00039
Ni2 0.00014 0.00018 0.00112
Ni3 -0.00098 -0.00003 0.00148
Ni4 0.00029 0.00071 -0.00062
Ni5 0.00066 0.00019 -0.00132
Ni6 0.02375 0.00052 0.00423
Ni7 0.00011 -0.00031 -0.00083
Ni8 -0.00059 -0.00008 0.00033
Ni9 0.00028 -0.00071 -0.00048
Ni10 0.00092 0.00060 0.00050
Ni11 -0.00005 0.00085 0.00068
Ni12 0.00022 -0.00003 -0.00162
In1 0.02675 0.00203 -0.00176
In2 -0.05608 -0.00257 -0.00140
In3 0.00250 0.00062 -0.00206
In4 -0.00265 -0.00096 0.00161
In5 -0.00128 -0.00192 -0.00532
In6 -0.00127 0.00122 0.00444
In7 0.00142 0.00049 0.00631
In8 0.00193 -0.00016 -0.00384

In2 moved by -0.01500 0.00001 0.00004
Si1 0.00028 0.00134 -0.00246
Si2 -0.00020 0.00056 0.00026
Si3 -0.00057 0.00017 -0.00076
Si4 0.00277 -0.00084 -0.00025
Si5 -0.00881 -0.00055 0.00147
Si6 0.00178 0.00035 -0.00037
Si7 0.00017 -0.00093 0.00045
Si8 -0.00009 -0.00138 0.00112
Si9 -0.00002 -0.00099 -0.00047
Si10 -0.00021 0.00063 0.00092
Si11 -0.00030 -0.00118 0.00258
Si12 0.00043 0.00164 -0.00227
Ni1 0.00000 0.00038 -0.00062
Ni2 -0.00022 0.00011 0.00097
Ni3 0.00052 0.00000 0.00150
Ni4 -0.00080 0.00070 -0.00073
Ni5 -0.00062 0.00020 -0.00108
Ni6 -0.02329 0.00021 0.00350
Ni7 -0.00003 -0.00030 -0.00090
Ni8 -0.00058 -0.00007 0.00033
Ni9 0.00015 -0.00073 -0.00048
Ni10 -0.00011 0.00058 0.00053
Ni11 -0.00042 0.00086 0.00061
Ni12 0.00014 -0.00004 -0.00156
In1 -0.02705 0.00105 -0.00191
In2 0.05650 -0.00107 -0.00147
In3 0.00259 0.00073 -0.00203
In4 -0.00275 -0.00107 0.00154
In5 -0.00122 -0.00187 -0.00522
In6 -0.00120 0.00117 0.00444
In7 0.00134 0.00053 0.00618
In8 0.00181 -0.00017 -0.00383

In2 moved by -0.00006 0.01500 -0.00001
Si1 0.00004 0.00207 -0.00268
Si2 0.00011 0.00115 0.00079
Si3 -0.00003 0.00012 -0.00157
Si4 0.00007 -0.00571 -0.00028
Si5 0.00002 0.01031 -0.00521
Si6 -0.00041 0.00576 0.01738
Si7 0.00018 -0.00090 0.00055
Si8 -0.00007 -0.00124 0.00112
Si9 0.00014 -0.00135 -0.00022
Si10 -0.00032 0.00048 0.00082
Si11 -0.00028 -0.00108 0.00266
Si12 0.00025 0.00175 -0.00198
Ni1 -0.00013 -0.00005 -0.00291
Ni2 -0.00005 0.00016 0.00009
Ni3 -0.00019 -0.00006 0.00276
Ni4 -0.00025 0.00116 -0.00203
Ni5 0.00004 0.00261 -0.00326
Ni6 0.00035 0.00464 0.01119
Ni7 0.00002 -0.00022 -0.00102
Ni8 -0.00056 0.00005 0.00065
Ni9 0.00022 -0.00096 -0.00072
Ni10 0.00041 0.00082 -0.00005
Ni11 -0.00028 0.00086 0.00044
Ni12 0.00020 0.00003 -0.00156
In1 0.00024 0.05717 -0.01313
In2 -0.00036 -0.07694 -0.00273
In3 0.00260 0.00076 -0.00211
In4 -0.00280 -0.00102 0.00158
In5 -0.00127 -0.00185 -0.00550
In6 -0.00120 0.00109 0.00437
In7 0.00136 0.00065 0.00639
In8 0.00193 -0.00024 -0.00387

In2 moved by 0.00006 -0.01500 0.00001
Si1 0.00010 0.00063 -0.00231
Si2 0.00013 -0.00006 -0.00025
Si3 0.00004 0.00015 0.00007
Si4 0.00001 0.00416 -0.00028
Si5 -0.00047 -0.01076 0.00729
Si6 -0.00006 -0.00523 -0.01930
Si7 0.00017 -0.00093 0.00035
Si8 0.00005 -0.00155 0.00108
Si9 0.00012 -0.00059 -0.00074
Si10 -0.00032 0.00076 0.00097
Si11 -0.00036 -0.00127 0.00253
Si12 0.00022 0.00156 -0.00263
Ni1 -0.00005 0.00069 0.00190
Ni2 -0.00004 0.00011 0.00202
Ni3 -0.00027 0.00000 0.00022
Ni4 -0.00026 0.00026 0.00069
Ni5 0.00000 -0.00227 0.00053
Ni6 0.00009 -0.00480 -0.00490
Ni7 0.00006 -0.00039 -0.00070
Ni8 -0.00061 -0.00020 0.00000
Ni9 0.00021 -0.00046 -0.00023
Ni10 0.00041 0.00035 0.00105
Ni11 -0.00018 0.00086 0.00085
Ni12 0.00016 -0.00010 -0.00163
In1 -0.00058 -0.05450 0.00910
In2 0.00083 0.07435 0.00299
In3 0.00249 0.00060 -0.00199
In4 -0.00260 -0.00100 0.00157
In5 -0.00123 -0.00194 -0.00504
In6 -0.00127 0.00130 0.00451
In7 0.00141 0.00038 0.00610
In8 0.00181 -0.00009 -0.00381

In2 moved by -0.00070 -0.00068 0.01497
Si1 0.00007 0.00128 0.00040
Si2 0.00012 0.00083 0.00214
Si3 0.00002 0.00075 0.00491
Si4 0.00022 -0.00181 0.02884
Si5 -0.00079 -0.01092 0.00548
Si6 -0.00029 0.01883 0.03268
Si7 0.00017 -0.00092 0.00014
Si8 -0.00003 -0.00142 0.00111
Si9 0.00012 -0.00074 -0.00039
Si10 -0.00032 0.00060 0.00085
Si11 -0.00032 -0.00134 0.00285
Si12 0.00026 0.00160 -0.00245
Ni1 -0.00002 -0.00006 -0.00168
Ni2 -0.00006 -0.00065 0.00278
Ni3 -0.00026 0.00013 0.00115
Ni4 -0.00023 0.00067 -0.00095
Ni5 0.00001 -0.00728 0.01374
Ni6 -0.00059 0.01334 0.02961
Ni7 0.00000 -0.00004 -0.00067
Ni8 -0.00054 0.00002 0.00044
Ni9 0.00018 -0.00114 -0.00032
Ni10 0.00039 0.00074 0.00064
Ni11 -0.00022 0.00062 0.00053
Ni12 0.00017 0.00007 -0.00187
In1 -0.00138 -0.01195 -0.00210
In2 0.00271 -0.00048 -0.11933
In3 0.00254 0.00057 -0.00191
In4 -0.00269 -0.00098 0.00154
In5 -0.00125 -0.00189 -0.00510
In6 -0.00121 0.00118 0.00459
In7 0.00138 0.00067 0.00628
In8 0.00183 -0.00025 -0.00392

In2 moved by 0.00070 0.00068 -0.01497
Si1 0.00007 0.00145 -0.00540
Si2 0.00012 0.00029 -0.00165
Si3 -0.00001 -0.00049 -0.00650
Si4 -0.00013 0.00019 -0.02796
Si5 0.00030 0.01004 -0.00346
Si6 -0.00019 -0.01956 -0.03609
Si7 0.00019 -0.00092 0.00076
Si8 0.00001 -0.00138 0.00114
Si9 0.00014 -0.00120 -0.00055
Si10 -0.00031 0.00065 0.00094
Si11 -0.00032 -0.00100 0.00236
Si12 0.00021 0.00172 -0.00214
Ni1 -0.00015 0.00074 0.00076
Ni2 -0.00002 0.00093 -0.00069
Ni3 -0.00020 -0.00016 0.00180
Ni4 -0.00028 0.00071 -0.00043
Ni5 0.00002 0.00834 -0.01749
Ni6 0.00089 -0.01266 -0.02245
Ni7 0.00008 -0.00057 -0.00105
Ni8 -0.00063 -0.00017 0.00016
Ni9 0.00024 -0.00030 -0.00063
Ni10 0.00042 0.00044 0.00035
Ni11 -0.00024 0.00109 0.00077
Ni12 0.00019 -0.00014 -0.00132
In1 0.00113 0.01421 -0.00074
In2 -0.00215 -0.00157 0.11880
In3 0.00255 0.00078 -0.00219
In4 -0.00271 -0.00104 0.00162
In5 -0.00126 -0.00191 -0.00544
In6 -0.00126 0.00121 0.00429
In7 0.00139 0.00035 0.00621
In8 0.00192 -0.00009 -0.00376

In3 moved by 0.01500 -0.00001 -0.00004
Si1 0.00009 0.00139 -0.00244
Si2 0.00010 0.00044 0.00019
Si3 -0.00002 0.00007 -0.00093
Si4 0.00004 -0.00086 -0.00015
Si5 -0.00020 -0.00018 0.00103
Si6 -0.00023 0.00028 -0.00075
Si7 0.00024 -0.00077 0.00060
Si8 -0.00007 -0.00157 0.00072
Si9 0.00015 -0.00084 -0.00080
Si10 -0.00046 0.00057 0.00066
Si11 -0.00006 -0.00113 0.00250
Si12 0.00015 0.00179 -0.00239
Ni1 -0.00010 0.00032 -0.00076
Ni2 -0.00001 0.00017 0.00153
Ni3 -0.00024 0.00011 0.00171
Ni4 -0.00022 0.00064 -0.00033
Ni5 0.00003 0.00026 -0.00127
Ni6 0.00021 -0.00006 0.00297
Ni7 0.00010 0.00012 -0.00075
Ni8 -0.00057 0.00022 0.00198
Ni9 0.00016 -0.00065 -0.00042
Ni10 0.00042 0.00053 0.00038
Ni11 -0.00028 0.00100 0.00028
Ni12 -0.00013 0.00023 -0.00078
In1 -0.00010 0.00113 -0.00158
In2 0.00017 -0.00111 -0.00055
In3 -0.02279 0.00649 -0.01073
In4 0.02003 -0.00476 0.00304
In5 -0.00137 -0.00228 -0.00496
In6 0.00259 -0.00309 0.01423
In7 0.00091 0.00049 0.00518
In8 0.00145 0.00106 -0.00741

In3 moved by -0.01500 0.00001 0.00004
Si1 0.00005 0.00132 -0.00257
Si2 0.00014 0.00064 0.00031
Si3 0.00003 0.00019 -0.00057
Si4 0.00004 -0.00076 -0.00029
Si5 -0.00023 -0.00026 0.00080
Si6 -0.00024 0.00014 -0.00073
Si7 0.00011 -0.00106 0.00030
Si8 0.00005 -0.00123 0.00149
Si9 0.00010 -0.00110 -0.00015
Si10 -0.00017 0.00068 0.00114
Si11 -0.00058 -0.00122 0.00271
Si12 0.00032 0.00150 -0.00224
Ni1 -0.00007 0.00035 -0.00014
Ni2 -0.00007 0.00013 0.00065
Ni3 -0.00022 -0.00014 0.00129
Ni4 -0.00028 0.00076 -0.00102
Ni5 0.00001 0.00016 -0.00126
Ni6 0.00023 0.00012 0.00311
Ni7 -0.00002 -0.00072 -0.00099
Ni8 -0.00060 -0.00038 -0.00132
Ni9 0.00027 -0.00078 -0.00053
Ni10 0.00040 0.00064 0.00065
Ni11 -0.00018 0.00070 0.00096
Ni12 0.00050 -0.00030 -0.00236
In1 -0.00020 0.00110 -0.00153
In2 0.00026 -0.00123 -0.00054
In3 0.02745 -0.00540 0.00685
In4 -0.02501 0.00313 -0.00033
In5 -0.00111 -0.00155 -0.00547
In6 -0.00501 0.00537 -0.00523
In7 0.00184 0.00057 0.00715
In8 0.00221 -0.00139 -0.00011

In3 moved by -0.00006 0.01500 -0.00001
Si1 0.00002 0.00148 -0.00251
Si2 0.00013 0.00042 0.00037
Si3 0.00002 0.00020 -0.00051
Si4 0.00009 -0.00078 -0.00009
Si5 -0.00018 -0.00033 0.00102
Si6 -0.00023 0.00010 -0.00050
Si7 0.00027 -0.00099 0.00049
Si8 -0.00005 -0.00155 0.00097
Si9 0.00017 -0.00106 -0.00073
Si10 -0.00033 0.00060 0.00098
Si11 -0.00012 -0.00080 0.00278
Si12 0.00023 0.00185 -0.00151
Ni1 -0.00010 0.00030 -0.00040
Ni2 -0.00005 0.00030 0.00053
Ni3 -0.00016 0.00002 0.00161
Ni4 -0.00024 0.00074 -0.00071
Ni5 0.00001 0.00017 -0.00136
Ni6 0.00019 -0.00009 0.00267
Ni7 0.00055 -0.00041 -0.00072
Ni8 -0.00055 0.00016 -0.00054
Ni9 0.00024 -0.00071 -0.00054
Ni10 0.00040 0.00065 0.00050
Ni11 -0.00006 0.00096 0.00120
Ni12 0.00051 -0.00077 -0.00234
In1 -0.00013 0.00113 -0.00151
In2 0.00016 -0.00109 -0.00065
In3 0.00864 -0.05886 0.00799
In4 -0.00695 0.05334 -0.00189
In5 -0.00091 -0.00180 -0.00688
In6 -0.00482 0.00809 -0.01050
In7 0.00183 -0.00013 0.00930
In8 0.00141 -0.00118 0.00351

In3 moved by 0.00006 -0.01500 0.00001
Si1 0.00012 0.00122 -0.00249
Si2 0.00012 0.00066 0.00013
Si3 0.00000 0.00007 -0.00099
Si4 -0.00001 -0.00083 -0.00035
Si5 -0.00026 -0.00013 0.00081
Si6 -0.00024 0.00031 -0.00099
Si7 0.00009 -0.00084 0.00044
Si8 0.00003 -0.00124 0.00124
Si9 0.00010 -0.00089 -0.00022
Si10 -0.00031 0.00064 0.00081
Si11 -0.00054 -0.00156 0.00242
Si12 0.00023 0.00143 -0.00309
Ni1 -0.00007 0.00036 -0.00049
Ni2 -0.00003 0.00000 0.00164
Ni3 -0.00030 -0.00005 0.00139
Ni4 -0.00027 0.00067 -0.00064
Ni5 0.00003 0.00026 -0.00116
Ni6 0.00025 0.00016 0.00340
Ni7 -0.00046 -0.00021 -0.00098
Ni8 -0.00063 -0.00032 0.00116
Ni9 0.00018 -0.00074 -0.00041
Ni10 0.00041 0.00054 0.00052
Ni11 -0.00041 0.00075 0.00007
Ni12 -0.00015 0.00069 -0.00086
In1 -0.00017 0.00110 -0.00161
In2 0.00026 -0.00125 -0.00044
In3 -0.00341 0.06008 -0.01159
In4 0.00125 -0.05521 0.00427
In5 -0.00161 -0.00201 -0.00367
In6 0.00248 -0.00569 0.01960
In7 0.00095 0.00110 0.00320
In8 0.00236 0.00091 -0.01112

In3 moved by -0.00070 -0.00068 0.01497
Si1 0.00013 0.00138 -0.00251
Si2 0.00014 0.00068 -0.00008
Si3 -0.00003 0.00005 -0.00074
Si4 0.00004 -0.00083 -0.00026
Si5 -0.00020 -0.00021 0.00085
Si6 -0.00023 0.00019 -0.00065
Si7 0.00033 -0.00087 -0.00024
Si8 0.00014 -0.00124 0.00196
Si9 -0.00010 -0.00106 0.00010
Si10 -0.00028 0.00100 0.00248
Si11 0.00023 -0.00165 0.00211
Si12 0.00098 0.00097 -0.00207
Ni1 -0.00008 0.00038 -0.00034
Ni2 -0.00002 0.00012 0.00091
Ni3 -0.00021 -0.00015 0.00133
Ni4 -0.00022 0.00078 -0.00150
Ni5 0.00008 0.00022 -0.00116
Ni6 0.00017 0.00009 0.00320
Ni7 0.00014 -0.00046 -0.00318
Ni8 -0.00031 -0.00081 -0.00079
Ni9 0.00031 -0.00025 -0.00035
Ni10 0.00045 -0.00001 0.00109
Ni11 -0.00026 0.00087 -0.00131
Ni12 0.00016 -0.00056 -0.00453
In1 -0.00012 0.00120 -0.00151
In2 0.00020 -0.00124 -0.00041
In3 -0.00568 0.01309 -0.03353
In4 -0.00181 -0.00653 -0.00477
In5 -0.00070 -0.00310 -0.00318
In6 0.00683 -0.01060 0.02234
In7 -0.00033 0.00581 0.01568
In8 0.00023 0.00271 0.01108

In3 moved by 0.00070 0.00068 -0.01497
Si1 0.00001 0.00133 -0.00249
Si2 0.00010 0.00039 0.00057
Si3 0.00004 0.00022 -0.00075
Si4 0.00004 -0.00078 -0.00018
Si5 -0.00023 -0.00024 0.00097
Si6 -0.00024 0.00022 -0.00082
Si7 0.00004 -0.00096 0.00115
Si8 -0.00016 -0.00156 0.00024
Si9 0.00036 -0.00090 -0.00107
Si10 -0.00036 0.00025 -0.00066
Si11 -0.00086 -0.00072 0.00314
Si12 -0.00052 0.00235 -0.00246
Ni1 -0.00010 0.00028 -0.00054
Ni2 -0.00006 0.00017 0.00125
Ni3 -0.00025 0.00013 0.00168
Ni4 -0.00028 0.00063 0.00015
Ni5 -0.00004 0.00021 -0.00138
Ni6 0.00028 -0.00002 0.00286
Ni7 -0.00005 -0.00016 0.00141
Ni8 -0.00085 0.00066 0.00141
Ni9 0.00012 -0.00118 -0.00059
Ni10 0.00037 0.00119 -0.00008
Ni11 -0.00020 0.00084 0.00261
Ni12 0.00022 0.00049 0.00129
In1 -0.00017 0.00103 -0.00159
In2 0.00022 -0.00111 -0.00069
In3 0.01017 -0.01117 0.02895
In4 -0.00350 0.00451 0.00822
In5 -0.00182 -0.00067 -0.00743
In6 -0.00891 0.01245 -0.01298
In7 0.00300 -0.00459 -0.00270
In8 0.00366 -0.00330 -0.01948

In4 moved by 0.01500 -0.00001 -0.00004
Si1 0.00003 0.00132 -0.00255
Si2 0.00014 0.00068 0.00026
Si3 0.00001 0.00016 -0.00067
Si4 0.00003 -0.00080 -0.00044
Si5 -0.00025 -0.00021 0.00073
Si6 -0.00023 0.00017 -0.00075
Si7 0.00014 -0.00112 0.00012
Si8 0.00003 -0.00128 0.00121
Si9 0.00003 -0.00104 -0.00073
Si10 -0.00029 0.00078 0.00070
Si11 -0.00038 -0.00096 0.00261
Si12 0.00040 0.00173 -0.00231
Ni1 -0.00005 0.00036 0.00005
Ni2 -0.00004 0.00008 0.00087
Ni3 -0.00028 -0.00003 0.00151
Ni4 -0.00024 0.00071 -0.00079
Ni5 0.00002 0.00015 -0.00118
Ni6 0.00026 0.00012 0.00322
Ni7 0.00005 0.00004 0.00063
Ni8 -0.00056 0.00032 0.00044
Ni9 0.00021 -0.00071 -0.00041
Ni10 0.00044 0.00058 0.00088
Ni11 -0.00052 0.00119 0.00140
Ni12 0.00011 0.00010 -0.00190
In1 -0.00020 0.00111 -0.00162
In2 0.00026 -0.00127 -0.00054
In3 0.02485 -0.00357 -0.00008
In4 -0.02731 0.00515 -0.00721
In5 -0.00166 -0.00195 -0.00625
In6 -0.00169 0.00242 0.00064
In7 0.00126 0.00015 0.00635
In8 0.00544 -0.00436 0.00582

In4 moved by -0.01500 0.00001 0.00004
Si1 0.00011 0.00139 -0.00246
Si2 0.00011 0.00040 0.00024
Si3 0.00000 0.00011 -0.00083
Si4 0.00005 -0.00082 0.00000
Si5 -0.00019 -0.00023 0.00110
Si6 -0.00025 0.00025 -0.00073
Si7 0.00022 -0.00071 0.00079
Si8 -0.00005 -0.00152 0.00101
Si9 0.00023 -0.00090 -0.00023
Si10 -0.00034 0.00047 0.00108
Si11 -0.00026 -0.00137 0.00261
Si12 0.00005 0.00158 -0.00230
Ni1 -0.00012 0.00031 -0.00096
Ni2 -0.00004 0.00022 0.00130
Ni3 -0.00017 0.00001 0.00149
Ni4 -0.00027 0.00069 -0.00056
Ni5 0.00001 0.00028 -0.00134
Ni6 0.00018 -0.00006 0.00286
Ni7 0.00004 -0.00064 -0.00237
Ni8 -0.00060 -0.00048 0.00022
Ni9 0.00022 -0.00072 -0.00054
Ni10 0.00037 0.00060 0.00014
Ni11 0.00004 0.00051 -0.00014
Ni12 0.00024 -0.00016 -0.00123
In1 -0.00011 0.00112 -0.00150
In2 0.00017 -0.00107 -0.00055
In3 -0.02019 0.00452 -0.00356
In4 0.02233 -0.00690 0.01013
In5 -0.00084 -0.00187 -0.00414
In6 -0.00069 -0.00003 0.00807
In7 0.00148 0.00091 0.00602
In8 -0.00173 0.00414 -0.01361

In4 moved by -0.00006 0.01500 -0.00001
Si1 0.00009 0.00124 -0.00251
Si2 0.00008 0.00061 0.00016
Si3 0.00003 0.00017 -0.00090
Si4 0.00001 -0.00078 -0.00024
Si5 -0.00024 -0.00019 0.00094
Si6 -0.00026 0.00027 -0.00095
Si7 0.00015 -0.00097 0.00043
Si8 0.00010 -0.00140 0.00125
Si9 0.00017 -0.00084 -0.00009
Si10 -0.00023 0.00063 0.00088
Si11 -0.00045 -0.00117 0.00310
Si12 0.00037 0.00186 -0.00236
Ni1 -0.00007 0.00038 -0.00068
Ni2 -0.00004 0.00005 0.00145
Ni3 -0.00018 0.00000 0.00127
Ni4 -0.00032 0.00064 -0.00050
Ni5 0.00003 0.00023 -0.00120
Ni6 0.00021 0.00016 0.00323
Ni7 0.00005 -0.00010 -0.00201
Ni8 -0.00008 -0.00020 0.00006
Ni9 0.00029 -0.00068 -0.00047
Ni10 0.00037 0.00059 0.00057
Ni11 0.00013 0.00005 -0.00005
Ni12 0.00038 0.00003 -0.00107
In1 -0.00018 0.00106 -0.00153
In2 0.00026 -0.00118 -0.00051
In3 -0.00130 0.05488 -0.00492
In4 0.00333 -0.06077 0.01136
In5 -0.00079 -0.00257 -0.00221
In6 -0.00175 0.00027 0.01196
In7 0.00175 0.00067 0.00469
In8 -0.00193 0.00710 -0.01915

In4 moved by 0.00006 -0.01500 0.00001
Si1 0.00005 0.00147 -0.00250
Si2 0.00016 0.00048 0.00034
Si3 -0.00002 0.00010 -0.00059
Si4 0.00007 -0.00082 -0.00020
Si5 -0.00020 -0.00026 0.00090
Si6 -0.00022 0.00014 -0.00054
Si7 0.00021 -0.00087 0.00049
Si8 -0.00012 -0.00140 0.00094
Si9 0.00010 -0.00110 -0.00087
Si10 -0.00041 0.00062 0.00090
Si11 -0.00019 -0.00116 0.00211
Si12 0.00010 0.00146 -0.00223
Ni1 -0.00009 0.00029 -0.00022
Ni2 -0.00004 0.00024 0.00071
Ni3 -0.00028 -0.00002 0.00173
Ni4 -0.00018 0.00076 -0.00084
Ni5 0.00001 0.00020 -0.00133
Ni6 0.00023 -0.00009 0.00283
Ni7 0.00004 -0.00050 0.00032
Ni8 -0.00109 0.00006 0.00056
Ni9 0.00013 -0.00076 -0.00049
Ni10 0.00044 0.00060 0.00045
Ni11 -0.00060 0.00166 0.00135
Ni12 -0.00002 -0.00010 -0.00211
In1 -0.00012 0.00118 -0.00158
In2 0.00016 -0.00116 -0.00057
In3 0.00670 -0.05368 0.00160
In4 -0.00887 0.05886 -0.00869
In5 -0.00173 -0.00117 -0.00834
In6 -0.00075 0.00205 -0.00316
In7 0.00102 0.00036 0.00779
In8 0.00553 -0.00745 0.01123

In4 moved by -0.00070 -0.00068 0.01497
Si1 0.00008 0.00157 -0.00287
Si2 0.00015 0.00041 0.00038
Si3 0.00002 0.00012 -0.00068
Si4 0.00000 -0.00080 -0.00015
Si5 -0.00017 -0.00022 0.00095
Si6 -0.00023 0.00014 -0.00058
Si7 0.00028 -0.00066 0.00101
Si8 0.00007 -0.00149 0.00042
Si9 0.00018 -0.00062 0.00115
Si10 -0.00053 0.00044 0.00141
Si11 0.00038 -0.00181 0.00275
Si12 0.00075 0.00121 -0.00261
Ni1 -0.00007 0.00038 -0.00024
Ni2 -0.00004 0.00023 0.00103
Ni3 -0.00012 0.00033 0.00158
Ni4 -0.00020 0.00019 -0.00023
Ni5 0.00002 0.00022 -0.00137
Ni6 0.00021 0.00004 0.00292
Ni7 0.00036 -0.00111 -0.00176
Ni8 -0.00045 -0.00017 -0.00195
Ni9 0.00017 -0.00073 -0.00055
Ni10 0.00048 0.00069 -0.00038
Ni11 -0.00026 0.00041 -0.00237
Ni12 0.00015 0.00001 -0.00345
In1 -0.00017 0.00110 -0.00139
In2 0.00024 -0.00116 -0.00059
In3 0.00329 -0.00466 -0.00869
In4 -0.01023 0.01106 -0.03001
In5 -0.00298 0.00329 0.00358
In6 -0.00300 0.00432 0.02062
In7 0.00194 -0.00078 0.00840
In8 0.00970 -0.01196 0.01368

In4 moved by 0.00070 0.00068 -0.01497
Si1 0.00006 0.00114 -0.00214
Si2 0.00009 0.00068 0.00011
Si3 -0.00001 0.00014 -0.00082
Si4 0.00008 -0.00081 -0.00029
Si5 -0.00027 -0.00024 0.00088
Si6 -0.00025 0.00028 -0.00089
Si7 0.00008 -0.00118 -0.00009
Si8 -0.00009 -0.00130 0.00179
Si9 0.00008 -0.00133 -0.00214
Si10 -0.00011 0.00082 0.00039
Si11 -0.00102 -0.00056 0.00238
Si12 -0.00030 0.00211 -0.00204
Ni1 -0.00010 0.00028 -0.00065
Ni2 -0.00004 0.00007 0.00113
Ni3 -0.00034 -0.00035 0.00142
Ni4 -0.00031 0.00121 -0.00110
Ni5 0.00002 0.00021 -0.00115
Ni6 0.00023 0.00003 0.00315
Ni7 -0.00029 0.00051 0.00008
Ni8 -0.00073 0.00003 0.00264
Ni9 0.00026 -0.00071 -0.00041
Ni10 0.00033 0.00048 0.00142
Ni11 -0.00022 0.00130 0.00371
Ni12 0.00021 -0.00009 0.00025
In1 -0.00013 0.00113 -0.00172
In2 0.00019 -0.00118 -0.00051
In3 0.00171 0.00600 0.00429
In4 0.00544 -0.01369 0.03363
In5 0.00058 -0.00727 -0.01461
In6 0.00038 -0.00166 -0.01100
In7 0.00083 0.00177 0.00415
In8 -0.00636 0.01217 -0.02186

In5 moved by 0.01500 -0.00001 -0.00004
Si1 0.00046 0.00134 -0.00257
Si2 0.00011 0.00054 0.00026
Si3 0.00001 0.00013 -0.00075
Si4 0.00003 -0.00079 -0.00026
Si5 -0.00028 -0.00021 0.00090
Si6 -0.00023 0.00021 -0.00074
Si7 0.00021 -0.00090 0.00044
Si8 0.00079 -0.00140 0.00099
Si9 0.00274 -0.00097 -0.00049
Si10 -0.00031 0.00065 0.00095
Si11 -0.00014 -0.00128 0.00261
Si12 0.01485 0.00127 -0.00279
Ni1 -0.00015 0.00034 -0.00044
Ni2 -0.00001 0.00016 0.00114
Ni3 0.00013 0.00004 0.00152
Ni4 -0.00086 0.00063 -0.00053
Ni5 0.00003 0.00020 -0.00127
Ni6 0.00027 0.00005 0.00304
Ni7 0.00002 -0.00035 -0.00106
Ni8 -0.00406 0.00001 0.00024
Ni9 0.00027 -0.00077 -0.00049
Ni10 0.00044 0.00062 0.00050
Ni11 0.01046 0.00103 0.00204
Ni12 0.00019 -0.00001 -0.00155
In1 -0.00009 0.00111 -0.00157
In2 0.00018 -0.00119 -0.00054
In3 0.00241 0.00102 -0.00148
In4 -0.00309 -0.00054 -0.00026
In5 -0.04712 0.00029 -0.00691
In6 -0.00069 0.00130 0.00438
In7 0.00116 0.00054 0.00602
In8 0.02225 -0.00309 -0.00132

In5 moved by -0.01500 0.00001 0.00004
Si1 -0.00032 0.00137 -0.00245
Si2 0.00013 0.00054 0.00024
Si3 0.00000 0.00013 -0.00075
Si4 0.00005 -0.00082 -0.00018
Si5 -0.00016 -0.00023 0.00094
Si6 -0.00024 0.00021 -0.00074
Si7 0.00015 -0.00094 0.00046
Si8 -0.00081 -0.00139 0.00124
Si9 -0.00248 -0.00104 -0.00040
Si10 -0.00032 0.00061 0.00085
Si11 -0.00051 -0.00107 0.00258
Si12 -0.01439 0.00252 -0.00256
Ni1 -0.00002 0.00033 -0.00045
Ni2 -0.00007 0.00014 0.00103
Ni3 -0.00059 -0.00007 0.00148
Ni4 0.00036 0.00078 -0.00084
Ni5 0.00001 0.00023 -0.00126
Ni6 0.00017 0.00001 0.00302
Ni7 0.00006 -0.00026 -0.00068
Ni8 0.00290 -0.00020 0.00048
Ni9 0.00016 -0.00066 -0.00046
Ni10 0.00037 0.00055 0.00052
Ni11 -0.01095 0.00036 -0.00151
Ni12 0.00017 -0.00006 -0.00162
In1 -0.00020 0.00112 -0.00154
In2 0.00024 -0.00115 -0.00055
In3 0.00267 0.00031 -0.00261
In4 -0.00227 -0.00147 0.00335
In5 0.04460 -0.00375 -0.00269
In6 -0.00179 0.00107 0.00449
In7 0.00162 0.00049 0.00646
In8 -0.01851 0.00234 -0.00587

In5 moved by -0.00006 0.01500 -0.00001
Si1 0.00005 0.00089 -0.00236
Si2 0.00015 0.00059 0.00002
Si3 -0.00002 0.00018 -0.00083
Si4 0.00004 -0.00069 -0.00041
Si5 -0.00020 -0.00024 0.00112
Si6 -0.00022 0.00021 -0.00076
Si7 0.00019 -0.00093 0.00035
Si8 0.00005 -0.00135 0.00115
Si9 0.00008 0.00360 0.00039
Si10 -0.00030 0.00064 0.00098
Si11 -0.00048 -0.00114 0.00218
Si12 0.00085 0.01240 -0.01597
Ni1 -0.00006 0.00068 0.00000
Ni2 -0.00004 0.00011 0.00101
Ni3 -0.00017 0.00001 0.00094
Ni4 -0.00019 0.00072 0.00040
Ni5 0.00001 0.00022 -0.00114
Ni6 0.00022 0.00000 0.00301
Ni7 0.00005 -0.00015 -0.00064
Ni8 -0.00034 0.00135 -0.00337
Ni9 0.00020 -0.00056 -0.00045
Ni10 0.00038 0.00029 0.00081
Ni11 -0.00010 0.00104 0.00557
Ni12 0.00020 -0.00011 -0.00143
In1 -0.00017 0.00106 -0.00164
In2 0.00019 -0.00112 -0.00054
In3 0.00217 0.00079 -0.00328
In4 -0.00274 -0.00174 0.00685
In5 0.00081 -0.06624 0.00752
In6 -0.00129 0.00151 0.00485
In7 0.00144 0.00046 0.00621
In8 -0.00080 0.04756 -0.01054

In5 moved by 0.00006 -0.01500 0.00001
Si1 0.00008 0.00182 -0.00266
Si2 0.00009 0.00049 0.00048
Si3 0.00003 0.00009 -0.00066
Si4 0.00004 -0.00091 -0.00004
Si5 -0.00024 -0.00021 0.00071
Si6 -0.00025 0.00021 -0.00073
Si7 0.00017 -0.00090 0.00056
Si8 -0.00008 -0.00144 0.00106
Si9 0.00019 -0.00554 -0.00143
Si10 -0.00034 0.00061 0.00082
Si11 -0.00016 -0.00121 0.00302
Si12 -0.00040 -0.00900 0.01105
Ni1 -0.00012 -0.00001 -0.00090
Ni2 -0.00004 0.00019 0.00116
Ni3 -0.00028 -0.00005 0.00207
Ni4 -0.00032 0.00071 -0.00174
Ni5 0.00003 0.00021 -0.00139
Ni6 0.00022 0.00006 0.00306
Ni7 0.00003 -0.00046 -0.00111
Ni8 -0.00083 -0.00156 0.00416
Ni9 0.00022 -0.00087 -0.00051
Ni10 0.00043 0.00088 0.00021
Ni11 -0.00038 0.00080 -0.00444
Ni12 0.00016 0.00004 -0.00176
In1 -0.00013 0.00117 -0.00146
In2 0.00024 -0.00121 -0.00056
In3 0.00292 0.00058 -0.00081
In4 -0.00269 -0.00034 -0.00366
In5 -0.00355 0.06258 -0.01849
In6 -0.00118 0.00087 0.00402
In7 0.00134 0.00057 0.00628
In8 0.00482 -0.04817 0.00369

In5 moved by -0.00070 -0.00068 0.01497
Si1 0.00007 0.00150 -0.00264
Si2 0.00010 0.00050 0.00014
Si3 -0.00003 0.00015 -0.00082
Si4 0.00005 -0.00088 -0.00034
Si5 -0.00022 -0.00024 0.00065
Si6 -0.00027 0.00028 -0.00066
Si7 0.00016 -0.00074 -0.00002
Si8 -0.00010 -0.00172 0.00533
Si9 0.00028 -0.00033 0.00771
Si10 -0.00024 0.00070 0.00096
Si11 -0.00013 -0.00160 0.00208
Si12 0.00019 -0.01160 0.00901
Ni1 -0.00010 0.00017 0.00042
Ni2 -0.00002 0.00007 0.00104
Ni3 -0.00026 -0.00002 0.00097
Ni4 -0.00020 0.00125 -0.00186
Ni5 0.00008 0.00017 -0.00124
Ni6 0.00023 0.00029 0.00318
Ni7 -0.00006 -0.00016 -0.00005
Ni8 -0.00058 -0.00381 0.01972
Ni9 0.00017 -0.00088 -0.00019
Ni10 0.00046 0.00062 0.00097
Ni11 0.00038 0.00874 0.01167
Ni12 0.00020 -0.00011 -0.00167
In1 -0.00009 0.00131 -0.00158
In2 0.00016 -0.00140 -0.00039
In3 0.00280 -0.00095 0.00006
In4 -0.00374 0.00215 0.01086
In5 -0.00141 0.01356 -0.06901
In6 -0.00081 0.00109 0.00450
In7 0.00112 0.00055 0.00570
In8 0.00182 -0.00863 -0.00450

In5 moved by 0.00070 0.00068 -0.01497
Si1 0.00007 0.00121 -0.00241
Si2 0.00014 0.00058 0.00036
Si3 0.00005 0.00012 -0.00066
Si4 0.00003 -0.00073 -0.00012
Si5 -0.00022 -0.00020 0.00117
Si6 -0.00020 0.00013 -0.00082
Si7 0.00020 -0.00109 0.00094
Si8 0.00008 -0.00107 -0.00320
Si9 -0.00001 -0.00165 -0.00881
Si10 -0.00039 0.00055 0.00083
Si11 -0.00049 -0.00074 0.00313
Si12 0.00032 0.01542 -0.01390
Ni1 -0.00007 0.00050 -0.00127
Ni2 -0.00006 0.00022 0.00112
Ni3 -0.00020 -0.00002 0.00202
Ni4 -0.00031 0.00016 0.00051
Ni5 -0.00004 0.00026 -0.00129
Ni6 0.00022 -0.00022 0.00288
Ni7 0.00014 -0.00045 -0.00169
Ni8 -0.00059 0.00401 -0.02105
Ni9 0.00025 -0.00055 -0.00077
Ni10 0.00035 0.00056 0.00003
Ni11 -0.00083 -0.00736 -0.01093
Ni12 0.00017 0.00003 -0.00151
In1 -0.00021 0.00093 -0.00153
In2 0.00026 -0.00094 -0.00070
In3 0.00224 0.00229 -0.00413
In4 -0.00172 -0.00399 -0.00720
In5 -0.00103 -0.01796 0.06130
In6 -0.00164 0.00127 0.00435
In7 0.00165 0.00047 0.00678
In8 0.00187 0.00827 -0.00346

In6 moved by 0.01500 -0.00001 -0.00004
Si1 0.00009 0.00134 -0.00243
Si2 0.00016 0.00048 0.00027
Si3 -0.00009 0.00018 -0.00064
Si4 0.00006 -0.00078 -0.00020
Si5 -0.00022 -0.00022 0.00096
Si6 -0.00030 0.00018 -0.00069
Si7 0.00040 -0.00103 0.00045
Si8 0.00000 -0.00136 0.00094
Si9 0.00017 -0.00102 -0.00045
Si10 -0.00023 0.00060 0.00114
Si11 -0.00038 -0.00138 0.00284
Si12 0.00009 0.00164 -0.00203
Ni1 -0.00011 0.00030 -0.00049
Ni2 0.00004 0.00011 0.00107
Ni3 -0.00024 0.00005 0.00155
Ni4 -0.00027 0.00070 -0.00066
Ni5 0.00010 0.00018 -0.00138
Ni6 0.00023 -0.00001 0.00288
Ni7 -0.00079 -0.00044 -0.00049
Ni8 -0.00052 -0.00013 0.00025
Ni9 0.00027 -0.00079 -0.00048
Ni10 0.00084 0.00072 0.00043
Ni11 0.00002 0.00089 0.00033
Ni12 -0.00049 -0.00031 -0.00270
In1 -0.00009 0.00109 -0.00160
In2 0.00018 -0.00114 -0.00052
In3 0.00635 -0.00287 0.00570
In4 -0.00321 -0.00153 -0.00019
In5 -0.00070 -0.00196 -0.00482
In6 -0.02490 0.00918 -0.00255
In7 0.02173 -0.00236 0.00729
In8 0.00181 -0.00030 -0.00380

In6 moved by -0.01500 0.00001 0.00004
Si1 0.00004 0.00137 -0.00257
Si2 0.00008 0.00060 0.00023
Si3 0.00010 0.00008 -0.00085
Si4 0.00002 -0.00084 -0.00024
Si5 -0.00022 -0.00023 0.00087
Si6 -0.00017 0.00023 -0.00080
Si7 -0.00004 -0.00080 0.00045
Si8 -0.00002 -0.00144 0.00126
Si9 0.00009 -0.00092 -0.00052
Si10 -0.00040 0.00064 0.00068
Si11 -0.00027 -0.00098 0.00217
Si12 0.00037 0.00167 -0.00256
Ni1 -0.00007 0.00037 -0.00041
Ni2 -0.00012 0.00018 0.00110
Ni3 -0.00022 -0.00007 0.00145
Ni4 -0.00024 0.00071 -0.00068
Ni5 -0.00006 0.00024 -0.00115
Ni6 0.00021 0.00007 0.00319
Ni7 0.00088 -0.00015 -0.00116
Ni8 -0.00064 -0.00002 0.00041
Ni9 0.00016 -0.00064 -0.00048
Ni10 -0.00003 0.00045 0.00060
Ni11 -0.00049 0.00082 0.00095
Ni12 0.00087 0.00024 -0.00054
In1 -0.00021 0.00114 -0.00152
In2 0.00025 -0.00121 -0.00057
In3 -0.00124 0.00432 -0.01004
In4 -0.00221 -0.00049 0.00337
In5 -0.00181 -0.00185 -0.00570
In6 0.02241 -0.00631 0.01124
In7 -0.01895 0.00283 0.00571
In8 0.00192 -0.00002 -0.00386

In6 moved by -0.00006 0.01500 -0.00001
Si1 0.00009 0.00135 -0.00236
Si2 0.00015 0.00079 0.00018
Si3 0.00003 0.00009 -0.00087
Si4 0.00006 -0.00085 -0.00023
Si5 -0.00025 -0.00027 0.00103
Si6 -0.00023 0.00037 -0.00071
Si7 0.00016 -0.00081 0.00058
Si8 0.00006 -0.00141 0.00139
Si9 0.00001 -0.00090 -0.00082
Si10 -0.00032 0.00102 0.00062
Si11 -0.00179 0.00309 0.01851
Si12 0.00032 0.00165 -0.00289
Ni1 -0.00006 0.00040 -0.00048
Ni2 -0.00008 0.00001 0.00095
Ni3 -0.00024 -0.00022 0.00129
Ni4 -0.00026 0.00088 -0.00088
Ni5 -0.00001 0.00019 -0.00123
Ni6 0.00022 0.00007 0.00315
Ni7 -0.00033 -0.00077 -0.00071
Ni8 -0.00054 0.00014 0.00109
Ni9 0.00017 -0.00068 -0.00062
Ni10 0.00033 0.00062 0.00052
Ni11 -0.00028 0.00099 0.00125
Ni12 0.00005 0.00066 -0.00301
In1 -0.00017 0.00129 -0.00180
In2 0.00024 -0.00127 -0.00057
In3 -0.00178 0.00753 -0.01366
In4 -0.00145 -0.00186 0.00457
In5 -0.00115 -0.00158 -0.00534
In6 0.00650 -0.05855 0.00485
In7 -0.00118 0.04791 0.00013
In8 0.00176 0.00011 -0.00395

In6 moved by 0.00006 -0.01500 0.00001
Si1 0.00005 0.00135 -0.00265
Si2 0.00009 0.00027 0.00032
Si3 -0.00002 0.00018 -0.00063
Si4 0.00002 -0.00076 -0.00021
Si5 -0.00019 -0.00018 0.00079
Si6 -0.00024 0.00005 -0.00076
Si7 0.00020 -0.00102 0.00032
Si8 -0.00008 -0.00139 0.00081
Si9 0.00025 -0.00105 -0.00016
Si10 -0.00031 0.00022 0.00118
Si11 0.00112 -0.00560 -0.01311
Si12 0.00015 0.00165 -0.00171
Ni1 -0.00011 0.00026 -0.00041
Ni2 0.00000 0.00029 0.00119
Ni3 -0.00022 0.00019 0.00172
Ni4 -0.00024 0.00053 -0.00046
Ni5 0.00005 0.00024 -0.00130
Ni6 0.00022 0.00000 0.00292
Ni7 0.00041 0.00016 -0.00105
Ni8 -0.00063 -0.00029 -0.00042
Ni9 0.00026 -0.00074 -0.00032
Ni10 0.00048 0.00055 0.00050
Ni11 -0.00018 0.00071 0.00004
Ni12 0.00032 -0.00074 -0.00010
In1 -0.00013 0.00093 -0.00130
In2 0.00018 -0.00106 -0.00053
In3 0.00676 -0.00624 0.00928
In4 -0.00393 -0.00009 -0.00145
In5 -0.00137 -0.00222 -0.00520
In6 -0.00910 0.06149 0.00311
In7 0.00417 -0.04727 0.01332
In8 0.00200 -0.00044 -0.00373

In6 moved by -0.00070 -0.00068 0.01497
Si1 0.00006 0.00142 -0.00246
Si2 0.00011 0.00061 -0.00006
Si3 0.00005 0.00005 -0.00070
Si4 0.00010 -0.00086 -0.00048
Si5 -0.00023 -0.00058 0.00099
Si6 -0.00021 0.00011 -0.00084
Si7 0.00013 -0.00046 0.00123
Si8 0.00003 -0.00147 0.00206
Si9 0.00001 -0.00091 -0.00089
Si10 -0.00034 0.00146 0.00566
Si11 -0.00143 0.01468 0.03346
Si12 0.00039 0.00144 -0.00283
Ni1 -0.00012 0.00046 -0.00047
Ni2 -0.00009 0.00039 0.00135
Ni3 -0.00023 -0.00020 0.00109
Ni4 -0.00032 0.00098 -0.00126
Ni5 -0.00005 0.00037 -0.00119
Ni6 0.00021 0.00013 0.00325
Ni7 0.00022 -0.00091 0.00233
Ni8 -0.00063 0.00001 -0.00037
Ni9 0.00015 -0.00136 -0.00022
Ni10 0.00037 0.00061 0.00161
Ni11 -0.00027 0.00089 0.00211
Ni12 0.00037 -0.00285 0.00281
In1 -0.00015 0.00131 -0.00163
In2 0.00021 -0.00123 -0.00040
In3 0.01206 -0.01416 0.01528
In4 -0.00628 0.00644 0.01712
In5 -0.00135 -0.00150 -0.00518
In6 -0.00734 0.00390 -0.07068
In7 0.00264 -0.00857 0.00540
In8 0.00192 -0.00019 -0.00609

In6 moved by 0.00070 0.00068 -0.01497
Si1 0.00008 0.00129 -0.00254
Si2 0.00013 0.00049 0.00056
Si3 -0.00004 0.00022 -0.00079
Si4 -0.00002 -0.00076 0.00003
Si5 -0.00021 0.00013 0.00085
Si6 -0.00027 0.00030 -0.00066
Si7 0.00024 -0.00141 -0.00028
Si8 -0.00006 -0.00133 0.00015
Si9 0.00026 -0.00103 -0.00009
Si10 -0.00029 -0.00020 -0.00379
Si11 0.00076 -0.01610 -0.02649
Si12 0.00006 0.00189 -0.00174
Ni1 -0.00005 0.00021 -0.00043
Ni2 0.00001 -0.00010 0.00082
Ni3 -0.00023 0.00018 0.00191
Ni4 -0.00019 0.00042 -0.00009
Ni5 0.00008 0.00006 -0.00134
Ni6 0.00023 -0.00006 0.00281
Ni7 -0.00014 0.00031 -0.00402
Ni8 -0.00054 -0.00016 0.00098
Ni9 0.00027 -0.00007 -0.00074
Ni10 0.00044 0.00056 -0.00057
Ni11 -0.00019 0.00081 -0.00079
Ni12 -0.00002 0.00251 -0.00545
In1 -0.00015 0.00092 -0.00148
In2 0.00021 -0.00111 -0.00069
In3 -0.00745 0.01608 -0.01989
In4 0.00112 -0.00877 -0.01473
In5 -0.00117 -0.00231 -0.00533
In6 0.00525 -0.00241 0.07863
In7 0.00008 0.00958 0.00673
In8 0.00181 -0.00013 -0.00154

In7 moved by 0.01500 -0.00001 -0.00004
Si1 0.00007 0.00138 -0.00254
Si2 0.00053 0.00058 0.00024
Si3 -0.00012 0.00011 -0.00077
Si4 0.00004 -0.00079 -0.00020
Si5 -0.00022 -0.00021 0.00089
Si6 -0.00010 0.00023 -0.00076
Si7 0.00087 -0.00097 0.00031
Si8 0.00004 -0.00139 0.00114
Si9 0.00010 -0.00096 -0.00041
Si10 0.00233 0.00068 0.00088
Si11 0.01419 -0.00190 0.00265
Si12 0.00045 0.00155 -0.00227
Ni1 -0.00009 0.00029 -0.00041
Ni2 -0.00009 0.00017 0.00105
Ni3 -0.00016 -0.00006 0.00144
Ni4 -0.00025 0.00072 -0.00068
Ni5 -0.00010 0.00020 -0.00118
Ni6 0.00020 0.00004 0.00308
Ni7 -0.00325 -0.00018 -0.00101
Ni8 -0.00057 -0.00010 0.00013
Ni9 0.00040 -0.00066 -0.00051
Ni10 -0.00017 0.00052 0.00065
Ni11 -0.00022 0.00086 0.00066
Ni12 0.01087 0.00037 0.00040
In1 -0.00019 0.00114 -0.00155
In2 0.00025 -0.00120 -0.00055
In3 0.00206 0.00109 -0.00371
In4 -0.00280 -0.00064 0.00213
In5 -0.00149 -0.00185 -0.00554
In6 0.01911 -0.00121 0.00632
In7 -0.04410 0.00226 0.00404
In8 0.00241 -0.00007 -0.00391

In7 moved by -0.01500 0.00001 0.00004
Si1 0.00006 0.00134 -0.00247
Si2 -0.00029 0.00051 0.00026
Si3 0.00013 0.00015 -0.00073
Si4 0.00004 -0.00082 -0.00023
Si5 -0.00022 -0.00024 0.00094
Si6 -0.00037 0.00019 -0.00073
Si7 -0.00052 -0.00088 0.00059
Si8 -0.00007 -0.00140 0.00108
Si9 0.00016 -0.00099 -0.00057
Si10 -0.00296 0.00064 0.00084
Si11 -0.01483 -0.00094 0.00328
Si12 0.00002 0.00175 -0.00232
Ni1 -0.00008 0.00038 -0.00049
Ni2 0.00001 0.00013 0.00112
Ni3 -0.00030 0.00003 0.00156
Ni4 -0.00025 0.00068 -0.00067
Ni5 0.00014 0.00023 -0.00134
Ni6 0.00024 0.00002 0.00299
Ni7 0.00333 -0.00039 -0.00078
Ni8 -0.00060 -0.00005 0.00054
Ni9 0.00002 -0.00077 -0.00045
Ni10 0.00098 0.00065 0.00040
Ni11 -0.00025 0.00084 0.00062
Ni12 -0.01049 -0.00012 -0.00281
In1 -0.00011 0.00109 -0.00156
In2 0.00017 -0.00114 -0.00054
In3 0.00299 0.00024 -0.00032
In4 -0.00259 -0.00137 0.00101
In5 -0.00103 -0.00195 -0.00500
In6 -0.02158 0.00403 0.00206
In7 0.04689 -0.00158 0.00750
In8 0.00134 -0.00024 -0.00376

In7 moved by -0.00006 0.01500 -0.00001
Si1 0.00008 0.00133 -0.00260
Si2 0.00009 0.00033 0.00053
Si3 -0.00002 0.00015 -0.00092
Si4 0.00005 -0.00076 -0.00028
Si5 -0.00021 -0.00029 0.00084
Si6 -0.00022 0.00000 -0.00103
Si7 0.00021 -0.00109 0.00056
Si8 -0.00002 -0.00130 0.00084
Si9 0.00016 -0.00094 -0.00048
Si10 -0.00035 0.00530 0.00178
Si11 0.00034 0.00961 -0.01118
Si12 0.00005 0.00169 -0.00272
Ni1 -0.00012 0.00042 -0.00045
Ni2 0.00000 0.00026 0.00139
Ni3 -0.00024 0.00005 0.00158
Ni4 -0.00027 0.00055 -0.00039
Ni5 0.00006 0.00023 -0.00102
Ni6 0.00022 -0.00001 0.00303
Ni7 0.00034 0.00131 -0.00498
Ni8 -0.00055 -0.00007 0.00063
Ni9 0.00026 -0.00044 -0.00096
Ni10 0.00047 0.00049 0.00158
Ni11 -0.00026 0.00083 0.00085
Ni12 0.00030 -0.00037 0.00360
In1 -0.00011 0.00098 -0.00142
In2 0.00019 -0.00103 -0.00038
In3 0.00254 0.00008 0.00311
In4 -0.00308 -0.00087 0.00028
In5 -0.00124 -0.00195 -0.00523
In6 -0.00402 0.04892 -0.00305
In7 0.00357 -0.06355 0.01989
In8 0.00180 0.00015 -0.00339

In7 moved by 0.00006 -0.01500 0.00001
Si1 0.00006 0.00138 -0.00241
Si2 0.00015 0.00074 -0.00003
Si3 0.00003 0.00011 -0.00057
Si4 0.00004 -0.00085 -0.00016
Si5 -0.00023 -0.00016 0.00099
Si6 -0.00026 0.00042 -0.00045
Si7 0.00015 -0.00074 0.00036
Si8 0.00000 -0.00149 0.00136
Si9 0.00010 -0.00100 -0.00050
Si10 -0.00028 -0.00406 0.00009
Si11 -0.00098 -0.01206 0.01669
Si12 0.00041 0.00161 -0.00189
Ni1 -0.00005 0.00025 -0.00044
Ni2 -0.00009 0.00004 0.00077
Ni3 -0.00022 -0.00008 0.00143
Ni4 -0.00023 0.00085 -0.00096
Ni5 -0.00002 0.00020 -0.00150
Ni6 0.00022 0.00007 0.00304
Ni7 -0.00025 -0.00186 0.00313
Ni8 -0.00062 -0.00008 0.00004
Ni9 0.00016 -0.00098 0.00001
Ni10 0.00034 0.00067 -0.00056
Ni11 -0.00020 0.00087 0.00045
Ni12 0.00008 0.00018 -0.00663
In1 -0.00018 0.00124 -0.00169
In2 0.00023 -0.00130 -0.00071
In3 0.00259 0.00132 -0.00725
In4 -0.00232 -0.00116 0.00286
In5 -0.00128 -0.00184 -0.00531
In6 0.00129 -0.04626 0.01109
In7 -0.00059 0.06446 -0.00696
In8 0.00194 -0.00048 -0.00429

In7 moved by -0.00070 -0.00068 0.01497
Si1 0.00003 0.00112 -0.00267
Si2 0.00014 0.00036 0.00093
Si3 0.00000 0.00030 -0.00063
Si4 0.00001 -0.00075 -0.00040
Si5 -0.00024 -0.00015 0.00097
Si6 -0.00020 0.00009 -0.00083
Si7 0.00014 -0.00114 0.00371
Si8 -0.00004 -0.00118 0.00057
Si9 0.00019 -0.00095 -0.00052
Si10 -0.00024 0.00117 0.00893
Si11 -0.00059 -0.01449 0.01452
Si12 0.00037 0.00136 -0.00283
Ni1 -0.00006 0.00021 -0.00040
Ni2 0.00000 0.00012 0.00172
Ni3 -0.00026 0.00000 0.00193
Ni4 -0.00019 0.00075 -0.00026
Ni5 -0.00003 0.00032 -0.00157
Ni6 0.00026 0.00004 0.00300
Ni7 0.00005 -0.00482 0.02119
Ni8 -0.00068 -0.00004 0.00123
Ni9 0.00021 -0.00046 -0.00091
Ni10 0.00040 0.00114 -0.00088
Ni11 -0.00019 0.00076 0.00059
Ni12 0.00065 0.00786 0.01015
In1 -0.00022 0.00097 -0.00151
In2 0.00028 -0.00103 -0.00051
In3 0.00164 0.00363 0.00683
In4 -0.00249 -0.00257 0.00366
In5 -0.00147 -0.00194 -0.00581
In6 -0.00126 -0.00739 0.00387
In7 0.00154 0.01698 -0.06032
In8 0.00228 -0.00026 -0.00377

In7 moved by 0.00070 0.00068 -0.01497
Si1 0.00010 0.00159 -0.00234
Si2 0.00011 0.00072 -0.00038
Si3 0.00002 -0.00004 -0.00084
Si4 0.00007 -0.00086 -0.00004
Si5 -0.00020 -0.00030 0.00085
Si6 -0.00027 0.00032 -0.00066
Si7 0.00022 -0.00070 -0.00276
Si8 0.00002 -0.00161 0.00162
Si9 0.00007 -0.00100 -0.00044
Si10 -0.00040 0.00011 -0.00703
Si11 -0.00010 0.01166 -0.00903
Si12 0.00008 0.00194 -0.00180
Ni1 -0.00011 0.00046 -0.00049
Ni2 -0.00008 0.00017 0.00040
Ni3 -0.00020 -0.00002 0.00109
Ni4 -0.00032 0.00065 -0.00108
Ni5 0.00007 0.00013 -0.00095
Ni6 0.00018 0.00002 0.00307
Ni7 0.00003 0.00384 -0.02093
Ni8 -0.00049 -0.00011 -0.00057
Ni9 0.00021 -0.00097 -0.00003
Ni10 0.00042 0.00004 0.00191
Ni11 -0.00028 0.00095 0.00070
Ni12 -0.00030 -0.00761 -0.01277
In1 -0.00008 0.00127 -0.00162
In2 0.00015 -0.00131 -0.00059
In3 0.00350 -0.00247 -0.01143
In4 -0.00286 0.00056 -0.00053
In5 -0.00104 -0.00186 -0.00473
In6 -0.00115 0.00982 0.00529
In7 0.00118 -0.01536 0.07000
In8 0.00145 -0.00003 -0.00388

In8 moved by 0.01500 -0.00001 -0.00004
Si1 0.00009 0.00138 -0.00244
Si2 0.00011 0.00055 0.00025
Si3 0.00002 0.00014 -0.00074
Si4 -0.00010 -0.00080 -0.00007
Si5 -0.00019 -0.00024 0.00097
Si6 -0.00027 0.00019 -0.00079
Si7 0.00018 -0.00091 0.00034
Si8 0.00015 -0.00158 0.00109
Si9 0.00021 -0.00100 -0.00023
Si10 -0.00031 0.00060 0.00094
Si11 -0.00044 -0.00122 0.00282
Si12 0.00014 0.00154 -0.00195
Ni1 -0.00001 0.00026 -0.00061
Ni2 -0.00007 0.00011 0.00109
Ni3 -0.00021 -0.00010 0.00146
Ni4 0.00022 0.00084 -0.00076
Ni5 0.00000 0.00024 -0.00126
Ni6 0.00028 0.00002 0.00301
Ni7 0.00011 -0.00036 -0.00102
Ni8 -0.00140 -0.00025 0.00068
Ni9 0.00024 -0.00067 -0.00040
Ni10 0.00037 0.00059 0.00054
Ni11 -0.00088 0.00053 -0.00043
Ni12 0.00041 -0.00002 -0.00187
In1 -0.00018 0.00110 -0.00152
In2 0.00027 -0.00111 -0.00059
In3 0.00219 0.00018 -0.00385
In4 0.00086 -0.00473 0.00970
In5 0.01912 -0.00437 -0.00471
In6 -0.00129 0.00107 0.00448
In7 0.00192 0.00045 0.00667
In8 -0.02154 0.00757 -0.01082

In8 moved by -0.01500 0.00001 0.00004
Si1 0.00005 0.00133 -0.00257
Si2 0.00013 0.00053 0.00025
Si3 -0.00001 0.00012 -0.00076
Si4 0.00018 -0.00081 -0.00038
Si5 -0.00025 -0.00020 0.00085
Si6 -0.00020 0.00023 -0.00070
Si7 0.00018 -0.00092 0.00057
Si8 -0.00018 -0.00122 0.00113
Si9 0.00005 -0.00093 -0.00076
Si10 -0.00033 0.00065 0.00087
Si11 -0.00020 -0.00113 0.00236
Si12 0.00032 0.00177 -0.00247
Ni1 -0.00016 0.00041 -0.00029
Ni2 -0.00001 0.00018 0.00108
Ni3 -0.00025 0.00007 0.00153
Ni4 -0.00073 0.00057 -0.00059
Ni5 0.00004 0.00019 -0.00126
Ni6 0.00017 0.00004 0.00307
Ni7 -0.00003 -0.00025 -0.00072
Ni8 0.00022 0.00008 -0.00011
Ni9 0.00019 -0.00075 -0.00055
Ni10 0.00045 0.00058 0.00049
Ni11 0.00040 0.00118 0.00177
Ni12 -0.00005 -0.00005 -0.00130
In1 -0.00012 0.00113 -0.00159
In2 0.00016 -0.00123 -0.00051
In3 0.00293 0.00116 -0.00027
In4 -0.00630 0.00263 -0.00632
In5 -0.02164 0.00113 -0.00634
In6 -0.00118 0.00131 0.00438
In7 0.00085 0.00059 0.00580
In8 0.02531 -0.00837 0.00335

In8 moved by -0.00006 0.01500 -0.00001
Si1 0.00010 0.00182 -0.00241
Si2 0.00012 0.00046 0.00048
Si3 0.00005 0.00007 -0.00067
Si4 0.00004 -0.00091 -0.00022
Si5 -0.00021 -0.00020 0.00080
Si6 -0.00024 0.00026 -0.00058
Si7 0.00020 -0.00087 0.00056
Si8 -0.00004 -0.00144 0.00101
Si9 0.00012 -0.00068 -0.00082
Si10 -0.00044 0.00073 0.00058
Si11 -0.00026 -0.00112 0.00209
Si12 -0.00128 0.00599 0.01267
Ni1 -0.00013 0.00007 -0.00073
Ni2 -0.00005 0.00026 0.00102
Ni3 -0.00028 0.00026 0.00161
Ni4 -0.00030 0.00071 -0.00083
Ni5 0.00001 0.00026 -0.00132
Ni6 0.00021 0.00006 0.00302
Ni7 0.00011 -0.00028 -0.00008
Ni8 -0.00089 -0.00044 0.00068
Ni9 0.00018 -0.00096 -0.00065
Ni10 0.00043 0.00081 0.00030
Ni11 -0.00039 0.00166 -0.00128
Ni12 0.00009 0.00014 -0.00102
In1 -0.00012 0.00112 -0.00154
In2 0.00022 -0.00125 -0.00063
In3 0.00377 -0.00041 0.00098
In4 -0.00694 0.00629 -0.01027
In5 -0.00415 0.04616 -0.01218
In6 -0.00138 0.00147 0.00442
In7 0.00147 0.00082 0.00614
In8 0.00997 -0.06085 -0.00114

In8 moved by 0.00006 -0.01500 0.00001
Si1 0.00003 0.00090 -0.00260
Si2 0.00012 0.00062 0.00002
Si3 -0.00004 0.00019 -0.00083
Si4 0.00004 -0.00070 -0.00022
Si5 -0.00023 -0.00025 0.00103
Si6 -0.00023 0.00016 -0.00091
Si7 0.00016 -0.00096 0.00036
Si8 0.00001 -0.00136 0.00120
Si9 0.00014 -0.00126 -0.00015
Si10 -0.00020 0.00052 0.00123
Si11 -0.00039 -0.00122 0.00310
Si12 0.00177 -0.00253 -0.01747
Ni1 -0.00004 0.00059 -0.00017
Ni2 -0.00003 0.00004 0.00115
Ni3 -0.00018 -0.00030 0.00138
Ni4 -0.00020 0.00071 -0.00052
Ni5 0.00003 0.00017 -0.00120
Ni6 0.00023 0.00001 0.00305
Ni7 -0.00003 -0.00033 -0.00168
Ni8 -0.00028 0.00029 0.00000
Ni9 0.00024 -0.00047 -0.00031
Ni10 0.00038 0.00036 0.00072
Ni11 -0.00008 0.00006 0.00249
Ni12 0.00027 -0.00021 -0.00216
In1 -0.00018 0.00111 -0.00157
In2 0.00021 -0.00109 -0.00047
In3 0.00131 0.00168 -0.00506
In4 0.00165 -0.00826 0.01372
In5 0.00139 -0.04958 0.00068
In6 -0.00110 0.00092 0.00446
In7 0.00131 0.00019 0.00634
In8 -0.00608 0.05999 -0.00563

In8 moved by -0.00070 -0.00068 0.01497
Si1 0.00009 0.00152 -0.00279
Si2 0.00014 0.00043 0.00037
Si3 0.00001 0.00024 -0.00085
Si4 0.00003 -0.00082 -0.00023
Si5 -0.00018 -0.00021 0.00086
Si6 -0.00026 0.00031 -0.00059
Si7 0.00020 -0.00102 0.00139
Si8 -0.00005 -0.00109 0.00229
Si9 0.00014 -0.00020 0.00419
Si10 -0.00037 0.00064 0.00048
Si11 -0.00015 -0.00137 0.00208
Si12 -0.00088 0.01604 0.02502
Ni1 -0.00010 0.00041 -0.00029
Ni2 -0.00004 0.00014 0.00108
Ni3 -0.00034 -0.00075 0.00170
Ni4 -0.00026 0.00090 0.00061
Ni5 -0.00001 0.00017 -0.00134
Ni6 0.00022 0.00010 0.00293
Ni7 -0.00003 -0.00017 -0.00135
Ni8 -0.00035 -0.00065 0.00356
Ni9 0.00018 -0.00091 -0.00086
Ni10 0.00036 0.00084 -0.00016
Ni11 -0.00011 -0.00181 0.00508
Ni12 0.00012 0.00006 -0.00019
In1 -0.00015 0.00098 -0.00160
In2 0.00021 -0.00120 -0.00062
In3 -0.00122 0.00819 0.01371
In4 0.00730 -0.01657 0.01955
In5 0.00020 -0.01102 -0.00558
In6 -0.00119 0.00107 0.00213
In7 0.00129 0.00096 0.00629
In8 -0.00483 0.00480 -0.07688

In8 moved by 0.00070 0.00068 -0.01497
Si1 0.00005 0.00118 -0.00221
Si2 0.00010 0.00065 0.00013
Si3 0.00000 0.00003 -0.00063
Si4 0.00005 -0.00079 -0.00022
Si5 -0.00026 -0.00024 0.00097
Si6 -0.00022 0.00011 -0.00091
Si7 0.00016 -0.00080 -0.00049
Si8 0.00002 -0.00167 -0.00013
Si9 0.00012 -0.00176 -0.00524
Si10 -0.00027 0.00061 0.00134
Si11 -0.00048 -0.00100 0.00309
Si12 0.00138 -0.01361 -0.03131
Ni1 -0.00007 0.00025 -0.00061
Ni2 -0.00004 0.00016 0.00109
Ni3 -0.00012 0.00072 0.00130
Ni4 -0.00025 0.00051 -0.00198
Ni5 0.00004 0.00025 -0.00118
Ni6 0.00022 -0.00003 0.00315
Ni7 0.00012 -0.00044 -0.00036
Ni8 -0.00082 0.00049 -0.00295
Ni9 0.00024 -0.00053 -0.00009
Ni10 0.00045 0.00033 0.00119
Ni11 -0.00035 0.00382 -0.00439
Ni12 0.00024 -0.00013 -0.00302
In1 -0.00015 0.00126 -0.00152
In2 0.00022 -0.00114 -0.00047
In3 0.00607 -0.00656 -0.01706
In4 -0.01221 0.01398 -0.01586
In5 -0.00266 0.00724 -0.00461
In6 -0.00126 0.00130 0.00669
In7 0.00149 0.00008 0.00617
In8 0.00818 -0.00426 0.07009
```

### The modes' shifts

Each relaxed mode's eigenvector was applied to the two cells' dynamical matrices, which gives its frequency in each to first order and keeps the modes paired. The bulk modulus from the two cells is 2.4180/0.02400 = 100.7 GPa. For the highest mode the slope is (413.10 − 400.32)/2.4180 = 5.29 cm⁻¹ per GPa, and its Grüneisen parameter, the modulus times the slope over the frequency, is 100.7 × 5.29/406.7 = 1.31. An error bar is half the difference between the slopes from squeezing and from stretching, so it holds both the noise and the curvature.

| cm⁻¹ | Symmetry | Squeezed | Stretched | Slope (cm⁻¹ per GPa) | Grüneisen parameter | Kinetic energy and motion |
| --- | --- | --- | --- | --- | --- | --- |
| 12.61 | A | 15.29 | 10.50 | 1.98 ± 0.17 | 15.83 | In 90% |
| 21.73 | A | 22.31 | 21.56 | 0.31 ± 0.16 | 1.45 | In 61%, Ni 26% |
| 22.17 | A | 24.10 | 20.67 | 1.42 ± 0.13 | 6.45 | In 69%, Ni 21% |
| 23.06 | A | 24.99 | 21.53 | 1.43 ± 0.12 | 6.24 | In 53%, Ni 32%, Si 15% |
| 35.80 | A | 36.93 | 34.83 | 0.87 ± 0.05 | 2.45 | In 82% |
| 42.83 | A | 45.32 | 41.47 | 1.59 ± 0.42 | 3.74 | In 58%, Ni 29% |
| 43.41 | A | 46.52 | 40.88 | 2.33 ± 0.16 | 5.42 | In 74%, Ni 18% |
| 48.67 | A | 52.29 | 45.96 | 2.62 ± 0.29 | 5.42 | In 46%, Ni 37%, Si 17% |
| 49.43 | A | 52.50 | 47.16 | 2.21 ± 0.26 | 4.50 | In 58%, Ni 29% |
| 54.01 | A | 57.03 | 51.37 | 2.34 ± 0.08 | 4.36 | In 67%, Ni 24% |
| 56.57 | A | 58.69 | 55.85 | 1.17 ± 0.54 | 2.09 | In 85% |
| 59.92 | A | 61.85 | 58.14 | 1.54 ± 0.01 | 2.58 | In 57%, Ni 31% |
| 65.18 | A | 67.21 | 63.13 | 1.69 ± 0.07 | 2.61 | In 69%, Ni 22% |
| 73.77 | A | 75.02 | 72.71 | 0.95 ± 0.05 | 1.30 | Ni 45%, In 37%, Si 18% |
| 81.24 | A | 83.90 | 79.02 | 2.02 ± 0.11 | 2.50 | Ni 62%, Si 20%, In 18% |
| 83.61 | A | 86.50 | 81.13 | 2.22 ± 0.10 | 2.68 | Ni 54%, In 35% |
| 85.61 | A | 87.56 | 83.74 | 1.58 ± 0.03 | 1.86 | In 50%, Ni 37% |
| 86.54 | A | 89.85 | 86.35 | 1.45 ± 1.24 | 1.69 | In 84% |
| 92.61 | A | 95.35 | 90.07 | 2.18 ± 0.01 | 2.38 | In 46%, Ni 41% |
| 94.01 | A | 96.85 | 91.82 | 2.08 ± 0.20 | 2.23 | In 49%, Ni 42% |
| 99.69 | A | 103.75 | 96.07 | 3.18 ± 0.08 | 3.21 | In 63%, Ni 25% |
| 102.18 | A | 105.71 | 98.89 | 2.82 ± 0.01 | 2.78 | In 62%, Ni 29% |
| 103.95 | A | 107.09 | 100.97 | 2.53 ± 0.03 | 2.45 | In 48%, Ni 39% |
| 107.71 | A | 110.99 | 104.76 | 2.58 ± 0.05 | 2.41 | Ni 48%, In 42% |
| 109.69 | A | 113.58 | 106.11 | 3.09 ± 0.03 | 2.84 | In 52%, Ni 40% |
| 109.96 | A | 112.68 | 107.36 | 2.20 ± 0.03 | 2.02 | Ni 57%, In 27%, Si 16% |
| 110.31 | A | 113.24 | 107.57 | 2.35 ± 0.01 | 2.14 | Ni 49%, In 33%, Si 18% |
| 112.31 | A | 115.22 | 109.56 | 2.34 ± 0.02 | 2.10 | Ni 50%, In 37% |
| 113.15 | A | 117.13 | 109.50 | 3.16 ± 0.03 | 2.81 | In 63%, Ni 26% |
| 122.88 | A | 125.08 | 120.90 | 1.73 ± 0.04 | 1.42 | In 47%, Ni 46% |
| 124.30 | A | 127.12 | 121.66 | 2.26 ± 0.01 | 1.83 | Ni 48%, In 46% |
| 124.38 | A | 127.14 | 121.73 | 2.23 ± 0.04 | 1.81 | In 47%, Ni 47% |
| 125.67 | A | 128.42 | 123.11 | 2.20 ± 0.01 | 1.76 | In 46%, Ni 43% |
| 132.51 | A | 136.43 | 128.60 | 3.24 ± 0.12 | 2.46 | Ni 91% |
| 134.88 | A | 138.02 | 131.80 | 2.58 ± 0.07 | 1.92 | In 51%, Ni 43% |
| 135.00 | A | 138.68 | 131.27 | 3.06 ± 0.13 | 2.29 | Ni 97% |
| 137.79 | A | 140.57 | 135.06 | 2.28 ± 0.06 | 1.67 | Ni 44%, In 44% |
| 144.92 | A | 148.81 | 141.24 | 3.13 ± 0.03 | 2.18 | In 49%, Ni 35%, Si 16% |
| 145.61 | A | 148.93 | 142.33 | 2.73 ± 0.09 | 1.89 | Ni 46%, In 46% |
| 146.08 | A | 148.76 | 143.54 | 2.16 ± 0.02 | 1.49 | In 54%, Ni 34% |
| 150.83 | A | 154.93 | 146.88 | 3.33 ± 0.07 | 2.22 | In 95% |
| 153.18 | A | 155.95 | 150.46 | 2.27 ± 0.06 | 1.49 | In 51%, Ni 43% |
| 159.23 | A | 161.83 | 156.66 | 2.14 ± 0.06 | 1.35 | Ni 68%, In 17%, Si 15% |
| 181.45 | A | 185.01 | 177.94 | 2.92 ± 0.09 | 1.62 | Ni 80%, Si 18% |
| 181.82 | A | 185.14 | 178.63 | 2.69 ± 0.05 | 1.49 | Ni 63%, Si 27% |
| 187.43 | A | 190.41 | 184.53 | 2.43 ± 0.05 | 1.31 | Ni 76%, Si 15% |
| 198.00 | A | 201.19 | 194.84 | 2.62 ± 0.09 | 1.34 | Ni 77%, Si 22% |
| 203.86 | A | 206.70 | 201.01 | 2.35 ± 0.09 | 1.16 | Ni 77%, Si 23% |
| 205.55 | A | 208.30 | 202.79 | 2.28 ± 0.09 | 1.12 | Ni 77%, Si 23% |
| 211.30 | A | 214.01 | 208.62 | 2.23 ± 0.07 | 1.06 | Ni 75%, Si 24% |
| 215.02 | A | 217.92 | 212.13 | 2.39 ± 0.08 | 1.12 | Ni 74%, Si 26% |
| 219.93 | A | 222.79 | 217.09 | 2.36 ± 0.08 | 1.08 | Ni 50%, Si 49% |
| 221.46 | A | 223.85 | 219.13 | 1.95 ± 0.05 | 0.89 | Ni 54%, Si 45% |
| 231.49 | A | 234.57 | 228.51 | 2.51 ± 0.05 | 1.09 | Ni 57%, Si 43% |
| 234.85 | A | 238.47 | 231.25 | 2.98 ± 0.10 | 1.28 | Si 54%, Ni 46%; stretches Ni–Si |
| 236.54 | A | 239.75 | 233.38 | 2.64 ± 0.07 | 1.12 | Si 52%, Ni 47%; stretches Ni–Si |
| 239.37 | A | 242.67 | 236.16 | 2.69 ± 0.06 | 1.13 | Ni 52%, Si 47% |
| 239.54 | A | 242.43 | 236.67 | 2.38 ± 0.09 | 1.00 | Si 69%, Ni 31%; stretches Ni–Si |
| 246.65 | A | 250.36 | 243.02 | 3.04 ± 0.08 | 1.24 | Si 57%, Ni 39% |
| 253.74 | A | 256.93 | 250.60 | 2.62 ± 0.08 | 1.04 | Si 53%, Ni 45% |
| 255.49 | A | 259.18 | 251.85 | 3.03 ± 0.09 | 1.20 | Si 65%, Ni 32% |
| 258.30 | A | 262.18 | 254.54 | 3.16 ± 0.07 | 1.23 | Si 74%, Ni 23% |
| 261.50 | A | 265.45 | 257.66 | 3.22 ± 0.07 | 1.24 | Si 75%, Ni 23% |
| 262.37 | A | 266.10 | 258.70 | 3.06 ± 0.09 | 1.18 | Si 66%, Ni 31% |
| 268.28 | A | 271.65 | 264.91 | 2.79 ± 0.10 | 1.05 | Si 72%, Ni 28%; stretches Ni–Si |
| 282.14 | A | 284.97 | 279.38 | 2.31 ± 0.06 | 0.83 | Si 72%, Ni 28%; stretches Ni–Si |
| 282.63 | A | 286.42 | 278.89 | 3.12 ± 0.09 | 1.11 | Si 72%, Ni 28%; stretches Ni–Si |
| 282.79 | A | 285.89 | 279.72 | 2.55 ± 0.08 | 0.91 | Si 72%, Ni 28%; stretches Ni–Si |
| 289.32 | A | 293.02 | 285.66 | 3.04 ± 0.10 | 1.06 | Si 85%; stretches Ni–Si |
| 291.06 | A | 295.39 | 286.78 | 3.56 ± 0.11 | 1.23 | Si 62%, Ni 38%; stretches Ni–Si |
| 293.52 | A | 296.97 | 290.06 | 2.86 ± 0.11 | 0.98 | Si 96%; stretches Ni–Si |
| 315.12 | A | 319.60 | 310.66 | 3.70 ± 0.13 | 1.18 | Si 80%, Ni 19%; stretches Ni–Si |
| 316.24 | A | 321.16 | 311.36 | 4.05 ± 0.13 | 1.29 | Si 76%, Ni 23%; stretches Ni–Si |
| 327.64 | A | 332.29 | 323.05 | 3.82 ± 0.11 | 1.18 | Si 71%, Ni 28%; stretches Ni–Si |
| 331.71 | A | 336.27 | 327.29 | 3.72 ± 0.08 | 1.13 | Si 87%; stretches Ni–Si |
| 334.96 | A | 338.92 | 331.04 | 3.26 ± 0.10 | 0.98 | Si 93%; stretches Ni–Si |
| 350.45 | A | 355.26 | 345.65 | 3.98 ± 0.14 | 1.14 | Si 82%, Ni 18%; stretches Ni–Si |
| 354.66 | A | 358.88 | 350.52 | 3.46 ± 0.10 | 0.98 | Si 80%, Ni 20%; stretches Ni–Si |
| 356.13 | A | 360.60 | 351.71 | 3.68 ± 0.11 | 1.04 | Si 80%, Ni 19%; stretches Ni–Si |
| 356.53 | A | 361.65 | 351.45 | 4.22 ± 0.14 | 1.19 | Si 73%, Ni 27%; stretches Ni–Si |
| 365.32 | A | 370.49 | 360.18 | 4.27 ± 0.14 | 1.18 | Si 84%, Ni 15%; stretches Ni–Si |
| 371.36 | A | 377.03 | 365.72 | 4.68 ± 0.16 | 1.27 | Si 74%, Ni 25%; stretches Ni–Si |
| 372.49 | A | 377.57 | 367.45 | 4.19 ± 0.14 | 1.13 | Si 80%, Ni 20%; stretches Ni–Si |
| 372.65 | A | 378.10 | 367.24 | 4.49 ± 0.14 | 1.21 | Si 75%, Ni 25%; stretches Ni–Si |
| 379.28 | A | 384.42 | 374.15 | 4.24 ± 0.15 | 1.13 | Si 84%, Ni 16%; stretches Ni–Si |
| 381.12 | A | 386.29 | 375.96 | 4.27 ± 0.15 | 1.13 | Si 77%, Ni 23%; stretches Ni–Si |
| 381.69 | A | 386.99 | 376.39 | 4.38 ± 0.15 | 1.16 | Si 84%, Ni 15%; stretches Ni–Si |
| 393.58 | A | 399.59 | 387.59 | 4.97 ± 0.17 | 1.27 | Si 95%; stretches Ni–Si |
| 397.90 | A | 402.71 | 393.13 | 3.96 ± 0.13 | 1.00 | Ni 90% |
| 399.31 | A | 404.76 | 393.89 | 4.50 ± 0.15 | 1.13 | Si 78%, Ni 22%; stretches Ni–Si |
| 400.42 | A | 405.27 | 395.59 | 4.00 ± 0.14 | 1.01 | Ni 78%, Si 22%; stretches Ni–Si |
| 402.17 | A | 408.95 | 395.42 | 5.59 ± 0.19 | 1.40 | Si 75%, Ni 25%; stretches Ni–Si |
| 406.70 | A | 413.10 | 400.32 | 5.29 ± 0.18 | 1.31 | Si 77%, Ni 23%; stretches Ni–Si |

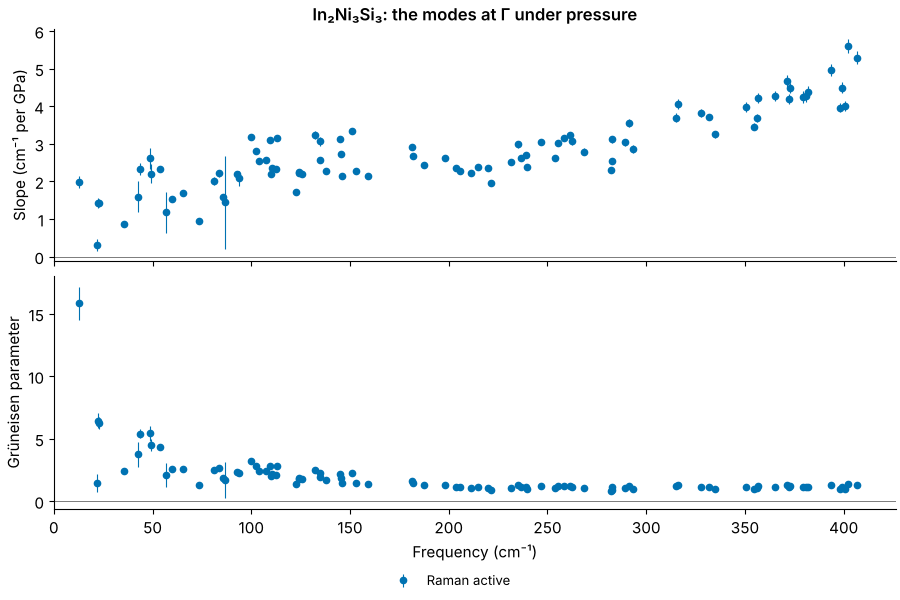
The slope with pressure (top) and the Grüneisen parameter (bottom) of each mode at Γ of polymorph S8 of In2Ni3Si3. An error bar is half the difference between the slopes from squeezing and from stretching.

The error bars are numerical, and rounded up. They leave out the functional's own error, which is usually the larger, and all effects of temperature.


```
Our DFT code, r²SCAN+rVV10, the stress and forces of a strained cell: 32 atoms (P1 at rest), 11×8×2 k-points, 500 eV, 19 s (median of 12 runs) on one NVIDIA H100 GPU
Our DFT code, r²SCAN+rVV10, the forces in the squeezed cell: 32 atoms (P1 at rest), 10×8×2 k-points, 500 eV, 8 s (median of 193 runs) on one NVIDIA H100 GPU
Our DFT code, r²SCAN+rVV10, the forces in the stretched cell: 32 atoms (P1 at rest), 10×8×2 k-points, 500 eV, 8 s (median of 193 runs) on one NVIDIA H100 GPU
```

## Thermal expansion and heat capacity of polymorph S8

The phonons here are calculated in the learned interatomic potential that was used for the structure search.

A harmonic crystal doesn't expand. A real one does because its frequencies change with strain, so that straining it can lower the phonons' free energy at the cost of some elastic energy. Two routes are taken. The first expands to first order about the static structure, which gives every direction. The second finds the least of the free energy over several volumes, which also gives the bulk modulus against temperature, but it keeps the static shape of the cell at each volume. Neither includes the change of frequency that the phonons' own amplitudes bring.

### Polymorph S8

The structure (P1, 32 atoms) was taken from DFT and relaxed again in the learned potential, since phonons need a structure at rest in the forces that are used. Its volume went from 15.150 to 15.135 Å³ per atom, a change of −0.1%, and the furthest that an atom moved within the cell was 0.125 Å. The conventional cell is then a = 3.742, b = 4.736 and c = 27.388 Å, with α = 92.7°, β = 92.7° and γ = 90.3°.

The force constants come from moving each of the 32 atoms of the primitive cell by ±0.02 Å along three axes, in a supercell of 2944 atoms whose shortest repeat is 36.3 Å. On a mesh of 16×14×2 wave vectors, which avoids Γ, the frequencies reach 13.62 THz and average 6.10 THz. As interpolated, the lowest is imaginary, at 0.33i THz, and the 0.09% of the modes that are imaginary or under 0.1 THz are left out of every sum.



The mesh's modes are spread as follows, per atom of the crystal. Each mode is divided among the elements by their shares of its kinetic energy.

| Frequency (THz) | All | Si | Ni | In |
| --- | --- | --- | --- | --- |
| 0.00 to 0.45 | 0.0047 | 0.0002 | 0.0003 | 0.0043 |
| 0.45 to 0.91 | 0.0322 | 0.0009 | 0.0019 | 0.0295 |
| 0.91 to 1.36 | 0.0868 | 0.0021 | 0.0045 | 0.0802 |
| 1.36 to 1.82 | 0.1081 | 0.0041 | 0.0117 | 0.0923 |
| 1.82 to 2.27 | 0.1369 | 0.0096 | 0.0364 | 0.0908 |
| 2.27 to 2.72 | 0.1214 | 0.0117 | 0.0431 | 0.0666 |
| 2.72 to 3.18 | 0.1624 | 0.0166 | 0.0502 | 0.0956 |
| 3.18 to 3.63 | 0.2119 | 0.0211 | 0.0805 | 0.1104 |
| 3.63 to 4.09 | 0.2072 | 0.0206 | 0.1117 | 0.0749 |
| 4.09 to 4.54 | 0.1773 | 0.0176 | 0.0915 | 0.0682 |
| 4.54 to 4.99 | 0.1076 | 0.0179 | 0.0735 | 0.0162 |
| 4.99 to 5.45 | 0.0858 | 0.0191 | 0.0642 | 0.0025 |
| 5.45 to 5.90 | 0.1023 | 0.0284 | 0.0717 | 0.0022 |
| 5.90 to 6.36 | 0.1144 | 0.0381 | 0.0738 | 0.0025 |
| 6.36 to 6.81 | 0.1049 | 0.0509 | 0.0510 | 0.0030 |
| 6.81 to 7.26 | 0.1349 | 0.0687 | 0.0635 | 0.0028 |
| 7.26 to 7.72 | 0.1299 | 0.0712 | 0.0562 | 0.0025 |
| 7.72 to 8.17 | 0.0811 | 0.0455 | 0.0348 | 0.0008 |
| 8.17 to 8.63 | 0.1208 | 0.0812 | 0.0390 | 0.0006 |
| 8.63 to 9.08 | 0.0695 | 0.0507 | 0.0185 | 0.0002 |
| 9.08 to 9.53 | 0.1108 | 0.0863 | 0.0240 | 0.0005 |
| 9.53 to 9.99 | 0.0871 | 0.0657 | 0.0211 | 0.0003 |
| 9.99 to 10.44 | 0.0999 | 0.0768 | 0.0228 | 0.0002 |
| 10.44 to 10.90 | 0.0748 | 0.0584 | 0.0163 | 0.0002 |
| 10.90 to 11.35 | 0.1514 | 0.1269 | 0.0241 | 0.0004 |
| 11.35 to 11.81 | 0.0479 | 0.0372 | 0.0106 | 0.0001 |
| 11.81 to 12.26 | 0.0148 | 0.0118 | 0.0030 | 0.0000 |
| 12.26 to 12.71 | 0.0647 | 0.0531 | 0.0116 | 0.0000 |
| 12.71 to 13.17 | 0.0340 | 0.0260 | 0.0080 | 0.0000 |
| 13.17 to 13.62 | 0.0123 | 0.0067 | 0.0055 | 0.0000 |

#### Heat capacity and entropy

With x = hν/kT, a mode adds k·x²eˣ/(eˣ − 1)² to the heat capacity, k[x/(eˣ − 1) − ln(1 − e⁻ˣ)] to the entropy, and hν/2 + kT ln(1 − e⁻ˣ) to the free energy. These are averaged over the mesh, and given per atom. The mean square frequency is 48.06 THz², which corresponds to a Debye temperature of (h/k)·√(5⟨ν²⟩/3) = 430 K.

| T (K) | Free energy (meV) | Energy (meV) | Entropy (k) | Cv (k) | Cv (J/(g K)) |
| --- | --- | --- | --- | --- | --- |
| 0 | 37.86 | 37.86 | 0.0000 | 0.0000 | 0.0000 |
| 30 | 37.72 | 38.16 | 0.1711 | 0.3539 | 0.0480 |
| 40 | 37.52 | 38.56 | 0.3017 | 0.5652 | 0.0767 |
| 50 | 37.19 | 39.14 | 0.4505 | 0.7748 | 0.1052 |
| 75 | 35.79 | 41.33 | 0.8569 | 1.2482 | 0.1694 |
| 100 | 33.50 | 44.45 | 1.2709 | 1.6330 | 0.2217 |
| 125 | 30.33 | 48.30 | 1.6688 | 1.9305 | 0.2621 |
| 150 | 26.33 | 52.71 | 2.0415 | 2.1542 | 0.2924 |
| 200 | 16.06 | 62.69 | 2.7054 | 2.4474 | 0.3322 |
| 250 | 3.15 | 73.63 | 3.2713 | 2.6173 | 0.3553 |
| 300 | −12.02 | 85.15 | 3.7585 | 2.7214 | 0.3694 |
| 350 | −29.14 | 97.03 | 4.1834 | 2.7889 | 0.3786 |
| 400 | −47.99 | 109.15 | 4.5590 | 2.8347 | 0.3848 |
| 450 | −68.37 | 121.44 | 4.8948 | 2.8672 | 0.3892 |
| 500 | −90.13 | 133.85 | 5.1982 | 2.8909 | 0.3925 |
| 600 | −137.27 | 158.90 | 5.7283 | 2.9225 | 0.3967 |
| 700 | −188.63 | 184.18 | 6.1804 | 2.9419 | 0.3994 |
| 800 | −243.62 | 209.59 | 6.5741 | 2.9547 | 0.4011 |
| 900 | −301.80 | 235.09 | 6.9227 | 2.9635 | 0.4023 |
| 1000 | −362.83 | 260.66 | 7.2352 | 2.9698 | 0.4032 |

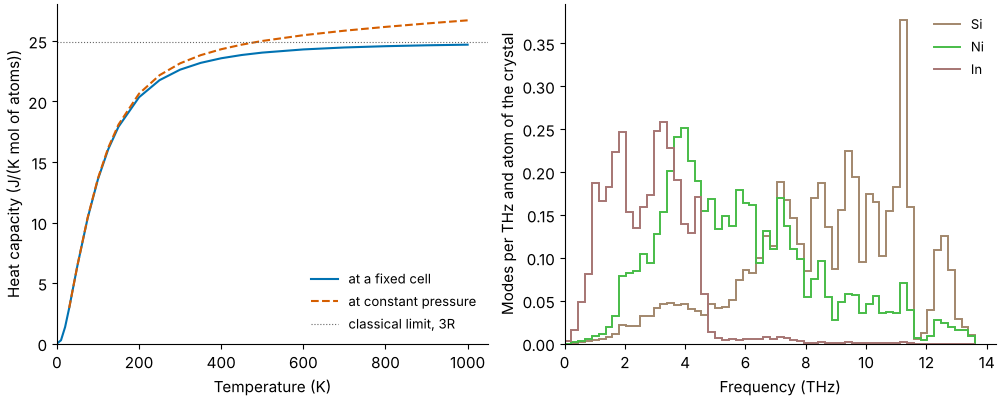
The lattice's heat capacity in S8 (left), and the density of the phonons from which it comes, divided among the elements by their shares of each mode's kinetic energy (right).

#### Stiffness

The cell was strained by ±0.6% in each of the six Voigt directions, with shears as engineering strains, and its atoms were relaxed each time. x, y and z are the Cartesian axes in which the conventional cell's unit vectors are a = (1.000, −0.002, −0.002), b = (−0.004, 1.000, 0.000), c = (−0.045, −0.048, 0.998). Stresses are in GPa, and positive in tension.

| Strain | xx | yy | zz | yz | xz | xy | Energy (meV/atom) | Largest shift (Å) |
| --- | --- | --- | --- | --- | --- | --- | --- | --- |
| +xx | 1.153 | 0.470 | 0.378 | −0.006 | −0.017 | 0.009 | 0.331 | 0.020 |
| −xx | −1.196 | −0.493 | −0.400 | 0.008 | 0.014 | −0.009 | 0.339 | 0.020 |
| +yy | 0.472 | 1.341 | 0.360 | 0.017 | −0.031 | −0.008 | 0.387 | 0.016 |
| −yy | −0.488 | −1.445 | −0.375 | −0.010 | 0.028 | 0.010 | 0.405 | 0.016 |
| +zz | 0.377 | 0.355 | 0.745 | 0.039 | 0.018 | −0.021 | 0.217 | 0.022 |
| −zz | −0.402 | −0.381 | −0.811 | −0.041 | −0.030 | 0.023 | 0.226 | 0.021 |
| +yz | −0.012 | 0.011 | 0.037 | 0.159 | −0.020 | 0.012 | 0.045 | 0.029 |
| −yz | 0.007 | −0.014 | −0.043 | −0.152 | 0.019 | −0.013 | 0.044 | 0.029 |
| +xz | −0.019 | −0.033 | 0.026 | −0.020 | 0.122 | −0.030 | 0.035 | 0.041 |
| −xz | 0.014 | 0.027 | −0.024 | 0.019 | −0.141 | 0.028 | 0.040 | 0.039 |
| +xy | 0.001 | −0.012 | −0.023 | 0.012 | −0.032 | 0.426 | 0.123 | 0.012 |
| −xy | −0.017 | 0.006 | 0.021 | −0.012 | 0.030 | −0.425 | 0.122 | 0.012 |

Each column of the stiffness is the difference between two such stresses over 0.012. So C₁₁ = (1.153 − (−1.196))/0.012 = 195.8 GPa. Making the matrix symmetric and giving it the relaxed structure's symmetry changes no entry by more than 0.3 GPa.

| C (GPa) | xx | yy | zz | yz | xz | xy |
| --- | --- | --- | --- | --- | --- | --- |
| xx | 195.8 | 80.1 | 64.8 | −1.4 | −2.6 | 1.5 |
| yy | 80.1 | 232.2 | 61.3 | 2.2 | −5.0 | −1.5 |
| zz | 64.8 | 61.3 | 129.7 | 6.7 | 4.0 | −3.7 |
| yz | −1.4 | 2.2 | 6.7 | 25.9 | −3.2 | 2.1 |
| xz | −2.6 | −5.0 | 4.0 | −3.2 | 21.9 | −5.0 |
| xy | 1.5 | −1.5 | −3.7 | 2.1 | −5.0 | 70.9 |

Its least eigenvalue is 19.0 GPa, so it resists every strain. Its inverse is the compliance S, and one over the sum of S's upper left nine entries is the static bulk modulus under even pressure, 99.4 GPa.

#### Grüneisen parameters

The force constants were calculated again in each of the twelve strained cells. A mode with eigenvector e and angular frequency ω then has γᵢ = −⟨e|∂D/∂εᵢ|e⟩/(2ω²) = −∂ln ω/∂εᵢ, where D is the dynamical matrix, and its volume parameter is the mean of γ along x, y and z. The optical modes at Γ are these. Modes within 0.005 THz share their mean. No separate long-range electric term is added to the phonons, so the splitting of longitudinal from transverse optical modes is missing at Γ and rough near it.

| Mode | THz | Mostly | γ xx | γ yy | γ zz | γ volume |
| --- | --- | --- | --- | --- | --- | --- |
| 4 | 0.49 | In 90% | 2.14 | −3.86 | −3.78 | −1.83 |
| 5 | 0.61 | In 49% | 2.68 | 1.83 | 0.41 | 1.64 |
| 6 | 0.68 | In 43% | 2.52 | 3.97 | 2.71 | 3.07 |
| 7 | 0.72 | In 78% | 2.60 | 2.68 | 6.46 | 3.91 |
| 8 | 1.09 | In 83% | 2.78 | 0.69 | 1.22 | 1.57 |
| 9 | 1.29 | In 58% | 2.47 | 1.40 | 2.35 | 2.08 |
| 10 | 1.35 | In 75% | 2.86 | 2.12 | 4.31 | 3.10 |
| 11 | 1.47 | In 53% | 2.43 | 2.19 | 5.18 | 3.27 |
| 12 | 1.49 | In 51% | 2.36 | 2.36 | 4.82 | 3.18 |
| 13 | 1.66 | In 71% | 2.67 | 2.66 | 5.74 | 3.69 |
| 14 | 1.76 | In 82% | 2.73 | 3.06 | 3.15 | 2.98 |
| 15 | 1.78 | In 61% | 3.30 | 1.67 | 2.71 | 2.56 |
| 16 | 1.97 | In 71% | 2.32 | 2.27 | 3.09 | 2.56 |
| 17 | 2.06 | Ni 42% | 3.99 | 1.46 | 0.45 | 1.97 |
| 18 | 2.46 | Ni 58% | 2.16 | 2.40 | 4.09 | 2.88 |
| 19 | 2.48 | Ni 64% | 1.70 | 2.46 | 3.45 | 2.53 |
| 20 | 2.53 | In 49% | 4.03 | 1.76 | 1.05 | 2.28 |
| 21 | 2.58 | In 85% | 2.59 | 3.57 | 0.97 | 2.38 |
| 22 | 2.78 | In 48% | 5.28 | 1.33 | 0.63 | 2.41 |
| 23 | 2.82 | Ni 43% | 1.77 | 1.94 | 3.30 | 2.34 |
| 24 | 3.03 | In 42% | 2.62 | 1.99 | 3.00 | 2.53 |
| 25 | 3.05 | In 60% | 3.14 | 2.20 | 3.99 | 3.11 |
| 26 | 3.07 | In 46% | 3.77 | 1.91 | 2.40 | 2.69 |
| 27 | 3.21 | Ni 52% | 2.11 | 1.39 | 1.98 | 1.83 |
| 28 | 3.25 | In 54% | 3.26 | 1.38 | 2.55 | 2.40 |
| 29 | 3.31 | In 45% | 3.19 | 1.40 | 2.00 | 2.20 |
| 30 | 3.34 | In 55% | 3.16 | 2.21 | 2.24 | 2.53 |
| 31 | 3.39 | Ni 59% | 1.93 | 1.53 | 2.36 | 1.94 |
| 32 | 3.46 | In 52% | 1.80 | 1.66 | 3.19 | 2.22 |
| 33 | 3.63 | In 55% | 2.27 | 1.91 | 1.82 | 2.00 |
| 34 | 3.65 | In 59% | 3.20 | 2.11 | 1.59 | 2.30 |
| 35 | 3.66 | Ni 49% | 1.91 | 1.34 | 2.12 | 1.79 |
| 36 | 3.74 | Ni 57% | 1.71 | 0.55 | 2.74 | 1.67 |
| 37 | 4.01 | In 72% | 2.94 | 2.27 | 2.44 | 2.55 |
| 38 | 4.20 | Ni 47% | 1.71 | 1.57 | 2.52 | 1.93 |
| 39 | 4.26 | Ni 84% | 7.02 | 1.39 | 0.56 | 2.99 |
| 40 | 4.30 | In 51% | 2.18 | 1.61 | 1.70 | 1.83 |
| 41 | 4.33 | Ni 87% | 6.68 | 1.23 | 0.37 | 2.76 |
| 42 | 4.36 | Ni 60% | 2.97 | 1.55 | 1.44 | 1.99 |
| 43 | 4.47 | In 48% | 1.89 | 1.93 | 2.41 | 2.08 |
| 44 | 4.54 | In 60% | 2.02 | 1.36 | 1.60 | 1.66 |
| 45 | 4.61 | In 83% | 2.32 | 2.35 | 2.59 | 2.42 |
| 46 | 4.70 | Ni 62% | 1.48 | 1.78 | 1.43 | 1.56 |
| 47 | 5.37 | Ni 71% | 0.28 | 1.01 | 2.30 | 1.20 |
| 48 | 5.40 | Ni 80% | 2.76 | 1.83 | 1.67 | 2.09 |
| 49 | 5.50 | Ni 76% | 0.63 | 1.04 | 2.00 | 1.22 |
| 50 | 5.84 | Ni 78% | 2.34 | 1.78 | 0.84 | 1.65 |
| 51 | 5.87 | Ni 79% | 2.19 | 1.77 | 0.61 | 1.53 |
| 52 | 5.96 | Ni 80% | 2.20 | 1.72 | 0.66 | 1.53 |
| 53 | 6.16 | Ni 78% | 1.21 | 1.42 | 1.17 | 1.26 |
| 54 | 6.35 | Ni 82% | 1.12 | 1.54 | 1.03 | 1.23 |
| 55 | 6.54 | Ni 60% | 1.54 | 1.35 | 0.90 | 1.26 |
| 56 | 6.61 | Ni 59% | 1.08 | 1.15 | 0.96 | 1.06 |
| 57 | 6.88 | Si 57% | 1.86 | 0.96 | 0.82 | 1.21 |
| 58 | 6.91 | Si 68% | 2.76 | −1.17 | 1.04 | 0.88 |
| 59 | 7.00 | Si 57% | 2.47 | 0.99 | 1.09 | 1.52 |
| 60 | 7.13 | Si 62% | 2.28 | 1.06 | 1.11 | 1.48 |
| 61 | 7.22 | Si 53% | 1.96 | 1.08 | 1.23 | 1.43 |
| 62 | 7.35 | Si 54% | 0.91 | 1.01 | 1.30 | 1.07 |
| 63 | 7.51 | Si 51% | 1.21 | 1.00 | 1.15 | 1.12 |
| 64 | 7.57 | Si 78% | 1.38 | 1.50 | 1.36 | 1.41 |
| 65 | 7.72 | Si 70% | 1.06 | 1.02 | 1.60 | 1.23 |
| 66 | 7.79 | Si 70% | 1.11 | 1.11 | 1.32 | 1.18 |
| 67 | 7.87 | Si 72% | 1.88 | −0.25 | 1.40 | 1.01 |
| 68 | 7.88 | Si 73% | 1.48 | 0.64 | 1.47 | 1.20 |
| 69 | 8.09 | Si 73% | 1.85 | −0.66 | 1.09 | 0.76 |
| 70 | 8.13 | Si 73% | 1.94 | −0.59 | 1.03 | 0.79 |
| 71 | 8.44 | Si 65% | 1.90 | 1.18 | 1.00 | 1.36 |
| 72 | 8.63 | Si 58% | 1.86 | 1.12 | 1.12 | 1.37 |
| 73 | 8.75 | Si 90% | 1.05 | 1.96 | 0.78 | 1.26 |
| 74 | 8.84 | Si 96% | 0.94 | 1.97 | 0.95 | 1.29 |
| 75 | 9.24 | Si 84% | 1.96 | 0.56 | 1.28 | 1.27 |
| 76 | 9.34 | Si 75% | 0.99 | 0.80 | 1.84 | 1.21 |
| 77 | 9.66 | Si 80% | 1.15 | 0.92 | 1.37 | 1.15 |
| 78 | 9.69 | Si 82% | 1.20 | 0.80 | 1.39 | 1.13 |
| 79 | 9.81 | Si 83% | 1.11 | 0.73 | 1.39 | 1.08 |
| 80 | 10.32 | Si 81% | 1.79 | 0.38 | 1.20 | 1.12 |
| 81 | 10.34 | Si 82% | 1.91 | 0.49 | 1.26 | 1.22 |
| 82 | 10.39 | Si 82% | 1.86 | 0.42 | 1.13 | 1.14 |
| 83 | 10.52 | Si 74% | 0.86 | 4.24 | 0.55 | 1.89 |
| 84 | 10.83 | Si 85% | 0.56 | 4.44 | 0.66 | 1.88 |
| 85 | 10.96 | Si 75% | 0.91 | 3.82 | 0.78 | 1.84 |
| 86 | 10.99 | Si 75% | 0.95 | 3.81 | 0.76 | 1.84 |
| 87 | 11.03 | Si 79% | 0.73 | 3.75 | 0.74 | 1.74 |
| 88 | 11.21 | Si 85% | 0.69 | 4.02 | 0.56 | 1.76 |
| 89 | 11.26 | Si 81% | 0.82 | 3.90 | 0.56 | 1.76 |
| 90 | 11.30 | Si 86% | 0.88 | 3.76 | 0.58 | 1.74 |
| 91 | 11.92 | Si 76% | 2.00 | 2.37 | 0.45 | 1.61 |
| 92 | 11.92 | Ni 73% | 2.00 | 2.37 | 0.45 | 1.61 |
| 93 | 11.99 | Ni 95% | 0.81 | 3.51 | 0.34 | 1.55 |
| 94 | 12.10 | Si 96% | 3.06 | 1.02 | 0.45 | 1.51 |
| 95 | 12.30 | Si 76% | 3.30 | 1.48 | 0.59 | 1.79 |
| 96 | 12.45 | Si 77% | 3.27 | 1.35 | 0.51 | 1.71 |

Over the whole mesh, with the branches numbered by frequency at each wave vector:

| Branch | Range (THz) | Mean γ | Its standard deviation | Heat capacity at 300 K (k) | Mostly |
| --- | --- | --- | --- | --- | --- |
| 1 | 0.33i to 1.08 | 0.06 | 9.66 | 0.910 | In 98% |
| 2 | 0.37 to 1.21 | 2.41 | 1.07 | 0.998 | In 95% |
| 3 | 0.48 to 1.58 | 2.24 | 1.06 | 0.997 | In 94% |
| 4 | 0.61 to 1.66 | 2.43 | 0.78 | 0.996 | In 92% |
| 5 | 0.66 to 1.88 | 2.62 | 0.56 | 0.995 | In 88% |
| 6 | 0.74 to 1.92 | 2.54 | 0.49 | 0.995 | In 84% |
| 7 | 0.88 to 1.99 | 2.59 | 0.34 | 0.994 | In 79% |
| 8 | 1.03 to 2.07 | 2.59 | 0.36 | 0.993 | In 74% |
| 9 | 1.17 to 2.13 | 2.54 | 0.40 | 0.992 | In 76% |
| 10 | 1.30 to 2.20 | 2.35 | 0.31 | 0.992 | In 69% |
| 11 | 1.40 to 2.35 | 2.39 | 0.35 | 0.991 | In 65% |
| 12 | 1.50 to 2.47 | 2.58 | 0.33 | 0.989 | In 54% |
| 13 | 1.70 to 2.66 | 2.56 | 0.34 | 0.988 | In 53% |
| 14 | 1.78 to 2.83 | 2.64 | 0.38 | 0.987 | In 68% |
| 15 | 1.88 to 2.90 | 2.27 | 0.52 | 0.986 | In 54% |
| 16 | 2.01 to 3.10 | 2.24 | 0.46 | 0.984 | In 59% |
| 17 | 2.11 to 3.19 | 2.29 | 0.36 | 0.983 | In 59% |
| 18 | 2.42 to 3.24 | 2.29 | 0.35 | 0.982 | In 59% |
| 19 | 2.49 to 3.27 | 2.26 | 0.33 | 0.981 | In 58% |
| 20 | 2.51 to 3.39 | 2.17 | 0.37 | 0.980 | In 58% |
| 21 | 2.59 to 3.45 | 2.23 | 0.34 | 0.979 | In 58% |
| 22 | 2.73 to 3.51 | 2.25 | 0.26 | 0.978 | In 59% |
| 23 | 2.79 to 3.62 | 2.30 | 0.27 | 0.977 | In 59% |
| 24 | 2.93 to 3.67 | 2.21 | 0.34 | 0.976 | In 48% |
| 25 | 3.03 to 3.74 | 2.25 | 0.31 | 0.975 | In 47% |
| 26 | 3.10 to 3.77 | 2.20 | 0.28 | 0.975 | In 46% |
| 27 | 3.18 to 3.83 | 2.17 | 0.28 | 0.974 | In 45% |
| 28 | 3.25 to 3.88 | 2.13 | 0.29 | 0.973 | Ni 51% |
| 29 | 3.30 to 3.92 | 2.07 | 0.27 | 0.972 | Ni 51% |
| 30 | 3.36 to 3.99 | 1.95 | 0.33 | 0.971 | Ni 54% |
| 31 | 3.43 to 4.06 | 2.04 | 0.25 | 0.970 | Ni 53% |
| 32 | 3.51 to 4.17 | 2.00 | 0.27 | 0.968 | Ni 53% |
| 33 | 3.61 to 4.19 | 2.01 | 0.26 | 0.967 | Ni 53% |
| 34 | 3.64 to 4.27 | 1.92 | 0.25 | 0.966 | Ni 55% |
| 35 | 3.68 to 4.39 | 1.89 | 0.31 | 0.965 | Ni 58% |
| 36 | 3.76 to 4.48 | 2.00 | 0.31 | 0.964 | Ni 56% |
| 37 | 3.96 to 4.51 | 2.10 | 0.34 | 0.962 | Ni 53% |
| 38 | 4.06 to 4.62 | 2.04 | 0.31 | 0.961 | Ni 57% |
| 39 | 4.12 to 4.64 | 2.18 | 0.38 | 0.959 | Ni 47% |
| 40 | 4.19 to 4.75 | 1.90 | 0.38 | 0.958 | Ni 56% |
| 41 | 4.27 to 4.93 | 1.71 | 0.39 | 0.955 | Ni 67% |
| 42 | 4.35 to 5.00 | 1.64 | 0.28 | 0.954 | Ni 69% |
| 43 | 4.42 to 5.22 | 1.62 | 0.31 | 0.951 | Ni 67% |
| 44 | 4.51 to 5.33 | 1.59 | 0.28 | 0.949 | Ni 67% |
| 45 | 4.56 to 5.50 | 1.50 | 0.35 | 0.946 | Ni 70% |
| 46 | 4.69 to 5.56 | 1.40 | 0.25 | 0.944 | Ni 75% |
| 47 | 5.07 to 5.85 | 1.51 | 0.26 | 0.937 | Ni 66% |
| 48 | 5.33 to 5.95 | 1.45 | 0.17 | 0.934 | Ni 70% |
| 49 | 5.34 to 6.07 | 1.41 | 0.17 | 0.932 | Ni 68% |
| 50 | 5.48 to 6.16 | 1.42 | 0.12 | 0.929 | Ni 62% |
| 51 | 5.72 to 6.38 | 1.45 | 0.14 | 0.926 | Ni 63% |
| 52 | 5.76 to 6.61 | 1.46 | 0.20 | 0.923 | Ni 65% |
| 53 | 6.01 to 6.68 | 1.40 | 0.14 | 0.920 | Ni 63% |
| 54 | 6.16 to 6.85 | 1.44 | 0.14 | 0.917 | Ni 64% |
| 55 | 6.35 to 6.88 | 1.46 | 0.12 | 0.913 | Si 53% |
| 56 | 6.47 to 6.93 | 1.42 | 0.19 | 0.910 | Ni 51% |
| 57 | 6.58 to 7.05 | 1.40 | 0.10 | 0.906 | Ni 53% |
| 58 | 6.66 to 7.23 | 1.42 | 0.12 | 0.904 | Ni 56% |
| 59 | 6.91 to 7.36 | 1.35 | 0.13 | 0.900 | Si 55% |
| 60 | 7.03 to 7.43 | 1.35 | 0.15 | 0.897 | Si 50% |
| 61 | 7.16 to 7.61 | 1.39 | 0.10 | 0.895 | Si 53% |
| 62 | 7.21 to 7.75 | 1.42 | 0.19 | 0.893 | Si 51% |
| 63 | 7.31 to 7.84 | 1.38 | 0.11 | 0.890 | Si 55% |
| 64 | 7.36 to 7.89 | 1.41 | 0.15 | 0.886 | Si 59% |
| 65 | 7.41 to 7.98 | 1.33 | 0.13 | 0.884 | Si 55% |
| 66 | 7.49 to 8.02 | 1.29 | 0.15 | 0.881 | Si 53% |
| 67 | 7.64 to 8.27 | 1.26 | 0.14 | 0.877 | Si 58% |
| 68 | 7.72 to 8.41 | 1.20 | 0.17 | 0.869 | Si 61% |
| 69 | 8.10 to 8.50 | 1.16 | 0.19 | 0.865 | Si 69% |
| 70 | 8.14 to 8.60 | 1.08 | 0.12 | 0.862 | Si 71% |
| 71 | 8.30 to 8.66 | 1.21 | 0.12 | 0.859 | Si 69% |
| 72 | 8.41 to 8.81 | 1.23 | 0.12 | 0.856 | Si 66% |
| 73 | 8.72 to 8.91 | 1.35 | 0.07 | 0.849 | Si 75% |
| 74 | 8.83 to 9.32 | 1.37 | 0.07 | 0.842 | Si 79% |
| 75 | 9.00 to 9.40 | 1.35 | 0.06 | 0.838 | Si 76% |
| 76 | 9.09 to 9.50 | 1.29 | 0.06 | 0.832 | Si 78% |
| 77 | 9.21 to 9.69 | 1.23 | 0.10 | 0.828 | Si 80% |
| 78 | 9.38 to 9.82 | 1.25 | 0.10 | 0.826 | Si 79% |
| 79 | 9.45 to 9.87 | 1.22 | 0.11 | 0.823 | Si 77% |
| 80 | 9.51 to 10.33 | 1.30 | 0.12 | 0.811 | Si 73% |
| 81 | 9.54 to 10.33 | 1.29 | 0.09 | 0.809 | Si 74% |
| 82 | 9.83 to 10.39 | 1.26 | 0.08 | 0.806 | Si 82% |
| 83 | 9.90 to 10.57 | 1.50 | 0.23 | 0.802 | Si 72% |
| 84 | 10.08 to 10.85 | 1.49 | 0.20 | 0.797 | Si 70% |
| 85 | 10.56 to 11.01 | 1.73 | 0.09 | 0.788 | Si 79% |
| 86 | 10.70 to 11.03 | 1.72 | 0.07 | 0.783 | Si 82% |
| 87 | 10.97 to 11.30 | 1.71 | 0.06 | 0.774 | Si 84% |
| 88 | 10.99 to 11.31 | 1.71 | 0.05 | 0.772 | Si 84% |
| 89 | 11.03 to 11.37 | 1.65 | 0.06 | 0.770 | Si 83% |
| 90 | 11.08 to 11.47 | 1.61 | 0.06 | 0.768 | Si 85% |
| 91 | 11.13 to 11.77 | 1.59 | 0.06 | 0.765 | Si 82% |
| 92 | 11.25 to 11.87 | 1.58 | 0.05 | 0.762 | Si 79% |
| 93 | 11.95 to 12.75 | 1.67 | 0.04 | 0.727 | Si 86% |
| 94 | 12.15 to 12.88 | 1.63 | 0.06 | 0.722 | Si 85% |
| 95 | 12.22 to 13.45 | 1.66 | 0.06 | 0.715 | Si 71% |
| 96 | 12.28 to 13.62 | 1.61 | 0.04 | 0.711 | Si 69% |

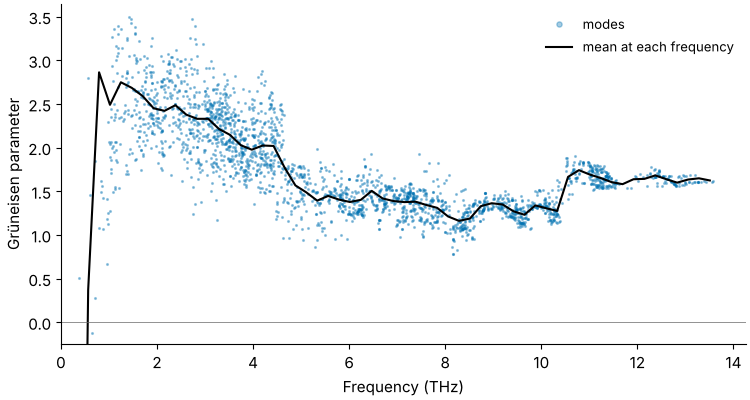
The volume Grüneisen parameters of 2,500 modes of S8 picked at random from the mesh, of which 25 lie outside the plot. A positive one softens as the crystal swells. Modes with a negative one hold 0.4% of the heat capacity at 300 K.

#### Expansion to first order

Warming at a fixed cell builds up a thermal pressure, positive in compression, whose slope with temperature is Σ c·γᵢ/V over the modes, where c is a mode's heat capacity. Letting the cell yield turns that into α = S·Σ c·γ/V. At 300 K, Cv = 2.7214 k per atom and V = 15.135 Å³ per atom, so Cv/V = 2.4826 MPa/K.

| Direction | γ, weighted by heat capacity | Thermal pressure's slope (MPa/K) | α (10⁻⁶/K) |
| --- | --- | --- | --- |
| xx | 1.946 | 4.830 | 14.19 |
| yy | 1.855 | 4.604 | 10.13 |
| zz | 1.540 | 3.822 | 18.62 |
| yz | −0.120 | −0.298 | −16.91 |
| xz | −0.013 | −0.032 | −2.89 |
| xy | 0.032 | 0.078 | 2.27 |

The first three add up to a volume coefficient of 42.9×10⁻⁶/K, and the shears are engineering strains. The tensor's principal values are 4.9, 13.9, 24.2×10⁻⁶/K. Zero-point motion alone swells the static cell by 0.59% in volume. The heat capacity at constant pressure adds T·V·α·C·α, which is 0.0630 k per atom at 300 K.

| T (K) | γ = αBV/Cv | α along a (10⁻⁶/K) | along b | along c | α volume | Volume over the static one (%) | Cp (J/(K mol of atoms)) |
| --- | --- | --- | --- | --- | --- | --- | --- |
| 30 | 2.338 | 2.50 | 0.10 | 5.82 | 7.59 | 0.593 | 2.945 |
| 40 | 2.285 | 3.61 | 0.93 | 8.23 | 11.85 | 0.603 | 4.706 |
| 50 | 2.208 | 4.66 | 1.80 | 10.22 | 15.70 | 0.617 | 6.455 |
| 75 | 2.039 | 6.97 | 3.72 | 13.67 | 23.35 | 0.666 | 10.418 |
| 100 | 1.926 | 8.82 | 5.28 | 15.76 | 28.86 | 0.732 | 13.658 |
| 125 | 1.855 | 10.26 | 6.53 | 17.05 | 32.86 | 0.809 | 16.179 |
| 150 | 1.809 | 11.35 | 7.50 | 17.88 | 35.78 | 0.895 | 18.093 |
| 200 | 1.759 | 12.81 | 8.82 | 18.80 | 39.51 | 1.085 | 20.644 |
| 250 | 1.733 | 13.66 | 9.61 | 19.27 | 41.64 | 1.288 | 22.172 |
| 300 | 1.719 | 14.19 | 10.11 | 19.53 | 42.93 | 1.500 | 23.151 |
| 350 | 1.710 | 14.54 | 10.43 | 19.69 | 43.77 | 1.716 | 23.824 |
| 400 | 1.704 | 14.77 | 10.65 | 19.79 | 44.34 | 1.937 | 24.315 |
| 450 | 1.700 | 14.94 | 10.81 | 19.86 | 44.74 | 2.160 | 24.694 |
| 500 | 1.697 | 15.06 | 10.92 | 19.91 | 45.03 | 2.384 | 24.999 |
| 600 | 1.693 | 15.23 | 11.08 | 19.98 | 45.42 | 2.836 | 25.474 |
| 700 | 1.691 | 15.33 | 11.17 | 20.02 | 45.66 | 3.292 | 25.846 |
| 800 | 1.689 | 15.40 | 11.24 | 20.05 | 45.82 | 3.749 | 26.161 |
| 900 | 1.688 | 15.44 | 11.28 | 20.07 | 45.92 | 4.208 | 26.443 |
| 1000 | 1.688 | 15.47 | 11.31 | 20.08 | 46.00 | 4.668 | 26.703 |

Under 30 K the mesh is too coarse for the few modes that count.

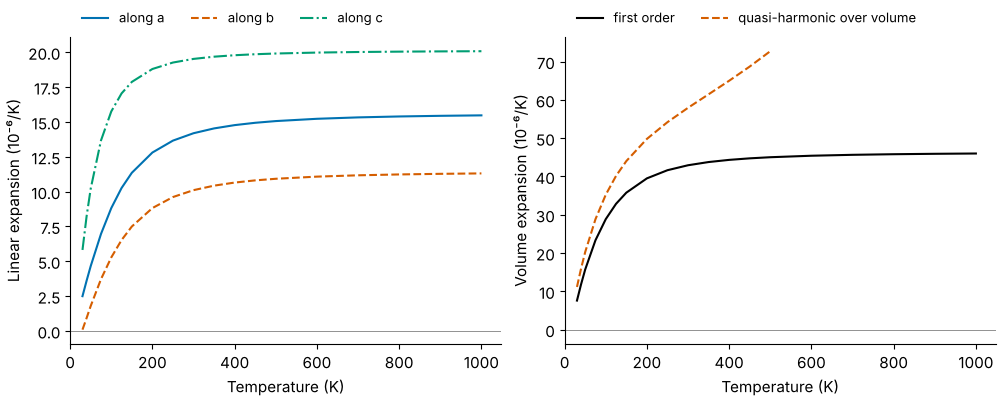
The coefficients of thermal expansion of S8, along the conventional cell's axes to first order (left) and of its volume (right). The quasi-harmonic curve ends where its least free energy leaves the volumes in the fit, or at 1,000 K.

#### The quasi-harmonic approximation over volume

At each of these volumes the cell's shape and the atoms were relaxed in the static potential, and the phonons were calculated again. Energies are in meV per atom, the static one being measured from the static minimum.

| Change (%) | Volume (Å³/atom) | Static energy | Static pressure (GPa) | Lowest mode (THz) | Mean (THz) | Phonons' free energy at 0 K | 300 K | 600 K | 900 K | In the fit |
| --- | --- | --- | --- | --- | --- | --- | --- | --- | --- | --- |
| −3.5 | 14.605 | 6.36 | 4.027 | 0.54i | 6.433 | 39.91 | −6.80 | −127.32 | −286.96 | no |
| −2.0 | 14.832 | 1.99 | 2.170 | 0.44i | 6.287 | 39.00 | −9.07 | −131.67 | −293.46 | yes |
| −1.0 | 14.983 | 0.48 | 1.039 | 0.39i | 6.192 | 38.42 | −10.55 | −134.49 | −297.66 | yes |
| 0.0 | 15.135 | 0.00 | −0.001 | 0.32i | 6.102 | 37.85 | −12.02 | −137.27 | −301.81 | yes |
| 1.0 | 15.286 | 0.46 | −0.949 | 0.29i | 6.014 | 37.31 | −13.52 | −140.13 | −306.06 | yes |
| 2.0 | 15.437 | 1.76 | −1.800 | 0.27i | 5.930 | 36.79 | −15.00 | −142.97 | −310.28 | yes |
| 3.5 | 15.664 | 5.11 | −2.884 | 0.24i | 5.815 | 36.07 | −17.32 | −147.46 | −316.98 | yes |
| 5.0 | 15.891 | 9.80 | −3.665 | 0.10i | 5.719 | 35.48 | −19.40 | −151.49 | −323.01 | no |
| 7.0 | 16.194 | 17.16 | −4.050 | 0.16 | 5.649 | 35.04 | −21.50 | −155.66 | −329.27 | no |
| 9.5 | 16.572 | 25.07 | −3.792 | 0.45i | 5.696 | 35.33 | −20.41 | −153.44 | −325.87 | no |

Modes that are imaginary or under 0.1 THz are left out of the sums, and take their entropy with them. So the fit uses the longest run of volumes round the static one in which a real lowest mode keeps a third of its frequency, the share that is left out changes by under 0.05%, the cell relaxed, and the results lie on smooth curves.

The static energy is fitted by a third-order Birch–Murnaghan curve, which gives the calculated pressures within 0.03 GPa, and the phonons' free energy by a parabola, which misses it at 300 K by at most 0.016 meV per atom. Their sum F is least at the equilibrium volume. There B = V·∂²F/∂V², α = (∂s/∂V)/B with s the entropy, and Cp = Cv + T·V·B·α².

| T (K) | Volume (Å³/atom) | B (GPa) | α volume (10⁻⁶/K) | The same to first order | Cp (J/(K mol of atoms)) |
| --- | --- | --- | --- | --- | --- |
| 0 | 15.2236 | 96.4 | 0.0 | 0.0 | 0.000 |
| 50 | 15.2302 | 95.3 | 20.3 | 15.7 | 6.568 |
| 75 | 15.2398 | 94.3 | 28.9 | 23.4 | 10.556 |
| 100 | 15.2521 | 93.1 | 35.2 | 28.9 | 13.816 |
| 125 | 15.2664 | 91.8 | 40.2 | 32.9 | 16.355 |
| 150 | 15.2825 | 90.5 | 44.0 | 35.8 | 18.285 |
| 200 | 15.3185 | 87.8 | 49.8 | 39.5 | 20.871 |
| 250 | 15.3584 | 85.0 | 54.2 | 41.6 | 22.446 |
| 300 | 15.4017 | 82.2 | 57.9 | 42.9 | 23.491 |
| 350 | 15.4477 | 79.2 | 61.5 | 43.8 | 24.250 |
| 400 | 15.4966 | 76.2 | 65.0 | 44.3 | 24.852 |
| 450 | 15.5484 | 73.1 | 68.7 | 44.7 | 25.368 |
| 500 | 15.6036 | 69.8 | 72.7 | 45.0 | 25.843 |

By 600 K the least free energy has left the volumes in the fit, and no value is given.

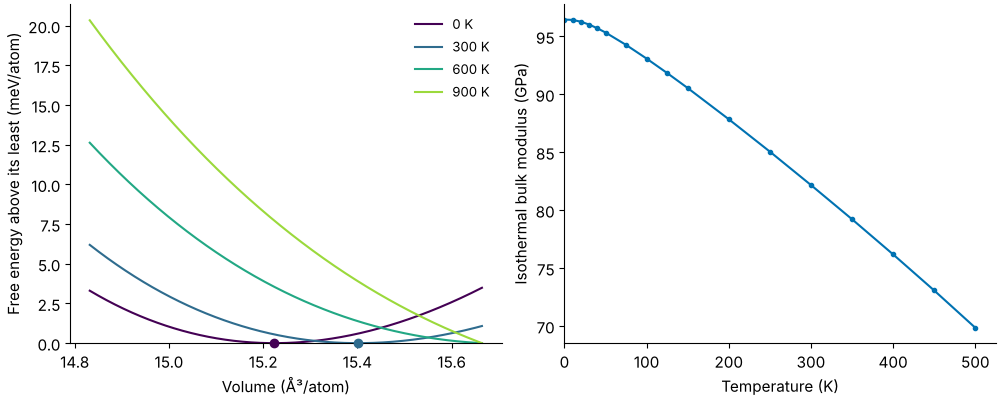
The fitted quasi-harmonic free energy of S8 against volume, each curve measured from its own lowest value, with a dot on each minimum that lies inside the range (left). The bulk modulus is the curvature at the minimum (right).

#### Error bars

The first-order calculation was repeated with a supercell of 1344 atoms, a mesh of 12×10×2 and strains of ±1.0%. Its lowest mode is 0.29i THz. At 300 K the two runs give the following.

| Run | α along a (10⁻⁶/K) | along b | along c | α volume | γ = αBV/Cv | Static B (GPa) | Cp (J/(K mol of atoms)) | Entropy (J/(K mol of atoms)) |
| --- | --- | --- | --- | --- | --- | --- | --- | --- |
| Main | 14.19 | 10.11 | 19.53 | 42.93 | 1.72 | 99.39 | 23.15 | 31.25 |
| Repeated | 13.60 | 10.43 | 20.26 | 43.72 | 1.75 | 99.40 | 23.16 | 31.25 |

The fit over volume was repeated without an outer volume.

| Fit | B (GPa) | α volume (10⁻⁶/K) |
| --- | --- | --- |
| All volumes | 82.16 | 57.94 |
| Without the smallest | 81.34 | 58.56 |
| Without the largest | 84.80 | 54.84 |

| Value | Source | Arithmetic | Change |
| --- | --- | --- | --- |
| Volume expansion, first order (10⁻⁶/K) | supercell, mesh and strain | 43.72 − 42.93 | 0.79 |
| Volume expansion, first order (10⁻⁶/K) | the two theories | 57.94 − 42.93 | 15.01 |
| Volume expansion, quasi-harmonic over volume (10⁻⁶/K) | the two theories | 42.93 − 57.94 | −15.01 |
| Volume expansion, quasi-harmonic over volume (10⁻⁶/K) | the fit's range | 54.84 − 57.94 | −3.10 |
| Grüneisen parameter, αBV/Cv | supercell, mesh and strain | 1.75 − 1.72 | 0.03 |
| Grüneisen parameter, αBV/Cv | the two theories | 15.01 × 0.0400, which is BV/Cv in 10⁶ K | 0.60 |
| Cp (J/(K mol of atoms)) | supercell, mesh and strain | 23.16 − 23.15 | 0.01 |
| Cp (J/(K mol of atoms)) | the expansion's bar | 2 × 15.03/42.93 × 0.52, which is Cp − Cv | 0.36 |
| Vibrational entropy (J/(K mol of atoms)) | supercell, mesh and strain | 31.25 − 31.25 | 0.00 |
| Static bulk modulus (GPa) | supercell, mesh and strain | 99.40 − 99.39 | 0.01 |
| Bulk modulus, quasi-harmonic over volume (GPa) | the fit's range | 84.80 − 82.16 | 2.64 |

A value's bar is the root of the sum of the squares of its changes, and at least one in the last place that is printed.

### The polymorph's values

| At 300 K | Value | Error bar | The bar covers |
| --- | --- | --- | --- |
| Volume expansion, first order (10⁻⁶/K) | 42.9 | ±15.0 | supercell, mesh and strain; the two theories |
| Volume expansion, quasi-harmonic over volume (10⁻⁶/K) | 57.9 | ±15.3 | the two theories; the fit's range |
| Grüneisen parameter, αBV/Cv | 1.72 | ±0.60 | supercell, mesh and strain; the two theories |
| Cp (J/(K mol of atoms)) | 23.15 | ±0.36 | supercell, mesh and strain; the expansion's bar |
| Vibrational entropy (J/(K mol of atoms)) | 31.25 | ±0.01 | supercell, mesh and strain |
| Static bulk modulus (GPa) | 99.4 | ±0.1 | supercell, mesh and strain |
| Bulk modulus, quasi-harmonic over volume (GPa) | 82.2 | ±2.6 | the fit's range |
| Cp (J/(g K)) | 0.378 | ±0.006 | supercell, mesh and strain; the expansion's bar |
| Debye temperature of the hot limit, from the mean square frequency (K) | 430 | not calculated | nothing |

The linear expansion of S8 at 300 K, to first order and in 10⁻⁶/K, is:

| Run | Along a | Along b | Along c | Least principal value | Middle | Greatest |
| --- | --- | --- | --- | --- | --- | --- |
| Main | 14.2 | 10.1 | 19.5 | 4.9 | 13.9 | 24.2 |
| Repeated with other settings | 13.6 | 10.4 | 20.3 | 6.5 | 13.8 | 23.4 |

As a test, six supercells were drawn from the harmonic phonons' own distribution of displacements, with zero-point motion. This is the rms force that the harmonic constants miss in them, as a share of the whole, at the first of 100, 300 and 600 K where it passes 40%. The test's supercell is smaller than the phonons', and has harmonic constants of its own. A large share need not shift an element's mean frequency much.

| T (K) | All atoms of S8 | Si | Ni | In |
| --- | --- | --- | --- | --- |
| 600 | 38% | 37% | 36% | 48% |

No bar covers anharmonicity beyond the quasi-harmonic level or the functional's error. With the force constants interpolated between the supercell's own wave vectors, S8 has imaginary modes down to 0.33i THz, which are left out of any sum that meets them. At q = (1/2, 1/2, 0) in the conventional cell's reciprocal axes, interpolation gives 0.33i THz, and a supercell that holds that wave vector gives 0.32i THz. So the structure may distort when cold, and values that hang on the lowest modes are unsure. For In in S8 48% of the rms force isn't harmonic at 600 K, so that element's motion is rough from there. No separate long-range electric term is added to the phonons, so the splitting of longitudinal from transverse optical modes is missing at Γ and rough near it. Values above room temperature assume that the phase survives. The electrons' heat capacity is left out.

## Inelastic neutron scattering of polymorph S8

The phonons here are calculated in the learned interatomic potential that was used for the structure search.

A neutron that creates a phonon loses that phonon's energy, so the scattering at each momentum transfer Q maps the spectrum. For one mode of angular frequency ω and eigenvector e, the strength is |Σ b·exp(−Q·U·Q/2)·(Q·e)/√m|²·(n + 1)·ħ/(2ω). Σ runs over the primitive cell's N atoms, b is the natural element's coherent scattering length in pymatgen's table, U the atom's mean square displacement, m its mass and n the mode's occupation. The dynamical matrix is taken at Q with the atoms' positions in its phases, so e already holds the phase factor through which the atoms interfere. S(Q, E) is the sum of the strengths in an energy bin, averaged over the directions of Q, and divided by N and by the bin's width. Modes under 0.1 THz are left out.

### Polymorph S8

The phonons are the learned potential's, from a supercell of 2944 atoms. In each of 40 shells of Q, 0.25 1/Å thick, 100 vectors were drawn at random. The table gives S(Q, E) in thousandths of fm² per meV and atom, averaged over ranges of Q in 1/Å. Empty rows are skipped. Below the optical modes the scattering comes from few of the vectors, and is the least sure. Warming fills the low modes, but its thermal factor also weakens every one-phonon line, so the warm spectrum can lie under the cold one at high energies.

| Energy (meV) | 20 K, Q 0 to 2 | 20 K, Q 2 to 4 | 20 K, Q 4 to 6 | 20 K, Q 6 to 8 | 20 K, Q 8 to 10 | 300 K, Q 2 to 10 |
| --- | --- | --- | --- | --- | --- | --- |
| 0.0 to 1.5 | 0.6 | 8.1 | 8.0 | 16.1 | 43.5 | 97.0 |
| 1.5 to 2.9 | 0.5 | 7.3 | 31.9 | 38.5 | 78.6 | 169.3 |
| 2.9 to 4.4 | 0.8 | 16.6 | 34.3 | 58.3 | 87.6 | 164.9 |
| 4.4 to 5.9 | 0.9 | 18.5 | 41.7 | 73.4 | 110.2 | 177.0 |
| 5.9 to 7.3 | 1.3 | 20.7 | 49.3 | 88.0 | 136.5 | 193.2 |
| 7.3 to 8.8 | 2.3 | 39.6 | 97.0 | 169.0 | 270.5 | 348.4 |
| 8.8 to 10.3 | 2.0 | 31.7 | 77.2 | 143.4 | 229.5 | 256.9 |
| 10.3 to 11.7 | 2.1 | 38.3 | 82.4 | 150.9 | 249.2 | 258.9 |
| 11.7 to 13.2 | 2.1 | 35.9 | 83.6 | 154.3 | 237.2 | 236.1 |
| 13.2 to 14.6 | 2.4 | 47.4 | 110.3 | 186.1 | 305.8 | 283.3 |
| 14.6 to 16.1 | 3.0 | 55.6 | 130.6 | 237.4 | 364.2 | 321.7 |
| 16.1 to 17.6 | 3.2 | 48.4 | 111.3 | 204.5 | 335.3 | 270.1 |
| 17.6 to 19.0 | 3.1 | 36.0 | 82.1 | 149.0 | 243.7 | 183.0 |
| 19.0 to 20.5 | 2.2 | 27.5 | 64.5 | 116.6 | 196.1 | 140.2 |
| 20.5 to 22.0 | 2.1 | 23.3 | 54.3 | 96.3 | 147.4 | 108.1 |
| 22.0 to 23.4 | 2.0 | 21.9 | 48.4 | 97.6 | 151.3 | 103.0 |
| 23.4 to 24.9 | 2.5 | 24.4 | 59.7 | 109.6 | 182.0 | 116.4 |
| 24.9 to 26.4 | 2.5 | 20.3 | 50.0 | 93.6 | 159.0 | 96.4 |
| 26.4 to 27.8 | 2.1 | 16.2 | 40.9 | 74.9 | 127.5 | 75.2 |
| 27.8 to 29.3 | 2.0 | 15.7 | 40.7 | 75.3 | 119.7 | 71.3 |
| 29.3 to 30.8 | 3.2 | 20.5 | 52.4 | 104.1 | 163.6 | 94.8 |
| 30.8 to 32.2 | 2.2 | 12.9 | 35.6 | 70.1 | 108.1 | 61.6 |
| 32.2 to 33.7 | 1.4 | 7.9 | 22.0 | 38.1 | 64.0 | 35.3 |
| 33.7 to 35.1 | 1.8 | 11.2 | 32.2 | 59.4 | 84.4 | 49.5 |
| 35.1 to 36.6 | 1.8 | 7.8 | 23.3 | 41.6 | 65.0 | 35.9 |
| 36.6 to 38.1 | 1.1 | 5.0 | 13.5 | 28.2 | 42.6 | 22.9 |
| 38.1 to 39.5 | 2.3 | 6.7 | 22.1 | 45.5 | 64.3 | 34.9 |
| 39.5 to 41.0 | 1.5 | 6.1 | 18.1 | 32.3 | 49.3 | 26.5 |
| 41.0 to 42.5 | 1.9 | 4.9 | 19.2 | 35.0 | 46.7 | 26.1 |
| 42.5 to 43.9 | 1.4 | 4.6 | 14.1 | 28.0 | 35.2 | 20.2 |
| 43.9 to 45.4 | 1.5 | 3.5 | 12.9 | 26.7 | 35.1 | 19.0 |
| 45.4 to 46.9 | 3.0 | 7.7 | 28.1 | 54.6 | 71.9 | 38.7 |
| 46.9 to 48.3 | 1.6 | 2.6 | 12.7 | 22.9 | 27.9 | 15.9 |
| 48.3 to 49.8 | 0.2 | 0.6 | 1.1 | 2.6 | 3.1 | 1.8 |
| 49.8 to 51.3 | 0.8 | 1.4 | 5.9 | 10.0 | 13.7 | 7.2 |
| 51.3 to 52.7 | 1.1 | 2.4 | 9.8 | 17.6 | 23.7 | 12.4 |
| 52.7 to 54.2 | 0.6 | 1.3 | 5.6 | 11.0 | 14.9 | 7.7 |
| 54.2 to 55.7 | 0.5 | 0.4 | 3.5 | 5.3 | 7.6 | 3.9 |
| 55.7 to 57.1 | 0.2 | 0.1 | 1.0 | 1.2 | 1.5 | 0.9 |

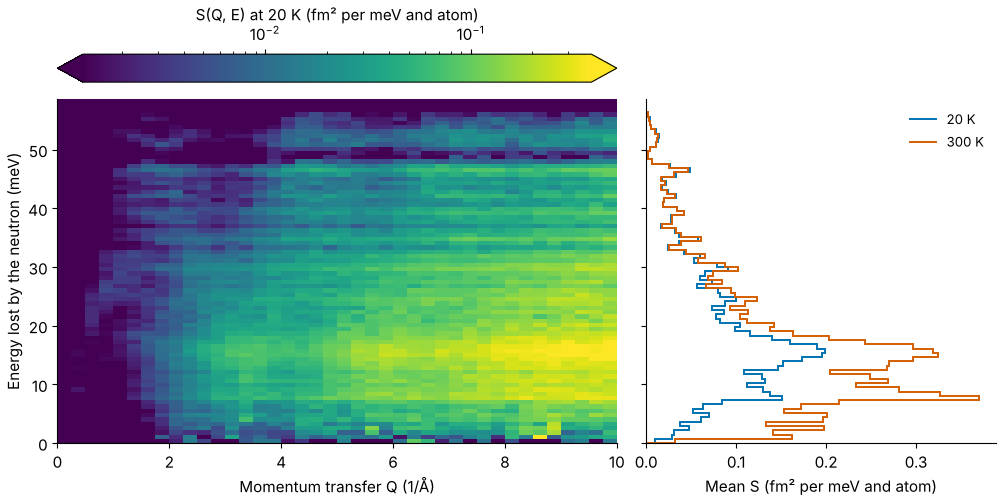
The coherent one-phonon scattering by a powder of S8 at 20 K (left, on a logarithmic scale), and its mean over Q from 2 to 10 1/Å at two temperatures (right). The speckle comes from sampling 100 vectors in each shell of Q.

These are the peaks of the mean spectrum at 20 K. A peak is a bin, 0.73 meV wide, that stands over three combined standard errors above the dip between it and any higher one. The search starts after the first bin that lies wholly above 0.1 THz, and at most the ten highest are listed.

| Energy (meV) | THz | S (fm² per meV and atom) | Standard error of S over ten batches of directions |
| --- | --- | --- | --- |
| 4.8 | 1.15 | 0.0695 | ±0.0026 |
| 7.7 | 1.86 | 0.1504 | ±0.0049 |
| 15.7 | 3.81 | 0.1983 | ±0.0041 |
| 24.5 | 5.93 | 0.0997 | ±0.0024 |
| 27.5 | 6.64 | 0.0735 | ±0.0012 |
| 29.7 | 7.17 | 0.0914 | ±0.0012 |
| 34.8 | 8.41 | 0.0574 | ±0.0021 |
| 39.2 | 9.47 | 0.0415 | ±0.0008 |
| 42.1 | 10.18 | 0.0328 | ±0.0012 |
| 46.5 | 11.24 | 0.0484 | ±0.0022 |

### Limits

As a test, six supercells were drawn from the harmonic phonons' own distribution of displacements, with zero-point motion. This is the rms force that the harmonic constants miss in them, as a share of the whole, at the first of 100, 300 and 600 K where it passes 40%. The test's supercell is smaller than the phonons', and has harmonic constants of its own. A large share need not shift an element's mean frequency much.

| T (K) | All atoms of S8 | Si | Ni | In |
| --- | --- | --- | --- | --- |
| 600 | 38% | 37% | 36% | 48% |

The bars cover the sampling alone. Incoherent scattering, absorption, scattering by several phonons and the modes' widths are left out, as is which Q and E an instrument can reach. With the force constants interpolated between the supercell's own wave vectors, S8 has imaginary modes down to 0.33i THz, which are left out of any sum that meets them. At q = (1/2, 1/2, 0) in the conventional cell's reciprocal axes, interpolation gives 0.33i THz, and a supercell that holds that wave vector gives 0.32i THz. So the structure may distort when cold, and values that hang on the lowest modes are unsure. For In in S8 48% of the rms force isn't harmonic at 600 K, so that element's motion is rough from there. No separate long-range electric term is added to the phonons, so the splitting of longitudinal from transverse optical modes is missing at Γ and rough near it. Neutrons are strongly absorbed by natural In, and that absorption is left out.

## Powder patterns and thermal motion of polymorph S8

DFT here is VASP in r²SCAN+rVV10.

The phonons here are calculated in the learned interatomic potential that was used for the structure search.

A powder pattern is how a laboratory would recognise the phase. The lines' places follow from the cell by Bragg's law, λ = 2d sin θ, and their strengths from the structure factor F = Σ f·exp(−2π² g·U·g)·exp(2πi g·r), summed over the atoms. Here g is the reciprocal vector of length 1/d, r an atom's place, U its tensor of mean square displacements, and f its scattering strength. For X-rays f starts at the atomic number and falls with sin θ/λ, and for neutrons it's a fixed length, which doesn't grow with the atomic number. Both come from standard tables for neutral, natural atoms. The wavelength is set to λ = 1.5406 Å (copper Kα₁) throughout.

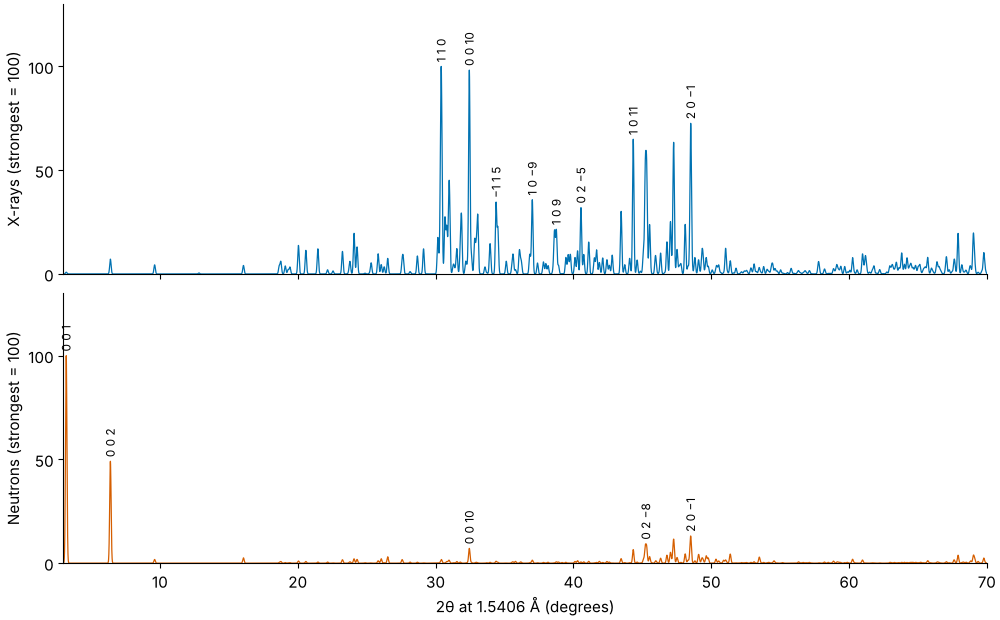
The calculated powder pattern of S8, for X-rays (top) and neutrons (bottom). Lines are given a full width of 0.12°, and some strong peaks are labelled, in the conventional cell of S8, by the reflection that adds the most at their top.

### Polymorph S8

DFT's static cell, in P1, has a = 3.733, b = 4.739 and c = 27.460 Å, with α = 92.6°, β = 92.6° and γ = 90.2°. The thermal strain comes from the learned potential's phonons in twelve strained cells. To first order it is the elastic compliance times Σ E·γ/V, where E is a mode's energy with its zero-point part, γ its Grüneisen tensor and V the volume. At 300 K that gives 0.51%, 0.39% and 0.62% along a, b and c. The cell then has a = 3.752, b = 4.758 and c = 27.631 Å, with α = 92.9°, β = 92.6° and γ = 90.1°, which is 1.5% larger in volume. The fractional coordinates are left as DFT's.

#### Thermal motion

An atom of mass m has U = Σ E·e·e*/(m·ω²), averaged over the mesh's wave vectors and summed over the branches, where E is a mode's energy with its zero-point part and e the atom's part of its eigenvector. These come from the learned potential's harmonic phonons, on a mesh of 16×14×2. A finite mesh misses a little of the longest waves' motion. At 300 K the distinct sites have the following, in Å², with B = 8π²U for the mean.

| Element and Wyckoff letter | x | y | z | Least U | Middle | Greatest | Mean U | B |
| --- | --- | --- | --- | --- | --- | --- | --- | --- |
| Si a | 0.1917 | 0.8108 | 0.6692 | 0.0038 | 0.0069 | 0.0107 | 0.0071 | 0.56 |
| Si a | 0.5817 | 0.7835 | 0.3329 | 0.0039 | 0.0065 | 0.0126 | 0.0077 | 0.60 |
| Si a | 0.0977 | 0.3381 | 0.3797 | 0.0044 | 0.0063 | 0.0066 | 0.0058 | 0.45 |
| Si a | 0.6755 | 0.3295 | 0.6193 | 0.0046 | 0.0064 | 0.0073 | 0.0061 | 0.48 |
| Si a | 0.1621 | 0.0212 | 0.5777 | 0.0051 | 0.0069 | 0.0089 | 0.0070 | 0.55 |
| Si a | 0.6122 | 0.0667 | 0.4218 | 0.0052 | 0.0061 | 0.0089 | 0.0067 | 0.53 |
| Si a | 0.5624 | 0.3014 | 0.2769 | 0.0039 | 0.0066 | 0.0115 | 0.0073 | 0.58 |
| Si a | 0.2095 | 0.3240 | 0.7231 | 0.0038 | 0.0068 | 0.0101 | 0.0069 | 0.55 |
| Si a | 0.7264 | 0.8679 | 0.7713 | 0.0045 | 0.0066 | 0.0068 | 0.0060 | 0.47 |
| Si a | 0.0448 | 0.7526 | 0.2294 | 0.0046 | 0.0066 | 0.0068 | 0.0060 | 0.47 |
| Si a | 0.5311 | 0.0213 | 0.1871 | 0.0055 | 0.0061 | 0.0091 | 0.0069 | 0.55 |
| Si a | 0.2395 | 0.5955 | 0.8130 | 0.0054 | 0.0062 | 0.0091 | 0.0069 | 0.54 |
| Ni a | 0.6748 | 0.8288 | 0.6154 | 0.0053 | 0.0062 | 0.0067 | 0.0061 | 0.48 |
| Ni a | 0.1007 | 0.8491 | 0.3875 | 0.0050 | 0.0067 | 0.0072 | 0.0063 | 0.50 |
| Ni a | 0.7005 | 0.0822 | 0.6961 | 0.0033 | 0.0071 | 0.0073 | 0.0059 | 0.47 |
| Ni a | 0.6995 | 0.5807 | 0.6956 | 0.0033 | 0.0072 | 0.0072 | 0.0059 | 0.46 |
| Ni a | 0.6106 | 0.5475 | 0.4186 | 0.0059 | 0.0060 | 0.0118 | 0.0079 | 0.62 |
| Ni a | 0.1616 | 0.5106 | 0.5769 | 0.0060 | 0.0066 | 0.0118 | 0.0081 | 0.64 |
| Ni a | 0.0421 | 0.2394 | 0.2228 | 0.0052 | 0.0067 | 0.0070 | 0.0063 | 0.50 |
| Ni a | 0.7286 | 0.3760 | 0.7772 | 0.0051 | 0.0065 | 0.0069 | 0.0062 | 0.49 |
| Ni a | 0.0722 | 0.5435 | 0.3047 | 0.0033 | 0.0063 | 0.0076 | 0.0057 | 0.45 |
| Ni a | 0.0729 | 0.0436 | 0.3051 | 0.0033 | 0.0067 | 0.0095 | 0.0065 | 0.51 |
| Ni a | 0.2390 | 0.0766 | 0.8072 | 0.0059 | 0.0061 | 0.0169 | 0.0097 | 0.76 |
| Ni a | 0.5325 | 0.5409 | 0.1941 | 0.0059 | 0.0061 | 0.0173 | 0.0098 | 0.77 |
| In a | 0.1325 | 0.7759 | 0.4836 | 0.0063 | 0.0098 | 0.0101 | 0.0087 | 0.69 |
| In a | 0.6411 | 0.3253 | 0.5117 | 0.0062 | 0.0102 | 0.0108 | 0.0091 | 0.72 |
| In a | 0.1098 | 0.0680 | 0.0127 | 0.0225 | 0.0286 | 0.0664 | 0.0392 | 3.09 |
| In a | 0.6204 | 0.5387 | 0.9886 | 0.0218 | 0.0286 | 0.0678 | 0.0394 | 3.11 |
| In a | 0.7579 | 0.3121 | 0.8767 | 0.0095 | 0.0117 | 0.0164 | 0.0125 | 0.99 |
| In a | 0.5106 | 0.7680 | 0.0945 | 0.0107 | 0.0147 | 0.0342 | 0.0199 | 1.57 |
| In a | 0.0110 | 0.3082 | 0.1240 | 0.0094 | 0.0118 | 0.0167 | 0.0126 | 1.00 |
| In a | 0.2552 | 0.8495 | 0.9059 | 0.0106 | 0.0145 | 0.0346 | 0.0199 | 1.57 |

| T (K) | Mean U of Si | Mean U of Ni | Mean U of In |
| --- | --- | --- | --- |
| 0 | 0.0025 | 0.0019 | 0.0021 |
| 100 | 0.0032 | 0.0029 | 0.0070 |
| 200 | 0.0048 | 0.0049 | 0.0135 |
| 300 | 0.0067 | 0.0070 | 0.0202 |
| 400 | 0.0087 | 0.0092 | 0.0268 |
| 600 | 0.0127 | 0.0137 | 0.0401 |
| 900 | 0.0189 | 0.0205 | 0.0602 |

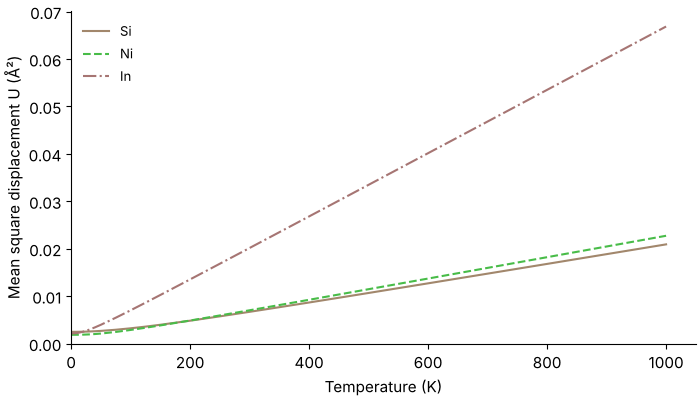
The harmonic mean square displacement along one direction in S8, averaged over directions and over each element's atoms. What remains at 0 K is zero-point motion.

#### The strongest X-ray line, worked through

For 0 0 10, d = 2.7568 Å, so 2θ = 32.45° and sin θ/λ = 0.1814 per Å. Each element's sum is over its atoms in the calculated cell of 32, and holds their phases and thermal factors.

| Element | f (electrons) | Sum, real part | Imaginary part |
| --- | --- | --- | --- |
| Si | 10.05 | 1.256 | −0.085 |
| Ni | 22.81 | 7.531 | 0.202 |
| In | 40.74 | 4.582 | −0.101 |

Adding f times each sum gives |F| = 371.1 electrons. The line's strength is |F|² times the number of equivalent reflections, 2, times the Lorentz and polarisation factor (1 + cos²2θ)/(sin²θ·cos θ) = 22.8. Neutrons have the same form without the factor 1 + cos²2θ.

#### Lines

From 2θ = 3.1° to 70°, 235 distinct reflections reach 1% of the strongest for X-rays or for neutrons. These are the 150 strongest. Reflections that overlap are listed apart.

| h k l | d (Å) | 2θ (°) | Equivalents | X-ray F (electrons) | X-ray strength (strongest = 100) | Neutron F (fm) | Neutron strength (strongest = 100) |
| --- | --- | --- | --- | --- | --- | --- | --- |
| 0 0 1 | 27.5678 | 3.20 | 2 | 3.3 | 0.9 | 38.8 | 100.0 |
| 0 0 2 | 13.7839 | 6.41 | 2 | 19.0 | 7.3 | 54.4 | 49.1 |
| 0 0 3 | 9.1893 | 9.62 | 2 | 22.4 | 4.5 | 15.5 | 1.8 |
| 0 0 5 | 5.5136 | 16.06 | 2 | 36.4 | 4.2 | 30.8 | 2.5 |
| 0 1 0 | 4.7518 | 18.66 | 2 | 40.3 | 3.8 | 11.7 | 0.3 |
| 0 1 −1 | 4.7226 | 18.78 | 2 | 51.0 | 6.0 | 19.9 | 0.8 |
| 0 1 1 | 4.6439 | 19.10 | 2 | 42.1 | 3.9 | 12.1 | 0.3 |
| 0 1 −2 | 4.5635 | 19.44 | 2 | 39.7 | 3.4 | 11.5 | 0.2 |
| 0 1 2 | 4.4244 | 20.05 | 2 | 83.6 | 14.0 | 24.3 | 1.0 |
| 0 1 −3 | 4.3100 | 20.59 | 2 | 78.2 | 11.6 | 22.0 | 0.8 |
| 0 1 3 | 4.1370 | 21.46 | 2 | 84.2 | 12.4 | 18.9 | 0.5 |
| 0 1 4 | 3.8234 | 23.25 | 2 | 86.7 | 11.1 | 35.4 | 1.6 |
| 1 0 −1 | 3.7366 | 23.79 | 2 | 64.1 | 5.8 | 22.3 | 0.6 |
| 0 1 −5 | 3.6923 | 24.08 | 2 | 46.0 | 2.9 | 12.7 | 0.2 |
| 1 0 1 | 3.6917 | 24.09 | 2 | 111.7 | 17.1 | 39.4 | 1.9 |
| 1 0 −2 | 3.6590 | 24.31 | 2 | 99.5 | 13.3 | 38.8 | 1.8 |
| 0 1 5 | 3.5133 | 25.33 | 2 | 66.1 | 5.4 | 8.6 | 0.1 |
| 0 0 8 | 3.4460 | 25.83 | 2 | 91.5 | 9.9 | 32.8 | 1.1 |
| 1 0 3 | 3.4169 | 26.06 | 2 | 63.0 | 4.6 | 45.1 | 2.1 |
| 0 1 −6 | 3.3892 | 26.27 | 2 | 55.4 | 3.5 | 13.9 | 0.2 |
| 1 0 −4 | 3.3571 | 26.53 | 2 | 82.8 | 7.7 | 55.1 | 3.1 |
| 1 0 4 | 3.2319 | 27.58 | 2 | 73.3 | 5.5 | 42.3 | 1.7 |
| 0 1 6 | 3.2232 | 27.65 | 2 | 83.2 | 7.1 | 9.4 | 0.1 |
| 0 1 −7 | 3.1099 | 28.68 | 2 | 96.6 | 8.8 | 22.4 | 0.4 |
| 0 0 9 | 3.0631 | 29.13 | 2 | 116.0 | 12.3 | 12.0 | 0.1 |
| 0 1 7 | 2.9601 | 30.17 | 2 | 143.7 | 17.6 | 10.6 | 0.1 |
| 1 −1 0 | 2.9495 | 30.28 | 2 | 66.5 | 3.7 | 12.2 | 0.1 |
| 1 1 −1 | 2.9403 | 30.37 | 2 | 225.0 | 42.4 | 17.5 | 0.2 |
| 1 1 0 | 2.9362 | 30.42 | 2 | 247.0 | 50.9 | 38.0 | 1.1 |
| −1 1 1 | 2.9342 | 30.44 | 2 | 129.3 | 13.9 | 20.6 | 0.3 |
| 1 −1 1 | 2.9314 | 30.47 | 2 | 125.0 | 13.0 | 18.0 | 0.3 |
| 1 1 −2 | 2.9115 | 30.68 | 2 | 182.2 | 27.2 | 10.7 | 0.1 |
| 1 1 1 | 2.8994 | 30.81 | 2 | 166.1 | 22.4 | 31.3 | 0.7 |
| −1 1 2 | 2.8869 | 30.95 | 2 | 156.2 | 19.6 | 37.5 | 1.1 |
| 1 −1 2 | 2.8816 | 31.01 | 2 | 204.9 | 33.6 | 29.1 | 0.6 |
| 1 1 −3 | 2.8524 | 31.33 | 2 | 66.9 | 3.5 | 13.2 | 0.1 |
| 1 1 2 | 2.8336 | 31.55 | 2 | 125.0 | 12.1 | 32.4 | 0.8 |
| −1 1 3 | 2.8121 | 31.80 | 2 | 116.8 | 10.3 | 26.8 | 0.5 |
| 1 −1 3 | 2.8048 | 31.88 | 2 | 189.0 | 27.0 | 4.5 | 0.0 |
| 1 0 −7 | 2.7786 | 32.19 | 2 | 90.4 | 6.0 | 10.2 | 0.1 |
| 1 1 −4 | 2.7684 | 32.31 | 2 | 73.3 | 3.9 | 17.6 | 0.2 |
| 0 0 10 | 2.7568 | 32.45 | 2 | 371.1 | 100.0 | 101.4 | 7.1 |
| 1 1 3 | 2.7445 | 32.60 | 2 | 112.2 | 9.1 | 22.1 | 0.3 |
| 0 1 8 | 2.7254 | 32.84 | 2 | 152.1 | 16.4 | 11.6 | 0.1 |
| −1 1 4 | 2.7160 | 32.95 | 2 | 137.2 | 13.2 | 24.5 | 0.4 |
| 1 −1 4 | 2.7073 | 33.06 | 2 | 200.3 | 28.0 | 14.3 | 0.1 |
| 1 1 −5 | 2.6662 | 33.59 | 2 | 71.4 | 3.4 | 6.2 | 0.0 |
| 1 1 4 | 2.6387 | 33.95 | 2 | 133.5 | 11.7 | 23.6 | 0.4 |
| 0 1 −9 | 2.6355 | 33.99 | 2 | 79.8 | 4.2 | 11.2 | 0.1 |
| −1 1 5 | 2.6056 | 34.39 | 2 | 232.1 | 34.5 | 38.2 | 0.9 |
| 1 0 −8 | 2.5960 | 34.52 | 2 | 106.2 | 7.2 | 14.4 | 0.1 |
| 1 −1 5 | 2.5959 | 34.52 | 2 | 152.2 | 14.7 | 21.3 | 0.3 |
| 1 1 −6 | 2.5523 | 35.13 | 2 | 101.2 | 6.3 | 9.9 | 0.1 |
| 1 1 5 | 2.5230 | 35.55 | 2 | 81.5 | 4.0 | 25.9 | 0.4 |
| 0 1 9 | 2.5176 | 35.63 | 2 | 118.5 | 8.3 | 28.8 | 0.5 |
| −1 1 6 | 2.4872 | 36.08 | 2 | 137.7 | 10.9 | 6.8 | 0.0 |
| 1 0 8 | 2.4814 | 36.17 | 2 | 79.2 | 3.6 | 29.8 | 0.5 |
| 1 −1 6 | 2.4771 | 36.24 | 2 | 88.4 | 4.5 | 17.9 | 0.2 |
| 0 1 −10 | 2.4383 | 36.83 | 2 | 126.4 | 8.8 | 18.1 | 0.2 |
| 1 1 −7 | 2.4327 | 36.92 | 2 | 76.6 | 3.2 | 14.5 | 0.1 |
| 1 0 −9 | 2.4263 | 37.02 | 2 | 257.2 | 36.0 | 51.1 | 1.4 |
| 1 1 6 | 2.4027 | 37.40 | 2 | 100.5 | 5.4 | 18.6 | 0.2 |
| 0 2 0 | 2.3759 | 37.84 | 2 | 86.1 | 3.9 | 22.5 | 0.3 |
| −1 1 7 | 2.3659 | 38.00 | 2 | 99.2 | 5.1 | 12.5 | 0.1 |
| 1 −1 7 | 2.3558 | 38.17 | 2 | 85.2 | 3.7 | 22.2 | 0.3 |
| 0 2 −3 | 2.3287 | 38.63 | 2 | 203.4 | 20.5 | 10.2 | 0.1 |
| 0 2 2 | 2.3219 | 38.75 | 2 | 86.7 | 3.7 | 21.9 | 0.2 |
| 1 0 9 | 2.3209 | 38.77 | 2 | 189.4 | 17.7 | 28.3 | 0.4 |
| 1 1 −8 | 2.3121 | 38.92 | 2 | 92.0 | 4.1 | 33.0 | 0.5 |
| 0 2 −4 | 2.2817 | 39.46 | 2 | 118.0 | 6.6 | 13.5 | 0.1 |
| 0 2 3 | 2.2728 | 39.62 | 2 | 139.5 | 9.1 | 12.3 | 0.1 |
| 0 1 −11 | 2.2641 | 39.78 | 2 | 143.6 | 9.6 | 6.8 | 0.0 |
| −1 1 8 | 2.2458 | 40.12 | 2 | 133.2 | 8.1 | 41.8 | 0.8 |
| 1 −1 8 | 2.2359 | 40.31 | 2 | 158.6 | 11.4 | 50.3 | 1.2 |
| 0 2 −5 | 2.2228 | 40.55 | 2 | 270.6 | 32.6 | 35.2 | 0.6 |
| 0 2 4 | 2.2122 | 40.76 | 2 | 147.3 | 9.6 | 36.9 | 0.6 |
| 1 1 −9 | 2.1938 | 41.11 | 2 | 190.6 | 15.7 | 44.0 | 0.9 |
| 0 1 11 | 2.1722 | 41.54 | 2 | 116.1 | 5.7 | 19.4 | 0.2 |
| 1 1 8 | 2.1650 | 41.68 | 2 | 167.5 | 11.7 | 28.9 | 0.4 |
| 0 2 −6 | 2.1550 | 41.89 | 2 | 116.5 | 5.6 | 44.1 | 0.8 |
| 0 2 5 | 2.1432 | 42.13 | 2 | 138.6 | 7.9 | 27.3 | 0.3 |
| 1 0 −11 | 2.1284 | 42.44 | 2 | 129.2 | 6.7 | 42.4 | 0.8 |
| 1 −1 9 | 2.1199 | 42.61 | 2 | 100.6 | 4.0 | 27.2 | 0.3 |
| 0 1 −12 | 2.1102 | 42.82 | 2 | 153.1 | 9.2 | 17.0 | 0.1 |
| 0 2 −7 | 2.0811 | 43.45 | 2 | 162.2 | 10.0 | 47.8 | 0.9 |
| 1 1 −10 | 2.0800 | 43.47 | 2 | 237.5 | 21.5 | 56.7 | 1.3 |
| 0 2 6 | 2.0685 | 43.73 | 2 | 110.0 | 4.6 | 26.4 | 0.3 |
| 1 1 9 | 2.0526 | 44.08 | 2 | 144.2 | 7.7 | 24.8 | 0.2 |
| 1 0 11 | 2.0411 | 44.34 | 2 | 426.2 | 66.2 | 128.9 | 6.5 |
| 0 1 12 | 2.0288 | 44.63 | 2 | 137.8 | 6.8 | 36.2 | 0.5 |
| 1 −1 10 | 2.0096 | 45.08 | 2 | 158.4 | 8.8 | 53.8 | 1.1 |
| 0 2 −8 | 2.0036 | 45.22 | 2 | 363.7 | 46.1 | 137.1 | 7.1 |
| 1 0 −12 | 1.9994 | 45.32 | 2 | 370.5 | 47.6 | 136.3 | 7.0 |
| 0 2 7 | 1.9906 | 45.53 | 2 | 265.3 | 24.2 | 91.3 | 3.1 |
| 0 1 −13 | 1.9737 | 45.94 | 2 | 128.9 | 5.6 | 20.7 | 0.2 |
| 1 2 −4 | 1.9582 | 46.33 | 2 | 176.0 | 10.2 | 78.5 | 2.2 |
| 1 −2 4 | 1.9400 | 46.79 | 2 | 221.1 | 15.8 | 103.4 | 3.8 |
| 1 2 3 | 1.9300 | 47.05 | 2 | 283.8 | 25.7 | 121.2 | 5.2 |
| 1 2 −5 | 1.9237 | 47.21 | 2 | 147.2 | 6.9 | 79.8 | 2.2 |
| −1 2 4 | 1.9211 | 47.28 | 2 | 424.2 | 56.7 | 155.7 | 8.5 |
| 1 0 12 | 1.9203 | 47.30 | 2 | 130.7 | 5.4 | 80.2 | 2.3 |
| 0 2 8 | 1.9117 | 47.52 | 2 | 195.5 | 11.9 | 88.2 | 2.7 |
| 1 −1 11 | 1.9056 | 47.68 | 2 | 110.9 | 3.8 | 15.9 | 0.1 |
| 0 1 13 | 1.9013 | 47.80 | 2 | 117.6 | 4.3 | 29.8 | 0.3 |
| 1 2 4 | 1.8896 | 48.12 | 2 | 283.5 | 24.3 | 114.3 | 4.5 |
| 1 2 −6 | 1.8821 | 48.32 | 2 | 101.3 | 3.1 | 56.6 | 1.1 |
| 2 0 −1 | 1.8755 | 48.50 | 2 | 392.6 | 45.9 | 161.8 | 8.8 |
| 2 0 0 | 1.8741 | 48.54 | 2 | 335.7 | 33.5 | 122.2 | 5.0 |
| 2 0 1 | 1.8641 | 48.82 | 2 | 165.9 | 8.1 | 57.6 | 1.1 |
| 1 −2 6 | 1.8547 | 49.08 | 2 | 150.7 | 6.6 | 103.8 | 3.6 |
| 2 0 2 | 1.8459 | 49.33 | 2 | 149.9 | 6.4 | 19.0 | 0.1 |
| 1 2 5 | 1.8433 | 49.40 | 2 | 163.2 | 7.6 | 68.3 | 1.5 |
| 1 2 −7 | 1.8350 | 49.64 | 2 | 164.4 | 7.6 | 102.6 | 3.4 |
| 1 −1 12 | 1.8085 | 50.42 | 2 | 103.7 | 2.9 | 4.6 | 0.0 |
| 1 −2 7 | 1.8043 | 50.54 | 2 | 126.2 | 4.3 | 58.1 | 1.1 |
| 0 1 14 | 1.7877 | 51.05 | 2 | 200.9 | 10.7 | 68.0 | 1.4 |
| 1 0 −14 | 1.7766 | 51.39 | 2 | 149.2 | 5.8 | 112.3 | 3.9 |
| 2 0 −6 | 1.7634 | 51.80 | 2 | 105.1 | 2.8 | 20.2 | 0.1 |
| −2 1 4 | 1.7023 | 53.81 | 2 | 124.4 | 3.6 | 35.9 | 0.4 |
| 0 1 15 | 1.6859 | 54.38 | 2 | 124.6 | 3.6 | 14.0 | 0.1 |
| 1 2 8 | 1.6834 | 54.46 | 2 | 126.1 | 3.6 | 19.7 | 0.1 |
| 0 1 16 | 1.5943 | 57.78 | 2 | 154.0 | 4.7 | 7.4 | 0.0 |
| 1 2 −12 | 1.5618 | 59.10 | 2 | 131.7 | 3.3 | 6.7 | 0.0 |
| 0 3 3 | 1.5480 | 59.69 | 2 | 140.3 | 3.7 | 33.4 | 0.3 |
| 2 0 −11 | 1.5345 | 60.26 | 2 | 208.0 | 7.9 | 88.5 | 1.9 |
| 2 0 10 | 1.5182 | 60.98 | 2 | 226.8 | 9.1 | 79.6 | 1.5 |
| 1 0 −17 | 1.5135 | 61.19 | 2 | 193.6 | 6.6 | 13.3 | 0.0 |
| 0 1 17 | 1.5117 | 61.27 | 2 | 132.4 | 3.1 | 12.7 | 0.0 |
| −1 2 12 | 1.4997 | 61.81 | 2 | 149.0 | 3.8 | 13.7 | 0.0 |
| 2 2 −1 | 1.4712 | 63.15 | 2 | 137.5 | 3.1 | 11.8 | 0.0 |
| 2 2 −3 | 1.4650 | 63.45 | 2 | 159.9 | 4.1 | 18.1 | 0.1 |
| −1 3 1 | 1.4572 | 63.82 | 2 | 133.1 | 2.8 | 18.9 | 0.1 |
| −2 2 3 | 1.4572 | 63.83 | 2 | 193.5 | 6.0 | 33.6 | 0.2 |
| 1 2 −14 | 1.4532 | 64.02 | 2 | 155.5 | 3.8 | 40.8 | 0.4 |
| −1 3 2 | 1.4489 | 64.23 | 2 | 152.7 | 3.7 | 20.1 | 0.1 |
| −1 2 13 | 1.4461 | 64.37 | 2 | 135.2 | 2.9 | 33.2 | 0.2 |
| 1 3 −4 | 1.4438 | 64.49 | 2 | 140.1 | 3.1 | 24.8 | 0.1 |
| 2 1 10 | 1.4332 | 65.02 | 2 | 146.5 | 3.3 | 29.9 | 0.2 |
| 1 3 −5 | 1.4310 | 65.14 | 2 | 167.0 | 4.3 | 27.7 | 0.2 |
| 1 −2 14 | 1.4199 | 65.71 | 2 | 206.0 | 6.4 | 44.2 | 0.4 |
| 0 1 −19 | 1.4076 | 66.36 | 2 | 145.4 | 3.1 | 26.3 | 0.1 |
| −1 2 14 | 1.3943 | 67.07 | 2 | 232.6 | 7.8 | 55.9 | 0.6 |
| 2 2 −8 | 1.3842 | 67.63 | 2 | 200.5 | 5.7 | 87.4 | 1.5 |
| 2 −2 7 | 1.3791 | 67.91 | 2 | 366.9 | 18.9 | 133.8 | 3.6 |
| 1 0 −19 | 1.3742 | 68.19 | 2 | 161.1 | 3.6 | 34.6 | 0.2 |
| 2 2 −9 | 1.3596 | 69.02 | 2 | 261.2 | 9.3 | 116.7 | 2.7 |
| 1 2 14 | 1.3596 | 69.02 | 2 | 214.2 | 6.2 | 56.7 | 0.6 |
| 1 −3 8 | 1.3595 | 69.03 | 2 | 155.9 | 3.3 | 24.0 | 0.1 |
| −2 2 8 | 1.3580 | 69.11 | 2 | 207.1 | 5.8 | 101.0 | 2.0 |
| 2 2 7 | 1.3466 | 69.78 | 2 | 276.8 | 10.2 | 112.0 | 2.4 |

### Limits

As a test, six supercells were drawn from the harmonic phonons' own distribution of displacements, with zero-point motion. This is the rms force that the harmonic constants miss in them, as a share of the whole, at the first of 100, 300 and 600 K where it passes 40%. The test's supercell is smaller than the phonons', and has harmonic constants of its own. A large share need not shift an element's mean frequency much.

| T (K) | All atoms of S8 | Si | Ni | In |
| --- | --- | --- | --- | --- |
| 600 | 38% | 37% | 36% | 48% |

Texture, absorption, anomalous scattering and diffuse scattering are left out. Neutrons are strongly absorbed by natural In, and that absorption is left out. With the force constants interpolated between the supercell's own wave vectors, S8 has imaginary modes down to 0.33i THz, which are left out of any sum that meets them. At q = (1/2, 1/2, 0) in the conventional cell's reciprocal axes, interpolation gives 0.33i THz, and a supercell that holds that wave vector gives 0.32i THz. So the structure may distort when cold, and values that hang on the lowest modes are unsure. For In in S8 48% of the rms force isn't harmonic at 600 K, so that element's motion is rough from there. No separate long-range electric term is added to the phonons, so the splitting of longitudinal from transverse optical modes is missing at Γ and rough near it.

DFT did not finish relaxing S8, so its peaks' angles, and their shifts in the learned potential's cell, are for a cell that isn't at DFT's minimum.

## Local structure and the atoms' vibrations of polymorph S8

The phonons here are calculated in the learned interatomic potential that was used for the structure search.

Total scattering and X-ray absorption fine structure see distances between atoms, blurred by vibration. Neighbours tend to move together, so the blur is less than their separate motions would give. For two atoms joined by the unit vector d, the mean square relative displacement is σ² = d·U₁·d + d·U₂·d − 2⟨(d·u₁)(d·u₂)⟩, where U is an atom's own mean square displacement and the last term is summed over all the phonons with their phases.

### Polymorph S8

The phonons are the learned potential's, from a supercell of 2944 atoms and a mesh of 16×14×2 wave vectors. Distances are those of its static structure, with no thermal expansion.

#### Near contacts

Each row is a set of contacts that symmetry makes equal, in the first shell of its two elements. Two elements are listed if their shortest distance is within 1.25 times the larger of their nearest-neighbour distances. A shell ends at the widest gap in their distances that begins within 1.35 times the shortest. σ² is in Å². The last column is the share of the two atoms' separate motion at 300 K that their moving together removes.

| Pair | Length (Å) | In the primitive cell | σ² at 20 K | σ² at 100 K | σ² at 200 K | σ² at 300 K | σ² at 450 K | σ² at 600 K | Correlation |
| --- | --- | --- | --- | --- | --- | --- | --- | --- | --- |
| Si–Si | 2.568 | 1 | 0.0038 | 0.0041 | 0.0053 | 0.0069 | 0.0096 | 0.0124 | 45% |
| Si–Si | 2.569 | 1 | 0.0038 | 0.0042 | 0.0053 | 0.0069 | 0.0096 | 0.0125 | 46% |
| Si–Si | 2.575 | 1 | 0.0039 | 0.0042 | 0.0054 | 0.0070 | 0.0097 | 0.0126 | 46% |
| Si–Si | 2.582 | 1 | 0.0039 | 0.0042 | 0.0054 | 0.0071 | 0.0098 | 0.0128 | 44% |
| Si–Si | 2.587 | 1 | 0.0039 | 0.0042 | 0.0054 | 0.0071 | 0.0099 | 0.0129 | 44% |
| Si–Si | 2.588 | 1 | 0.0039 | 0.0043 | 0.0055 | 0.0072 | 0.0101 | 0.0131 | 43% |
| Si–Si | 2.604 | 1 | 0.0041 | 0.0045 | 0.0058 | 0.0077 | 0.0107 | 0.0139 | 42% |
| Si–Si | 2.620 | 1 | 0.0042 | 0.0046 | 0.0060 | 0.0079 | 0.0111 | 0.0145 | 41% |
| Si–Si | 2.711 | 1 | 0.0047 | 0.0054 | 0.0076 | 0.0103 | 0.0146 | 0.0192 | 23% |
| Si–Si | 2.739 | 1 | 0.0045 | 0.0051 | 0.0070 | 0.0094 | 0.0133 | 0.0174 | 40% |
| Si–Si | 2.743 | 1 | 0.0045 | 0.0050 | 0.0068 | 0.0092 | 0.0130 | 0.0169 | 41% |
| Si–Si | 2.747 | 1 | 0.0045 | 0.0051 | 0.0070 | 0.0094 | 0.0133 | 0.0173 | 40% |
| Si–Si | 2.760 | 1 | 0.0055 | 0.0067 | 0.0099 | 0.0138 | 0.0199 | 0.0261 | 18% |
| Si–Si | 2.770 | 1 | 0.0055 | 0.0067 | 0.0100 | 0.0139 | 0.0200 | 0.0263 | 17% |
| Si–Si | 2.772 | 1 | 0.0048 | 0.0054 | 0.0074 | 0.0101 | 0.0143 | 0.0187 | 39% |
| Si–Si | 2.841 | 1 | 0.0068 | 0.0095 | 0.0153 | 0.0219 | 0.0321 | 0.0424 | 5% |
| Si–Ni | 2.290 | 1 | 0.0028 | 0.0030 | 0.0037 | 0.0048 | 0.0067 | 0.0087 | 58% |
| Si–Ni | 2.294 | 1 | 0.0028 | 0.0030 | 0.0039 | 0.0051 | 0.0070 | 0.0091 | 53% |
| Si–Ni | 2.294 | 1 | 0.0028 | 0.0030 | 0.0038 | 0.0049 | 0.0068 | 0.0088 | 59% |
| Si–Ni | 2.296 | 1 | 0.0028 | 0.0030 | 0.0038 | 0.0049 | 0.0069 | 0.0089 | 59% |
| Si–Ni | 2.297 | 1 | 0.0028 | 0.0030 | 0.0039 | 0.0050 | 0.0070 | 0.0091 | 53% |
| Si–Ni | 2.301 | 1 | 0.0028 | 0.0031 | 0.0040 | 0.0052 | 0.0072 | 0.0094 | 52% |
| Si–Ni | 2.305 | 1 | 0.0028 | 0.0030 | 0.0039 | 0.0050 | 0.0070 | 0.0091 | 51% |
| Si–Ni | 2.306 | 1 | 0.0028 | 0.0031 | 0.0040 | 0.0052 | 0.0073 | 0.0094 | 53% |
| Si–Ni | 2.308 | 1 | 0.0028 | 0.0030 | 0.0039 | 0.0051 | 0.0070 | 0.0091 | 51% |
| Si–Ni | 2.313 | 1 | 0.0028 | 0.0031 | 0.0040 | 0.0052 | 0.0072 | 0.0094 | 50% |
| Si–Ni | 2.317 | 1 | 0.0029 | 0.0031 | 0.0040 | 0.0052 | 0.0073 | 0.0095 | 50% |
| Si–Ni | 2.320 | 1 | 0.0030 | 0.0033 | 0.0043 | 0.0056 | 0.0079 | 0.0103 | 56% |
| Si–Ni | 2.321 | 1 | 0.0030 | 0.0032 | 0.0041 | 0.0053 | 0.0074 | 0.0096 | 52% |
| Si–Ni | 2.328 | 1 | 0.0031 | 0.0033 | 0.0044 | 0.0058 | 0.0082 | 0.0106 | 55% |
| Si–Ni | 2.329 | 1 | 0.0030 | 0.0033 | 0.0044 | 0.0058 | 0.0082 | 0.0106 | 55% |
| Si–Ni | 2.329 | 1 | 0.0030 | 0.0033 | 0.0044 | 0.0057 | 0.0081 | 0.0105 | 55% |
| Si–Ni | 2.332 | 1 | 0.0031 | 0.0034 | 0.0045 | 0.0059 | 0.0083 | 0.0108 | 57% |
| Si–Ni | 2.333 | 1 | 0.0031 | 0.0034 | 0.0045 | 0.0060 | 0.0084 | 0.0109 | 57% |
| Si–Ni | 2.337 | 1 | 0.0032 | 0.0034 | 0.0045 | 0.0060 | 0.0085 | 0.0110 | 57% |
| Si–Ni | 2.338 | 1 | 0.0032 | 0.0035 | 0.0046 | 0.0061 | 0.0086 | 0.0111 | 57% |
| Si–Ni | 2.339 | 1 | 0.0029 | 0.0031 | 0.0040 | 0.0052 | 0.0072 | 0.0094 | 47% |
| Si–Ni | 2.340 | 1 | 0.0032 | 0.0036 | 0.0049 | 0.0066 | 0.0093 | 0.0121 | 54% |
| Si–Ni | 2.344 | 1 | 0.0031 | 0.0034 | 0.0046 | 0.0061 | 0.0086 | 0.0112 | 48% |
| Si–Ni | 2.344 | 1 | 0.0032 | 0.0036 | 0.0049 | 0.0066 | 0.0093 | 0.0122 | 52% |
| Si–Ni | 2.344 | 1 | 0.0031 | 0.0034 | 0.0045 | 0.0059 | 0.0083 | 0.0109 | 55% |
| Si–Ni | 2.346 | 1 | 0.0031 | 0.0034 | 0.0045 | 0.0060 | 0.0085 | 0.0110 | 54% |
| Si–Ni | 2.346 | 1 | 0.0032 | 0.0035 | 0.0047 | 0.0063 | 0.0088 | 0.0115 | 53% |
| Si–Ni | 2.347 | 1 | 0.0032 | 0.0035 | 0.0047 | 0.0062 | 0.0087 | 0.0114 | 53% |
| Si–Ni | 2.349 | 1 | 0.0033 | 0.0036 | 0.0048 | 0.0064 | 0.0090 | 0.0117 | 52% |
| Si–Ni | 2.350 | 1 | 0.0031 | 0.0035 | 0.0047 | 0.0062 | 0.0088 | 0.0114 | 47% |
| Si–Ni | 2.353 | 1 | 0.0033 | 0.0037 | 0.0051 | 0.0069 | 0.0098 | 0.0128 | 51% |
| Si–Ni | 2.354 | 1 | 0.0029 | 0.0032 | 0.0041 | 0.0054 | 0.0076 | 0.0099 | 44% |
| Si–Ni | 2.355 | 1 | 0.0032 | 0.0035 | 0.0047 | 0.0062 | 0.0088 | 0.0114 | 51% |
| Si–Ni | 2.356 | 1 | 0.0032 | 0.0035 | 0.0048 | 0.0064 | 0.0091 | 0.0119 | 46% |
| Si–Ni | 2.358 | 1 | 0.0034 | 0.0037 | 0.0049 | 0.0066 | 0.0093 | 0.0121 | 51% |
| Si–Ni | 2.358 | 1 | 0.0030 | 0.0032 | 0.0042 | 0.0055 | 0.0077 | 0.0100 | 44% |
| Si–Ni | 2.359 | 1 | 0.0033 | 0.0037 | 0.0052 | 0.0070 | 0.0099 | 0.0130 | 50% |
| Si–Ni | 2.360 | 1 | 0.0032 | 0.0036 | 0.0048 | 0.0064 | 0.0090 | 0.0117 | 52% |
| Si–Ni | 2.365 | 1 | 0.0033 | 0.0036 | 0.0048 | 0.0064 | 0.0091 | 0.0119 | 50% |
| Si–Ni | 2.365 | 1 | 0.0031 | 0.0034 | 0.0046 | 0.0061 | 0.0085 | 0.0111 | 39% |
| Si–Ni | 2.368 | 1 | 0.0032 | 0.0036 | 0.0050 | 0.0067 | 0.0094 | 0.0123 | 44% |
| Si–Ni | 2.375 | 1 | 0.0031 | 0.0034 | 0.0045 | 0.0059 | 0.0083 | 0.0109 | 40% |
| Si–Ni | 2.386 | 1 | 0.0034 | 0.0038 | 0.0053 | 0.0071 | 0.0101 | 0.0132 | 46% |
| Si–Ni | 2.388 | 1 | 0.0031 | 0.0035 | 0.0048 | 0.0064 | 0.0091 | 0.0118 | 35% |
| Si–Ni | 2.390 | 1 | 0.0036 | 0.0040 | 0.0055 | 0.0075 | 0.0106 | 0.0139 | 49% |
| Si–Ni | 2.396 | 1 | 0.0032 | 0.0036 | 0.0049 | 0.0066 | 0.0093 | 0.0122 | 33% |
| Si–Ni | 2.397 | 1 | 0.0033 | 0.0038 | 0.0053 | 0.0072 | 0.0102 | 0.0133 | 43% |
| Si–Ni | 2.398 | 1 | 0.0036 | 0.0041 | 0.0057 | 0.0077 | 0.0109 | 0.0143 | 47% |
| Si–Ni | 2.400 | 1 | 0.0034 | 0.0039 | 0.0055 | 0.0075 | 0.0106 | 0.0139 | 40% |
| Si–Ni | 2.402 | 1 | 0.0033 | 0.0039 | 0.0054 | 0.0074 | 0.0105 | 0.0137 | 42% |
| Si–Ni | 2.405 | 1 | 0.0034 | 0.0040 | 0.0056 | 0.0076 | 0.0108 | 0.0141 | 40% |
| Si–Ni | 2.408 | 1 | 0.0033 | 0.0038 | 0.0054 | 0.0073 | 0.0103 | 0.0135 | 40% |
| Si–Ni | 2.408 | 1 | 0.0032 | 0.0037 | 0.0051 | 0.0068 | 0.0097 | 0.0126 | 31% |
| Si–Ni | 2.412 | 1 | 0.0034 | 0.0039 | 0.0055 | 0.0074 | 0.0106 | 0.0139 | 40% |
| Si–Ni | 2.415 | 1 | 0.0033 | 0.0038 | 0.0052 | 0.0071 | 0.0100 | 0.0131 | 36% |
| Si–Ni | 2.419 | 1 | 0.0034 | 0.0039 | 0.0054 | 0.0073 | 0.0103 | 0.0135 | 39% |
| Si–Ni | 2.420 | 1 | 0.0034 | 0.0040 | 0.0057 | 0.0078 | 0.0111 | 0.0145 | 40% |
| Si–Ni | 2.421 | 1 | 0.0035 | 0.0040 | 0.0057 | 0.0077 | 0.0110 | 0.0143 | 40% |
| Si–Ni | 2.427 | 1 | 0.0035 | 0.0041 | 0.0058 | 0.0079 | 0.0113 | 0.0148 | 39% |
| Si–Ni | 2.433 | 1 | 0.0036 | 0.0042 | 0.0060 | 0.0081 | 0.0116 | 0.0152 | 37% |
| Si–Ni | 2.445 | 1 | 0.0035 | 0.0041 | 0.0058 | 0.0078 | 0.0112 | 0.0147 | 36% |
| Si–Ni | 2.446 | 1 | 0.0035 | 0.0041 | 0.0059 | 0.0080 | 0.0115 | 0.0150 | 31% |
| Si–Ni | 2.447 | 1 | 0.0035 | 0.0042 | 0.0060 | 0.0083 | 0.0119 | 0.0155 | 27% |
| Si–Ni | 2.447 | 1 | 0.0035 | 0.0041 | 0.0059 | 0.0081 | 0.0115 | 0.0151 | 30% |
| Si–Ni | 2.709 | 1 | 0.0069 | 0.0116 | 0.0203 | 0.0296 | 0.0439 | 0.0582 | −8% |
| Si–Ni | 2.720 | 1 | 0.0066 | 0.0107 | 0.0186 | 0.0271 | 0.0401 | 0.0532 | −5% |
| Si–Ni | 2.769 | 1 | 0.0067 | 0.0107 | 0.0185 | 0.0269 | 0.0397 | 0.0527 | −14% |
| Si–Ni | 2.911 | 1 | 0.0062 | 0.0094 | 0.0159 | 0.0230 | 0.0340 | 0.0450 | −9% |
| In–Si | 2.713 | 1 | 0.0031 | 0.0036 | 0.0052 | 0.0071 | 0.0101 | 0.0132 | 54% |
| In–Si | 2.755 | 1 | 0.0033 | 0.0042 | 0.0064 | 0.0088 | 0.0128 | 0.0168 | 54% |
| In–Si | 2.762 | 1 | 0.0033 | 0.0039 | 0.0057 | 0.0079 | 0.0113 | 0.0149 | 49% |
| In–Si | 2.763 | 1 | 0.0033 | 0.0043 | 0.0065 | 0.0090 | 0.0131 | 0.0172 | 53% |
| In–Si | 2.908 | 1 | 0.0036 | 0.0050 | 0.0079 | 0.0111 | 0.0162 | 0.0214 | 38% |
| In–Si | 2.910 | 1 | 0.0036 | 0.0050 | 0.0079 | 0.0112 | 0.0163 | 0.0215 | 38% |
| In–Si | 2.915 | 1 | 0.0035 | 0.0045 | 0.0069 | 0.0096 | 0.0139 | 0.0184 | 38% |
| In–Si | 2.920 | 1 | 0.0035 | 0.0046 | 0.0071 | 0.0099 | 0.0144 | 0.0189 | 37% |
| In–Si | 2.928 | 1 | 0.0037 | 0.0053 | 0.0085 | 0.0121 | 0.0176 | 0.0233 | 38% |
| In–Si | 2.932 | 1 | 0.0037 | 0.0053 | 0.0085 | 0.0121 | 0.0177 | 0.0233 | 38% |
| In–Si | 2.980 | 1 | 0.0033 | 0.0040 | 0.0059 | 0.0081 | 0.0117 | 0.0153 | 36% |
| In–Si | 3.044 | 1 | 0.0038 | 0.0051 | 0.0081 | 0.0115 | 0.0168 | 0.0222 | 26% |
| In–Si | 3.056 | 1 | 0.0038 | 0.0053 | 0.0084 | 0.0119 | 0.0173 | 0.0228 | 25% |
| In–Si | 3.448 | 1 | 0.0035 | 0.0047 | 0.0074 | 0.0105 | 0.0152 | 0.0201 | 22% |
| In–Si | 3.484 | 1 | 0.0039 | 0.0062 | 0.0103 | 0.0147 | 0.0216 | 0.0286 | 21% |
| In–Si | 3.488 | 1 | 0.0039 | 0.0061 | 0.0101 | 0.0145 | 0.0212 | 0.0280 | 21% |
| Ni–Ni | 2.362 | 1 | 0.0018 | 0.0019 | 0.0024 | 0.0031 | 0.0043 | 0.0055 | 56% |
| Ni–Ni | 2.368 | 2 | 0.0018 | 0.0019 | 0.0024 | 0.0031 | 0.0043 | 0.0055 | 54% |
| Ni–Ni | 2.374 | 1 | 0.0018 | 0.0019 | 0.0024 | 0.0031 | 0.0043 | 0.0056 | 55% |
| Ni–Ni | 2.471 | 1 | 0.0023 | 0.0025 | 0.0035 | 0.0047 | 0.0067 | 0.0087 | 59% |
| Ni–Ni | 2.476 | 1 | 0.0023 | 0.0026 | 0.0035 | 0.0048 | 0.0068 | 0.0089 | 59% |
| Ni–Ni | 2.483 | 1 | 0.0023 | 0.0026 | 0.0035 | 0.0048 | 0.0068 | 0.0089 | 59% |
| Ni–Ni | 2.487 | 1 | 0.0023 | 0.0026 | 0.0036 | 0.0049 | 0.0070 | 0.0091 | 59% |
| Ni–Ni | 2.520 | 1 | 0.0026 | 0.0030 | 0.0044 | 0.0060 | 0.0087 | 0.0114 | 58% |
| Ni–Ni | 2.525 | 1 | 0.0026 | 0.0030 | 0.0044 | 0.0061 | 0.0088 | 0.0115 | 57% |
| Ni–Ni | 2.529 | 1 | 0.0027 | 0.0031 | 0.0045 | 0.0061 | 0.0088 | 0.0116 | 57% |
| Ni–Ni | 2.533 | 1 | 0.0027 | 0.0031 | 0.0045 | 0.0062 | 0.0089 | 0.0117 | 56% |
| Ni–Ni | 2.534 | 1 | 0.0025 | 0.0029 | 0.0042 | 0.0058 | 0.0084 | 0.0110 | 50% |
| Ni–Ni | 2.538 | 1 | 0.0026 | 0.0030 | 0.0043 | 0.0059 | 0.0084 | 0.0110 | 55% |
| Ni–Ni | 2.544 | 1 | 0.0026 | 0.0030 | 0.0043 | 0.0060 | 0.0086 | 0.0113 | 55% |
| Ni–Ni | 2.570 | 1 | 0.0027 | 0.0033 | 0.0049 | 0.0069 | 0.0099 | 0.0131 | 43% |
| Ni–Ni | 2.582 | 1 | 0.0028 | 0.0034 | 0.0051 | 0.0071 | 0.0103 | 0.0135 | 44% |
| Ni–Ni | 2.598 | 1 | 0.0029 | 0.0034 | 0.0050 | 0.0070 | 0.0102 | 0.0134 | 47% |
| Ni–Ni | 2.604 | 1 | 0.0029 | 0.0036 | 0.0055 | 0.0077 | 0.0112 | 0.0147 | 41% |
| Ni–Ni | 2.607 | 1 | 0.0029 | 0.0034 | 0.0052 | 0.0072 | 0.0104 | 0.0137 | 47% |
| In–Ni | 2.690 | 1 | 0.0028 | 0.0038 | 0.0062 | 0.0089 | 0.0131 | 0.0173 | 49% |
| In–Ni | 2.700 | 1 | 0.0029 | 0.0039 | 0.0064 | 0.0093 | 0.0136 | 0.0180 | 48% |
| In–Ni | 2.708 | 1 | 0.0027 | 0.0036 | 0.0059 | 0.0084 | 0.0123 | 0.0162 | 35% |
| In–Ni | 2.753 | 1 | 0.0030 | 0.0043 | 0.0072 | 0.0104 | 0.0153 | 0.0203 | 36% |
| In–Ni | 2.755 | 1 | 0.0029 | 0.0043 | 0.0072 | 0.0103 | 0.0152 | 0.0202 | 36% |
| In–Ni | 2.760 | 1 | 0.0030 | 0.0044 | 0.0074 | 0.0107 | 0.0157 | 0.0208 | 35% |
| In–Ni | 2.762 | 1 | 0.0029 | 0.0043 | 0.0073 | 0.0105 | 0.0155 | 0.0205 | 34% |
| In–Ni | 2.779 | 1 | 0.0033 | 0.0049 | 0.0084 | 0.0122 | 0.0180 | 0.0238 | 33% |
| In–Ni | 2.797 | 1 | 0.0034 | 0.0054 | 0.0094 | 0.0137 | 0.0202 | 0.0268 | 37% |
| In–Ni | 2.801 | 1 | 0.0034 | 0.0055 | 0.0095 | 0.0139 | 0.0205 | 0.0272 | 37% |
| In–Ni | 2.842 | 1 | 0.0035 | 0.0057 | 0.0100 | 0.0146 | 0.0217 | 0.0288 | 32% |
| In–Ni | 2.843 | 1 | 0.0035 | 0.0057 | 0.0100 | 0.0146 | 0.0216 | 0.0287 | 31% |
| In–Ni | 2.892 | 1 | 0.0044 | 0.0082 | 0.0149 | 0.0219 | 0.0326 | 0.0433 | 22% |
| In–Ni | 2.911 | 1 | 0.0045 | 0.0087 | 0.0159 | 0.0234 | 0.0348 | 0.0462 | 19% |
| In–Ni | 2.928 | 1 | 0.0037 | 0.0063 | 0.0111 | 0.0162 | 0.0240 | 0.0319 | 7% |
| In–In | 2.956 | 1 | 0.0025 | 0.0041 | 0.0072 | 0.0105 | 0.0156 | 0.0207 | 67% |
| In–In | 2.960 | 1 | 0.0026 | 0.0041 | 0.0073 | 0.0106 | 0.0158 | 0.0209 | 67% |
| In–In | 2.965 | 1 | 0.0026 | 0.0041 | 0.0073 | 0.0106 | 0.0158 | 0.0209 | 78% |
| In–In | 2.967 | 1 | 0.0023 | 0.0034 | 0.0058 | 0.0084 | 0.0124 | 0.0165 | 58% |
| In–In | 2.971 | 1 | 0.0023 | 0.0034 | 0.0058 | 0.0084 | 0.0124 | 0.0164 | 57% |
| In–In | 2.985 | 1 | 0.0027 | 0.0048 | 0.0086 | 0.0126 | 0.0187 | 0.0249 | 66% |
| In–In | 2.993 | 1 | 0.0028 | 0.0049 | 0.0089 | 0.0131 | 0.0194 | 0.0258 | 66% |
| In–In | 3.057 | 1 | 0.0031 | 0.0059 | 0.0108 | 0.0160 | 0.0237 | 0.0316 | 60% |
| In–In | 3.064 | 1 | 0.0032 | 0.0061 | 0.0111 | 0.0164 | 0.0244 | 0.0324 | 59% |
| In–In | 3.098 | 1 | 0.0038 | 0.0081 | 0.0151 | 0.0224 | 0.0334 | 0.0444 | 82% |
| In–In | 3.124 | 1 | 0.0037 | 0.0082 | 0.0155 | 0.0229 | 0.0342 | 0.0455 | 42% |
| In–In | 3.126 | 1 | 0.0042 | 0.0101 | 0.0193 | 0.0286 | 0.0427 | 0.0569 | 73% |
| In–In | 3.138 | 1 | 0.0037 | 0.0085 | 0.0161 | 0.0238 | 0.0356 | 0.0473 | 41% |
| In–In | 3.152 | 1 | 0.0038 | 0.0086 | 0.0161 | 0.0239 | 0.0357 | 0.0475 | 39% |
| In–In | 3.158 | 1 | 0.0038 | 0.0086 | 0.0162 | 0.0241 | 0.0359 | 0.0478 | 38% |
| In–In | 3.168 | 1 | 0.0037 | 0.0081 | 0.0153 | 0.0226 | 0.0337 | 0.0448 | 41% |
| In–In | 3.179 | 1 | 0.0038 | 0.0083 | 0.0155 | 0.0230 | 0.0344 | 0.0457 | 40% |
| In–In | 3.243 | 1 | 0.0031 | 0.0057 | 0.0103 | 0.0152 | 0.0226 | 0.0300 | 24% |
| In–In | 3.280 | 1 | 0.0032 | 0.0060 | 0.0109 | 0.0161 | 0.0239 | 0.0318 | 22% |
| In–In | 3.286 | 1 | 0.0041 | 0.0098 | 0.0186 | 0.0276 | 0.0413 | 0.0549 | 52% |
| In–In | 3.302 | 1 | 0.0039 | 0.0092 | 0.0174 | 0.0257 | 0.0384 | 0.0511 | 21% |
| In–In | 3.302 | 1 | 0.0039 | 0.0092 | 0.0174 | 0.0258 | 0.0385 | 0.0513 | 21% |
| In–In | 3.494 | 1 | 0.0063 | 0.0197 | 0.0384 | 0.0573 | 0.0857 | 0.1142 | 30% |
| In–In | 3.520 | 1 | 0.0065 | 0.0204 | 0.0398 | 0.0595 | 0.0890 | 0.1186 | 29% |
| In–In | 3.742 | 1 | 0.0033 | 0.0064 | 0.0119 | 0.0175 | 0.0260 | 0.0346 | 12% |
| In–In | 3.742 | 1 | 0.0034 | 0.0068 | 0.0125 | 0.0185 | 0.0276 | 0.0367 | 10% |
| In–In | 3.742 | 1 | 0.0095 | 0.0353 | 0.0697 | 0.1042 | 0.1562 | 0.2081 | 2% |
| In–In | 3.742 | 1 | 0.0097 | 0.0363 | 0.0716 | 0.1072 | 0.1606 | 0.2140 | 2% |
| In–In | 3.742 | 1 | 0.0036 | 0.0074 | 0.0137 | 0.0203 | 0.0303 | 0.0403 | 13% |
| In–In | 3.742 | 1 | 0.0072 | 0.0237 | 0.0463 | 0.0692 | 0.1035 | 0.1380 | −3% |
| In–In | 3.742 | 1 | 0.0036 | 0.0075 | 0.0140 | 0.0208 | 0.0309 | 0.0412 | 13% |
| In–In | 3.742 | 1 | 0.0073 | 0.0238 | 0.0466 | 0.0697 | 0.1043 | 0.1390 | −3% |

Where a shell is narrow, a measurement sees its thermal σ² and the static variance of its lengths added together. By kind, and split at any gap of over 0.2 Å, these are:

| Pair | Contacts in the primitive cell | Mean length (Å) | Static variance (Å²) | Thermal σ² at 20 K (Å²) | At 300 K | Range of lengths (Å) | Range of σ² at 300 K |
| --- | --- | --- | --- | --- | --- | --- | --- |
| Si–Si | 16 | 2.673 | 0.0083 | 0.0045 | 0.0097 | 2.568 to 2.841 | 0.0069 to 0.0219 |
| Si–Ni from 2.29 Å | 64 | 2.362 | 0.0019 | 0.0032 | 0.0064 | 2.290 to 2.447 | 0.0048 to 0.0083 |
| Si–Ni from 2.71 Å | 4 | 2.777 | 0.0065 | 0.0066 | 0.0267 | 2.709 to 2.911 | 0.0230 to 0.0296 |
| In–Si from 2.71 Å | 13 | 2.891 | 0.0113 | 0.0035 | 0.0100 | 2.713 to 3.056 | 0.0071 to 0.0121 |
| In–Si from 3.45 Å | 3 | 3.473 | 0.0003 | 0.0038 | 0.0132 | 3.448 to 3.488 | 0.0105 to 0.0147 |
| Ni–Ni | 20 | 2.504 | 0.0061 | 0.0025 | 0.0055 | 2.362 to 2.607 | 0.0031 to 0.0077 |
| In–Ni | 15 | 2.795 | 0.0052 | 0.0033 | 0.0133 | 2.690 to 2.928 | 0.0084 to 0.0234 |
| In–In from 2.96 Å | 24 | 3.145 | 0.0247 | 0.0036 | 0.0219 | 2.956 to 3.520 | 0.0084 to 0.0595 |
| In–In from 3.74 Å | 8 | 3.742 | 0.0000 | 0.0059 | 0.0534 | 3.742 to 3.742 | 0.0175 to 0.1072 |

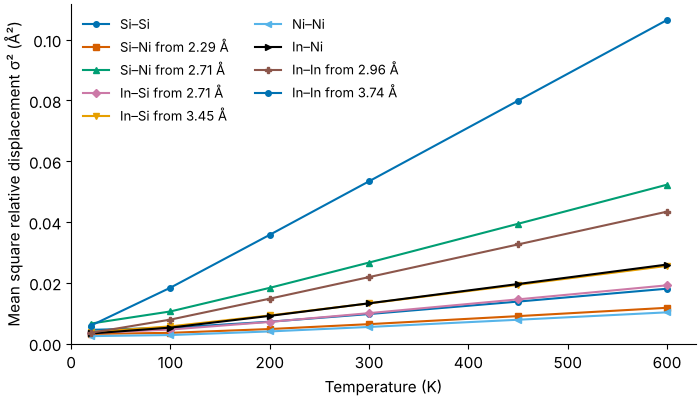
The mean σ² of each kind of near contact in S8. A stiff bond has a small value that rises slowly.

#### Pair distribution

Every pair within 13.5 Å adds a Gaussian of variance σ² at its distance. With ρᵢⱼ(r) the pairs of two elements per Å and per atom, each counted from both of its atoms, ρ the atoms per Å³ and w an element's weight, G(r) = Σ wᵢ·wⱼ·ρᵢⱼ(r)/(⟨w⟩²·r) − 4πr·ρ. Here ρ = 1/15.135. For X-rays w is taken as the atomic number, and for neutrons it is the natural element's scattering length in pymatgen's table. At 300 K, in 1/Å²:

| r (Å) | X-rays | neutrons |
| --- | --- | --- |
| 1.20 | −1.00 | −1.00 |
| 1.30 | −1.08 | −1.08 |
| 1.40 | −1.16 | −1.16 |
| 1.50 | −1.25 | −1.25 |
| 1.60 | −1.33 | −1.33 |
| 1.70 | −1.41 | −1.41 |
| 1.80 | −1.49 | −1.49 |
| 1.90 | −1.58 | −1.58 |
| 2.00 | −1.66 | −1.66 |
| 2.10 | −1.71 | −1.67 |
| 2.20 | −1.03 | −0.17 |
| 2.30 | 1.72 | 5.78 |
| 2.40 | 2.47 | 7.81 |
| 2.50 | 1.07 | 5.03 |
| 2.60 | 0.40 | 2.44 |
| 2.70 | 0.49 | 0.31 |
| 2.80 | 0.88 | −0.46 |
| 2.90 | 1.47 | −0.97 |
| 3.00 | 1.62 | −1.44 |
| 3.10 | 0.73 | −1.82 |
| 3.20 | 0.01 | −1.95 |
| 3.30 | −0.53 | −1.91 |
| 3.40 | −1.08 | −1.90 |
| 3.50 | −1.41 | −1.78 |
| 3.60 | −1.03 | −0.70 |
| 3.70 | −0.24 | 0.99 |
| 3.80 | −0.25 | 1.14 |
| 3.90 | −0.73 | 0.20 |
| 4.00 | −0.57 | 0.09 |
| 4.10 | −0.03 | 0.95 |
| 4.20 | 0.30 | 1.95 |
| 4.30 | 1.17 | 3.90 |
| 4.40 | 2.35 | 5.77 |
| 4.50 | 2.54 | 4.96 |
| 4.60 | 2.05 | 2.59 |
| 4.70 | 1.57 | 1.47 |
| 4.80 | 0.03 | −0.53 |
| 4.90 | −1.60 | −2.45 |
| 5.00 | −2.06 | −2.73 |
| 5.10 | −2.00 | −2.66 |
| 5.20 | −2.14 | −2.74 |
| 5.30 | −2.43 | −2.79 |
| 5.40 | −2.21 | −2.13 |
| 5.50 | −1.53 | −0.77 |
| 5.60 | −0.82 | 0.44 |
| 5.70 | −0.03 | 1.40 |
| 5.80 | 0.83 | 2.24 |
| 5.90 | 1.45 | 2.34 |
| 6.00 | 2.21 | 2.63 |
| 6.10 | 2.46 | 2.28 |
| 6.20 | 2.25 | 1.46 |
| 6.30 | 1.89 | 1.05 |
| 6.40 | 1.09 | 0.84 |
| 6.50 | 0.29 | 0.80 |
| 6.60 | −0.17 | 0.56 |
| 6.70 | −0.35 | 0.30 |
| 6.80 | −0.30 | 0.22 |
| 6.90 | −0.16 | −0.19 |
| 7.00 | −0.19 | −0.91 |
| 7.10 | −0.49 | −1.41 |
| 7.20 | −0.89 | −1.80 |
| 7.30 | −0.75 | −1.32 |
| 7.40 | −0.54 | −0.73 |
| 7.50 | −0.99 | −1.15 |
| 7.60 | −1.89 | −2.15 |
| 7.70 | −2.05 | −1.55 |
| 7.80 | −0.75 | 1.44 |
| 7.90 | 0.73 | 3.82 |
| 8.00 | 1.07 | 3.61 |

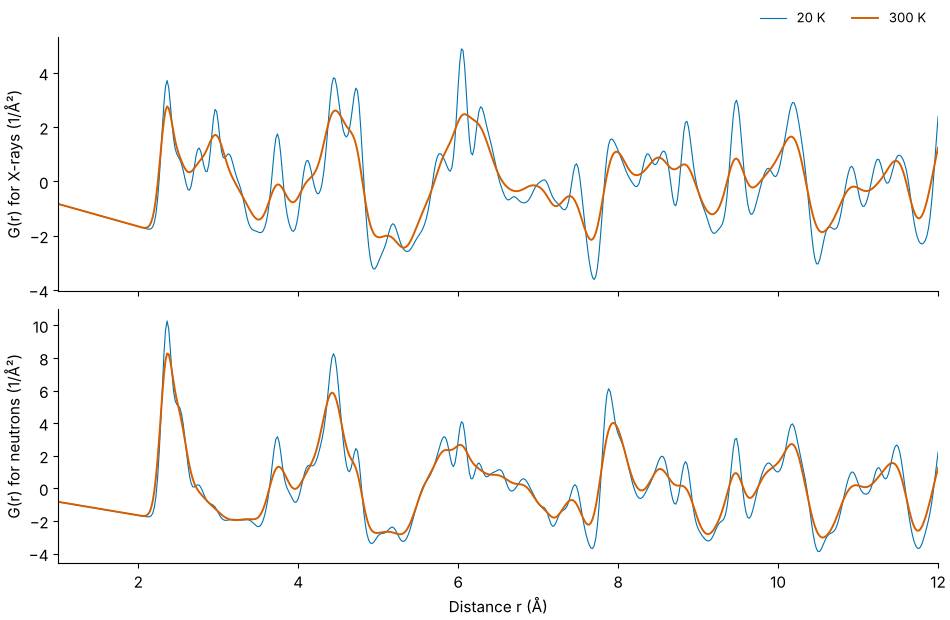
The reduced pair distribution function of S8 at 20 and 300 K, weighted for X-rays and for neutrons. The peaks' widths come from harmonic vibration alone, with no instrument's blur.

#### Kinetic energies and isotopes

An atom's kinetic energy K is half of its share of every mode's energy, and its mean force constant is its mass times its mean square angular frequency. K exceeds the classical 3kT/2 by an amount that, when hot, goes as the force constant over the mass, so among one element's sites the stiffest draws the heavy isotopes most. Modes too soft to count elsewhere are given their classical energy here. For a nominal isotope one unit heavier than the element's mean mass m, whether or not it has one, ln β = (K/kT − 3/2)/(m + 1), to first order in the mass. For the first site below at 300 K that is (45.221/25.852 − 1.5)/(28.09 + 1) = 8.57×10⁻³. Between two phases at equilibrium the difference of their 1000 ln β is the vibrational part of the fractionation, per thousand. In the heaviest elements the nucleus's size matters more.

| Element | Atoms | Nearest neighbour (Å) | K at 20 K (meV) | K at 300 K | K at 600 K | Force constant (N/m) | 1000 ln β at 300 K | At 600 K |
| --- | --- | --- | --- | --- | --- | --- | --- | --- |
| Si | 1 | 2.294 | 26.295 | 45.221 | 80.891 | 150 | 8.57 | 2.22 |
| Si | 1 | 2.305 | 26.032 | 45.104 | 80.828 | 147 | 8.41 | 2.18 |
| Si | 1 | 2.346 | 27.727 | 45.522 | 81.031 | 156 | 8.97 | 2.31 |
| Si | 1 | 2.365 | 26.217 | 44.845 | 80.674 | 140 | 8.07 | 2.07 |
| Si | 1 | 2.321 | 25.105 | 44.447 | 80.467 | 131 | 7.54 | 1.94 |
| Si | 1 | 2.290 | 27.097 | 45.364 | 80.953 | 153 | 8.76 | 2.26 |
| Si | 1 | 2.308 | 26.263 | 45.179 | 80.867 | 149 | 8.51 | 2.20 |
| Si | 1 | 2.297 | 26.472 | 45.273 | 80.918 | 152 | 8.64 | 2.24 |
| Si | 1 | 2.333 | 27.885 | 45.603 | 81.074 | 158 | 9.08 | 2.34 |
| Si | 1 | 2.332 | 27.980 | 45.654 | 81.101 | 160 | 9.15 | 2.36 |
| Si | 1 | 2.296 | 26.808 | 45.190 | 80.859 | 149 | 8.53 | 2.20 |
| Si | 1 | 2.294 | 26.723 | 45.154 | 80.840 | 148 | 8.48 | 2.18 |
| Ni | 1 | 2.349 | 18.033 | 41.872 | 79.131 | 147 | 2.00 | 0.51 |
| Ni | 1 | 2.320 | 18.432 | 42.046 | 79.222 | 156 | 2.12 | 0.54 |
| Ni | 1 | 2.297 | 20.252 | 42.917 | 79.684 | 200 | 2.68 | 0.69 |
| Ni | 1 | 2.294 | 20.307 | 42.931 | 79.690 | 201 | 2.69 | 0.69 |
| Ni | 1 | 2.290 | 16.105 | 41.339 | 78.858 | 122 | 1.66 | 0.42 |
| Ni | 1 | 2.321 | 15.350 | 41.063 | 78.715 | 108 | 1.48 | 0.38 |
| Ni | 1 | 2.329 | 18.701 | 42.125 | 79.263 | 160 | 2.17 | 0.55 |
| Ni | 1 | 2.329 | 18.748 | 42.138 | 79.270 | 161 | 2.18 | 0.56 |
| Ni | 1 | 2.305 | 20.261 | 42.911 | 79.681 | 200 | 2.68 | 0.69 |
| Ni | 1 | 2.340 | 19.992 | 42.826 | 79.635 | 195 | 2.62 | 0.67 |
| Ni | 1 | 2.294 | 15.515 | 41.249 | 78.814 | 118 | 1.60 | 0.41 |
| Ni | 1 | 2.296 | 15.564 | 41.270 | 78.825 | 119 | 1.61 | 0.41 |
| In | 1 | 2.708 | 10.156 | 39.788 | 78.064 | 93 | 0.34 | 0.08 |
| In | 1 | 2.690 | 10.223 | 39.819 | 78.081 | 96 | 0.35 | 0.09 |
| In | 1 | 2.965 | 7.138 | 39.297 | 77.816 | 47 | 0.17 | 0.04 |
| In | 1 | 2.965 | 7.153 | 39.300 | 77.818 | 48 | 0.17 | 0.04 |
| In | 1 | 2.762 | 9.088 | 39.568 | 77.953 | 72 | 0.26 | 0.07 |
| In | 1 | 2.755 | 8.226 | 39.471 | 77.905 | 64 | 0.23 | 0.06 |
| In | 1 | 2.755 | 9.083 | 39.568 | 77.953 | 72 | 0.26 | 0.07 |
| In | 1 | 2.763 | 8.219 | 39.471 | 77.904 | 64 | 0.23 | 0.06 |

### Limits

As a test, six supercells were drawn from the harmonic phonons' own distribution of displacements, with zero-point motion. This is the rms force that the harmonic constants miss in them, as a share of the whole, at the first of 100, 300 and 600 K where it passes 40%. The test's supercell is smaller than the phonons', and has harmonic constants of its own. A large share need not shift an element's mean frequency much.

| T (K) | All atoms of S8 | Si | Ni | In |
| --- | --- | --- | --- | --- |
| 600 | 38% | 37% | 36% | 48% |

The motion is harmonic, so the peaks are symmetric. These values have no error bar of their own. With the force constants interpolated between the supercell's own wave vectors, S8 has imaginary modes down to 0.33i THz, which are left out of any sum that meets them. At q = (1/2, 1/2, 0) in the conventional cell's reciprocal axes, interpolation gives 0.33i THz, and a supercell that holds that wave vector gives 0.32i THz. So the structure may distort when cold, and values that hang on the lowest modes are unsure. For In in S8 48% of the rms force isn't harmonic at 600 K, so that element's motion is rough from there. No separate long-range electric term is added to the phonons, so the splitting of longitudinal from transverse optical modes is missing at Γ and rough near it. Neutrons are strongly absorbed by natural In, and that absorption is left out.

## Optical properties of In2Ni3Si3 in polymorph S8

It is one ordered structure, in space group P1.

#### Set-up

The cell has 32 atoms, and these vectors in Å, which fix the axes x, y and z and all fractional coordinates: a₁ = (3.7328, -0.0003, -0.0043); a₂ = (-0.0138, 4.7394, 0.0065); a₃ = (-1.1955, -1.2816, 27.4039). The ground state is that of r²SCAN+rVV10 in VASP, at 600 eV on a 9×7×2 mesh, with 368 valence electrons.

```
       N       E                     dE             d eps       ncg     rms          rms(c)
DAV:   1    -0.632724961216E+03   -0.63272E+03   -0.16694E+02 54376   0.533E+02    0.918E+01
DAV:   2    -0.392245190648E+04   -0.32897E+04   -0.19856E+04 51048   0.322E+03    0.684E+02
DAV:   3    -0.275051244420E+04    0.11719E+04   -0.16847E+04 52856   0.134E+03    0.288E+02
DAV:   4     0.196705223462E+03    0.29472E+04   -0.56341E+03 47128   0.106E+03    0.231E+02
DAV:   5    -0.335896721266E+03   -0.53260E+03   -0.49952E+03 52576   0.585E+02    0.172E+02
DAV:   6    -0.479140669750E+03   -0.14324E+03   -0.18292E+03 44312   0.962E+02    0.112E+02
DAV:   7    -0.529738211819E+03   -0.50598E+02   -0.75736E+02 49560   0.589E+02    0.104E+02
DAV:   8    -0.506190695523E+03    0.23548E+02   -0.44290E+02 53640   0.465E+02    0.809E+01
DAV:   9    -0.481652379666E+03    0.24538E+02   -0.25548E+02 53464   0.277E+02    0.461E+01
DAV:  10    -0.468517885999E+03    0.13134E+02   -0.11204E+02 51624   0.221E+02    0.397E+01
DAV:  11    -0.465401086193E+03    0.31168E+01   -0.46400E+01 52808   0.143E+02    0.339E+01
DAV:  12    -0.460057438846E+03    0.53436E+01   -0.17177E+01 46944   0.903E+01    0.295E+01
DAV:  13    -0.451060402280E+03    0.89970E+01   -0.13769E+01 46960   0.123E+02    0.240E+01
DAV:  14    -0.442714264734E+03    0.83461E+01   -0.13142E+01 50872   0.125E+02    0.146E+01
DAV:  15    -0.441059911937E+03    0.16544E+01   -0.64479E+00 52712   0.583E+01    0.936E+00
DAV:  16    -0.440593294549E+03    0.46662E+00   -0.14840E+00 53136   0.297E+01    0.736E+00
DAV:  17    -0.440610171117E+03   -0.16877E-01   -0.76781E-01 42464   0.339E+01    0.738E+00
DAV:  18    -0.440417579922E+03    0.19259E+00   -0.72518E-01 48472   0.265E+01    0.667E+00
DAV:  19    -0.440103372646E+03    0.31421E+00   -0.54583E-01 52232   0.261E+01    0.474E+00
DAV:  20    -0.440115063154E+03   -0.11691E-01   -0.32914E-01 50384   0.115E+01    0.436E+00
DAV:  21    -0.440134581087E+03   -0.19518E-01   -0.70410E-02 39848   0.990E+00    0.433E+00
DAV:  22    -0.440136219224E+03   -0.16381E-02   -0.58942E-02 49504   0.833E+00    0.377E+00
DAV:  23    -0.440130454538E+03    0.57647E-02   -0.59858E-02 52240   0.782E+00    0.312E+00
DAV:  24    -0.440139701756E+03   -0.92472E-02   -0.17803E-02 53592   0.415E+00    0.305E+00
DAV:  25    -0.440139376871E+03    0.32489E-03   -0.68164E-03 49248   0.260E+00    0.294E+00
DAV:  26    -0.440118716456E+03    0.20660E-01   -0.14288E-02 47360   0.505E+00    0.270E+00
DAV:  27    -0.440099892965E+03    0.18823E-01   -0.12286E-02 51560   0.275E+00    0.252E+00
DAV:  28    -0.440084281242E+03    0.15612E-01   -0.40342E-03 49712   0.205E+00    0.233E+00
DAV:  29    -0.440069841898E+03    0.14439E-01   -0.30239E-03 48880   0.118E+00    0.217E+00
DAV:  30    -0.440070113689E+03   -0.27179E-03   -0.11256E-03 45128   0.503E-01    0.215E+00
DAV:  31    -0.440069921416E+03    0.19227E-03   -0.13494E-04 37160   0.126E-01    0.215E+00
DAV:  32    -0.440071084018E+03   -0.11626E-02   -0.19140E-05 21488   0.168E-01    0.216E+00
DAV:  33    -0.440072647284E+03   -0.15633E-02   -0.37489E-05 20624   0.213E-01    0.218E+00
DAV:  34    -0.440069804869E+03    0.28424E-02   -0.23332E-04 34600   0.510E-01    0.216E+00
DAV:  35    -0.440054729048E+03    0.15076E-01   -0.31650E-03 47504   0.158E+00    0.204E+00
DAV:  36    -0.440024005636E+03    0.30723E-01   -0.16646E-02 48952   0.304E+00    0.170E+00
DAV:  37    -0.440013300938E+03    0.10705E-01   -0.77090E-03 51136   0.192E+00    0.150E+00
DAV:  38    -0.440002721088E+03    0.10580E-01   -0.55937E-03 45904   0.184E+00    0.128E+00
DAV:  39    -0.440002069501E+03    0.65159E-03   -0.29148E-03 46448   0.774E-01    0.123E+00
DAV:  40    -0.439998826772E+03    0.32427E-02   -0.10372E-03 44032   0.560E-01    0.116E+00
DAV:  41    -0.439993013437E+03    0.58133E-02   -0.26813E-03 38528   0.132E+00    0.994E-01
DAV:  42    -0.439986555458E+03    0.64580E-02   -0.89959E-03 47696   0.236E+00    0.624E-01
DAV:  43    -0.439986221869E+03    0.33359E-03   -0.27664E-03 51504   0.826E-01    0.577E-01
DAV:  44    -0.439986301463E+03   -0.79594E-04   -0.56114E-04 43384   0.735E-01    0.551E-01
DAV:  45    -0.439986017863E+03    0.28360E-03   -0.18520E-04 38400   0.287E-01    0.521E-01
DAV:  46    -0.439985699833E+03    0.31803E-03   -0.10039E-04 28520   0.362E-01    0.488E-01
DAV:  47    -0.439984849441E+03    0.85039E-03   -0.39316E-03 46072   0.176E+00    0.526E-01
DAV:  48    -0.439984858414E+03   -0.89737E-05   -0.10877E-03 45504   0.570E-01    0.497E-01
DAV:  49    -0.439984865926E+03   -0.75121E-05   -0.13604E-04 35720   0.125E-01    0.496E-01
DAV:  50    -0.439984853411E+03    0.12515E-04   -0.11897E-05 20280   0.657E-02    0.493E-01
DAV:  51    -0.439984803966E+03    0.49445E-04   -0.57311E-06 18384   0.918E-02    0.481E-01
DAV:  52    -0.439984219972E+03    0.58399E-03   -0.25164E-03 47552   0.130E+00    0.227E-01
DAV:  53    -0.439984229915E+03   -0.99433E-05   -0.59305E-04 45176   0.485E-01    0.166E-01
DAV:  54    -0.439984201422E+03    0.28494E-04   -0.11148E-04 37472   0.250E-01    0.146E-01
DAV:  55    -0.439984189720E+03    0.11702E-04   -0.17177E-04 41048   0.386E-01    0.989E-02
DAV:  56    -0.439984183125E+03    0.65943E-05   -0.42597E-05 24008   0.162E-01
   1 F= -.43998418E+03 E0= -.43996154E+03  d E =-.452831E-01
```

Its density was then held while many empty bands were found on other meshes. ε₂ is the sum of the squared dipoles of all the vertical transitions at each energy, broadened by Gaussians of 0.2 eV, and ε₁ follows from it by the Kramers–Kronig relation. This treats electrons and holes as independent, so it has no excitons, no local fields and no transitions that need a phonon. These are the optical run's main settings.

```
ENCUT = 600
NBANDS = 330
ISMEAR = 0
SIGMA = 0.2
METAGGA = R2SCAN
LUSE_VDW = True
BPARAM = 11.95
CPARAM = 0.0093
ICHARG = 11
LOPTICS = True
OMEGAMAX = 120
NEDOS = 12001
CSHIFT = 0.01
```

#### Convergence

Bands cross the Fermi level, so there is no gap, and the free electrons screen light with a plasma energy ωp, which their velocities at the Fermi level set. The run has no spin. Magnetic order or a larger cell, which it doesn't allow, could open a gap. A run is complete up to its top band's lowest level, measured from the Fermi level, and VASP rounds the number of bands up to suit its processors.

On the 4×3×2 mesh VASP gives this tensor of ωp², in eV²:

```
 plasma frequency squared (from intraband transitions)
      27.620      -2.092      -0.127
      -2.092      11.444      -0.225
      -0.127      -0.225       2.204
```

On the 4×4×2 mesh VASP gives this tensor of ωp², in eV²:

```
 plasma frequency squared (from intraband transitions)
      23.341      -0.127      -0.226
      -0.127      20.256       0.040
      -0.226       0.040       1.864
```

On the 5×4×2 mesh VASP gives this tensor of ωp², in eV²:

```
 plasma frequency squared (from intraband transitions)
      50.647      -1.390       0.418
      -1.390      21.308       0.412
       0.418       0.412       1.747
```

| Mesh | Distinct points | Bands | Complete to (eV) | ωp² along x (eV²) | Along y | Along z |
| --- | --- | --- | --- | --- | --- | --- |
| 4×3×2 | 14 | 336 | 20.43 | 27.62 | 11.44 | 2.20 |
| 4×4×2 | 20 | 336 | 20.38 | 23.34 | 20.26 | 1.86 |
| 5×4×2 | 22 | 336 | 20.35 | 50.65 | 21.31 | 1.75 |

A metal's sums are rough, so the meshes are averaged. The free electrons add −ωp² / (ω (ω + iγ)) to the tensor, with an assumed damping γ of 0.1 eV. VASP's mean ωp² is 17.826 eV², whose root is 4.22 eV.

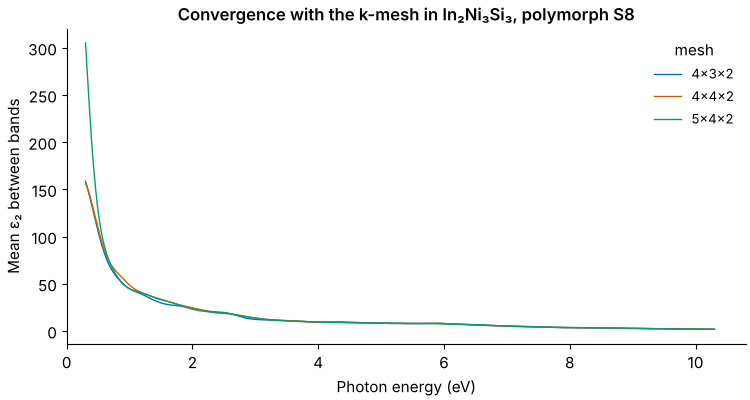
The mean ε₂ of transitions between bands on each k-mesh, as calculated, with no shift and no further smoothing.

#### The spectrum

 These are rows of VASP's imaginary part, every 0.1 eV and then every 0.5, on the 5×4×2 mesh, which has only the transitions between bands.

```
  frequency dependent IMAGINARY DIELECTRIC FUNCTION (independent particle, no local field effects) density-density
     E(ev)      X         Y         Z
    0.100000  303.876465  412.575906  173.763946
    0.200000  390.879058  520.760337  242.783077
    0.300000  302.107402  395.659317  217.977835
    0.400000  186.685112  242.869447  165.623817
    0.500000  113.400887  142.988867  125.304191
    0.600000   77.055867   89.100181  103.393020
    0.700000   58.022077   62.292574   90.534691
    0.800000   47.135280   49.670135   77.283107
    0.900000   41.715874   44.160637   63.027669
    1.000000   39.011560   42.178412   52.783289
    1.100000   36.847403   41.191967   48.373482
    1.200000   34.440106   39.605449   46.717928
    1.300000   31.994580   37.353402   44.298649
    1.400000   30.356323   34.951134   40.496607
    1.500000   29.441273   33.069308   36.839111
    1.600000   28.143938   31.921193   34.224631
    1.700000   26.038096   30.651013   32.070893
    1.800000   23.592130   28.719503   29.708126
    1.900000   21.342084   26.648238   27.128835
    2.000000   19.446120   25.059616   24.698884
    2.100000   17.883456   24.002325   23.042499
    2.200000   16.845916   22.945219   22.411067
    2.300000   16.599991   21.522332   22.201197
    2.400000   17.074892   20.055050   21.571903
    2.500000   17.657483   18.983819   20.267542
    2.600000   17.575948   18.145940   18.669966
    2.700000   16.704462   17.068016   17.179347
    2.800000   15.510340   15.774943   15.918323
    2.900000   14.294577   14.636626   14.935111
    3.000000   13.101522   13.712542   14.141254
    3.100000   12.006019   12.874277   13.359056
    3.200000   11.115682   12.200863   12.621141
    3.300000   10.430478   11.800943   12.064488
    3.400000    9.815380   11.524515   11.728244
    3.500000    9.193482   11.140876   11.605039
    3.600000    8.646086   10.638775   11.592959
    3.700000    8.298965   10.221510   11.465248
    3.800000    8.166613   10.037557   11.100450
    3.900000    8.136073   10.001517   10.627233
    4.000000    8.115768    9.961437   10.246282
    4.100000    8.054029    9.860188   10.025330
    4.200000    7.925022    9.668977    9.907876
    4.300000    7.767450    9.406233    9.841120
    4.400000    7.612450    9.155444    9.790794
    4.500000    7.490879    8.939965    9.681119
    4.600000    7.464552    8.744519    9.498731
    4.700000    7.537619    8.586415    9.321395
    4.800000    7.666452    8.476055    9.182040
    4.900000    7.830520    8.406449    9.086923
    5.000000    7.972313    8.360978    9.035382
    5.100000    7.993212    8.323943    8.895778
    5.200000    7.858170    8.308966    8.553694
    5.300000    7.633975    8.352754    8.145304
    5.400000    7.463068    8.472261    7.854198
    5.500000    7.466343    8.637302    7.664024
    5.600000    7.621887    8.752645    7.465908
    5.700000    7.841290    8.699068    7.241481
    5.800000    8.069345    8.427216    7.024299
    5.900000    8.180860    8.030871    6.771177
    6.000000    8.041909    7.722985    6.444228
    6.100000    7.746579    7.632226    6.146206
    6.200000    7.517205    7.673792    5.970652
    6.300000    7.401936    7.696318    5.857951
    6.400000    7.227123    7.640094    5.721984
    6.500000    6.855604    7.510220    5.530385
    6.600000    6.386060    7.297096    5.290625
    6.700000    5.986658    6.968785    5.066020
    6.800000    5.684155    6.511082    4.916428
    6.900000    5.438336    5.970266    4.828323
    7.000000    5.252441    5.459171    4.745652
    7.100000    5.132771    5.083478    4.619051
    7.200000    5.021219    4.859826    4.442115
    7.300000    4.827882    4.720355    4.261942
    7.400000    4.540451    4.581441    4.117103
    7.500000    4.239901    4.401977    3.990075
    7.600000    4.023909    4.197183    3.852220
    7.700000    3.921521    4.015479    3.715048
    7.800000    3.870605    3.886318    3.605366
    7.900000    3.805821    3.791308    3.519921
    8.000000    3.718556    3.699673    3.434450
    8.100000    3.617832    3.603648    3.340250
    8.200000    3.495982    3.505141    3.249443
    8.300000    3.348525    3.403131    3.164505
    8.400000    3.189614    3.290621    3.074050
    8.500000    3.045926    3.152786    2.984481
    8.600000    2.950743    2.992900    2.910694
    8.700000    2.908506    2.849349    2.850558
    8.800000    2.877146    2.755879    2.786686
    8.900000    2.813421    2.701662    2.699381
    9.000000    2.716442    2.650039    2.590923
    9.100000    2.617056    2.581809    2.480336
    9.200000    2.527506    2.506116    2.378104
    9.300000    2.430477    2.429553    2.292892
    9.400000    2.323782    2.346192    2.231512
    9.500000    2.235824    2.254373    2.184075
    9.600000    2.187708    2.157795    2.139945
    9.700000    2.153509    2.064711    2.107295
    9.800000    2.089054    1.986553    2.095766
    9.900000    1.999725    1.920008    2.093262
   10.000000    1.921802    1.848514    2.072485
   10.100000    1.865606    1.775443    2.016897
   10.200000    1.813076    1.722598    1.937884
   10.300000    1.754191    1.686874    1.858993
   10.500000    1.693988    1.579294    1.734116
   11.000000    1.667396    1.492744    1.482079
   11.500000    1.396419    1.322912    1.335641
   12.000000    1.229509    1.159790    1.144754
   12.500000    1.152070    1.033007    1.050482
   13.000000    0.982077    0.865143    0.934727
   13.500000    0.786316    0.793363    0.867229
   14.000000    0.738513    0.726091    0.778115
   14.500000    0.682930    0.674107    0.723123
   15.000000    0.672156    0.646715    0.682724
   15.500000    0.619168    0.670731    0.700203
   16.000000    0.587557    0.657447    0.684327
   16.500000    0.587234    0.622933    0.644512
   17.000000    0.552726    0.599134    0.614704
   17.500000    0.555612    0.604414    0.636277
   18.000000    0.552253    0.581330    0.591973
   18.500000    0.511149    0.498512    0.532894
   19.000000    0.509653    0.477348    0.506729
   19.500000    0.477897    0.475186    0.470218
   20.000000    0.456722    0.446072    0.459685
```

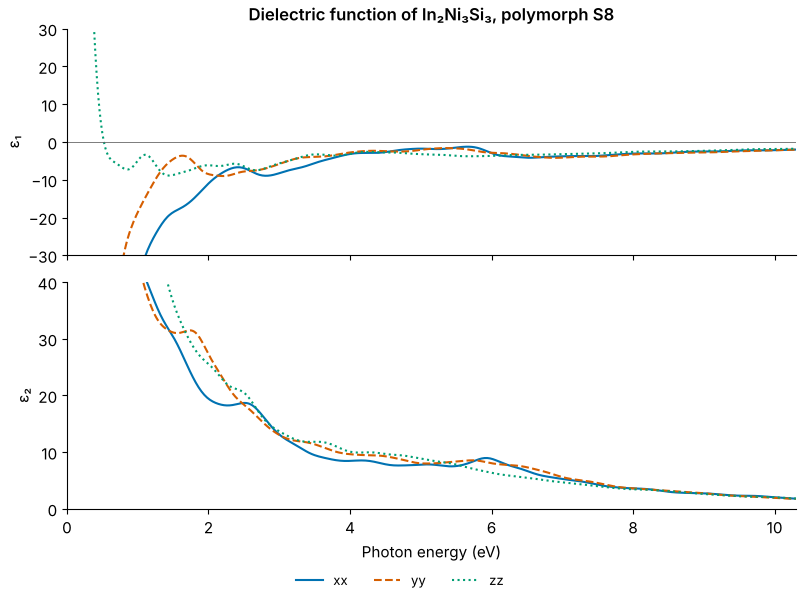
The real (top) and imaginary (bottom) diagonal parts of the dielectric tensor from independent transitions in r²SCAN+rVV10, with the free electrons' term. It is drawn from 0.1 eV, with the scales cut.

The table gives the tensor that results, in the axes above, each value as a mean over 0.02 eV. The complex index is n + ik = √ε, the absorption coefficient is α = 4πk/λ, and the reflectance face on is |(√ε − 1)/(√ε + 1)|². In the table n, k and α are those of the mean of the tensor's diagonal, and R is the mean over its three principal polarisations.

| Energy (eV) | ε₁ xx | ε₁ yy | ε₁ zz | ε₂ xx | ε₂ yy | ε₂ zz | n | k | α (1/µm) | R (%) |
| --- | --- | --- | --- | --- | --- | --- | --- | --- | --- | --- |
| 0.2 | -516.42 | -197.65 | 149.47 | 569.83 | 440.55 | 226.71 | 11.513 | 17.909 | 36.30 | 88.6 |
| 0.3 | -284.28 | -141.15 | 72.50 | 315.96 | 275.16 | 207.32 | 9.310 | 14.294 | 43.46 | 87.2 |
| 0.4 | -194.61 | -114.41 | 23.93 | 201.70 | 175.65 | 168.08 | 7.420 | 12.251 | 49.67 | 86.0 |
| 0.5 | -142.06 | -86.61 | 2.32 | 136.33 | 115.74 | 130.45 | 6.029 | 10.574 | 53.58 | 84.7 |
| 0.6 | -105.60 | -61.83 | -4.16 | 97.32 | 81.67 | 103.03 | 5.140 | 9.144 | 55.61 | 82.9 |
| 0.7 | -79.30 | -42.56 | -5.71 | 73.99 | 63.75 | 85.49 | 4.647 | 8.007 | 56.81 | 80.8 |
| 0.8 | -60.55 | -30.11 | -6.98 | 59.76 | 54.74 | 73.00 | 4.354 | 7.177 | 58.19 | 78.5 |
| 0.9 | -47.06 | -23.12 | -7.02 | 50.61 | 48.81 | 62.39 | 4.125 | 6.538 | 59.64 | 76.4 |
| 1.0 | -37.24 | -18.63 | -4.96 | 44.78 | 43.57 | 54.85 | 3.974 | 6.006 | 60.87 | 74.3 |
| 1.1 | -30.55 | -14.95 | -3.39 | 40.97 | 38.99 | 51.38 | 3.900 | 5.613 | 62.58 | 72.5 |
| 1.2 | -26.19 | -11.55 | -4.64 | 37.78 | 35.38 | 49.33 | 3.813 | 5.354 | 65.12 | 71.1 |
| 1.3 | -22.88 | -8.46 | -7.29 | 34.78 | 33.01 | 45.74 | 3.681 | 5.140 | 67.73 | 69.8 |
| 1.4 | -20.25 | -6.12 | -8.78 | 32.41 | 31.75 | 40.87 | 3.550 | 4.931 | 69.97 | 68.6 |
| 1.5 | -18.62 | -4.56 | -8.75 | 30.37 | 31.11 | 36.49 | 3.443 | 4.743 | 72.11 | 67.6 |
| 1.6 | -17.61 | -3.70 | -8.23 | 27.98 | 31.06 | 33.18 | 3.349 | 4.589 | 74.42 | 66.8 |
| 1.7 | -16.44 | -3.96 | -7.70 | 25.28 | 31.42 | 30.50 | 3.253 | 4.467 | 76.97 | 66.4 |
| 1.8 | -14.84 | -5.55 | -7.05 | 22.73 | 31.24 | 28.28 | 3.143 | 4.362 | 79.57 | 65.9 |
| 1.9 | -12.93 | -7.47 | -6.40 | 20.72 | 29.67 | 26.69 | 3.022 | 4.250 | 81.85 | 65.2 |
| 2.0 | -11.00 | -8.52 | -6.17 | 19.41 | 27.29 | 25.54 | 2.915 | 4.130 | 83.73 | 64.4 |
| 2.1 | -9.37 | -8.86 | -6.33 | 18.69 | 25.10 | 24.28 | 2.823 | 4.019 | 85.55 | 63.5 |
| 2.2 | -8.10 | -9.02 | -6.30 | 18.31 | 23.07 | 22.78 | 2.735 | 3.910 | 87.19 | 62.7 |
| 2.3 | -7.16 | -8.81 | -5.91 | 18.24 | 21.07 | 21.64 | 2.673 | 3.800 | 88.58 | 61.8 |
| 2.4 | -6.70 | -8.25 | -5.80 | 18.45 | 19.50 | 21.11 | 2.641 | 3.727 | 90.67 | 61.1 |
| 2.5 | -6.93 | -7.83 | -6.45 | 18.67 | 18.39 | 20.50 | 2.586 | 3.709 | 93.98 | 61.2 |
| 2.6 | -7.74 | -7.66 | -7.27 | 18.39 | 17.30 | 19.11 | 2.471 | 3.696 | 97.41 | 61.6 |
| 2.7 | -8.59 | -7.46 | -7.46 | 17.35 | 16.08 | 17.24 | 2.322 | 3.637 | 99.53 | 61.7 |
| 2.8 | -8.95 | -7.05 | -6.97 | 15.85 | 14.88 | 15.60 | 2.188 | 3.528 | 100.12 | 61.3 |
| 2.9 | -8.78 | -6.48 | -6.27 | 14.35 | 13.85 | 14.47 | 2.092 | 3.399 | 99.91 | 60.3 |
| 3.0 | -8.27 | -5.84 | -5.67 | 13.12 | 13.03 | 13.67 | 2.028 | 3.272 | 99.50 | 59.2 |
| 3.1 | -7.69 | -5.18 | -5.16 | 12.20 | 12.43 | 12.97 | 1.986 | 3.155 | 99.14 | 57.9 |
| 3.2 | -7.22 | -4.59 | -4.62 | 11.47 | 12.06 | 12.37 | 1.960 | 3.052 | 99.00 | 56.7 |
| 3.3 | -6.79 | -4.19 | -4.03 | 10.73 | 11.88 | 11.96 | 1.944 | 2.964 | 99.12 | 55.6 |
| 3.4 | -6.25 | -4.02 | -3.53 | 10.01 | 11.69 | 11.81 | 1.934 | 2.888 | 99.53 | 54.7 |
| 3.5 | -5.61 | -3.97 | -3.29 | 9.46 | 11.37 | 11.82 | 1.924 | 2.828 | 100.31 | 53.8 |
| 3.6 | -5.02 | -3.89 | -3.33 | 9.10 | 10.94 | 11.78 | 1.908 | 2.779 | 101.39 | 53.2 |
| 3.7 | -4.52 | -3.70 | -3.52 | 8.81 | 10.47 | 11.52 | 1.881 | 2.729 | 102.36 | 52.5 |
| 3.8 | -4.04 | -3.40 | -3.62 | 8.57 | 10.06 | 11.03 | 1.853 | 2.668 | 102.77 | 51.6 |
| 3.9 | -3.57 | -3.07 | -3.49 | 8.44 | 9.78 | 10.47 | 1.840 | 2.600 | 102.76 | 50.4 |
| 4.0 | -3.18 | -2.78 | -3.15 | 8.44 | 9.62 | 10.07 | 1.847 | 2.539 | 102.95 | 49.3 |
| 4.1 | -2.96 | -2.56 | -2.81 | 8.51 | 9.53 | 9.92 | 1.863 | 2.500 | 103.90 | 48.5 |
| 4.2 | -2.90 | -2.41 | -2.63 | 8.51 | 9.47 | 9.94 | 1.874 | 2.482 | 105.66 | 48.1 |
| 4.3 | -2.91 | -2.33 | -2.64 | 8.39 | 9.43 | 9.95 | 1.870 | 2.475 | 107.87 | 48.0 |
| 4.4 | -2.87 | -2.36 | -2.74 | 8.13 | 9.39 | 9.84 | 1.850 | 2.465 | 109.94 | 47.9 |
| 4.5 | -2.69 | -2.45 | -2.78 | 7.85 | 9.26 | 9.66 | 1.825 | 2.443 | 111.44 | 47.7 |
| 4.6 | -2.40 | -2.52 | -2.78 | 7.67 | 9.04 | 9.54 | 1.810 | 2.417 | 112.69 | 47.3 |
| 4.7 | -2.13 | -2.55 | -2.87 | 7.63 | 8.77 | 9.45 | 1.798 | 2.397 | 114.19 | 46.9 |
| 4.8 | -1.95 | -2.50 | -3.02 | 7.66 | 8.46 | 9.30 | 1.781 | 2.379 | 115.74 | 46.7 |
| 4.9 | -1.82 | -2.33 | -3.15 | 7.71 | 8.18 | 9.09 | 1.766 | 2.356 | 117.02 | 46.4 |
| 5.0 | -1.76 | -2.09 | -3.24 | 7.78 | 8.02 | 8.85 | 1.759 | 2.336 | 118.38 | 46.1 |
| 5.1 | -1.81 | -1.88 | -3.30 | 7.82 | 7.98 | 8.62 | 1.752 | 2.323 | 120.09 | 45.9 |
| 5.2 | -1.88 | -1.72 | -3.34 | 7.75 | 8.02 | 8.41 | 1.742 | 2.313 | 121.89 | 45.8 |
| 5.3 | -1.85 | -1.64 | -3.40 | 7.60 | 8.11 | 8.25 | 1.734 | 2.303 | 123.71 | 45.7 |
| 5.4 | -1.70 | -1.63 | -3.54 | 7.49 | 8.22 | 8.07 | 1.726 | 2.296 | 125.64 | 45.7 |
| 5.5 | -1.47 | -1.70 | -3.68 | 7.53 | 8.34 | 7.80 | 1.722 | 2.291 | 127.71 | 45.7 |
| 5.6 | -1.29 | -1.83 | -3.77 | 7.76 | 8.45 | 7.48 | 1.721 | 2.294 | 130.19 | 45.9 |
| 5.7 | -1.27 | -2.08 | -3.79 | 8.16 | 8.54 | 7.16 | 1.721 | 2.311 | 133.52 | 46.4 |
| 5.8 | -1.55 | -2.42 | -3.77 | 8.64 | 8.50 | 6.87 | 1.707 | 2.344 | 137.81 | 47.3 |
| 5.9 | -2.19 | -2.71 | -3.74 | 8.94 | 8.28 | 6.61 | 1.669 | 2.381 | 142.36 | 48.3 |
| 6.0 | -2.96 | -2.86 | -3.69 | 8.82 | 8.03 | 6.34 | 1.610 | 2.401 | 146.00 | 49.2 |
| 6.1 | -3.51 | -2.93 | -3.61 | 8.36 | 7.86 | 6.11 | 1.551 | 2.399 | 148.31 | 49.7 |
| 6.2 | -3.77 | -3.03 | -3.52 | 7.85 | 7.76 | 5.93 | 1.503 | 2.387 | 150.02 | 49.9 |
| 6.3 | -3.91 | -3.19 | -3.46 | 7.46 | 7.67 | 5.77 | 1.464 | 2.380 | 151.94 | 50.3 |
| 6.4 | -4.06 | -3.42 | -3.42 | 7.10 | 7.54 | 5.63 | 1.421 | 2.377 | 154.21 | 50.7 |
| 6.5 | -4.18 | -3.67 | -3.40 | 6.67 | 7.32 | 5.48 | 1.369 | 2.371 | 156.22 | 51.3 |
| 6.6 | -4.16 | -3.88 | -3.39 | 6.23 | 7.02 | 5.31 | 1.315 | 2.353 | 157.42 | 51.8 |
| 6.7 | -4.05 | -4.03 | -3.36 | 5.89 | 6.71 | 5.13 | 1.269 | 2.328 | 158.12 | 52.0 |
| 6.8 | -3.93 | -4.15 | -3.32 | 5.64 | 6.36 | 4.95 | 1.227 | 2.303 | 158.75 | 52.1 |
| 6.9 | -3.86 | -4.21 | -3.26 | 5.45 | 5.96 | 4.80 | 1.187 | 2.276 | 159.20 | 52.3 |
| 7.0 | -3.80 | -4.15 | -3.20 | 5.26 | 5.59 | 4.66 | 1.151 | 2.245 | 159.31 | 52.3 |
| 7.1 | -3.75 | -4.02 | -3.17 | 5.08 | 5.31 | 4.53 | 1.123 | 2.215 | 159.41 | 52.2 |
| 7.2 | -3.73 | -3.92 | -3.13 | 4.93 | 5.12 | 4.39 | 1.099 | 2.191 | 159.90 | 52.2 |
| 7.3 | -3.75 | -3.88 | -3.09 | 4.75 | 4.96 | 4.26 | 1.071 | 2.173 | 160.74 | 52.4 |
| 7.4 | -3.75 | -3.88 | -3.05 | 4.51 | 4.77 | 4.12 | 1.037 | 2.153 | 161.48 | 52.7 |
| 7.5 | -3.69 | -3.87 | -3.01 | 4.24 | 4.55 | 3.98 | 1.001 | 2.127 | 161.69 | 53.0 |
| 7.6 | -3.56 | -3.83 | -2.95 | 4.02 | 4.29 | 3.84 | 0.966 | 2.093 | 161.24 | 53.0 |
| 7.7 | -3.41 | -3.73 | -2.88 | 3.86 | 4.03 | 3.70 | 0.940 | 2.055 | 160.35 | 52.8 |
| 7.8 | -3.28 | -3.57 | -2.79 | 3.74 | 3.82 | 3.58 | 0.922 | 2.016 | 159.37 | 52.4 |
| 7.9 | -3.17 | -3.42 | -2.70 | 3.65 | 3.69 | 3.49 | 0.911 | 1.981 | 158.61 | 51.8 |
| 8.0 | -3.08 | -3.29 | -2.62 | 3.59 | 3.60 | 3.43 | 0.906 | 1.953 | 158.38 | 51.3 |
| 8.1 | -3.03 | -3.20 | -2.56 | 3.54 | 3.51 | 3.39 | 0.900 | 1.934 | 158.80 | 51.0 |
| 8.2 | -3.04 | -3.13 | -2.54 | 3.47 | 3.43 | 3.35 | 0.889 | 1.921 | 159.70 | 51.0 |
| 8.3 | -3.05 | -3.07 | -2.54 | 3.33 | 3.34 | 3.29 | 0.870 | 1.909 | 160.58 | 51.2 |
| 8.4 | -3.01 | -3.01 | -2.55 | 3.16 | 3.26 | 3.20 | 0.848 | 1.891 | 160.99 | 51.5 |
| 8.5 | -2.92 | -2.97 | -2.53 | 2.99 | 3.18 | 3.09 | 0.827 | 1.868 | 160.95 | 51.5 |
| 8.6 | -2.79 | -2.93 | -2.50 | 2.88 | 3.09 | 2.98 | 0.809 | 1.843 | 160.65 | 51.4 |
| 8.7 | -2.67 | -2.88 | -2.47 | 2.82 | 2.98 | 2.89 | 0.796 | 1.819 | 160.36 | 51.2 |
| 8.8 | -2.58 | -2.83 | -2.43 | 2.79 | 2.90 | 2.79 | 0.786 | 1.798 | 160.35 | 51.0 |
| 8.9 | -2.53 | -2.79 | -2.39 | 2.76 | 2.83 | 2.70 | 0.775 | 1.782 | 160.71 | 50.9 |
| 9.0 | -2.52 | -2.78 | -2.35 | 2.72 | 2.74 | 2.60 | 0.760 | 1.767 | 161.22 | 51.1 |
| 9.1 | -2.51 | -2.75 | -2.29 | 2.65 | 2.62 | 2.52 | 0.741 | 1.752 | 161.55 | 51.3 |
| 9.2 | -2.49 | -2.69 | -2.25 | 2.55 | 2.49 | 2.44 | 0.721 | 1.731 | 161.44 | 51.6 |
| 9.3 | -2.44 | -2.61 | -2.21 | 2.44 | 2.39 | 2.35 | 0.702 | 1.707 | 160.86 | 51.6 |
| 9.4 | -2.36 | -2.54 | -2.14 | 2.36 | 2.31 | 2.26 | 0.688 | 1.679 | 159.98 | 51.4 |
| 9.5 | -2.28 | -2.47 | -2.07 | 2.31 | 2.25 | 2.19 | 0.680 | 1.653 | 159.16 | 51.0 |
| 9.6 | -2.22 | -2.41 | -1.99 | 2.29 | 2.18 | 2.15 | 0.676 | 1.632 | 158.75 | 50.6 |
| 9.7 | -2.20 | -2.36 | -1.93 | 2.27 | 2.11 | 2.12 | 0.671 | 1.616 | 158.91 | 50.3 |
| 9.8 | -2.22 | -2.30 | -1.89 | 2.21 | 2.05 | 2.11 | 0.661 | 1.605 | 159.37 | 50.4 |
| 9.9 | -2.21 | -2.25 | -1.88 | 2.12 | 1.99 | 2.07 | 0.647 | 1.592 | 159.72 | 50.6 |
| 10.0 | -2.17 | -2.21 | -1.87 | 2.02 | 1.93 | 2.02 | 0.631 | 1.576 | 159.77 | 50.9 |
| 10.1 | -2.13 | -2.16 | -1.86 | 1.94 | 1.85 | 1.95 | 0.614 | 1.558 | 159.45 | 51.2 |
| 10.2 | -2.08 | -2.10 | -1.83 | 1.86 | 1.78 | 1.87 | 0.598 | 1.536 | 158.78 | 51.3 |
| 10.5 | -1.85 | -1.96 | -1.68 | 1.67 | 1.62 | 1.69 | 0.566 | 1.467 | 156.14 | 50.8 |
| 11.0 | -1.63 | -1.62 | -1.46 | 1.52 | 1.42 | 1.50 | 0.542 | 1.366 | 152.32 | 48.9 |
| 11.5 | -1.43 | -1.45 | -1.31 | 1.35 | 1.27 | 1.33 | 0.511 | 1.287 | 149.97 | 48.1 |
| 12.0 | -1.28 | -1.21 | -1.13 | 1.18 | 1.11 | 1.17 | 0.480 | 1.199 | 145.89 | 47.1 |
| 12.5 | -1.09 | -1.11 | -0.98 | 1.07 | 1.03 | 1.05 | 0.466 | 1.129 | 143.08 | 45.6 |
| 13.0 | -0.97 | -0.94 | -0.83 | 0.96 | 0.88 | 0.94 | 0.440 | 1.052 | 138.57 | 44.7 |
| 13.5 | -0.80 | -0.78 | -0.70 | 0.84 | 0.83 | 0.86 | 0.433 | 0.973 | 133.18 | 42.3 |
| 14.0 | -0.64 | -0.66 | -0.57 | 0.80 | 0.75 | 0.78 | 0.430 | 0.899 | 127.61 | 39.8 |
| 14.5 | -0.55 | -0.53 | -0.45 | 0.77 | 0.68 | 0.72 | 0.433 | 0.836 | 122.84 | 37.1 |
| 15.0 | -0.45 | -0.37 | -0.31 | 0.72 | 0.65 | 0.67 | 0.449 | 0.761 | 115.67 | 32.9 |
| 15.5 | -0.38 | -0.30 | -0.24 | 0.69 | 0.66 | 0.69 | 0.470 | 0.727 | 114.20 | 30.1 |
| 16.0 | -0.31 | -0.23 | -0.17 | 0.63 | 0.65 | 0.69 | 0.480 | 0.683 | 110.82 | 27.8 |
| 16.5 | -0.26 | -0.19 | -0.14 | 0.60 | 0.63 | 0.67 | 0.482 | 0.656 | 109.64 | 26.7 |
| 17.0 | -0.18 | -0.14 | -0.10 | 0.55 | 0.59 | 0.64 | 0.484 | 0.614 | 105.73 | 25.1 |
| 17.5 | -0.11 | -0.09 | -0.06 | 0.53 | 0.59 | 0.61 | 0.499 | 0.580 | 102.88 | 22.8 |
| 18.0 | -0.08 | -0.09 | -0.05 | 0.53 | 0.57 | 0.58 | 0.496 | 0.564 | 102.82 | 22.4 |
| 18.5 | -0.02 | -0.04 | -0.01 | 0.49 | 0.50 | 0.52 | 0.490 | 0.515 | 96.47 | 21.1 |
| 19.0 | 0.02 | 0.02 | 0.05 | 0.47 | 0.49 | 0.51 | 0.510 | 0.480 | 92.49 | 18.8 |
| 19.5 | 0.06 | 0.03 | 0.06 | 0.46 | 0.49 | 0.50 | 0.517 | 0.470 | 92.81 | 18.0 |
| 20.0 | 0.09 | 0.06 | 0.08 | 0.44 | 0.44 | 0.46 | 0.515 | 0.436 | 88.28 | 17.1 |

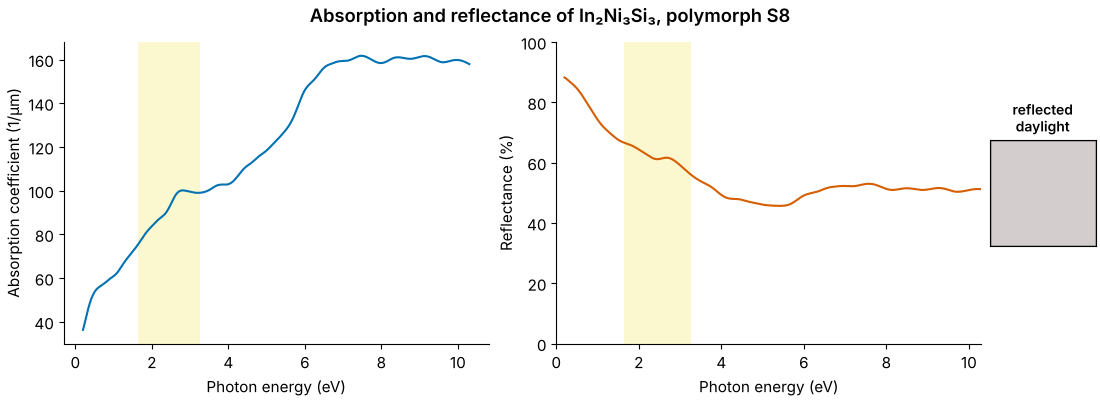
The absorption coefficient of the mean permittivity (left), and the reflectance face on as a mean over polarisations, smoothed by 0.05 eV (middle). Yellow marks the visible range. The square is the colour of reflected daylight.

Reflected daylight has the CIELAB coordinates L* 83, a* 1, b* 1, which is light grey.

#### Energy loss and films

A fast electron loses energy in proportion to −Im(1/ε), which peaks at a plasmon, where ε₁ passes through zero. A peak at which ε₁ stays far from zero comes from transitions between bands, and the main plasmon can lie above the range shown. Local fields, which are left out, move such peaks. The curve is highest near the end of its range, and isn't reliable there, since local fields can damp such a rise strongly and the calculated bands are running out.

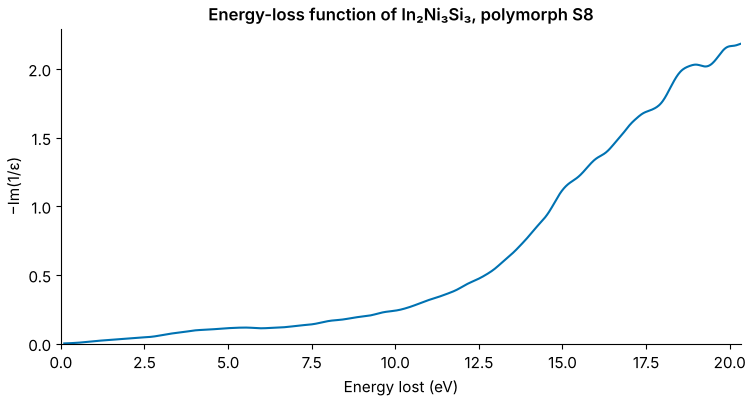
The loss function of the mean permittivity, as fast electrons would see it at small angles, smoothed by 0.1 eV.

A free-standing film of thickness d passes the share |(1 − r²) e^(iδ) / (1 − r² e^(2iδ))|² of the light, with r = (√ε − 1)/(√ε + 1) and δ = 2π √ε d/λ. The table gives it in %, for the mean permittivity.

| Wavelength (nm) | 5 nm | 20 nm | 50 nm |
| --- | --- | --- | --- |
| 193 | 38.5 | 4.0 | 0.0 |
| 248 | 42.0 | 6.9 | 0.2 |
| 355 | 44.0 | 8.3 | 0.5 |
| 405 | 42.8 | 7.7 | 0.4 |
| 486 | 37.4 | 6.3 | 0.4 |
| 589 | 37.8 | 6.8 | 0.6 |
| 656 | 37.1 | 6.7 | 0.6 |
| 1064 | 37.3 | 7.2 | 1.0 |
| 1550 | 35.8 | 6.5 | 0.9 |
| 2500 | 28.3 | 4.3 | 0.6 |

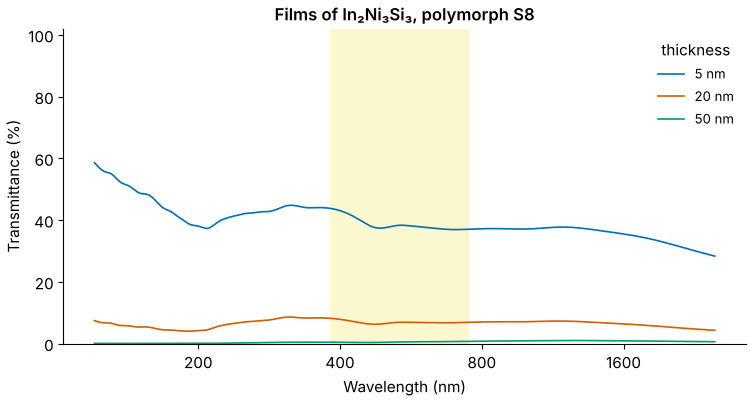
The transmittance of free-standing films of fine grains. Yellow marks the visible range.

#### Error bars

Each value was found again on each mesh alone. Its error bar is their standard deviation. The meshes are close to each other, and all have the same count along a₃, so that covers only part of the sampling's error, and not the smearing, the functional or the assumed damping.

|  | Value | 4×3×2 | 4×4×2 | 5×4×2 | ± |
| --- | --- | --- | --- | --- | --- |
| Plasma edge along y, where ε₁ first rises through zero (eV) | 18.82 | 1.27 | 18.89 | 19.62 | 10.39 |
| Plasma energy of the free electrons, as a root mean square (eV) | 4.22 | 3.71 | 3.89 | 4.96 | 0.67 |
| Least principal plasma energy (eV) | 1.39 | 1.48 | 1.36 | 1.32 | 0.09 |
| Greatest principal plasma energy (eV) | 5.83 | 5.28 | 4.83 | 7.12 | 1.21 |
| Reflectance at 193 nm (%) | 50.9 | 50.1 | 51.1 | 51.5 | 0.7 |
| Reflectance at 450 nm (%) | 61.5 | 60.6 | 60.1 | 63.7 | 2.0 |
| Reflectance at 589 nm (%) | 63.5 | 60.7 | 63.0 | 66.7 | 3.0 |
| Reflectance at 1550 nm (%) | 78.5 | 75.0 | 75.6 | 83.6 | 4.8 |

#### Limits

The filling is smeared by 0.2 eV, which lowers the plasma energy of a band not much wider than that. The error bars don't cover it.

Along an axis with only two k-points symmetry can cancel the velocity, so VASP's plasma energy along it is probably too low, and a value near zero isn't a result.

The plasma energy isn't converged with the k-mesh, and so neither is the infrared.

n, k, α, the loss function and the films use the plain mean of ε, which is rough wherever ε₁ has unlike signs along the axes.

## Molecular dynamics of In2Ni3Si3, polymorph S8

Classical molecular dynamics in a learned interatomic potential, by velocity Verlet with stochastic rescaling of the velocities and of the cell, which sample the constant-temperature, constant-pressure ensemble. It asks whether the structure survives heat, where it melts, and how its atoms move. The nuclei are classical, which overstates the heat capacity and the expansion of light or stiffly bound atoms near room temperature, and understates their motion. The potential has no explicit electrons. The runs last tens of picoseconds in small boxes, so surviving them shows that nothing happens quickly, and says nothing of slow decomposition.

### The box

Relaxed again in the learned potential, the cell has 32 atoms, with a = 3.742, b = 4.736 and c = 27.389 Å, α = 92.7°, β = 92.7° and γ = 90.3°. Its volume is 15.134 Å³ per atom, 0.1% less than in r²SCAN+rVV10. This is the smallest cell with its shortest edges, and all directions below refer to it.

| Atom | Element | x | y | z |
| --- | --- | --- | --- | --- |
| 1 | Si | 0.1930 | 0.8091 | 0.6716 |
| 2 | Si | 0.5778 | 0.7968 | 0.3298 |
| 3 | Si | 0.0953 | 0.3385 | 0.3792 |
| 4 | Si | 0.6752 | 0.3192 | 0.6203 |
| 5 | Si | 0.1611 | 0.0100 | 0.5780 |
| 6 | Si | 0.6114 | 0.0635 | 0.4210 |
| 7 | Si | 0.5586 | 0.2985 | 0.2768 |
| 8 | Si | 0.2115 | 0.3221 | 0.7238 |
| 9 | Si | 0.7293 | 0.8638 | 0.7730 |
| 10 | Si | 0.0408 | 0.7602 | 0.2275 |
| 11 | Si | 0.5260 | 0.0327 | 0.1854 |
| 12 | Si | 0.2441 | 0.5879 | 0.8149 |
| 13 | Ni | 0.6745 | 0.8171 | 0.6166 |
| 14 | Ni | 0.0989 | 0.8449 | 0.3859 |
| 15 | Ni | 0.7018 | 0.0783 | 0.6969 |
| 16 | Ni | 0.7012 | 0.5772 | 0.6974 |
| 17 | Ni | 0.6092 | 0.5464 | 0.4192 |
| 18 | Ni | 0.1600 | 0.4997 | 0.5770 |
| 19 | Ni | 0.0374 | 0.2513 | 0.2217 |
| 20 | Ni | 0.7328 | 0.3685 | 0.7787 |
| 21 | Ni | 0.0680 | 0.5488 | 0.3032 |
| 22 | Ni | 0.0686 | 0.0490 | 0.3040 |
| 23 | Ni | 0.2433 | 0.0709 | 0.8112 |
| 24 | Ni | 0.5270 | 0.5499 | 0.1899 |
| 25 | In | 0.1321 | 0.7758 | 0.4836 |
| 26 | In | 0.6375 | 0.3242 | 0.5115 |
| 27 | In | 0.1174 | 0.0785 | 0.0146 |
| 28 | In | 0.6403 | 0.5469 | 0.9863 |
| 29 | In | 0.7588 | 0.3072 | 0.8786 |
| 30 | In | 0.5237 | 0.7770 | 0.0930 |
| 31 | In | 0.0099 | 0.3170 | 0.1222 |
| 32 | In | 0.2416 | 0.8460 | 0.9075 |

It was repeated 4×3×1 times, which gives 384 atoms and a box 14.2 Å wide at its narrowest. The time step was 3 fs, set by the lightest atom.

### Heating until it flows

Three independent runs began at 100 K and were heated at 20 K/ps at zero pressure, with the cell free to change size and shape. The first run's table has every element. Each row is a mean over 2 ps. An element's order is the projection of its 20 strongest Bragg amplitudes on those of the crystal at rest, Re Σ F(hkl) F₀(hkl)* / Σ |F₀(hkl)|². Vibration lowers it gently, and melting takes it to 0. Its move is the mean squared shift, in Å², of its atoms' mean positions since two rows before. The order counts as lost from where its mean over the atoms stays under 0.25, which sliding layers or turning groups can bring about too. The box flows from where every element's move stays over 1.5 Å².

| T (K) | Enthalpy (meV/atom) | V (Å³/atom) | Si order | Ni order | In order | Mean order | Si move | Ni move | In move |
| --- | --- | --- | --- | --- | --- | --- | --- | --- | --- |
| 120 | 0.0 | 15.210 | 0.99 | 0.99 | 0.95 | 0.98 | 0.00 | 0.00 | 0.00 |
| 160 | 9.7 | 15.232 | 0.99 | 0.99 | 0.93 | 0.97 | 0.00 | 0.00 | 0.00 |
| 199 | 19.6 | 15.271 | 0.98 | 0.98 | 0.91 | 0.96 | 0.00 | 0.00 | 0.06 |
| 239 | 28.3 | 15.277 | 0.98 | 0.98 | 0.91 | 0.96 | 0.00 | 0.00 | 0.11 |
| 279 | 40.4 | 15.340 | 0.98 | 0.97 | 0.91 | 0.96 | 0.00 | 0.00 | 0.10 |
| 319 | 51.5 | 15.364 | 0.98 | 0.97 | 0.89 | 0.95 | 0.00 | 0.00 | 0.11 |
| 358 | 61.4 | 15.351 | 0.97 | 0.97 | 0.91 | 0.95 | 0.00 | 0.00 | 0.07 |
| 398 | 74.2 | 15.431 | 0.96 | 0.96 | 0.86 | 0.93 | 0.00 | 0.00 | 0.08 |
| 438 | 81.3 | 15.447 | 0.95 | 0.95 | 0.84 | 0.92 | 0.00 | 0.00 | 0.11 |
| 478 | 94.6 | 15.484 | 0.95 | 0.94 | 0.85 | 0.92 | 0.01 | 0.01 | 0.11 |
| 518 | 106.7 | 15.579 | 0.95 | 0.95 | 0.77 | 0.90 | 0.01 | 0.01 | 0.30 |
| 557 | 121.1 | 15.596 | 0.94 | 0.94 | 0.75 | 0.89 | 0.00 | 0.00 | 0.07 |
| 597 | 129.1 | 15.628 | 0.93 | 0.92 | 0.70 | 0.87 | 0.00 | 0.01 | 0.15 |
| 637 | 139.6 | 15.688 | 0.87 | 0.87 | 0.56 | 0.80 | 0.07 | 0.07 | 0.64 |
| 677 | 142.0 | 15.685 | 0.56 | 0.57 | 0.36 | 0.51 | 1.73 | 1.75 | 2.31 |
| 716 | 159.8 | 15.868 | 0.52 | 0.58 | 0.32 | 0.49 | 1.29 | 1.32 | 2.02 |
| 756 | 170.8 | 15.837 | 0.52 | 0.67 | 0.32 | 0.52 | 0.09 | 0.09 | 1.17 |
| 796 | 177.0 | 15.894 | 0.52 | 0.68 | 0.30 | 0.52 | 0.03 | 0.03 | 1.83 |
| 836 | 182.7 | 15.883 | 0.50 | 0.66 | 0.30 | 0.51 | 0.01 | 0.01 | 0.97 |
| 876 | 204.8 | 16.035 | 0.51 | 0.60 | 0.32 | 0.50 | 0.02 | 0.02 | 1.28 |
| 915 | 219.8 | 16.025 | 0.51 | 0.62 | 0.32 | 0.50 | 0.01 | 0.02 | 1.54 |
| 955 | 223.4 | 16.020 | 0.51 | 0.64 | 0.28 | 0.50 | 0.01 | 0.01 | 1.80 |
| 995 | 237.0 | 16.096 | 0.50 | 0.60 | 0.29 | 0.49 | 0.00 | 0.01 | 1.54 |
| 1035 | 252.2 | 16.135 | 0.49 | 0.58 | 0.30 | 0.48 | 0.01 | 0.01 | 1.13 |
| 1074 | 268.8 | 16.216 | 0.48 | 0.60 | 0.28 | 0.47 | 0.02 | 0.02 | 1.64 |
| 1114 | 274.4 | 16.295 | 0.46 | 0.58 | 0.29 | 0.46 | 0.02 | 0.02 | 2.99 |
| 1154 | 298.2 | 16.363 | 0.45 | 0.51 | 0.28 | 0.43 | 0.01 | 0.01 | 4.63 |
| 1194 | 293.4 | 16.208 | 0.46 | 0.56 | 0.27 | 0.45 | 0.02 | 0.02 | 5.38 |
| 1234 | 303.6 | 16.378 | 0.44 | 0.50 | 0.26 | 0.42 | 0.01 | 0.01 | 4.17 |
| 1273 | 328.9 | 16.506 | 0.42 | 0.44 | 0.25 | 0.39 | 0.02 | 0.02 | 5.39 |
| 1313 | 332.7 | 16.473 | 0.42 | 0.45 | 0.23 | 0.38 | 0.01 | 0.02 | 5.75 |
| 1353 | 356.0 | 16.559 | 0.42 | 0.40 | 0.24 | 0.37 | 0.02 | 0.03 | 6.66 |
| 1393 | 371.9 | 16.620 | 0.42 | 0.34 | 0.24 | 0.35 | 0.08 | 0.12 | 11.09 |
| 1433 | 401.6 | 16.650 | 0.38 | 0.40 | 0.21 | 0.35 | 0.09 | 0.18 | 9.76 |
| 1472 | 428.8 | 16.818 | 0.37 | 0.36 | 0.23 | 0.33 | 0.31 | 0.50 | 11.00 |
| 1512 | 452.4 | 17.164 | 0.31 | 0.35 | 0.20 | 0.30 | 0.70 | 0.68 | 11.94 |
| 1552 | 455.2 | 17.030 | 0.26 | 0.24 | 0.18 | 0.23 | 0.81 | 0.74 | 11.86 |
| 1592 | 482.4 | 17.132 | 0.21 | 0.16 | 0.20 | 0.19 | 1.27 | 1.01 | 16.57 |
| 1631 | 530.3 | 17.221 | 0.16 | 0.14 | 0.11 | 0.14 | 2.64 | 1.89 | 15.43 |
| 1671 | 590.1 | 17.307 | 0.07 | 0.06 | 0.11 | 0.08 | 4.84 | 4.39 | 14.24 |
| 1711 | 619.8 | 17.306 | 0.03 | 0.04 | 0.05 | 0.04 | 8.17 | 8.99 | 15.41 |
| 1751 | 640.1 | 17.632 | 0.02 | 0.05 | 0.02 | 0.03 | 9.48 | 10.06 | 14.78 |
| 1791 | 648.9 | 17.491 | 0.01 | 0.00 | 0.07 | 0.02 | 11.42 | 10.16 | 15.94 |

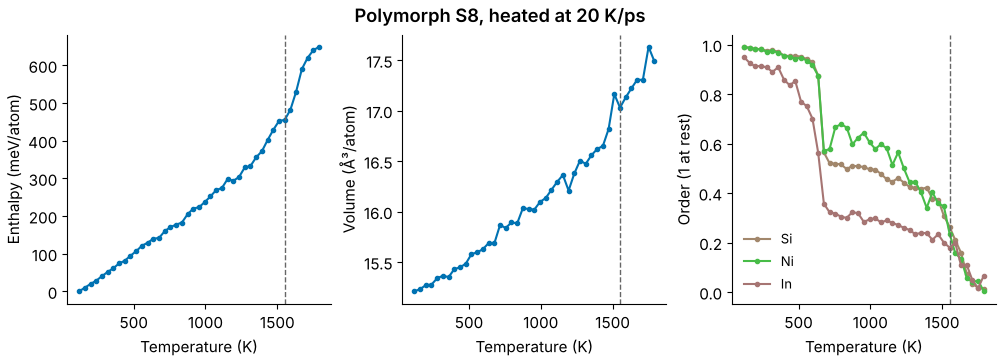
The enthalpy (from the first point), volume and each element's order as polymorph S8 is heated at 20 K/ps in the learned potential. The dashed line, at 1552 K, is where the order's mean over the atoms falls under 0.25 for good.

Heated at 20 K/ps, the crystal lost its order at about 1552 K, and all its atoms flowed from about 1631 K. A perfect crystal with no surface superheats at this rate, so it would melt below where it flowed.



### The crystal beside its own melt

A second copy of the box was melted, and cooled to 1110 K. That melt and the crystal were each followed there for 8 ps at zero pressure. The enthalpy is from the crystal at rest. Errors are from five blocks, and are doubled, since blocks so short are correlated.

|  | Enthalpy (meV/atom) | V (Å³/atom) |
| --- | --- | --- |
| Crystal | 305.6 ± 7.0 | 16.191 ± 0.028 |
| Melt | 438.1 ± 3.3 | 16.580 ± 0.122 |

So the heat of melting at that temperature is 438.1 − 305.6 = 132 ± 8 meV per atom, and the volume changes by 16.580/16.191 − 1 = 2%. A melt that is thick at that temperature may not have had time to settle, which those errors leave out.

A surface takes away the barrier to melting, so such a melt was stacked on a slab of the crystal 30.6 Å thick, cut across the a axis where that leaves the least dipole. That gave 1152 atoms, 47.3 Å long, with two interfaces of 409 Å². Copies settled for 4 ps at each temperature and then ran for 40 ps at zero pressure. Melting takes up heat and freezing gives it out, so the enthalpy shows which side grows. The table has it in meV per atom, from the mean of each run's first three values.

| Time (ps) | 890 K | 1000 K | 1110 K | 1230 K | 1340 K | 1450 K |
| --- | --- | --- | --- | --- | --- | --- |
| 1 | 2.9 | -4.2 | 6.1 | 3.5 | -10.2 | -12.7 |
| 3 | -2.1 | -1.4 | 0.3 | -2.7 | 8.1 | 0.4 |
| 5 | -0.8 | 5.6 | -6.3 | -0.8 | 2.2 | 12.3 |
| 7 | -5.4 | 3.8 | 0.5 | -2.3 | 19.2 | 18.3 |
| 9 | -3.0 | -5.2 | -2.7 | 1.3 | 25.6 | 21.4 |
| 11 | -7.8 | 1.0 | -0.9 | 10.9 | 25.7 | 11.9 |
| 13 | -1.2 | 2.2 | 2.2 | 14.7 | 33.7 | 13.7 |
| 15 | -9.3 | 0.4 | 4.3 | 13.2 | 41.3 | 20.9 |
| 17 | -11.4 | -0.4 | -1.4 | 21.1 | 48.7 | 32.3 |
| 19 | -8.0 | -1.4 | 1.2 | 27.0 | 48.6 | 9.8 |
| 21 | -5.6 | 0.6 | 2.8 | 28.9 | 54.0 | 17.0 |
| 23 | -9.3 | -1.3 | 1.2 | 25.6 | 54.2 | 17.1 |
| 25 | -9.7 | 0.2 | -2.7 | 22.5 | 54.7 | 16.6 |
| 27 | -9.8 | -7.6 | 0.0 | 29.5 | 56.0 | 16.3 |
| 29 | -12.1 | 0.7 | 4.5 | 24.7 | 59.2 | 31.3 |
| 31 | -10.3 | -2.8 | 1.5 | 32.6 | 58.1 | 20.6 |
| 33 | -12.4 | -9.8 | 4.6 | 29.7 | 61.6 | 27.3 |
| 35 | -13.3 | -8.1 | -1.8 | 33.5 | 52.7 | 23.3 |
| 37 | -8.4 | -4.7 | -1.4 | 34.0 | 47.6 | 20.1 |
| 39 | -15.5 | -3.6 | -2.9 | 49.7 | 50.2 | 20.4 |

The mean of the last three values, over the heat of melting of 132 meV per atom, is the run's rise, which is about the share of the box that melted between those times. It misses what melted sooner, so it can be small in a hot run whose slab has gone. Its error is from the scatter between successive values, taken 1.6 times since they are correlated. The table also gives the share of each element's atoms in the slab that ended within 1.5 Å of where they began, and the share of the melt's atoms within 0.7 Å of the crystal's lattice, carried on beyond its faces, at the start and at the end. A run melts if its rise is over 6% and over twice its error. If instead no element kept 30% of its places, its slab counts as gone, by melting while it settled, provided that a colder run melted. Otherwise it has only left its places, as sliding would do too. It grows if half the melt ends on the lattice, or if the enthalpy fell by 6% and the share on the lattice rose by 10 points, since a cold melt also gives out heat by relaxing.

| T (K) | Rise (%) | Si kept (%) | Ni kept (%) | In kept (%) | Melt on the lattice (%) | Verdict |
| --- | --- | --- | --- | --- | --- | --- |
| 890 | -9 ± 3 | 50 | 50 | 33 | 12 to 9 | steady |
| 1000 | -4 ± 3 | 87 | 85 | 33 | 8 to 11 | steady |
| 1110 | -2 ± 3 | 43 | 44 | 24 | 9 to 11 | steady |
| 1230 | 29 ± 4 | 42 | 39 | 11 | 4 to 4 | melts |
| 1340 | 38 ± 5 | 2 | 1 | 2 | 4 to 3 | melts |
| 1450 | 16 ± 6 | 1 | 1 | 0 | 4 to 2 | melts |

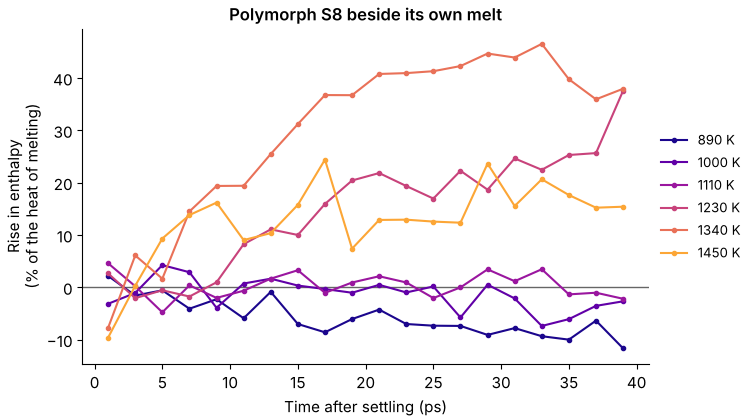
The enthalpy of a box of polymorph S8 and its melt against time, at 6 temperatures, from each run's start and as a share of the heat of melting. A rising line is melting, and a falling one is growth or a relaxing melt. A level line is a slab that neither melts nor grows, or one that has already gone.

Beside its own melt it melted from 1230 K, and at 1110 K did not clearly melt in 40 ps. It was never seen to grow, so the melting point may be well below 1230 K, and below runs in which the slab stood. A complex crystal grows far more slowly than it melts, and a slab this thin can melt a little below the bulk. This is melting to a liquid of the same composition, and a real sample may first split into other compounds, which takes longer than any of these runs.

### Runs at fixed temperatures

Independent runs began from the crystal at rest. Each settled for 10 ps and was measured for 20 ps at zero pressure, and then ran for 20 ps in its mean cell with a weak thermostat, so that the vibrations are undisturbed. The temperatures were chosen from the runs above. The enthalpy is measured from the crystal at rest, and errors are from five blocks.

| T set (K) | T found (K) | Enthalpy (meV/atom) | V (Å³/atom) | a (Å) | b (Å) | c (Å) | α (°) | β (°) | γ (°) |
| --- | --- | --- | --- | --- | --- | --- | --- | --- | --- |
| 300 | 296 | 77.9 ± 0.4 | 15.364 ± 0.008 | 3.761 ± 0.001 | 4.750 ± 0.001 | 27.590 ± 0.019 | 92.91 ± 0.09 | 92.78 ± 0.14 | 90.24 ± 0.03 |
| 500 | 498 | 124.0 ± 2.2 | 15.504 ± 0.019 | 3.783 ± 0.002 | 4.770 ± 0.003 | 27.719 ± 0.035 | 96.44 ± 0.44 | 92.98 ± 0.16 | 90.12 ± 0.06 |
| 700 | 709 | 183.2 ± 1.1 | 15.735 ± 0.016 | 3.802 ± 0.002 | 4.774 ± 0.002 | 28.065 ± 0.044 | 97.59 ± 0.31 | 94.19 ± 0.25 | 89.91 ± 0.06 |
| 925 | 929 | 250.8 ± 1.2 | 16.069 ± 0.034 | 3.797 ± 0.003 | 4.799 ± 0.005 | 28.281 ± 0.093 | 91.15 ± 0.18 | 93.39 ± 0.14 | 90.04 ± 0.04 |
| 1125 | 1134 | 319.1 ± 1.8 | 16.277 ± 0.027 | 3.823 ± 0.005 | 4.817 ± 0.008 | 28.389 ± 0.095 | 91.01 ± 0.75 | 94.50 ± 0.25 | 90.12 ± 0.02 |

A run that is still changing shows a drift. These are successive tenths of each measured stretch, as the enthalpy in meV per atom and V in Å³ per atom.

| Tenth | 300 K | 500 K | 700 K | 925 K | 1125 K |
| --- | --- | --- | --- | --- | --- |
| 1 | 78.1, 15.385 | 133.7, 15.582 | 182.2, 15.728 | 250.8, 16.137 | 310.7, 16.269 |
| 2 | 77.7, 15.371 | 130.3, 15.570 | 180.6, 15.693 | 249.3, 16.096 | 321.7, 16.357 |
| 3 | 77.8, 15.369 | 122.1, 15.443 | 180.9, 15.778 | 254.5, 16.160 | 325.3, 16.365 |
| 4 | 79.7, 15.356 | 120.1, 15.501 | 185.2, 15.799 | 251.0, 16.178 | 311.8, 16.255 |
| 5 | 77.1, 15.332 | 125.7, 15.510 | 179.0, 15.714 | 242.5, 15.958 | 320.1, 16.273 |
| 6 | 78.8, 15.344 | 126.0, 15.471 | 184.8, 15.751 | 252.5, 15.997 | 318.2, 16.262 |
| 7 | 76.4, 15.344 | 124.3, 15.484 | 183.1, 15.722 | 245.7, 16.014 | 315.0, 16.160 |
| 8 | 76.4, 15.372 | 117.8, 15.531 | 191.8, 15.773 | 253.2, 16.044 | 316.3, 16.193 |
| 9 | 77.4, 15.392 | 118.7, 15.460 | 186.7, 15.712 | 254.0, 16.087 | 319.7, 16.215 |
| 10 | 79.2, 15.379 | 121.2, 15.492 | 177.6, 15.682 | 254.8, 16.021 | 332.3, 16.417 |

Straight lines were put through the runs at 300 and 500 K. They take the two coldest runs, and further ones for as long as the framework stands, no element diffuses and the relaxed frame stays within 3 meV per atom of the coldest's (below). A line's slope is Σ (T − T̄) y / Σ (T − T̄)², where T is the temperature found and Σ (T − T̄)² = 20402 K². With y = ln V, the volume's expansion is 0.916/20402 = 45 ± 7 × 10⁻⁶/K. The same for a, b and c gives 28 ± 3, 20 ± 3 and 23 ± 7 × 10⁻⁶/K. With y the enthalpy in meV, the heat capacity is 4657/20402 = 0.2283 meV/K per atom, or 2.65 ± 0.13 k. The errors are from the blocks' errors, or from the points' scatter about the line where that is larger. These are means over that range with classical nuclei, and a classical harmonic crystal has exactly 3 k. Here the frame from 500 K relaxes to 10.7 meV per atom below that from 300 K, so the slopes need not be those of the undisturbed crystal at 300 K.

### Whether it survives

The last frame of each run was relaxed at 0 K, cell and all. A crystal that only vibrated returns to its starting energy, one that gathered defects ends above it, and an end below it is a lower structure or distortion that this box can hold. The framework counts as standing if the order's mean over the atoms is over 0.2 and some element's is over 0.3.

| T (K) | Si order | Ni order | In order | Mean order | Relaxed energy (meV/atom) | Relaxed V (Å³/atom) | Atoms off their sites |
| --- | --- | --- | --- | --- | --- | --- | --- |
| 300 | 0.98 | 0.97 | 0.90 | 0.96 | 0.0 | 15.132 | 0 |
| 500 | 0.59 | 0.49 | 0.50 | 0.53 | -10.7 | 15.079 | 60 Si, 48 Ni, 64 In |
| 700 | 0.63 | 0.57 | 0.44 | 0.56 | -10.7 | 15.077 | 72 Si, 72 Ni, 56 In |
| 925 | 0.45 | 0.55 | 0.27 | 0.44 | -10.7 | 15.079 | 108 Si, 96 Ni, 72 In |
| 1125 | 0.43 | 0.55 | 0.27 | 0.43 | -6.1 | 15.107 | 108 Si, 79 Ni, 72 In |

The framework stood for 50 ps at 300, 500, 700, 925 and 1125 K. Relaxed at 0 K, the last frame from 300 K returned to the starting structure. That from 925 K ended 10.7 meV per atom below the starting structure, with 276 atoms more than 0.7 Å from any starting site of their element, and 500, 700 and 1125 K gave a lower state too. At 925 and 1125 K a fifth or more of every element lay over 0.7 Å from any starting site of that element once the last frame was relaxed, as when a layer or chain slides or a part of the box changes its form. In diffused through the standing framework at 700, 925 and 1125 K, with D = 2.1 × 10⁻⁵ cm²/s at 1125 K, which may include some of that shift.

### Thermal motion

The atoms' paths were followed over the last 40 ps of each run.

The mean squared displacement of Si, in Å²:

| Time (ps) | 300 K | 500 K | 700 K | 925 K | 1125 K |
| --- | --- | --- | --- | --- | --- |
| 0.05 | 0.036 | 0.061 | 0.087 | 0.117 | 0.147 |
| 0.10 | 0.036 | 0.066 | 0.097 | 0.139 | 0.189 |
| 0.15 | 0.041 | 0.074 | 0.107 | 0.152 | 0.209 |
| 0.26 | 0.039 | 0.076 | 0.109 | 0.157 | 0.222 |
| 0.46 | 0.037 | 0.081 | 0.109 | 0.154 | 0.226 |
| 0.77 | 0.040 | 0.089 | 0.114 | 0.159 | 0.234 |
| 1.33 | 0.038 | 0.096 | 0.112 | 0.156 | 0.246 |
| 2.29 | 0.039 | 0.113 | 0.114 | 0.154 | 0.270 |
| 3.98 | 0.038 | 0.117 | 0.119 | 0.156 | 0.321 |
| 6.02 | 0.039 | 0.125 | 0.123 | 0.164 | 0.367 |
| 8.01 | 0.038 | 0.130 | 0.130 | 0.158 | 0.392 |
| 10.00 | 0.039 | 0.123 | 0.124 | 0.166 | 0.432 |
| 11.98 | 0.038 | 0.126 | 0.133 | 0.165 | 0.493 |
| 13.97 | 0.039 | 0.131 | 0.134 | 0.165 | 0.542 |
| 16.01 | 0.037 | 0.120 | 0.129 | 0.159 | 0.552 |

The mean squared displacement of Ni, in Å²:

| Time (ps) | 300 K | 500 K | 700 K | 925 K | 1125 K |
| --- | --- | --- | --- | --- | --- |
| 0.05 | 0.024 | 0.042 | 0.059 | 0.078 | 0.097 |
| 0.10 | 0.049 | 0.086 | 0.122 | 0.165 | 0.211 |
| 0.15 | 0.052 | 0.096 | 0.138 | 0.191 | 0.254 |
| 0.26 | 0.041 | 0.082 | 0.120 | 0.174 | 0.248 |
| 0.46 | 0.040 | 0.088 | 0.119 | 0.169 | 0.246 |
| 0.77 | 0.043 | 0.096 | 0.127 | 0.177 | 0.258 |
| 1.33 | 0.041 | 0.103 | 0.127 | 0.176 | 0.277 |
| 2.29 | 0.042 | 0.120 | 0.129 | 0.174 | 0.294 |
| 3.98 | 0.042 | 0.125 | 0.136 | 0.182 | 0.323 |
| 6.02 | 0.041 | 0.133 | 0.142 | 0.189 | 0.343 |
| 8.01 | 0.042 | 0.137 | 0.149 | 0.185 | 0.341 |
| 10.00 | 0.041 | 0.131 | 0.143 | 0.190 | 0.378 |
| 11.98 | 0.041 | 0.133 | 0.153 | 0.194 | 0.413 |
| 13.97 | 0.042 | 0.140 | 0.154 | 0.196 | 0.418 |
| 16.01 | 0.042 | 0.129 | 0.146 | 0.195 | 0.397 |

The mean squared displacement of In, in Å²:

| Time (ps) | 300 K | 500 K | 700 K | 925 K | 1125 K |
| --- | --- | --- | --- | --- | --- |
| 0.05 | 0.015 | 0.027 | 0.038 | 0.051 | 0.061 |
| 0.10 | 0.050 | 0.088 | 0.124 | 0.167 | 0.202 |
| 0.15 | 0.083 | 0.148 | 0.213 | 0.294 | 0.359 |
| 0.26 | 0.119 | 0.223 | 0.334 | 0.489 | 0.619 |
| 0.46 | 0.151 | 0.312 | 0.483 | 0.760 | 1.022 |
| 0.77 | 0.152 | 0.349 | 0.593 | 1.043 | 1.527 |
| 1.33 | 0.180 | 0.376 | 0.701 | 1.422 | 2.385 |
| 2.29 | 0.196 | 0.425 | 0.905 | 2.042 | 3.803 |
| 3.98 | 0.210 | 0.461 | 1.229 | 3.119 | 6.182 |
| 6.02 | 0.186 | 0.515 | 1.586 | 4.384 | 8.901 |
| 8.01 | 0.179 | 0.526 | 1.931 | 5.595 | 11.414 |
| 10.00 | 0.188 | 0.558 | 2.175 | 6.899 | 14.062 |
| 11.98 | 0.194 | 0.571 | 2.365 | 8.528 | 16.385 |
| 13.97 | 0.202 | 0.542 | 2.649 | 9.878 | 19.013 |
| 16.01 | 0.182 | 0.557 | 2.917 | 11.255 | 21.752 |

U is the variance of an atom's position along one direction, for the atoms that kept to one site, with their mean position over each picosecond within 1 Å of it, and B = 8π²U is the thermal factor that diffraction would measure. Their errors are from the scatter among copies of one site, and from how far the run was off its temperature, and are doubled, since the copies don't move independently. The counts and the furthest move compare an atom's mean position in the last picosecond with that in the first, so they leave out vibration and fast turning. D is a sixth of the slope of the mean squared displacement, between a tenth and four tenths of the run. It is resolved if it's over three times its error, from resampling the atoms, and ten atoms went beyond 2 Å, or if it's over twice its error and five went beyond 6 Å. The element then diffuses if two went beyond 6 Å, and otherwise D is an upper limit. Short of that, it changes place if any atom went beyond 2 Å, and strays if over a quarter of its atoms didn't keep to one site. Otherwise it vibrates, off its site if half its atoms ended over 0.5 Å from any. The box counts as shifted if a fifth of every element went beyond 2 Å, or lay off its sites once relaxed (half, if that changed the energy by over 1.5 meV per atom). U and B are then upper limits, and only an element that went half as far again as any other gets a D.

| T (K) | Element | Atoms | Kept one site | Median from a site (Å) | U (Å²) | B (Å²) | Over 2 Å | Over 6 Å | Furthest (Å) | D (cm²/s) | Verdict |
| --- | --- | --- | --- | --- | --- | --- | --- | --- | --- | --- | --- |
| 300 | Si | 144 | 144 | 0.04 | 0.0063 ± 0.0002 | 0.50 ± 0.01 | 0 | 0 | 0.0 | not resolved | vibrates |
| 300 | Ni | 144 | 144 | 0.04 | 0.0069 ± 0.0002 | 0.55 ± 0.02 | 0 | 0 | 0.1 | not resolved | vibrates |
| 300 | In | 96 | 94 | 0.08 | 0.0306 ± 0.0011 | 2.41 ± 0.09 | 0 | 0 | 1.3 | not resolved | vibrates |
| 500 | Si | 144 | 106 | 0.63 | 0.0203 ± 0.0002 | 1.60 ± 0.02 | 0 | 0 | 0.9 | not resolved | strays |
| 500 | Ni | 144 | 98 | 0.62 | 0.0212 ± 0.0002 | 1.67 ± 0.02 | 0 | 0 | 0.9 | not resolved | strays |
| 500 | In | 96 | 64 | 0.56 | 0.0394 ± 0.0009 | 3.11 ± 0.07 | 7 | 0 | 3.7 | not resolved | changes place |
| 700 | Si | 144 | 96 | 0.60 | 0.0196 ± 0.0005 | 1.55 ± 0.04 | 0 | 0 | 0.5 | not resolved | strays |
| 700 | Ni | 144 | 94 | 0.58 | 0.0218 ± 0.0006 | 1.72 ± 0.04 | 0 | 0 | 0.5 | not resolved | strays |
| 700 | In | 96 | 57 | 0.71 | 0.0509 ± 0.0016 | 4.02 ± 0.13 | 20 | 3 | 10.6 | 2.27e-6 ± 5.91e-7 | diffuses |
| 925 | Si | 144 | 72 | 0.97 | at most 0.0255 | at most 2.01 | 0 | 0 | 0.3 | not given | box shifted |
| 925 | Ni | 144 | 94 | 0.53 | at most 0.0271 | at most 2.14 | 0 | 0 | 0.3 | not given | box shifted |
| 925 | In | 96 | 24 | 1.22 | at most 0.0292 | at most 2.30 | 41 | 21 | 16.0 | 1.14e-5 ± 2.07e-6 | diffuses |
| 1125 | Si | 144 | 68 | 1.28 | at most 0.0405 | at most 3.20 | 2 | 1 | 10.0 | not given | box shifted |
| 1125 | Ni | 144 | 86 | 0.51 | at most 0.0421 | at most 3.33 | 0 | 0 | 1.7 | not given | box shifted |
| 1125 | In | 96 | 24 | 1.30 | at most 0.0420 | at most 3.32 | 64 | 38 | 17.0 | 2.14e-5 ± 3.16e-6 | diffuses |

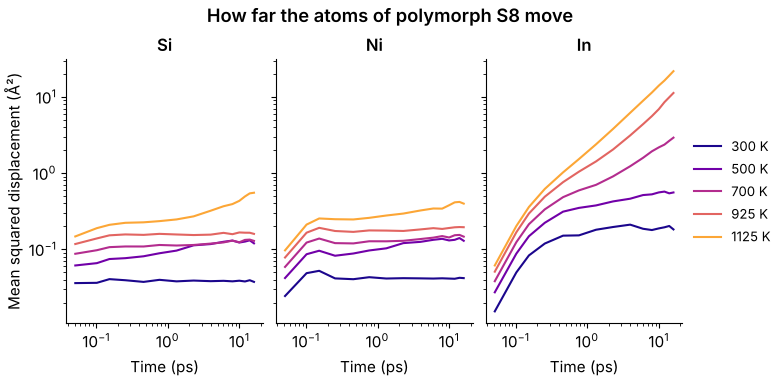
Each element's mean squared displacement against time in polymorph S8, with no defects put in. A level line is bounded motion, such as vibration or a group's turning, and one that keeps rising is hopping, diffusion or the sliding of layers or chains.

### Radial distributions

g(r) is the density of one element's atoms at a distance r from another's, over their mean density. It was gathered in the mean cell in steps of 0.05 Å, and is printed in steps of 0.1 Å from the first that isn't empty.

At 300 K:

| r (Å) | Si–Si | Si–Ni | Si–In | Ni–Ni | Ni–In | In–In |
| --- | --- | --- | --- | --- | --- | --- |
| 2.15 | 0 | 0.43 | 0 | 0 | 0 | 0 |
| 2.25 | 0 | 6.47 | 0 | 0.27 | 0 | 0 |
| 2.35 | 0.03 | 13.48 | 0 | 2.76 | 0 | 0 |
| 2.45 | 0.80 | 8.18 | 0 | 5.03 | 0.01 | 0 |
| 2.55 | 2.97 | 2.34 | 0.05 | 5.84 | 0.29 | 0 |
| 2.65 | 3.62 | 0.55 | 0.46 | 2.71 | 1.40 | 0.01 |
| 2.75 | 2.61 | 0.35 | 1.13 | 0.57 | 2.33 | 0.27 |
| 2.85 | 1.45 | 0.26 | 1.46 | 0.06 | 1.85 | 1.97 |
| 2.95 | 0.55 | 0.18 | 1.50 | 0 | 1.02 | 4.99 |
| 3.05 | 0.49 | 0.09 | 1.08 | 0 | 0.51 | 6.13 |
| 3.15 | 1.33 | 0.03 | 0.46 | 0 | 0.21 | 5.39 |
| 3.25 | 2.61 | 0 | 0.18 | 0.01 | 0.07 | 4.40 |
| 3.35 | 3.41 | 0 | 0.21 | 0.05 | 0.03 | 3.28 |
| 3.45 | 2.86 | 0.02 | 0.32 | 0.28 | 0.06 | 2.08 |
| 3.55 | 1.12 | 0.12 | 0.27 | 0.85 | 0.09 | 1.74 |
| 3.65 | 1.09 | 0.40 | 0.11 | 1.92 | 0.12 | 1.72 |
| 3.75 | 1.99 | 0.59 | 0.07 | 2.82 | 0.11 | 1.70 |
| 3.85 | 1.39 | 0.58 | 0.17 | 2.68 | 0.11 | 1.71 |
| 3.95 | 1.08 | 0.91 | 0.59 | 1.65 | 0.15 | 1.37 |
| 4.05 | 1.42 | 1.79 | 1.00 | 0.99 | 0.23 | 1.11 |
| 4.15 | 1.01 | 2.37 | 1.10 | 1.24 | 0.27 | 1.03 |
| 4.25 | 0.57 | 3.01 | 0.83 | 1.80 | 0.30 | 0.99 |
| 4.35 | 0.45 | 4.03 | 0.58 | 2.46 | 0.55 | 1.11 |
| 4.45 | 0.47 | 4.01 | 0.55 | 3.06 | 0.92 | 1.22 |
| 4.55 | 1.17 | 2.46 | 0.81 | 2.71 | 1.24 | 1.37 |
| 4.65 | 2.69 | 1.00 | 1.00 | 2.10 | 1.43 | 1.60 |
| 4.75 | 2.79 | 0.36 | 0.97 | 1.78 | 1.21 | 1.62 |
| 4.85 | 1.37 | 0.15 | 0.74 | 0.88 | 0.92 | 1.35 |
| 4.95 | 0.35 | 0.12 | 0.51 | 0.37 | 0.67 | 1.13 |
| 5.05 | 0.10 | 0.26 | 0.52 | 0.31 | 0.63 | 0.87 |
| 5.15 | 0.18 | 0.43 | 0.52 | 0.19 | 0.62 | 0.82 |
| 5.25 | 0.28 | 0.51 | 0.42 | 0.11 | 0.55 | 0.76 |
| 5.35 | 0.23 | 0.67 | 0.42 | 0.12 | 0.40 | 0.71 |
| 5.45 | 0.31 | 1.07 | 0.62 | 0.38 | 0.30 | 0.67 |
| 5.55 | 0.75 | 1.46 | 0.66 | 0.85 | 0.34 | 0.77 |
| 5.65 | 1.42 | 1.66 | 0.52 | 1.18 | 0.46 | 0.94 |
| 5.75 | 1.96 | 1.93 | 0.46 | 1.37 | 0.61 | 1.25 |
| 5.85 | 2.17 | 1.82 | 0.50 | 1.72 | 0.74 | 1.65 |
| 5.95 | 2.22 | 1.32 | 0.62 | 1.99 | 0.88 | 2.22 |

At 500 K:

| r (Å) | Si–Si | Si–Ni | Si–In | Ni–Ni | Ni–In | In–In |
| --- | --- | --- | --- | --- | --- | --- |
| 2.05 | 0 | 0.03 | 0 | 0 | 0 | 0 |
| 2.15 | 0 | 1.22 | 0 | 0.01 | 0 | 0 |
| 2.25 | 0 | 6.93 | 0 | 0.37 | 0 | 0 |
| 2.35 | 0.21 | 10.79 | 0 | 2.58 | 0 | 0 |
| 2.45 | 1.43 | 7.83 | 0.01 | 4.81 | 0.10 | 0 |
| 2.55 | 3.03 | 3.36 | 0.12 | 4.91 | 0.69 | 0 |
| 2.65 | 3.13 | 1.16 | 0.57 | 3.06 | 1.67 | 0.08 |
| 2.75 | 2.36 | 0.45 | 1.02 | 1.16 | 2.08 | 0.56 |
| 2.85 | 1.32 | 0.25 | 1.28 | 0.26 | 1.69 | 2.09 |
| 2.95 | 0.77 | 0.16 | 1.29 | 0.04 | 1.01 | 4.23 |
| 3.05 | 0.76 | 0.13 | 0.90 | 0.01 | 0.57 | 5.34 |
| 3.15 | 1.44 | 0.06 | 0.46 | 0.02 | 0.26 | 5.39 |
| 3.25 | 2.29 | 0.04 | 0.32 | 0.03 | 0.13 | 4.43 |
| 3.35 | 2.87 | 0.03 | 0.29 | 0.13 | 0.06 | 3.24 |
| 3.45 | 2.58 | 0.11 | 0.38 | 0.40 | 0.03 | 2.29 |
| 3.55 | 1.62 | 0.25 | 0.30 | 0.82 | 0.02 | 2.09 |
| 3.65 | 1.30 | 0.42 | 0.18 | 1.55 | 0.01 | 1.85 |
| 3.75 | 1.64 | 0.49 | 0.19 | 2.36 | 0.01 | 1.95 |
| 3.85 | 1.65 | 0.57 | 0.32 | 2.50 | 0 | 1.75 |
| 3.95 | 1.39 | 0.94 | 0.61 | 1.96 | 0.03 | 1.39 |
| 4.05 | 1.37 | 1.61 | 0.91 | 1.36 | 0.08 | 1.14 |
| 4.15 | 1.04 | 2.32 | 1.04 | 1.30 | 0.24 | 1.09 |
| 4.25 | 0.63 | 3.06 | 0.95 | 1.75 | 0.48 | 1.00 |
| 4.35 | 0.46 | 3.66 | 0.75 | 2.28 | 0.82 | 1.01 |
| 4.45 | 0.53 | 3.60 | 0.72 | 2.65 | 1.09 | 1.04 |
| 4.55 | 1.20 | 2.71 | 0.84 | 2.52 | 1.25 | 1.09 |
| 4.65 | 2.11 | 1.52 | 0.90 | 2.10 | 1.31 | 1.28 |
| 4.75 | 2.26 | 0.69 | 0.74 | 1.80 | 1.20 | 1.34 |
| 4.85 | 1.44 | 0.30 | 0.53 | 1.11 | 1.06 | 1.29 |
| 4.95 | 0.62 | 0.16 | 0.43 | 0.62 | 0.84 | 1.12 |
| 5.05 | 0.32 | 0.17 | 0.43 | 0.52 | 0.74 | 1.02 |
| 5.15 | 0.32 | 0.28 | 0.42 | 0.51 | 0.60 | 0.92 |
| 5.25 | 0.45 | 0.41 | 0.40 | 0.38 | 0.44 | 0.89 |
| 5.35 | 0.54 | 0.62 | 0.46 | 0.32 | 0.30 | 0.93 |
| 5.45 | 0.72 | 0.91 | 0.56 | 0.40 | 0.27 | 0.93 |
| 5.55 | 0.99 | 1.22 | 0.59 | 0.65 | 0.31 | 0.96 |
| 5.65 | 1.36 | 1.50 | 0.53 | 0.95 | 0.43 | 1.11 |
| 5.75 | 1.66 | 1.73 | 0.50 | 1.23 | 0.55 | 1.34 |
| 5.85 | 1.81 | 1.79 | 0.58 | 1.55 | 0.70 | 1.65 |
| 5.95 | 2.01 | 1.55 | 0.70 | 1.85 | 0.82 | 1.92 |

At 700 K:

| r (Å) | Si–Si | Si–Ni | Si–In | Ni–Ni | Ni–In | In–In |
| --- | --- | --- | --- | --- | --- | --- |
| 2.05 | 0 | 0.14 | 0 | 0 | 0 | 0 |
| 2.15 | 0 | 1.84 | 0 | 0.02 | 0 | 0 |
| 2.25 | 0.02 | 6.71 | 0 | 0.52 | 0 | 0 |
| 2.35 | 0.35 | 9.66 | 0 | 2.66 | 0.02 | 0 |
| 2.45 | 1.44 | 7.46 | 0.03 | 4.53 | 0.21 | 0 |
| 2.55 | 2.79 | 3.82 | 0.17 | 4.55 | 0.81 | 0.01 |
| 2.65 | 2.91 | 1.64 | 0.57 | 3.02 | 1.55 | 0.18 |
| 2.75 | 2.32 | 0.66 | 0.93 | 1.39 | 1.80 | 0.82 |
| 2.85 | 1.43 | 0.30 | 1.14 | 0.50 | 1.53 | 2.14 |
| 2.95 | 1.01 | 0.19 | 1.10 | 0.14 | 0.98 | 3.96 |
| 3.05 | 1.01 | 0.13 | 0.88 | 0.05 | 0.63 | 4.88 |
| 3.15 | 1.44 | 0.09 | 0.64 | 0.05 | 0.32 | 4.99 |
| 3.25 | 2.13 | 0.06 | 0.44 | 0.10 | 0.17 | 4.18 |
| 3.35 | 2.52 | 0.06 | 0.36 | 0.20 | 0.12 | 3.18 |
| 3.45 | 2.39 | 0.11 | 0.37 | 0.46 | 0.07 | 2.62 |
| 3.55 | 1.86 | 0.24 | 0.33 | 0.82 | 0.04 | 2.21 |
| 3.65 | 1.47 | 0.38 | 0.25 | 1.44 | 0.03 | 2.05 |
| 3.75 | 1.57 | 0.50 | 0.25 | 2.05 | 0.03 | 1.86 |
| 3.85 | 1.62 | 0.67 | 0.37 | 2.36 | 0.04 | 1.66 |
| 3.95 | 1.52 | 1.03 | 0.56 | 2.05 | 0.05 | 1.50 |
| 4.05 | 1.34 | 1.62 | 0.81 | 1.62 | 0.13 | 1.28 |
| 4.15 | 1.05 | 2.26 | 0.90 | 1.56 | 0.26 | 1.14 |
| 4.25 | 0.73 | 2.95 | 0.90 | 1.73 | 0.47 | 1.04 |
| 4.35 | 0.55 | 3.32 | 0.76 | 2.09 | 0.74 | 1.00 |
| 4.45 | 0.65 | 3.30 | 0.75 | 2.43 | 0.97 | 1.03 |
| 4.55 | 1.19 | 2.70 | 0.83 | 2.38 | 1.13 | 1.13 |
| 4.65 | 1.84 | 1.76 | 0.83 | 2.16 | 1.19 | 1.14 |
| 4.75 | 2.02 | 0.96 | 0.73 | 1.86 | 1.14 | 1.23 |
| 4.85 | 1.54 | 0.49 | 0.61 | 1.26 | 1.05 | 1.22 |
| 4.95 | 0.87 | 0.27 | 0.50 | 0.77 | 0.91 | 1.14 |
| 5.05 | 0.45 | 0.24 | 0.47 | 0.56 | 0.77 | 1.07 |
| 5.15 | 0.39 | 0.28 | 0.43 | 0.48 | 0.68 | 0.95 |
| 5.25 | 0.43 | 0.44 | 0.42 | 0.42 | 0.50 | 0.95 |
| 5.35 | 0.53 | 0.61 | 0.46 | 0.37 | 0.39 | 0.92 |
| 5.45 | 0.71 | 0.86 | 0.52 | 0.47 | 0.35 | 0.95 |
| 5.55 | 0.97 | 1.14 | 0.54 | 0.65 | 0.36 | 1.08 |
| 5.65 | 1.30 | 1.38 | 0.53 | 0.94 | 0.42 | 1.25 |
| 5.75 | 1.57 | 1.58 | 0.53 | 1.18 | 0.55 | 1.35 |
| 5.85 | 1.80 | 1.70 | 0.60 | 1.49 | 0.66 | 1.54 |
| 5.95 | 1.98 | 1.61 | 0.70 | 1.77 | 0.77 | 1.80 |

At 925 K:

| r (Å) | Si–Si | Si–Ni | Si–In | Ni–Ni | Ni–In | In–In |
| --- | --- | --- | --- | --- | --- | --- |
| 1.95 | 0 | 0.01 | 0 | 0 | 0 | 0 |
| 2.05 | 0 | 0.32 | 0 | 0 | 0 | 0 |
| 2.15 | 0 | 2.46 | 0 | 0.07 | 0 | 0 |
| 2.25 | 0.11 | 6.85 | 0 | 0.69 | 0 | 0 |
| 2.35 | 0.56 | 8.81 | 0 | 2.63 | 0.05 | 0 |
| 2.45 | 1.53 | 6.77 | 0.03 | 4.26 | 0.36 | 0 |
| 2.55 | 2.45 | 4.05 | 0.22 | 4.30 | 0.94 | 0.05 |
| 2.65 | 2.60 | 1.96 | 0.50 | 2.93 | 1.43 | 0.26 |
| 2.75 | 2.16 | 0.96 | 0.83 | 1.60 | 1.59 | 1.08 |
| 2.85 | 1.62 | 0.45 | 1.00 | 0.73 | 1.31 | 2.40 |
| 2.95 | 1.26 | 0.25 | 1.02 | 0.32 | 0.95 | 3.68 |
| 3.05 | 1.24 | 0.14 | 0.88 | 0.15 | 0.57 | 4.11 |
| 3.15 | 1.66 | 0.11 | 0.70 | 0.12 | 0.36 | 4.26 |
| 3.25 | 2.01 | 0.09 | 0.56 | 0.17 | 0.21 | 3.96 |
| 3.35 | 2.38 | 0.09 | 0.44 | 0.31 | 0.14 | 3.26 |
| 3.45 | 2.22 | 0.14 | 0.41 | 0.52 | 0.09 | 2.83 |
| 3.55 | 1.98 | 0.25 | 0.34 | 0.87 | 0.08 | 2.35 |
| 3.65 | 1.69 | 0.34 | 0.33 | 1.43 | 0.05 | 2.05 |
| 3.75 | 1.66 | 0.50 | 0.34 | 1.97 | 0.07 | 1.92 |
| 3.85 | 1.52 | 0.71 | 0.42 | 2.10 | 0.08 | 1.77 |
| 3.95 | 1.47 | 1.07 | 0.51 | 1.95 | 0.11 | 1.50 |
| 4.05 | 1.17 | 1.67 | 0.67 | 1.78 | 0.17 | 1.34 |
| 4.15 | 1.01 | 2.28 | 0.76 | 1.74 | 0.30 | 1.25 |
| 4.25 | 0.82 | 2.85 | 0.77 | 1.93 | 0.47 | 1.06 |
| 4.35 | 0.71 | 3.17 | 0.77 | 2.09 | 0.69 | 1.01 |
| 4.45 | 0.83 | 3.10 | 0.75 | 2.27 | 0.91 | 0.98 |
| 4.55 | 1.26 | 2.57 | 0.81 | 2.23 | 1.01 | 1.04 |
| 4.65 | 1.68 | 1.89 | 0.77 | 2.03 | 1.04 | 1.11 |
| 4.75 | 1.78 | 1.20 | 0.74 | 1.83 | 1.04 | 1.08 |
| 4.85 | 1.48 | 0.67 | 0.63 | 1.37 | 0.99 | 1.12 |
| 4.95 | 1.01 | 0.40 | 0.55 | 0.92 | 0.89 | 1.10 |
| 5.05 | 0.65 | 0.30 | 0.52 | 0.68 | 0.79 | 1.04 |
| 5.15 | 0.45 | 0.34 | 0.45 | 0.49 | 0.67 | 1.02 |
| 5.25 | 0.46 | 0.45 | 0.45 | 0.48 | 0.59 | 1.05 |
| 5.35 | 0.56 | 0.65 | 0.46 | 0.47 | 0.50 | 1.03 |
| 5.45 | 0.74 | 0.89 | 0.49 | 0.51 | 0.44 | 1.14 |
| 5.55 | 0.94 | 1.11 | 0.52 | 0.72 | 0.44 | 1.19 |
| 5.65 | 1.27 | 1.37 | 0.56 | 0.93 | 0.48 | 1.28 |
| 5.75 | 1.54 | 1.57 | 0.56 | 1.17 | 0.58 | 1.43 |
| 5.85 | 1.79 | 1.63 | 0.63 | 1.43 | 0.65 | 1.57 |
| 5.95 | 1.97 | 1.53 | 0.74 | 1.70 | 0.76 | 1.69 |

At 1125 K:

| r (Å) | Si–Si | Si–Ni | Si–In | Ni–Ni | Ni–In | In–In |
| --- | --- | --- | --- | --- | --- | --- |
| 1.95 | 0 | 0.03 | 0 | 0 | 0 | 0 |
| 2.05 | 0 | 0.51 | 0 | 0 | 0 | 0 |
| 2.15 | 0.02 | 3.13 | 0 | 0.11 | 0 | 0 |
| 2.25 | 0.17 | 6.38 | 0 | 0.78 | 0.01 | 0 |
| 2.35 | 0.64 | 7.80 | 0.01 | 2.60 | 0.10 | 0 |
| 2.45 | 1.48 | 6.30 | 0.08 | 3.90 | 0.46 | 0 |
| 2.55 | 2.31 | 4.22 | 0.28 | 3.91 | 0.94 | 0.08 |
| 2.65 | 2.32 | 2.30 | 0.56 | 2.95 | 1.40 | 0.50 |
| 2.75 | 2.15 | 1.20 | 0.83 | 1.80 | 1.39 | 1.23 |
| 2.85 | 1.67 | 0.63 | 0.95 | 1.07 | 1.17 | 2.51 |
| 2.95 | 1.34 | 0.33 | 0.95 | 0.59 | 0.87 | 3.61 |
| 3.05 | 1.40 | 0.21 | 0.87 | 0.30 | 0.60 | 3.84 |
| 3.15 | 1.61 | 0.14 | 0.72 | 0.25 | 0.39 | 3.98 |
| 3.25 | 1.90 | 0.11 | 0.60 | 0.27 | 0.28 | 3.65 |
| 3.35 | 2.16 | 0.13 | 0.51 | 0.38 | 0.16 | 3.16 |
| 3.45 | 2.13 | 0.17 | 0.46 | 0.55 | 0.12 | 2.72 |
| 3.55 | 1.88 | 0.24 | 0.42 | 0.91 | 0.10 | 2.51 |
| 3.65 | 1.78 | 0.35 | 0.37 | 1.27 | 0.08 | 2.07 |
| 3.75 | 1.69 | 0.48 | 0.38 | 1.71 | 0.11 | 1.86 |
| 3.85 | 1.57 | 0.75 | 0.45 | 1.82 | 0.11 | 1.67 |
| 3.95 | 1.42 | 1.16 | 0.55 | 1.97 | 0.15 | 1.43 |
| 4.05 | 1.27 | 1.66 | 0.62 | 1.93 | 0.21 | 1.31 |
| 4.15 | 1.04 | 2.14 | 0.72 | 1.88 | 0.37 | 1.26 |
| 4.25 | 0.82 | 2.66 | 0.75 | 1.94 | 0.49 | 1.12 |
| 4.35 | 0.77 | 2.84 | 0.76 | 2.02 | 0.66 | 1.10 |
| 4.45 | 0.88 | 2.78 | 0.76 | 2.09 | 0.82 | 1.06 |
| 4.55 | 1.21 | 2.45 | 0.74 | 2.19 | 0.94 | 1.10 |
| 4.65 | 1.52 | 1.99 | 0.76 | 2.00 | 0.95 | 1.08 |
| 4.75 | 1.62 | 1.41 | 0.69 | 1.72 | 0.98 | 1.14 |
| 4.85 | 1.45 | 0.91 | 0.65 | 1.42 | 0.96 | 1.07 |
| 4.95 | 1.11 | 0.62 | 0.59 | 1.11 | 0.92 | 1.11 |
| 5.05 | 0.76 | 0.46 | 0.54 | 0.78 | 0.79 | 1.09 |
| 5.15 | 0.61 | 0.43 | 0.49 | 0.60 | 0.69 | 1.05 |
| 5.25 | 0.53 | 0.51 | 0.51 | 0.52 | 0.61 | 1.15 |
| 5.35 | 0.61 | 0.65 | 0.51 | 0.51 | 0.55 | 1.11 |
| 5.45 | 0.72 | 0.87 | 0.53 | 0.59 | 0.49 | 1.18 |
| 5.55 | 0.92 | 1.06 | 0.54 | 0.71 | 0.46 | 1.22 |
| 5.65 | 1.19 | 1.24 | 0.57 | 0.90 | 0.52 | 1.35 |
| 5.75 | 1.44 | 1.45 | 0.62 | 1.14 | 0.59 | 1.38 |
| 5.85 | 1.67 | 1.50 | 0.65 | 1.39 | 0.63 | 1.47 |
| 5.95 | 1.83 | 1.50 | 0.74 | 1.59 | 0.75 | 1.57 |

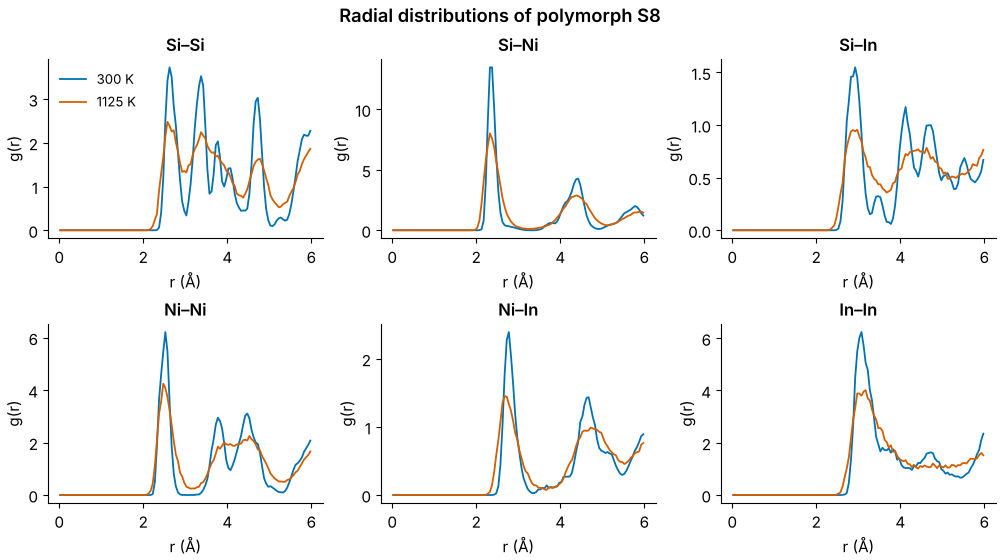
The radial distribution of each pair of elements in polymorph S8, at 300 and 1125 K.

The number of neighbours is the integral of 4πr²ρ g(r) out to the minimum after the first peak, on the finer steps. A peak under 0.8 doesn't count, and a pair is left out unless g(r), smoothed, then falls to under 1 and under 0.6 of the peak within the range gathered.

| T (K) | Pair | Peak (Å) | Height | Minimum (Å) | Of the second round the first | Of the first round the second |
| --- | --- | --- | --- | --- | --- | --- |
| 300 | Si–Si | 2.62 | 3.7 | 3.05 | 2.69 | 2.69 |
| 500 | Si–Si | 2.58 | 3.4 | 3.00 | 2.63 | 2.63 |
| 300 | Si–Ni | 2.38 | 13.5 | 3.35 | 5.67 | 5.67 |
| 500 | Si–Ni | 2.33 | 10.8 | 3.30 | 5.67 | 5.67 |
| 700 | Si–Ni | 2.33 | 9.7 | 3.30 | 5.67 | 5.67 |
| 925 | Si–Ni | 2.33 | 8.9 | 3.30 | 5.67 | 5.67 |
| 1125 | Si–Ni | 2.33 | 8.0 | 3.25 | 5.62 | 5.62 |
| 300 | Si–In | 2.93 | 1.5 | 3.75 | 1.33 | 2.00 |
| 500 | Si–In | 2.93 | 1.3 | 3.70 | 1.30 | 1.95 |
| 700 | Si–In | 2.88 | 1.1 | 3.70 | 1.32 | 1.98 |
| 925 | Si–In | 2.88 | 1.1 | 3.70 | 1.33 | 2.00 |
| 1125 | Si–In | 2.98 | 1.0 | 3.70 | 1.38 | 2.07 |
| 300 | Ni–Ni | 2.53 | 6.2 | 3.10 | 3.33 | 3.33 |
| 500 | Ni–Ni | 2.53 | 5.3 | 3.10 | 3.33 | 3.33 |
| 700 | Ni–Ni | 2.53 | 4.9 | 3.15 | 3.35 | 3.35 |
| 925 | Ni–Ni | 2.53 | 4.6 | 3.15 | 3.38 | 3.38 |
| 1125 | Ni–Ni | 2.48 | 4.2 | 3.20 | 3.50 | 3.50 |
| 300 | Ni–In | 2.78 | 2.4 | 3.40 | 1.25 | 1.88 |
| 500 | Ni–In | 2.73 | 2.1 | 3.80 | 1.33 | 2.00 |
| 700 | Ni–In | 2.73 | 1.9 | 3.75 | 1.32 | 1.98 |
| 925 | Ni–In | 2.73 | 1.6 | 3.75 | 1.28 | 1.92 |
| 1125 | Ni–In | 2.68 | 1.5 | 3.65 | 1.24 | 1.86 |
| 300 | In–In | 3.08 | 6.2 | 5.45 | 15.30 | 15.30 |
| 500 | In–In | 3.08 | 5.6 | 5.30 | 14.32 | 14.32 |
| 700 | In–In | 3.12 | 5.1 | 5.40 | 14.59 | 14.59 |
| 925 | In–In | 3.18 | 4.3 | 4.45 | 9.36 | 9.36 |

### Vibrational spectra

Each element's spectrum is the power of the Fourier transform of its velocities, in overlapping windows of 4 ps, with the frequencies corrected for the time step. For comparison the 1152 harmonic modes of the same box were found at 0 K by finite displacements, up to 13.6 THz, and none is imaginary beyond 0.3i THz. The difference between the two is from expansion and anharmonic motion.

The spectrum of Si in 1/THz, smoothed by a Gaussian of σ = 0.15 THz, up to 15.6 THz and without the empty rows:

| THz | Harmonic | 300 K | 500 K | 700 K | 925 K | 1125 K |
| --- | --- | --- | --- | --- | --- | --- |
| 0.12 | 0.002 | 0.000 | 0.000 | 0.000 | 0.001 | 0.001 |
| 0.38 | 0.001 | 0.001 | 0.001 | 0.001 | 0.002 | 0.002 |
| 0.62 | 0.003 | 0.001 | 0.002 | 0.002 | 0.003 | 0.004 |
| 0.88 | 0.001 | 0.002 | 0.002 | 0.003 | 0.004 | 0.006 |
| 1.12 | 0.002 | 0.003 | 0.004 | 0.005 | 0.006 | 0.010 |
| 1.38 | 0.006 | 0.007 | 0.006 | 0.008 | 0.009 | 0.014 |
| 1.62 | 0.011 | 0.010 | 0.009 | 0.011 | 0.014 | 0.017 |
| 1.88 | 0.015 | 0.013 | 0.014 | 0.014 | 0.018 | 0.022 |
| 2.12 | 0.016 | 0.016 | 0.018 | 0.019 | 0.023 | 0.029 |
| 2.38 | 0.019 | 0.022 | 0.023 | 0.026 | 0.029 | 0.035 |
| 2.62 | 0.025 | 0.029 | 0.031 | 0.034 | 0.036 | 0.041 |
| 2.88 | 0.032 | 0.035 | 0.040 | 0.039 | 0.041 | 0.047 |
| 3.12 | 0.038 | 0.041 | 0.045 | 0.044 | 0.045 | 0.049 |
| 3.38 | 0.042 | 0.045 | 0.047 | 0.045 | 0.047 | 0.050 |
| 3.62 | 0.043 | 0.041 | 0.043 | 0.042 | 0.046 | 0.050 |
| 3.88 | 0.036 | 0.036 | 0.037 | 0.039 | 0.046 | 0.053 |
| 4.12 | 0.034 | 0.033 | 0.036 | 0.041 | 0.051 | 0.060 |
| 4.38 | 0.029 | 0.037 | 0.042 | 0.049 | 0.058 | 0.069 |
| 4.62 | 0.035 | 0.042 | 0.050 | 0.057 | 0.063 | 0.075 |
| 4.88 | 0.045 | 0.048 | 0.052 | 0.060 | 0.068 | 0.078 |
| 5.12 | 0.050 | 0.049 | 0.055 | 0.065 | 0.075 | 0.081 |
| 5.38 | 0.037 | 0.048 | 0.064 | 0.076 | 0.084 | 0.085 |
| 5.62 | 0.034 | 0.064 | 0.075 | 0.086 | 0.089 | 0.090 |
| 5.88 | 0.070 | 0.084 | 0.082 | 0.095 | 0.092 | 0.096 |
| 6.12 | 0.071 | 0.099 | 0.092 | 0.103 | 0.101 | 0.101 |
| 6.38 | 0.094 | 0.109 | 0.105 | 0.110 | 0.109 | 0.106 |
| 6.62 | 0.099 | 0.114 | 0.113 | 0.114 | 0.113 | 0.111 |
| 6.88 | 0.109 | 0.125 | 0.119 | 0.118 | 0.113 | 0.112 |
| 7.12 | 0.148 | 0.133 | 0.120 | 0.118 | 0.114 | 0.114 |
| 7.38 | 0.157 | 0.129 | 0.115 | 0.119 | 0.116 | 0.117 |
| 7.62 | 0.129 | 0.120 | 0.115 | 0.121 | 0.120 | 0.119 |
| 7.88 | 0.095 | 0.118 | 0.123 | 0.123 | 0.121 | 0.118 |
| 8.12 | 0.098 | 0.127 | 0.124 | 0.122 | 0.119 | 0.117 |
| 8.38 | 0.150 | 0.127 | 0.117 | 0.120 | 0.120 | 0.119 |
| 8.62 | 0.134 | 0.117 | 0.118 | 0.128 | 0.124 | 0.122 |
| 8.88 | 0.111 | 0.127 | 0.136 | 0.140 | 0.129 | 0.121 |
| 9.12 | 0.123 | 0.151 | 0.151 | 0.139 | 0.130 | 0.116 |
| 9.38 | 0.182 | 0.150 | 0.146 | 0.129 | 0.127 | 0.114 |
| 9.62 | 0.158 | 0.139 | 0.131 | 0.123 | 0.125 | 0.117 |
| 9.88 | 0.123 | 0.134 | 0.123 | 0.121 | 0.125 | 0.118 |
| 10.12 | 0.150 | 0.123 | 0.119 | 0.122 | 0.125 | 0.117 |
| 10.38 | 0.122 | 0.123 | 0.125 | 0.135 | 0.124 | 0.111 |
| 10.62 | 0.117 | 0.145 | 0.149 | 0.146 | 0.119 | 0.098 |
| 10.88 | 0.138 | 0.173 | 0.159 | 0.133 | 0.106 | 0.088 |
| 11.12 | 0.249 | 0.159 | 0.141 | 0.106 | 0.089 | 0.080 |
| 11.38 | 0.211 | 0.101 | 0.107 | 0.080 | 0.074 | 0.071 |
| 11.62 | 0.050 | 0.059 | 0.077 | 0.064 | 0.063 | 0.064 |
| 11.88 | 0.023 | 0.050 | 0.061 | 0.057 | 0.057 | 0.060 |
| 12.12 | 0.042 | 0.054 | 0.054 | 0.054 | 0.054 | 0.053 |
| 12.38 | 0.074 | 0.058 | 0.051 | 0.050 | 0.050 | 0.046 |
| 12.62 | 0.111 | 0.054 | 0.046 | 0.043 | 0.044 | 0.040 |
| 12.88 | 0.062 | 0.047 | 0.038 | 0.034 | 0.036 | 0.034 |
| 13.12 | 0.029 | 0.035 | 0.028 | 0.025 | 0.028 | 0.028 |
| 13.38 | 0.010 | 0.021 | 0.019 | 0.019 | 0.022 | 0.023 |
| 13.62 | 0.005 | 0.013 | 0.014 | 0.015 | 0.018 | 0.019 |
| 13.88 | 0.001 | 0.008 | 0.010 | 0.012 | 0.015 | 0.016 |
| 14.12 | 0.000 | 0.006 | 0.008 | 0.010 | 0.013 | 0.014 |
| 14.38 | 0.000 | 0.005 | 0.007 | 0.009 | 0.011 | 0.012 |
| 14.62 | 0.000 | 0.004 | 0.006 | 0.007 | 0.010 | 0.011 |
| 14.88 | 0.000 | 0.003 | 0.005 | 0.006 | 0.008 | 0.010 |
| 15.12 | 0.000 | 0.003 | 0.004 | 0.006 | 0.007 | 0.009 |
| 15.38 | 0.000 | 0.003 | 0.004 | 0.005 | 0.006 | 0.008 |
| 15.62 | 0.000 | 0.002 | 0.004 | 0.005 | 0.006 | 0.007 |

The spectrum of Ni in 1/THz, smoothed by a Gaussian of σ = 0.15 THz, up to 15.6 THz and without the empty rows:

| THz | Harmonic | 300 K | 500 K | 700 K | 925 K | 1125 K |
| --- | --- | --- | --- | --- | --- | --- |
| 0.12 | 0.005 | 0.001 | 0.001 | 0.001 | 0.002 | 0.003 |
| 0.38 | 0.002 | 0.002 | 0.002 | 0.003 | 0.004 | 0.005 |
| 0.62 | 0.005 | 0.003 | 0.004 | 0.005 | 0.008 | 0.009 |
| 0.88 | 0.003 | 0.004 | 0.006 | 0.008 | 0.011 | 0.016 |
| 1.12 | 0.005 | 0.008 | 0.010 | 0.013 | 0.018 | 0.026 |
| 1.38 | 0.014 | 0.018 | 0.017 | 0.023 | 0.029 | 0.039 |
| 1.62 | 0.030 | 0.030 | 0.028 | 0.036 | 0.044 | 0.053 |
| 1.88 | 0.055 | 0.044 | 0.046 | 0.052 | 0.062 | 0.073 |
| 2.12 | 0.066 | 0.062 | 0.068 | 0.072 | 0.083 | 0.099 |
| 2.38 | 0.076 | 0.082 | 0.089 | 0.100 | 0.107 | 0.121 |
| 2.62 | 0.084 | 0.104 | 0.117 | 0.127 | 0.129 | 0.140 |
| 2.88 | 0.098 | 0.123 | 0.149 | 0.146 | 0.148 | 0.157 |
| 3.12 | 0.129 | 0.152 | 0.174 | 0.167 | 0.164 | 0.166 |
| 3.38 | 0.164 | 0.187 | 0.191 | 0.184 | 0.173 | 0.172 |
| 3.62 | 0.195 | 0.193 | 0.190 | 0.183 | 0.175 | 0.173 |
| 3.88 | 0.184 | 0.177 | 0.172 | 0.172 | 0.174 | 0.172 |
| 4.12 | 0.180 | 0.166 | 0.162 | 0.168 | 0.176 | 0.168 |
| 4.38 | 0.162 | 0.165 | 0.170 | 0.171 | 0.172 | 0.163 |
| 4.62 | 0.170 | 0.160 | 0.171 | 0.168 | 0.161 | 0.159 |
| 4.88 | 0.165 | 0.155 | 0.153 | 0.154 | 0.149 | 0.155 |
| 5.12 | 0.157 | 0.142 | 0.138 | 0.143 | 0.148 | 0.148 |
| 5.38 | 0.127 | 0.124 | 0.143 | 0.140 | 0.148 | 0.135 |
| 5.62 | 0.087 | 0.140 | 0.149 | 0.138 | 0.137 | 0.126 |
| 5.88 | 0.164 | 0.153 | 0.138 | 0.134 | 0.130 | 0.122 |
| 6.12 | 0.146 | 0.139 | 0.128 | 0.130 | 0.129 | 0.116 |
| 6.38 | 0.121 | 0.124 | 0.127 | 0.126 | 0.125 | 0.110 |
| 6.62 | 0.109 | 0.118 | 0.121 | 0.120 | 0.113 | 0.102 |
| 6.88 | 0.108 | 0.119 | 0.112 | 0.111 | 0.099 | 0.091 |
| 7.12 | 0.133 | 0.113 | 0.103 | 0.096 | 0.085 | 0.079 |
| 7.38 | 0.121 | 0.101 | 0.090 | 0.080 | 0.075 | 0.071 |
| 7.62 | 0.095 | 0.087 | 0.074 | 0.067 | 0.067 | 0.065 |
| 7.88 | 0.079 | 0.069 | 0.063 | 0.058 | 0.058 | 0.058 |
| 8.12 | 0.057 | 0.060 | 0.056 | 0.054 | 0.051 | 0.053 |
| 8.38 | 0.069 | 0.054 | 0.047 | 0.048 | 0.048 | 0.051 |
| 8.62 | 0.061 | 0.044 | 0.041 | 0.046 | 0.048 | 0.052 |
| 8.88 | 0.038 | 0.041 | 0.043 | 0.049 | 0.051 | 0.051 |
| 9.12 | 0.033 | 0.046 | 0.048 | 0.048 | 0.050 | 0.048 |
| 9.38 | 0.048 | 0.047 | 0.047 | 0.044 | 0.045 | 0.047 |
| 9.62 | 0.043 | 0.047 | 0.041 | 0.043 | 0.042 | 0.045 |
| 9.88 | 0.042 | 0.045 | 0.039 | 0.042 | 0.041 | 0.042 |
| 10.12 | 0.048 | 0.039 | 0.039 | 0.040 | 0.038 | 0.038 |
| 10.38 | 0.033 | 0.040 | 0.037 | 0.037 | 0.034 | 0.034 |
| 10.62 | 0.041 | 0.041 | 0.036 | 0.036 | 0.032 | 0.029 |
| 10.88 | 0.041 | 0.039 | 0.035 | 0.032 | 0.030 | 0.026 |
| 11.12 | 0.048 | 0.033 | 0.031 | 0.027 | 0.025 | 0.023 |
| 11.38 | 0.038 | 0.024 | 0.025 | 0.022 | 0.020 | 0.019 |
| 11.62 | 0.010 | 0.018 | 0.019 | 0.017 | 0.016 | 0.018 |
| 11.88 | 0.012 | 0.015 | 0.015 | 0.015 | 0.015 | 0.016 |
| 12.12 | 0.012 | 0.013 | 0.013 | 0.014 | 0.014 | 0.014 |
| 12.38 | 0.015 | 0.013 | 0.014 | 0.014 | 0.013 | 0.013 |
| 12.62 | 0.022 | 0.014 | 0.013 | 0.012 | 0.011 | 0.011 |
| 12.88 | 0.017 | 0.015 | 0.012 | 0.009 | 0.009 | 0.009 |
| 13.12 | 0.017 | 0.012 | 0.009 | 0.007 | 0.007 | 0.007 |
| 13.38 | 0.007 | 0.007 | 0.006 | 0.005 | 0.006 | 0.006 |
| 13.62 | 0.005 | 0.004 | 0.004 | 0.004 | 0.005 | 0.005 |
| 13.88 | 0.001 | 0.003 | 0.003 | 0.003 | 0.004 | 0.004 |
| 14.12 | 0.000 | 0.002 | 0.002 | 0.003 | 0.003 | 0.004 |
| 14.38 | 0.000 | 0.001 | 0.002 | 0.002 | 0.003 | 0.003 |
| 14.62 | 0.000 | 0.001 | 0.002 | 0.002 | 0.003 | 0.003 |
| 14.88 | 0.000 | 0.001 | 0.001 | 0.002 | 0.002 | 0.003 |
| 15.12 | 0.000 | 0.001 | 0.001 | 0.002 | 0.002 | 0.002 |
| 15.38 | 0.000 | 0.001 | 0.001 | 0.001 | 0.002 | 0.002 |
| 15.62 | 0.000 | 0.001 | 0.001 | 0.001 | 0.002 | 0.002 |

The spectrum of In in 1/THz, smoothed by a Gaussian of σ = 0.15 THz, up to 15.6 THz and without the empty rows:

| THz | Harmonic | 300 K | 500 K | 700 K | 925 K | 1125 K |
| --- | --- | --- | --- | --- | --- | --- |
| 0.12 | 0.029 | 0.024 | 0.034 | 0.058 | 0.096 | 0.141 |
| 0.38 | 0.037 | 0.047 | 0.079 | 0.098 | 0.136 | 0.166 |
| 0.62 | 0.061 | 0.089 | 0.145 | 0.159 | 0.182 | 0.192 |
| 0.88 | 0.135 | 0.163 | 0.198 | 0.209 | 0.220 | 0.217 |
| 1.12 | 0.246 | 0.233 | 0.218 | 0.234 | 0.245 | 0.247 |
| 1.38 | 0.217 | 0.278 | 0.221 | 0.245 | 0.257 | 0.270 |
| 1.62 | 0.302 | 0.300 | 0.235 | 0.257 | 0.263 | 0.274 |
| 1.88 | 0.312 | 0.271 | 0.254 | 0.267 | 0.270 | 0.264 |
| 2.12 | 0.226 | 0.219 | 0.254 | 0.264 | 0.271 | 0.246 |
| 2.38 | 0.197 | 0.210 | 0.252 | 0.256 | 0.258 | 0.232 |
| 2.62 | 0.198 | 0.245 | 0.263 | 0.254 | 0.240 | 0.226 |
| 2.88 | 0.255 | 0.285 | 0.279 | 0.253 | 0.232 | 0.227 |
| 3.12 | 0.337 | 0.309 | 0.286 | 0.249 | 0.231 | 0.216 |
| 3.38 | 0.331 | 0.302 | 0.281 | 0.244 | 0.217 | 0.190 |
| 3.62 | 0.281 | 0.256 | 0.250 | 0.222 | 0.179 | 0.157 |
| 3.88 | 0.208 | 0.209 | 0.195 | 0.173 | 0.135 | 0.125 |
| 4.12 | 0.185 | 0.172 | 0.136 | 0.121 | 0.102 | 0.098 |
| 4.38 | 0.193 | 0.119 | 0.091 | 0.085 | 0.079 | 0.077 |
| 4.62 | 0.110 | 0.065 | 0.066 | 0.060 | 0.060 | 0.062 |
| 4.88 | 0.026 | 0.035 | 0.046 | 0.044 | 0.046 | 0.049 |
| 5.12 | 0.012 | 0.022 | 0.032 | 0.034 | 0.037 | 0.038 |
| 5.38 | 0.008 | 0.016 | 0.025 | 0.028 | 0.031 | 0.032 |
| 5.62 | 0.006 | 0.014 | 0.021 | 0.024 | 0.026 | 0.027 |
| 5.88 | 0.006 | 0.013 | 0.018 | 0.020 | 0.022 | 0.023 |
| 6.12 | 0.006 | 0.013 | 0.016 | 0.018 | 0.019 | 0.019 |
| 6.38 | 0.009 | 0.012 | 0.014 | 0.016 | 0.017 | 0.017 |
| 6.62 | 0.008 | 0.011 | 0.013 | 0.013 | 0.013 | 0.014 |
| 6.88 | 0.008 | 0.010 | 0.011 | 0.011 | 0.011 | 0.012 |
| 7.12 | 0.009 | 0.009 | 0.009 | 0.009 | 0.009 | 0.010 |
| 7.38 | 0.008 | 0.007 | 0.007 | 0.007 | 0.007 | 0.008 |
| 7.62 | 0.006 | 0.005 | 0.005 | 0.006 | 0.006 | 0.007 |
| 7.88 | 0.003 | 0.004 | 0.004 | 0.005 | 0.005 | 0.005 |
| 8.12 | 0.001 | 0.003 | 0.003 | 0.004 | 0.004 | 0.004 |
| 8.38 | 0.002 | 0.002 | 0.003 | 0.003 | 0.003 | 0.004 |
| 8.62 | 0.001 | 0.002 | 0.002 | 0.002 | 0.003 | 0.003 |
| 8.88 | 0.001 | 0.001 | 0.002 | 0.002 | 0.002 | 0.003 |
| 9.12 | 0.001 | 0.002 | 0.002 | 0.002 | 0.002 | 0.003 |
| 9.38 | 0.001 | 0.002 | 0.002 | 0.002 | 0.002 | 0.002 |
| 9.62 | 0.001 | 0.001 | 0.001 | 0.001 | 0.002 | 0.002 |
| 9.88 | 0.001 | 0.001 | 0.001 | 0.001 | 0.001 | 0.002 |
| 10.12 | 0.001 | 0.001 | 0.001 | 0.001 | 0.001 | 0.001 |
| 10.38 | 0.001 | 0.001 | 0.001 | 0.001 | 0.001 | 0.001 |
| 10.62 | 0.001 | 0.001 | 0.001 | 0.001 | 0.001 | 0.001 |
| 10.88 | 0.001 | 0.001 | 0.001 | 0.001 | 0.001 | 0.001 |
| 11.12 | 0.001 | 0.001 | 0.001 | 0.001 | 0.001 | 0.001 |
| 11.38 | 0.001 | 0.001 | 0.001 | 0.001 | 0.001 | 0.001 |
| 11.62 | 0.000 | 0.000 | 0.000 | 0.000 | 0.000 | 0.001 |

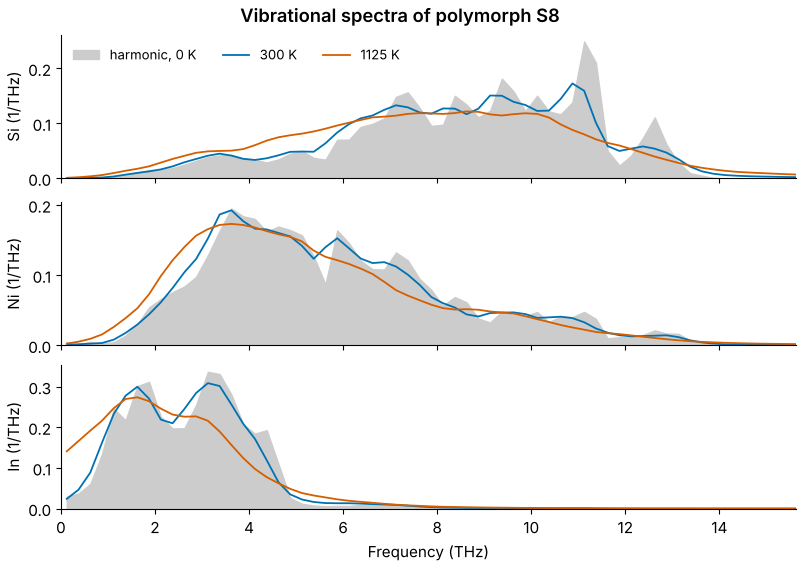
Each element's vibrational spectrum in polymorph S8, from its velocities at 300 and 1125 K, over the harmonic spectrum of the same box at 0 K (grey). Each curve has an area of 1.

Each element's mean frequency is the first moment of its spectrum before smoothing, from 0.2 THz to a quarter above the highest harmonic mode. Broad tails count in it, so it can rise while the peaks fall. The table has it in THz, with the error from the scatter between parts of the run, and its change from the harmonic one.

| Element | Harmonic | 300 K | 500 K | 700 K | 925 K | 1125 K |
| --- | --- | --- | --- | --- | --- | --- |
| Si | 8.61 | 8.45 ± 0.02 (−1.9%) | 8.40 ± 0.02 (−2.5%) | 8.25 ± 0.02 (−4.2%) | 8.14 ± 0.01 (−5.4%) | 7.97 ± 0.01 (−7.4%) |
| Ni | 5.83 | 5.75 ± 0.01 (−1.4%) | 5.63 ± 0.03 (−3.4%) | 5.58 ± 0.02 (−4.3%) | 5.51 ± 0.01 (−5.5%) | 5.42 ± 0.01 (−7.0%) |
| In | 2.74 | 2.70 ± 0.03 (−1.6%) | 2.67 ± 0.02 (−2.6%) | 2.59 ± 0.01 (−5.3%) | 2.50 ± 0.04 (−8.8%) | 2.47 ± 0.01 (−10.0%) |
